# Simulated properties of NaZn2AsSe, polymorph F1 (part 1 of 3)

The nominal charges in NaZn2AsSe are Na +1, Zn +2, As -3 and Se -2. A structure search gave the polymorphs and their orderings their names. “The learned potential” is the interatomic potential of that search. PET-MAD and PET-OMat are open learned potentials, and are named wherever they're used. Our DFT code, like VASP, is a plane-wave DFT code. These logs supplement a report on the compound, whose other calculations supply the inputs that aren't derived here.

S4, an ordered state of polymorph F1, as relaxed in r²SCAN+rVV10 with no U, in fractional coordinates:
P-3m1; a 4.101, b 4.101, c 14.461, α 90.0, β 90.0, γ 120.0
Na 1a 0.000 0.000 0.000
Na 1b 0.000 0.000 0.500
Zn 2d 0.667 0.333 0.696
Zn 2d 0.333 0.667 0.841
As 2d 0.667 0.333 0.866
Se 2d 0.333 0.667 0.629
Na has 6 As/Se at 3.01–3.06 Å; Zn has 3 or 4 As/Se at 2.39–2.56 Å.
By those neighbours, the Na polyhedra share edges with one another and form sheets; the Zn polyhedra share corners with one another and form sheets. All the bonds between cations and anions together form a three-dimensional network.

F1-1, one ordering of polymorph F1, as relaxed in r²SCAN+rVV10 with no U, in fractional coordinates:
C2/m; a 16.101, b 4.112, c 14.071, α 90.0, β 115.9, γ 90.0
Na 4i 0.749 0.500 0.129
Na 4i 0.249 0.000 0.620
Zn 4i 0.921 0.500 0.046
Zn 4i 0.089 0.000 0.709
Zn 4i 0.945 0.500 0.556
Zn 4i 0.050 0.000 0.196
As 4i 0.882 0.500 0.361
As 4i 0.120 0.000 0.896
Se 4i 0.385 0.000 0.855
Se 4i 0.120 0.000 0.391
Na has 6 As/Se at 2.98–3.06 Å; Zn has 3 or 4 As/Se at 2.41–2.80 Å.
By those neighbours, the Na polyhedra share edges with one another and form sheets; the Zn polyhedra share corners and edges with one another and form sheets. All the bonds between cations and anions together form a three-dimensional network.

S2, one ordering of polymorph F1, as relaxed in r²SCAN+rVV10 with no U, in fractional coordinates:
P3m1; a 4.101, b 4.101, c 7.231, α 90.0, β 90.0, γ 120.0
Na 1a 0.000 0.000 0.011
Zn 1b 0.333 0.667 0.329
Zn 1c 0.667 0.333 0.620
As 1c 0.667 0.333 0.281
Se 1b 0.333 0.667 0.755
Na has 6 As/Se at 3.01–3.07 Å; Zn has 3 or 4 As/Se at 2.39–2.56 Å.
By those neighbours, the Na polyhedra share edges with one another and form sheets; the Zn polyhedra share corners with one another and form sheets. All the bonds between cations and anions together form a three-dimensional network.

F1-18, an ordering of polymorph F1, as relaxed in r²SCAN+rVV10 with no U, in fractional coordinates:
P1; a 8.211, b 8.275, c 12.992, α 80.0, β 80.9, γ 75.6
Na 0.375 0.377 0.126
Na 0.119 0.627 0.879
Na 0.373 0.877 0.625
Na 0.123 0.127 0.375
Na 0.872 0.378 0.126
Na 0.627 0.628 0.878
Na 0.875 0.877 0.626
Na 0.625 0.132 0.373
Zn 0.277 0.806 0.046
Zn 0.218 0.166 0.943
Zn 0.473 0.444 0.700
Zn 0.046 0.561 0.296
Zn 0.274 0.310 0.543
Zn 0.229 0.672 0.446
Zn 0.476 0.946 0.205
Zn 0.040 0.039 0.790
Zn 0.787 0.831 0.050
Zn 0.727 0.163 0.950
Zn 0.965 0.414 0.700
Zn 0.519 0.586 0.307
Zn 0.789 0.337 0.555
Zn 0.701 0.697 0.459
Zn 0.959 0.922 0.193
Zn 0.539 0.049 0.800
As 0.312 0.408 0.357
As 0.054 0.655 0.109
As 0.308 0.908 0.858
As 0.436 0.851 0.394
As 0.056 0.156 0.606
As 0.694 0.598 0.647
As 0.808 0.907 0.858
As 0.691 0.105 0.142
Se 0.189 0.590 0.646
Se 0.439 0.344 0.893
Se 0.192 0.092 0.141
Se 0.806 0.415 0.358
Se 0.941 0.350 0.896
Se 0.557 0.663 0.110
Se 0.941 0.844 0.394
Se 0.555 0.171 0.609
Na has 6 As/Se at 2.96–3.12 Å; Zn has 3 or 4 As/Se at 2.40–2.79 Å.
By those neighbours, the Na polyhedra share edges with one another and form sheets; the Zn polyhedra share corners and edges with one another and form sheets. All the bonds between cations and anions together form a three-dimensional network.

F1-61, an ordering of polymorph F1, as relaxed in r²SCAN+rVV10 with no U, in fractional coordinates:
P1; a 8.214, b 8.286, c 12.990, α 79.9, β 80.9, γ 75.8
Na 0.374 0.374 0.125
Na 0.126 0.622 0.874
Na 0.376 0.873 0.628
Na 0.125 0.123 0.376
Na 0.875 0.377 0.123
Na 0.624 0.626 0.873
Na 0.873 0.876 0.624
Na 0.625 0.124 0.376
Zn 0.288 0.792 0.051
Zn 0.215 0.198 0.952
Zn 0.477 0.420 0.700
Zn 0.049 0.556 0.287
Zn 0.298 0.305 0.549
Zn 0.222 0.661 0.444
Zn 0.482 0.921 0.189
Zn 0.020 0.083 0.809
Zn 0.779 0.831 0.052
Zn 0.703 0.215 0.964
Zn 0.952 0.448 0.706
Zn 0.528 0.552 0.286
Zn 0.767 0.326 0.561
Zn 0.717 0.682 0.454
Zn 0.963 0.920 0.188
Zn 0.534 0.087 0.802
As 0.307 0.402 0.360
As 0.440 0.345 0.892
As 0.054 0.657 0.102
As 0.688 0.597 0.641
As 0.943 0.340 0.893
As 0.564 0.659 0.102
As 0.689 0.097 0.148
As 0.562 0.147 0.608
Se 0.191 0.593 0.640
Se 0.306 0.911 0.859
Se 0.191 0.088 0.145
Se 0.439 0.839 0.391
Se 0.058 0.157 0.609
Se 0.806 0.416 0.360
Se 0.811 0.901 0.854
Se 0.945 0.843 0.390
Na has 6 As/Se at 2.96–3.10 Å; Zn has 3 or 4 As/Se at 2.39–2.83 Å.
By those neighbours, the Na polyhedra share edges with one another and form sheets; the Zn polyhedra share corners and edges with one another and form sheets. All the bonds between cations and anions together form a three-dimensional network.

S19, an ordering of polymorph F1, as relaxed in r²SCAN+rVV10 with no U, in fractional coordinates:
Cm; a 16.039, b 4.147, c 10.054, α 90.0, β 109.7, γ 90.0
Na 2a 0.888 0.000 0.776
Na 2a 0.557 0.000 0.112
Na 2a 0.723 0.500 0.439
Zn 2a 0.613 0.500 0.877
Zn 2a 0.833 0.500 0.011
Zn 2a 0.799 0.000 0.206
Zn 2a 0.982 0.000 0.348
Zn 2a 0.941 0.500 0.555
Zn 2a 0.644 0.000 0.680
As 2a 0.914 0.000 0.086
As 2a 0.865 0.000 0.464
As 2a 0.534 0.000 0.802
Se 2a 0.743 0.500 0.751
Se 2a 0.701 0.500 0.131
Se 2a 0.583 0.000 0.419
Na has 6 As/Se at 2.97–3.07 Å; Zn has 3 or 4 As/Se at 2.42–2.77 Å.
By those neighbours, the Na polyhedra share edges with one another and form sheets; the Zn polyhedra share corners and edges with one another and form sheets. All the bonds between cations and anions together form a three-dimensional network.

A calculation below may use another cell or other axes, or relax the structure again.

## Charges and bonding of NaZn2AsSe in polymorph F1

Values are weighted means over 3 orderings of this polymorph, ordering S4 (P-3m1) (60%), ordering S2 (P3m1) (13%) and ordering F1-1 (C2/m) (12%), which together stand for 85% of its weight at 300 K. Each one's share includes the orderings that it stands for, which have no DFT of their own.

Bader's analysis divides space at the surfaces across which the electron density has no gradient, so that each nucleus has a basin. The basins were found in the density of all electrons, rebuilt from the projector-augmented waves, with the weights of Yu and Trinkle in critic2. The smooth valence density was then added up in them, since a grid can't resolve the cusps at the nuclei.

### Ordering S4 (P-3m1)

The cell has 10 atoms, and these vectors in Å, which fix the axes x, y and z and all fractional coordinates: a₁ = (4.1008, 0.0000, 0.0000); a₂ = (-2.0504, 3.5514, 0.0000); a₃ = (0.0000, 0.0000, 14.4611). The density is that of r²SCAN+rVV10 in VASP at 600 eV, on a 7×7×2 mesh of k-points, and is tabulated on a grid of 72×72×250 points.

```
       N       E                     dE             d eps       ncg     rms          rms(c)
DAV:   1    -0.104403919296E+03   -0.10440E+03   -0.32805E+00  3008   0.216E+01    0.193E+00
DAV:   2    -0.104299924044E+03    0.10400E+00   -0.79333E-01  2816   0.207E+01    0.562E-01
DAV:   3    -0.104296465005E+03    0.34590E-02   -0.52895E-02  3288   0.466E+00    0.301E-01
DAV:   4    -0.104295735381E+03    0.72962E-03   -0.18044E-02  3504   0.201E+00    0.122E-01
DAV:   5    -0.104295719347E+03    0.16034E-04   -0.37149E-03  3416   0.102E+00    0.661E-02
DAV:   6    -0.104295410226E+03    0.30912E-03   -0.77648E-04  2952   0.570E-01    0.246E-02
DAV:   7    -0.104295305122E+03    0.10510E-03   -0.77250E-05  3168   0.325E-01    0.108E-02
DAV:   8    -0.104295264611E+03    0.40510E-04   -0.19315E-05  2528   0.852E-02    0.416E-03
DAV:   9    -0.104295243048E+03    0.21563E-04   -0.13246E-06  1440   0.330E-02    0.131E-03
DAV:  10    -0.104295239142E+03    0.39056E-05   -0.21990E-06  1456   0.263E-02    0.695E-04
DAV:  11    -0.104295238545E+03    0.59747E-06   -0.18397E-06  1408   0.228E-02
   1 F= -.10429524E+03 E0= -.10429524E+03  d E =-.216478E-18
```

This is critic2's table, with the atoms in order of atomic number. Volumes are in bohr³, each of 0.14818 Å³. The last column has the valence electrons in each basin, and the columns cp, ncp and mult, which label the sites, aren't used. Nor are Pop and Lap, the sums of the whole density and its Laplacian, which the cusps spoil.

```
* Integrated atomic properties
# Integrable properties 1 to 4
# Id   cp   ncp   Name  Z   mult     Volume            Pop             Lap          electrons
  1    1    1      Na   11  --   6.27801916E+01  1.06847011E+01 -1.29961230E+00  6.15781487E+00
  2    2    2      Na   11  --   6.49344992E+01  1.06731124E+01 -9.93766423E-01  6.14614163E+00
  3    3    3      Zn   30  --   1.02591512E+02  4.10952502E+01 -1.71618492E+00  1.12666685E+01
  4    4    4      Zn   30  --   1.08217555E+02  3.06802712E+01 -4.24570109E+00  1.14743724E+01
  5    5    4      Zn   30  --   1.08217555E+02  3.06802712E+01 -4.24570109E+00  1.14743724E+01
  6    6    3      Zn   30  --   1.02591512E+02  4.10952502E+01 -1.71618493E+00  1.12666685E+01
  7    7    5      As   33  --   2.03199926E+02  3.34776587E+01  2.88668329E+00  1.60347901E+01
  8    8    5      As   33  --   2.03199926E+02  3.34776587E+01  2.88668329E+00  1.60347901E+01
  9    9    6      Se   34  --   2.32746374E+02  3.83990061E+01  4.22189208E+00  7.07219205E+00
  10   10   6      Se   34  --   2.32746374E+02  3.83990061E+01  4.22189207E+00  7.07219205E+00
------------------------------------------------------------------------------------------------
  Sum                            1.42122542E+03  3.08662186E+02 -3.15738546E-11  1.04000003E+02
```

critic2 took 3.0 s, reading the grids included, with 16 threads (Intel(R) Xeon(R) Processor @ 2.80GHz).

The basins hold 104.000 of the cell's 104 valence electrons, and fill 210.60 of its 210.60 Å³. An atom's charge is the valence count that the calculation gives it, less the electrons N in its basin. Its radius is that of a sphere of the basin's volume.

| Site | Atoms | Fractional position | Valence | N | Charge (e) | Volume (Å³) | Radius (Å) |
| --- | --- | --- | --- | --- | --- | --- | --- |
| Na1 | 1 | 0.000 0.000 0.000 | 7 | 6.158 | +0.842 | 9.30 | 1.30 |
| Na2 | 1 | 0.000 0.000 0.500 | 7 | 6.146 | +0.854 | 9.62 | 1.32 |
| Zn1 | 2 | 0.667 0.333 0.696 | 12 | 11.267 | +0.733 | 15.20 | 1.54 |
| Zn2 | 2 | 0.333 0.667 0.841 | 12 | 11.474 | +0.526 | 16.04 | 1.56 |
| As | 2 | 0.667 0.333 0.866 | 15 | 16.035 | -1.035 | 30.11 | 1.93 |
| Se | 2 | 0.333 0.667 0.629 | 6 | 7.072 | -1.072 | 34.49 | 2.02 |

For an error bar the charges were found again in r²SCAN with lighter settings: 500 eV, a 4×4×1 mesh, a grid of 60×60×200 points and no rVV10.

```
* Integrated atomic properties
# Integrable properties 1 to 4
# Id   cp   ncp   Name  Z   mult     Volume            Pop             Lap          electrons
  1    1    1      Na   11  --   6.27790172E+01  1.12475642E+01  1.40212200E+00  6.15511443E+00
  2    2    2      Na   11  --   6.49846306E+01  1.12365235E+01  9.05693490E-01  6.14401149E+00
  3    3    3      Zn   30  --   1.02267490E+02  3.16172392E+01  1.56900295E-01  1.12569687E+01
  4    4    4      Zn   30  --   1.07506314E+02  3.27208772E+01 -4.95837041E+00  1.14525909E+01
  5    5    4      Zn   30  --   1.07506314E+02  3.27208772E+01 -4.95837041E+00  1.14525909E+01
  6    6    3      Zn   30  --   1.02267490E+02  3.16172392E+01  1.56900295E-01  1.12569687E+01
  7    7    5      As   33  --   2.03982265E+02  3.81445387E+01  2.80259031E+00  1.60581452E+01
  8    8    5      As   33  --   2.03982265E+02  3.81445387E+01  2.80259031E+00  1.60581452E+01
  9    9    6      Se   34  --   2.32974819E+02  4.00579114E+01  8.44972057E-01  7.08273115E+00
  10   10   6      Se   34  --   2.32974819E+02  4.00579114E+01  8.44972058E-01  7.08273115E+00
------------------------------------------------------------------------------------------------
  Sum                            1.42122542E+03  3.07565221E+02 -4.52660132E-12  1.03999998E+02
```

critic2 took 2.6 s, reading the grids included, with 16 threads (Intel(R) Xeon(R) Processor).

Then they were found with those settings in the hybrid HSE06.

```
       N       E                     dE             d eps       ncg     rms          rms(c)
DAV:   1    -0.344749162254E+02   -0.34475E+02   -0.29186E+00   990   0.261E+01    0.268E+00
DAV:   2    -0.344994785083E+02   -0.24562E-01   -0.34743E-01   930   0.451E+00    0.219E+00
DAV:   3    -0.344916015116E+02    0.78770E-02   -0.18024E-02   915   0.241E+00    0.161E+00
DAV:   4    -0.344889291196E+02    0.26724E-02   -0.41896E-03   780   0.927E-01    0.115E+00
DAV:   5    -0.344875861880E+02    0.13429E-02   -0.76337E-04   555   0.253E-01    0.854E-01
DAV:   6    -0.344868575158E+02    0.72867E-03   -0.70345E-04   600   0.157E-01    0.589E-01
DAV:   7    -0.344864544824E+02    0.40303E-03   -0.11128E-04   435   0.930E-02    0.429E-01
DAV:   8    -0.344862299503E+02    0.22453E-03   -0.84106E-05   435   0.875E-02    0.315E-01
DAV:   9    -0.344861044824E+02    0.12547E-03   -0.64645E-05   435   0.856E-02    0.229E-01
DAV:  10    -0.344860369259E+02    0.67556E-04   -0.60512E-05   435   0.721E-02    0.164E-01
DAV:  11    -0.344860006815E+02    0.36244E-04   -0.44118E-05   435   0.737E-02    0.118E-01
DAV:  12    -0.344859818174E+02    0.18864E-04   -0.36038E-05   435   0.585E-02    0.817E-02
DAV:  13    -0.344859722115E+02    0.96059E-05   -0.25744E-05   435   0.533E-02    0.571E-02
DAV:  14    -0.344859674586E+02    0.47528E-05   -0.18880E-05   435   0.477E-02
   1 F= -.34485967E+02 E0= -.34485967E+02  d E =-.165414E-31
```

```
* Integrated atomic properties
# Integrable properties 1 to 4
# Id   cp   ncp   Name  Z   mult     Volume            Pop             Lap          electrons
  1    1    1      Na   11  --   6.29085079E+01  1.12563127E+01  3.05855275E+00  6.16337516E+00
  2    2    2      Na   11  --   6.51941234E+01  1.12425647E+01  1.96963699E+00  6.14978217E+00
  3    3    3      Zn   30  --   1.00986951E+02  3.15983238E+01  5.19063963E-01  1.12384335E+01
  4    4    4      Zn   30  --   1.05890267E+02  3.26970471E+01 -4.48828438E+00  1.14292151E+01
  5    5    4      Zn   30  --   1.05890252E+02  3.26970464E+01 -4.48831987E+00  1.14292145E+01
  6    6    3      Zn   30  --   1.00986959E+02  3.15983241E+01  5.19066339E-01  1.12384337E+01
  7    7    5      As   33  --   2.05819729E+02  3.81691957E+01  1.56397123E+00  1.60820566E+01
  8    8    5      As   33  --   2.05819727E+02  3.81691962E+01  1.56402203E+00  1.60820568E+01
  9    9    6      Se   34  --   2.33864455E+02  4.00690128E+01 -1.08853012E-01  7.09371510E+00
  10   10   6      Se   34  --   2.33864452E+02  4.00690129E+01 -1.08856037E-01  7.09371505E+00
------------------------------------------------------------------------------------------------
  Sum                            1.42122542E+03  3.07566036E+02 -1.46955503E-11  1.03999998E+02
```

The error bar is the root of the sum of the squares of the two changes in each element's mean. It covers the settings and the choice between these two functionals, and not the choice of how to divide space.

| Element | First run (e) | Lighter settings (e) | HSE06 (e) | ± |
| --- | --- | --- | --- | --- |
| Na | +0.848 | +0.850 | +0.843 | 0.007 |
| Zn | +0.629 | +0.645 | +0.666 | 0.026 |
| As | -1.035 | -1.058 | -1.082 | 0.033 |
| Se | -1.072 | -1.083 | -1.094 | 0.015 |

Hirshfeld's rule divides space otherwise. It shares the density at each point among the atoms in proportion to their free, neutral densities, and usually gives smaller charges. Here it was applied to the smooth valence density of the first run.

```
* Integrated atomic properties
# Integrable properties 1 to 4
# Id   cp   ncp   Name  Z   mult     Volume            Pop             Lap          electrons
  1    1    1      Na   11  --   1.20684994E+02  1.13897903E+01  9.61678494E-01  6.87576300E+00
  2    2    2      Na   11  --   1.35991790E+02  1.13920315E+01  1.18979590E+00  6.84610320E+00
  3    3    3      Zn   30  --   1.29111001E+02  4.16029917E+01 -1.12001324E-01  1.17709845E+01
  4    4    4      Zn   30  --   1.24405829E+02  3.10323288E+01 -4.29996264E-01  1.18559984E+01
  5    5    4      Zn   30  --   1.24405829E+02  3.10323288E+01 -4.29996264E-01  1.18559984E+01
  6    6    3      Zn   30  --   1.29111001E+02  4.16029917E+01 -1.12001320E-01  1.17709845E+01
  7    7    5      As   33  --   1.57102091E+02  3.27218245E+01  1.52881078E-01  1.52329922E+01
  8    8    5      As   33  --   1.57102091E+02  3.27218245E+01  1.52881078E-01  1.52329922E+01
  9    9    6      Se   34  --   1.71655398E+02  3.75830370E+01 -6.86620687E-01  6.27909323E+00
  10   10   6      Se   34  --   1.71655398E+02  3.75830370E+01 -6.86620688E-01  6.27909323E+00
------------------------------------------------------------------------------------------------
  Sum                            1.42122542E+03  3.08662186E+02 -3.12644399E-09  1.04000003E+02
```

critic2 took 15.3 s, reading the grids included, with 16 threads (Intel(R) Xeon(R) Processor @ 2.80GHz).

| Element | Valence | Mean N | Hirshfeld charge (e) | Bader charge (e) |
| --- | --- | --- | --- | --- |
| Na | 7 | 6.861 | +0.139 | +0.848 |
| Zn | 12 | 11.814 | +0.186 | +0.629 |
| As | 15 | 15.233 | -0.233 | -1.035 |
| Se | 6 | 6.279 | -0.279 | -1.072 |

The nominal charges are oxidation states that were assumed with the composition, and not calculated, so they need not be this structure's. Against them the mean Bader charges are Na +0.85 for +1 (85%), Zn +0.63 for +2 (31%), As -1.03 for -3 (34%) and Se -1.07 for -2 (54%).

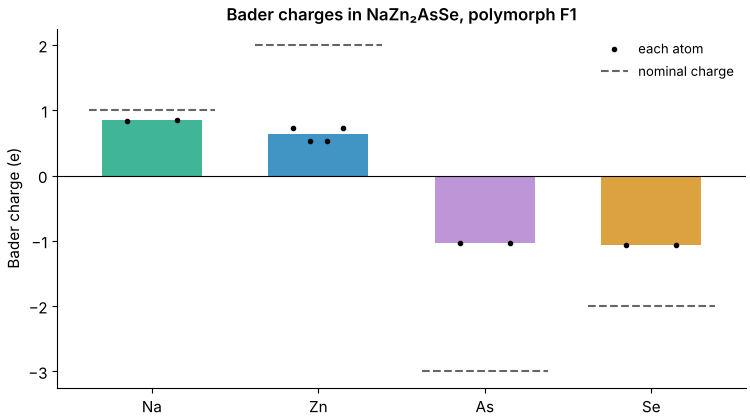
Ordering S4 (P-3m1). The Bader charge of each atom (dots) and each element's mean (bars), with the assumed nominal charges (dashed).

Neighbours are pairs with no third atom in the sphere that they span, and within 1.2 times either atom's nearest distance, with each distance scaled by the two covalent radii. A contact with under a fifth of the density of the densest one between the same elements is left out, as is one whose line dips twice. Along each pair's straight line the density of all electrons was interpolated, and its least value found. That lies close to the bond critical point of an unbent bond. It is low where closed shells touch, and higher where electrons are shared. Its place divides the distance into two radii.

| Pair | Distance (Å) | In the cell | Least density (e/Å³) | First radius (Å) | Second radius (Å) |
| --- | --- | --- | --- | --- | --- |
| Zn2–As | 2.395 | 6 | 0.470 | 1.10 | 1.29 |
| Zn1–As | 2.456 | 2 | 0.417 | 1.13 | 1.33 |
| Zn1–Se | 2.560 | 6 | 0.346 | 1.13 | 1.43 |
| Na2–Se | 3.014 | 6 | 0.069 | 1.18 | 1.84 |
| Na1–As | 3.058 | 6 | 0.068 | 1.19 | 1.87 |
| Na1–Zn2 | 3.299 | 6 | 0.046 | 1.29 | 2.01 |

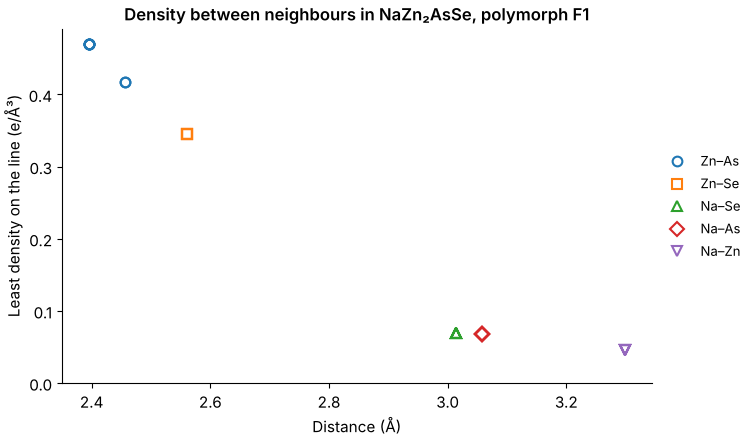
Ordering S4 (P-3m1). The least electron density on the straight line between each pair of neighbours, against their distance.

This is the density in e/Å³ along the densest contact of each pair of elements, against the share of the way from the first atom to the second.

| Share | Zn–As, 2.40 Å | Zn–Se, 2.56 Å | Na–Se, 3.01 Å | Na–As, 3.06 Å | Na–Zn, 3.30 Å |
| --- | --- | --- | --- | --- | --- |
| 0.15 | 26.8 | 21.8 | 5.12 | 4.86 | 3.66 |
| 0.20 | 9.39 | 7.02 | 1.56 | 1.46 | 1 |
| 0.25 | 3.31 | 2.38 | 0.492 | 0.454 | 0.291 |
| 0.30 | 1.37 | 0.967 | 0.174 | 0.161 | 0.101 |
| 0.35 | 0.733 | 0.516 | 0.0837 | 0.0801 | 0.0525 |
| 0.40 | 0.525 | 0.373 | 0.0696 | 0.0688 | 0.0459 |
| 0.45 | 0.471 | 0.347 | 0.0871 | 0.0852 | 0.0527 |
| 0.50 | 0.489 | 0.384 | 0.127 | 0.12 | 0.067 |
| 0.55 | 0.557 | 0.469 | 0.194 | 0.176 | 0.0898 |
| 0.60 | 0.664 | 0.607 | 0.3 | 0.261 | 0.126 |
| 0.65 | 0.842 | 0.811 | 0.467 | 0.394 | 0.188 |
| 0.70 | 1.24 | 1.13 | 0.72 | 0.589 | 0.325 |
| 0.75 | 2.53 | 1.88 | 1.14 | 0.968 | 0.696 |
| 0.80 | 7.6 | 4.95 | 2.35 | 2.27 | 2.06 |
| 0.85 | 27.3 | 20 | 9.26 | 9.41 | 8.16 |

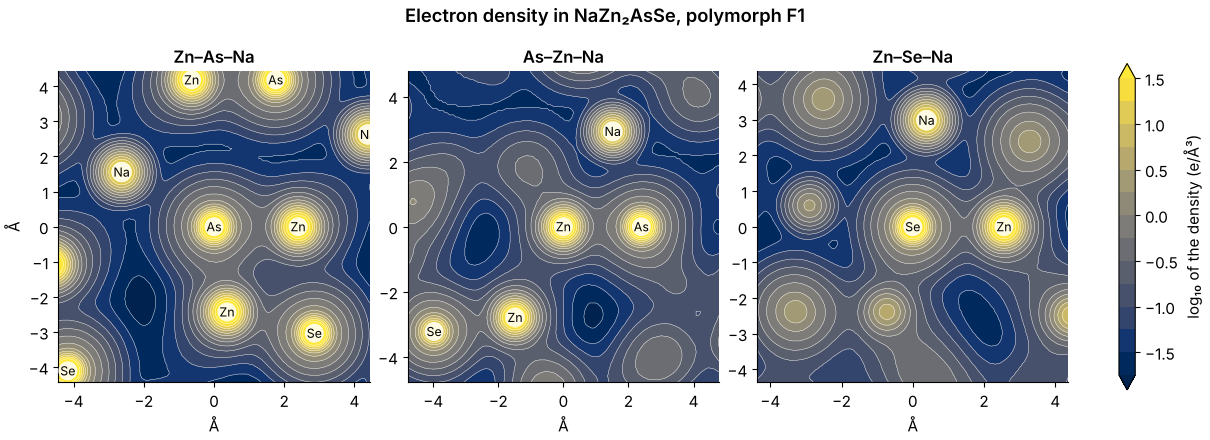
Ordering S4 (P-3m1). The density of all electrons in planes through Zn–As–Na, As–Zn–Na and Zn–Se–Na, with contours a quarter of a decade apart. Atoms within 0.35 Å of a plane are labelled.

The electron localisation function, ELF, is near 1 where electrons pair, 0.5 in a uniform gas, and near 0 between closed shells. It was found from the smooth valence orbitals on a grid of 28×28×90 points, so it is only qualitative near a nucleus, and means nothing inside the cores. These are its values along the same lines.

| Share | Zn–As | Zn–Se | Na–Se | Na–As | Na–Zn |
| --- | --- | --- | --- | --- | --- |
| 0.25 | 0.11 | 0.12 | 0.29 | 0.28 | 0.20 |
| 0.30 | 0.19 | 0.17 | 0.08 | 0.07 | 0.03 |
| 0.35 | 0.23 | 0.17 | 0.02 | 0.02 | 0.01 |
| 0.40 | 0.27 | 0.18 | 0.03 | 0.04 | 0.03 |
| 0.45 | 0.40 | 0.33 | 0.20 | 0.21 | 0.08 |
| 0.50 | 0.61 | 0.60 | 0.55 | 0.52 | 0.14 |
| 0.55 | 0.72 | 0.77 | 0.74 | 0.68 | 0.19 |
| 0.60 | 0.76 | 0.85 | 0.82 | 0.72 | 0.22 |
| 0.65 | 0.76 | 0.87 | 0.85 | 0.72 | 0.19 |
| 0.70 | 0.72 | 0.86 | 0.87 | 0.73 | 0.19 |
| 0.75 | 0.62 | 0.83 | 0.86 | 0.71 | 0.21 |

| Pair | Mean ELF where the density is least |
| --- | --- |
| Zn–As | 0.44 |
| Zn–Se | 0.29 |
| Na–Se | 0.02 |
| Na–As | 0.03 |
| Na–Zn | 0.02 |

Its maxima above 0.6 that lie over 0.45 Å from every nucleus mark bonding pairs, lone pairs, or the closed outer shell of an anion or a cation. One this close to a heavy atom can lie inside its core. In a void with almost no density the function is unreliable. Those over 0.5 Å beyond the nearest atom's covalent radius aren't listed. This is the highest beside each site.

| Nearest site | ELF | Fractional position | Distance (Å) | Next nearest | Its distance (Å) |
| --- | --- | --- | --- | --- | --- |
| Se | 0.90 | 0.321 0.679 0.567 | 0.90 | Na2 | 2.48 |
| As | 0.77 | 0.929 0.464 0.878 | 0.95 | Zn2 | 1.53 |

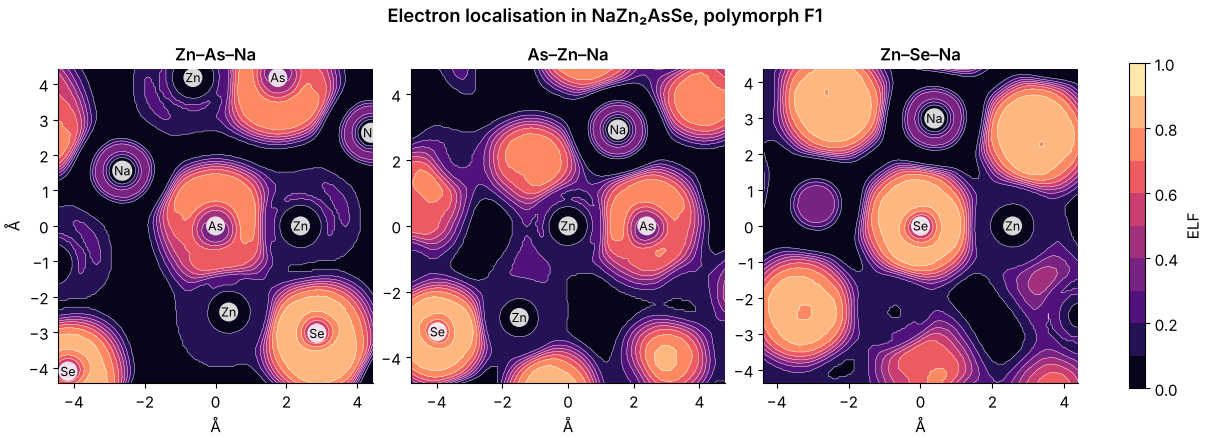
Ordering S4 (P-3m1). The electron localisation function of the valence electrons in planes through Zn–As–Na, As–Zn–Na and Zn–Se–Na. Atoms within 0.35 Å of a plane are labelled, and values inside their cores mean nothing. Any specks or ragged edges where the density is low are numerical noise.

VASP averages an electron's electrostatic energy in the smooth density over a small sphere round each nucleus. Between atoms of one element, a lower energy tends to bind the core electrons more tightly. It isn't a core level, which also feels exchange and correlation, and the true shape of the atom's own shells inside its sphere. So calculated core levels can split by more or less. These are VASP's values in eV, with the atoms in order of atomic number.

```
 average (electrostatic) potential at core
       1 -51.3993       2 -51.5827       3 -71.2765       4 -71.0593       5 -71.0593
       6 -71.2765       7 -37.7778       8 -37.7778       9 -59.5278      10 -59.5278
```

| Site | Energy at the core (eV) | Below the element's mean (eV) | Madelung potential of the Bader charges (V) | Of the nominal charges (V) |
| --- | --- | --- | --- | --- |
| Na1 | -51.399 | -0.09 | -5.13 | -13.70 |
| Na2 | -51.583 | +0.09 | -8.11 | -8.11 |
| Zn1 | -71.276 | +0.11 | -7.98 | -15.95 |
| Zn2 | -71.059 | -0.11 | -5.13 | -20.94 |
| As | -37.778 | 0.00 | +10.19 | +25.64 |
| Se | -59.528 | 0.00 | +8.53 | +20.53 |

The Madelung potentials are Ewald sums over point charges at the other nuclei. A higher one binds electrons more tightly, but it leaves out the atom's own charge and the shapes of its neighbours, so it need not follow small shifts. Their energy, E = ½ Σ qV, is -3.39 eV per atom with the Bader charges and -20.27 with the nominal ones.

### Ordering S2 (P3m1)

The cell has 5 atoms, and these vectors in Å, which fix the axes x, y and z and all fractional coordinates: a₁ = (4.1010, 0.0000, 0.0000); a₂ = (-2.0505, 3.5516, 0.0000); a₃ = (0.0000, 0.0000, 7.2307). The density is that of r²SCAN+rVV10 in VASP at 600 eV, on a 7×7×3 mesh of k-points, and is tabulated on a grid of 72×72×128 points.

```
       N       E                     dE             d eps       ncg     rms          rms(c)
DAV:   1    -0.522457718185E+02   -0.52246E+02   -0.19221E+00  3056   0.291E+01    0.184E+00
DAV:   2    -0.521452483763E+02    0.10052E+00   -0.66425E-01  2496   0.215E+01    0.400E-01
DAV:   3    -0.521451668595E+02    0.81517E-04   -0.29971E-02  3104   0.418E+00    0.222E-01
DAV:   4    -0.521444652184E+02    0.70164E-03   -0.40687E-03  3088   0.715E-01    0.587E-02
DAV:   5    -0.521443943366E+02    0.70882E-04   -0.45996E-04  2944   0.436E-01    0.356E-02
DAV:   6    -0.521442446062E+02    0.14973E-03   -0.95140E-05  2912   0.876E-02    0.733E-03
DAV:   7    -0.521442300375E+02    0.14569E-04   -0.93629E-06  2576   0.415E-02    0.454E-03
DAV:   8    -0.521442300735E+02   -0.36037E-07   -0.11899E-06  1904   0.394E-02
   1 F= -.52144230E+02 E0= -.52144230E+02  d E =-.146624E-19
```

This is critic2's table, with the atoms in order of atomic number. Volumes are in bohr³, each of 0.14818 Å³. The last column has the valence electrons in each basin, and the columns cp, ncp and mult, which label the sites, aren't used. Nor are Pop and Lap, the sums of the whole density and its Laplacian, which the cusps spoil.

```
* Integrated atomic properties
# Integrable properties 1 to 4
# Id   cp   ncp   Name  Z   mult     Volume            Pop             Lap          electrons
  1    1    1      Na   11  --   6.39270758E+01  1.01400910E+01 -8.83369808E-02  6.15191735E+00
  2    2    2      Zn   30  --   1.02740785E+02  2.88979681E+01 -3.63096584E+00  1.12676292E+01
  3    3    3      Zn   30  --   1.07804978E+02  3.22270070E+01  1.93699790E+01  1.14715456E+01
  4    4    4      As   33  --   2.05145070E+02  5.29325480E+01 -1.60675186E+01  1.60346142E+01
  5    5    5      Se   34  --   2.31096695E+02  3.73079522E+01  4.16842460E-01  7.07429516E+00
------------------------------------------------------------------------------------------------
  Sum                            7.10714603E+02  1.61505566E+02 -1.53160817E-11  5.20000015E+01
```

critic2 took 2.2 s, reading the grids included, with 16 threads (Intel(R) Xeon(R) Processor @ 2.80GHz).

The basins hold 52.000 of the cell's 52 valence electrons, and fill 105.32 of its 105.32 Å³. An atom's charge is the valence count that the calculation gives it, less the electrons N in its basin. Its radius is that of a sphere of the basin's volume.

| Site | Atoms | Fractional position | Valence | N | Charge (e) | Volume (Å³) | Radius (Å) |
| --- | --- | --- | --- | --- | --- | --- | --- |
| Na | 1 | 0.333 0.667 0.012 | 7 | 6.152 | +0.848 | 9.47 | 1.31 |
| Zn1 | 1 | 0.000 0.000 0.621 | 12 | 11.268 | +0.732 | 15.22 | 1.54 |
| Zn2 | 1 | 0.667 0.333 0.330 | 12 | 11.472 | +0.528 | 15.98 | 1.56 |
| As | 1 | 0.000 0.000 0.282 | 15 | 16.035 | -1.035 | 30.40 | 1.94 |
| Se | 1 | 0.667 0.333 0.756 | 6 | 7.074 | -1.074 | 34.25 | 2.01 |

For an error bar the charges were found again in r²SCAN with lighter settings: 500 eV, a 4×4×2 mesh, a grid of 60×60×100 points and no rVV10.

```
* Integrated atomic properties
# Integrable properties 1 to 4
# Id   cp   ncp   Name  Z   mult     Volume            Pop             Lap          electrons
  1    1    1      Na   11  --   6.39165119E+01  1.05073613E+01  5.31688056E-01  6.14947923E+00
  2    2    2      Zn   30  --   1.02403576E+02  4.51064931E+01  2.58079509E+00  1.12571256E+01
  3    3    3      Zn   30  --   1.07328605E+02  6.84846968E+01 -6.75323194E+01  1.14524360E+01
  4    4    4      As   33  --   2.05877683E+02  4.31066155E+01  5.52064317E+01  1.60564007E+01
  5    5    5      Se   34  --   2.31188227E+02  3.41992413E+01  9.21340451E+00  7.08455703E+00
------------------------------------------------------------------------------------------------
  Sum                            7.10714603E+02  2.01404408E+02  2.67483813E-11  5.19999986E+01
```

critic2 took 0.8 s, reading the grids included, with 16 threads (Intel(R) Xeon(R) Processor @ 2.80GHz).

Then they were found with those settings in the hybrid HSE06.

```
       N       E                     dE             d eps       ncg     rms          rms(c)
DAV:   1    -0.172307166550E+02   -0.17231E+02   -0.14720E+00   846   0.288E+01    0.191E+00
DAV:   2    -0.172482617285E+02   -0.17545E-01   -0.21948E-01   790   0.544E+00    0.155E+00
DAV:   3    -0.172445442244E+02    0.37175E-02   -0.11289E-02   764   0.266E+00    0.114E+00
DAV:   4    -0.172431372499E+02    0.14070E-02   -0.26701E-03   686   0.106E+00    0.817E-01
DAV:   5    -0.172424563120E+02    0.68094E-03   -0.48706E-04   438   0.358E-01    0.584E-01
DAV:   6    -0.172420759865E+02    0.38033E-03   -0.20270E-04   334   0.186E-01    0.431E-01
DAV:   7    -0.172418639672E+02    0.21202E-03   -0.12757E-04   300   0.185E-01    0.300E-01
DAV:   8    -0.172417503255E+02    0.11364E-03   -0.84084E-05   272   0.143E-01    0.221E-01
DAV:   9    -0.172416873604E+02    0.62965E-04   -0.58760E-05   272   0.149E-01    0.162E-01
DAV:  10    -0.172416542467E+02    0.33114E-04   -0.52487E-05   272   0.122E-01    0.116E-01
DAV:  11    -0.172416373802E+02    0.16866E-04   -0.40132E-05   272   0.107E-01    0.837E-02
DAV:  12    -0.172416287715E+02    0.86087E-05   -0.29775E-05   272   0.109E-01    0.584E-02
DAV:  13    -0.172416248875E+02    0.38840E-05   -0.23363E-05   272   0.741E-02    0.409E-02
DAV:  14    -0.172416231355E+02    0.17520E-05   -0.15898E-05   272   0.895E-02
   1 F= -.17241623E+02 E0= -.17241623E+02  d E =-.106614E-13
```

```
* Integrated atomic properties
# Integrable properties 1 to 4
# Id   cp   ncp   Name  Z   mult     Volume            Pop             Lap          electrons
  1    1    1      Na   11  --   6.40895933E+01  1.05147887E+01  9.16582597E-01  6.15656327E+00
  2    2    2      Zn   30  --   1.01114279E+02  4.50871837E+01  3.89003575E+00  1.12386601E+01
  3    3    3      Zn   30  --   1.05744427E+02  6.84598949E+01 -7.17953702E+01  1.14292552E+01
  4    4    4      As   33  --   2.07727836E+02  4.31310350E+01  5.71733727E+01  1.60800747E+01
  5    5    5      Se   34  --   2.32038467E+02  3.42103312E+01  9.81537912E+00  7.09544537E+00
------------------------------------------------------------------------------------------------
  Sum                            7.10714603E+02  2.01403233E+02 -1.78417281E-11  5.19999986E+01
```

The error bar is the root of the sum of the squares of the two changes in each element's mean. It covers the settings and the choice between these two functionals, and not the choice of how to divide space.

| Element | First run (e) | Lighter settings (e) | HSE06 (e) | ± |
| --- | --- | --- | --- | --- |
| Na | +0.848 | +0.851 | +0.843 | 0.007 |
| Zn | +0.630 | +0.645 | +0.666 | 0.025 |
| As | -1.035 | -1.056 | -1.080 | 0.032 |
| Se | -1.074 | -1.085 | -1.095 | 0.015 |

Hirshfeld's rule divides space otherwise. It shares the density at each point among the atoms in proportion to their free, neutral densities, and usually gives smaller charges. Here it was applied to the smooth valence density of the first run.

```
* Integrated atomic properties
# Integrable properties 1 to 4
# Id   cp   ncp   Name  Z   mult     Volume            Pop             Lap          electrons
  1    1    1      Na   11  --   1.28247244E+02  1.08514025E+01  1.13441416E+00  6.85995065E+00
  2    2    2      Zn   30  --   1.29068252E+02  2.94038462E+01  1.86530194E-02  1.17702087E+01
  3    3    3      Zn   30  --   1.24756851E+02  3.25837171E+01 -2.93558515E-01  1.18578734E+01
  4    4    4      As   33  --   1.58396821E+02  5.21812599E+01 -1.24026683E-01  1.52371363E+01
  5    5    5      Se   34  --   1.70245435E+02  3.64853406E+01 -7.35481982E-01  6.27483252E+00
------------------------------------------------------------------------------------------------
  Sum                            7.10714603E+02  1.61505566E+02 -8.96179686E-10  5.20000015E+01
```

critic2 took 7.5 s, reading the grids included, with 16 threads (Intel(R) Xeon(R) Processor @ 2.80GHz).

| Element | Valence | Mean N | Hirshfeld charge (e) | Bader charge (e) |
| --- | --- | --- | --- | --- |
| Na | 7 | 6.860 | +0.140 | +0.848 |
| Zn | 12 | 11.814 | +0.186 | +0.630 |
| As | 15 | 15.237 | -0.237 | -1.035 |
| Se | 6 | 6.275 | -0.275 | -1.074 |

The nominal charges are oxidation states that were assumed with the composition, and not calculated, so they need not be this structure's. Against them the mean Bader charges are Na +0.85 for +1 (85%), Zn +0.63 for +2 (32%), As -1.03 for -3 (34%) and Se -1.07 for -2 (54%).

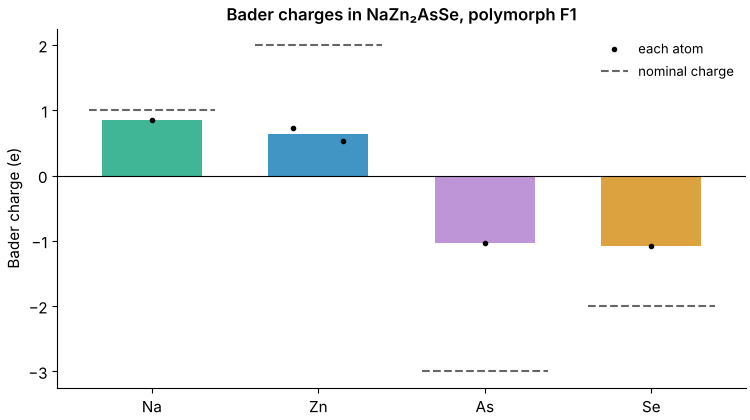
Ordering S2 (P3m1). The Bader charge of each atom (dots) and each element's mean (bars), with the assumed nominal charges (dashed).

Neighbours are pairs with no third atom in the sphere that they span, and within 1.2 times either atom's nearest distance, with each distance scaled by the two covalent radii. A contact with under a fifth of the density of the densest one between the same elements is left out, as is one whose line dips twice. Along each pair's straight line the density of all electrons was interpolated, and its least value found. That lies close to the bond critical point of an unbent bond. It is low where closed shells touch, and higher where electrons are shared. Its place divides the distance into two radii.

| Pair | Distance (Å) | In the cell | Least density (e/Å³) | First radius (Å) | Second radius (Å) |
| --- | --- | --- | --- | --- | --- |
| Zn2–As | 2.393 | 3 | 0.471 | 1.10 | 1.29 |
| Zn1–As | 2.453 | 1 | 0.420 | 1.13 | 1.32 |
| Zn1–Se | 2.561 | 3 | 0.345 | 1.13 | 1.43 |
| Na–Se | 3.006 | 3 | 0.070 | 1.17 | 1.83 |
| Na–As | 3.068 | 3 | 0.067 | 1.20 | 1.87 |
| Na–Zn2 | 3.301 | 3 | 0.045 | 1.29 | 2.01 |

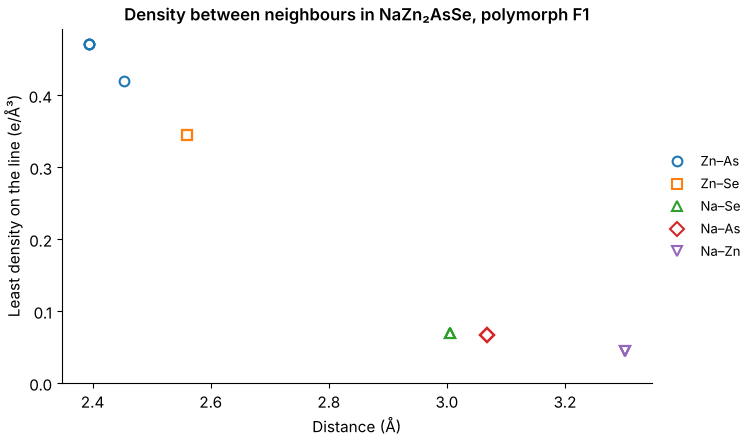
Ordering S2 (P3m1). The least electron density on the straight line between each pair of neighbours, against their distance.

This is the density in e/Å³ along the densest contact of each pair of elements, against the share of the way from the first atom to the second.

| Share | Zn–As, 2.39 Å | Zn–Se, 2.56 Å | Na–Se, 3.01 Å | Na–As, 3.07 Å | Na–Zn, 3.30 Å |
| --- | --- | --- | --- | --- | --- |
| 0.15 | 26.8 | 21.8 | 5.17 | 4.8 | 3.65 |
| 0.20 | 9.41 | 7.01 | 1.58 | 1.43 | 0.997 |
| 0.25 | 3.33 | 2.38 | 0.5 | 0.445 | 0.289 |
| 0.30 | 1.37 | 0.967 | 0.177 | 0.158 | 0.0999 |
| 0.35 | 0.736 | 0.516 | 0.0853 | 0.0784 | 0.0519 |
| 0.40 | 0.527 | 0.373 | 0.0707 | 0.0677 | 0.0454 |
| 0.45 | 0.473 | 0.346 | 0.0882 | 0.084 | 0.0522 |
| 0.50 | 0.49 | 0.384 | 0.128 | 0.119 | 0.0664 |
| 0.55 | 0.559 | 0.469 | 0.196 | 0.174 | 0.0891 |
| 0.60 | 0.665 | 0.607 | 0.303 | 0.259 | 0.125 |
| 0.65 | 0.844 | 0.811 | 0.471 | 0.39 | 0.187 |
| 0.70 | 1.24 | 1.13 | 0.725 | 0.584 | 0.324 |
| 0.75 | 2.54 | 1.88 | 1.15 | 0.958 | 0.693 |
| 0.80 | 7.63 | 4.95 | 2.37 | 2.24 | 2.05 |
| 0.85 | 27.4 | 20 | 9.38 | 9.26 | 8.13 |

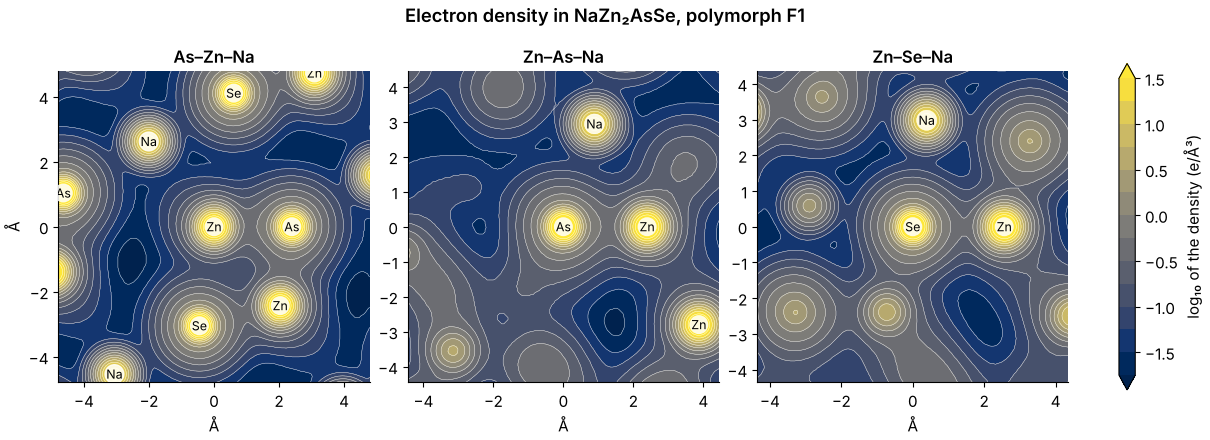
Ordering S2 (P3m1). The density of all electrons in planes through As–Zn–Na, Zn–As–Na and Zn–Se–Na, with contours a quarter of a decade apart. Atoms within 0.35 Å of a plane are labelled.

The electron localisation function, ELF, is near 1 where electrons pair, 0.5 in a uniform gas, and near 0 between closed shells. It was found from the smooth valence orbitals on a grid of 28×28×48 points, so it is only qualitative near a nucleus, and means nothing inside the cores. These are its values along the same lines.

| Share | Zn–As | Zn–Se | Na–Se | Na–As | Na–Zn |
| --- | --- | --- | --- | --- | --- |
| 0.25 | 0.11 | 0.12 | 0.29 | 0.28 | 0.20 |
| 0.30 | 0.19 | 0.17 | 0.08 | 0.07 | 0.03 |
| 0.35 | 0.23 | 0.17 | 0.02 | 0.02 | 0.01 |
| 0.40 | 0.27 | 0.18 | 0.03 | 0.04 | 0.03 |
| 0.45 | 0.41 | 0.34 | 0.20 | 0.21 | 0.08 |
| 0.50 | 0.61 | 0.60 | 0.55 | 0.52 | 0.14 |
| 0.55 | 0.72 | 0.78 | 0.74 | 0.69 | 0.19 |
| 0.60 | 0.76 | 0.85 | 0.82 | 0.72 | 0.21 |
| 0.65 | 0.76 | 0.87 | 0.85 | 0.72 | 0.19 |
| 0.70 | 0.72 | 0.86 | 0.87 | 0.73 | 0.19 |
| 0.75 | 0.62 | 0.83 | 0.86 | 0.71 | 0.21 |

| Pair | Mean ELF where the density is least |
| --- | --- |
| Zn–As | 0.44 |
| Zn–Se | 0.29 |
| Na–Se | 0.02 |
| Na–As | 0.03 |
| Na–Zn | 0.02 |

Its maxima above 0.6 that lie over 0.45 Å from every nucleus mark bonding pairs, lone pairs, or the closed outer shell of an anion or a cation. One this close to a heavy atom can lie inside its core. In a void with almost no density the function is unreliable. Those over 0.5 Å beyond the nearest atom's covalent radius aren't listed. This is the highest beside each site.

| Nearest site | ELF | Fractional position | Distance (Å) | Next nearest | Its distance (Å) |
| --- | --- | --- | --- | --- | --- |
| Se | 0.90 | 0.643 0.321 0.875 | 0.87 | Na | 2.53 |
| As | 0.77 | 0.000 0.000 0.104 | 1.28 | Na | 2.46 |

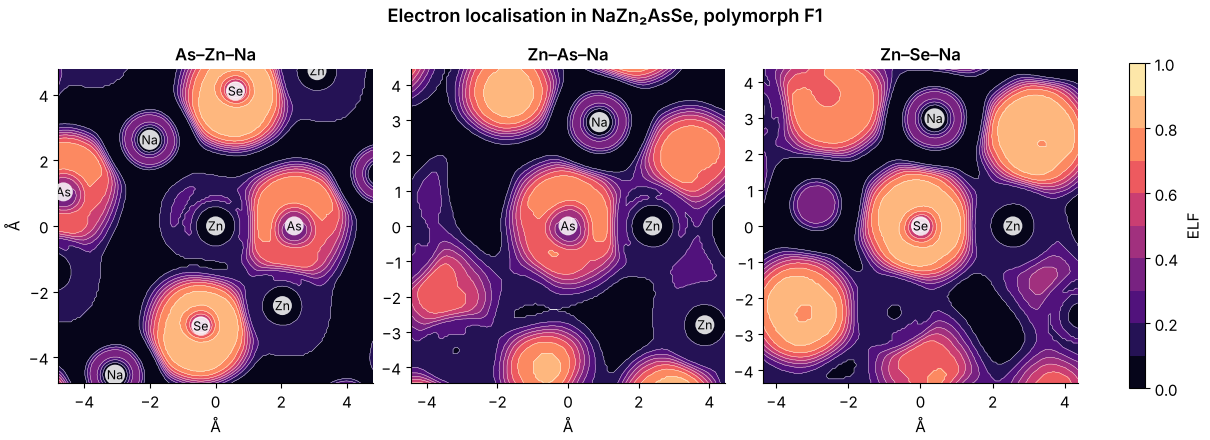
Ordering S2 (P3m1). The electron localisation function of the valence electrons in planes through As–Zn–Na, Zn–As–Na and Zn–Se–Na. Atoms within 0.35 Å of a plane are labelled, and values inside their cores mean nothing. Any specks or ragged edges where the density is low are numerical noise.

VASP averages an electron's electrostatic energy in the smooth density over a small sphere round each nucleus. Between atoms of one element, a lower energy tends to bind the core electrons more tightly. It isn't a core level, which also feels exchange and correlation, and the true shape of the atom's own shells inside its sphere. So calculated core levels can split by more or less. These are VASP's values in eV, with the atoms in order of atomic number.

```
 average (electrostatic) potential at core
       1 -51.4983       2 -71.2775       3 -71.0536       4 -37.7715       5 -59.5324
```

| Site | Energy at the core (eV) | Below the element's mean (eV) | Madelung potential of the Bader charges (V) | Of the nominal charges (V) |
| --- | --- | --- | --- | --- |
| Na | -51.498 | 0.00 | -6.61 | -10.84 |
| Zn1 | -71.278 | +0.11 | -7.66 | -16.60 |
| Zn2 | -71.054 | -0.11 | -5.71 | -19.96 |
| As | -37.772 | 0.00 | +9.48 | +26.93 |
| Se | -59.532 | 0.00 | +9.29 | +19.20 |

The Madelung potentials are Ewald sums over point charges at the other nuclei. A higher one binds electrons more tightly, but it leaves out the atom's own charge and the shapes of its neighbours, so it need not follow small shifts. Their energy, E = ½ Σ qV, is -3.40 eV per atom with the Bader charges and -20.31 with the nominal ones.

### Ordering F1-1 (C2/m)

The cell has 20 atoms, and these vectors in Å, which fix the axes x, y and z and all fractional coordinates: a₁ = (0.0000, -4.1120, 0.0000); a₂ = (-8.0504, 2.0560, -0.0054); a₃ = (-1.8916, 2.0560, -12.6574). The density is that of r²SCAN+rVV10 in VASP at 600 eV, on a 6×3×2 mesh of k-points, and is tabulated on a grid of 72×144×240 points.

```
       N       E                     dE             d eps       ncg     rms          rms(c)
DAV:   1    -0.208729706547E+03   -0.20873E+03   -0.57104E+00  6936   0.207E+01    0.246E+00
DAV:   2    -0.208567021266E+03    0.16269E+00   -0.94891E-01  6816   0.206E+01    0.937E-01
DAV:   3    -0.208566861411E+03    0.15985E-03   -0.26438E-01  7384   0.120E+01    0.400E-01
DAV:   4    -0.208565320480E+03    0.15409E-02   -0.48982E-02  7632   0.730E+00    0.158E-01
DAV:   5    -0.208565662943E+03   -0.34246E-03   -0.10927E-02  8024   0.145E+00    0.927E-02
DAV:   6    -0.208565316062E+03    0.34688E-03   -0.23488E-03  6624   0.132E+00    0.486E-02
DAV:   7    -0.208565067482E+03    0.24858E-03   -0.77129E-04  6256   0.601E-01    0.213E-02
DAV:   8    -0.208564961778E+03    0.10570E-03   -0.12395E-04  6360   0.269E-01    0.956E-03
DAV:   9    -0.208564912301E+03    0.49477E-04   -0.39505E-05  4920   0.976E-02    0.432E-03
DAV:  10    -0.208564905315E+03    0.69854E-05   -0.21601E-05  3864   0.117E-01    0.203E-03
DAV:  11    -0.208564904359E+03    0.95571E-06   -0.40210E-06  3056   0.484E-02
   1 F= -.20856490E+03 E0= -.20856490E+03  d E =-.116648E-22
```

This is critic2's table, with the atoms in order of atomic number. Volumes are in bohr³, each of 0.14818 Å³. The last column has the valence electrons in each basin, and the columns cp, ncp and mult, which label the sites, aren't used. Nor are Pop and Lap, the sums of the whole density and its Laplacian, which the cusps spoil.

```
* Integrated atomic properties
# Integrable properties 1 to 4
# Id   cp   ncp   Name  Z   mult     Volume            Pop             Lap          electrons
  1    1    1      Na   11  --   6.43936791E+01  1.02726680E+01 -6.90319361E-01  6.15435125E+00
  2    2    1      Na   11  --   6.43936779E+01  1.02728945E+01 -6.90646071E-01  6.15435118E+00
  3    3    2      Na   11  --   6.44498694E+01  1.02173550E+01 -3.27809718E-01  6.15060082E+00
  4    4    2      Na   11  --   6.44498704E+01  1.02175052E+01 -3.27848622E-01  6.15060087E+00
  5    5    3      Zn   30  --   1.03973416E+02  2.86929587E+01  1.16910395E-01  1.13804703E+01
  6    6    3      Zn   30  --   1.03973440E+02  2.86924657E+01  1.16801017E-01  1.13804709E+01
  7    7    4      Zn   30  --   1.08821676E+02  2.83819906E+01 -4.71714084E-02  1.14720501E+01
  8    8    4      Zn   30  --   1.08821647E+02  2.83817646E+01 -4.70591216E-02  1.14720495E+01
  9    9    5      Zn   30  --   1.01292072E+02  2.92477694E+01  1.82094052E-01  1.13290021E+01
  10   10   5      Zn   30  --   1.01292074E+02  2.92478885E+01  1.82104932E-01  1.13290019E+01
  11   11   6      Zn   30  --   9.85256353E+01  2.86425084E+01  2.93883182E-02  1.12790459E+01
  12   12   6      Zn   30  --   9.85256335E+01  2.86430202E+01  2.94353938E-02  1.12790461E+01
  13   13   7      As   33  --   2.13781012E+02  3.31054635E+01  5.31216383E-02  1.60856290E+01
  14   14   7      As   33  --   2.13781011E+02  3.31049033E+01  5.33894881E-02  1.60856277E+01
  15   15   8      As   33  --   2.08941798E+02  3.36797523E+01  6.42959976E-01  1.60450129E+01
  16   16   8      As   33  --   2.08941801E+02  3.36772292E+01  6.42614352E-01  1.60450143E+01
  17   17   9      Se   34  --   2.23525640E+02  3.52828779E+01  2.35572913E-02  7.04608343E+00
  18   18   9      Se   34  --   2.23525666E+02  3.52800921E+01  2.36821425E-02  7.04608294E+00
  19   19   10     Se   34  --   2.25916321E+02  3.39713194E+01  1.73502282E-02  7.05775319E+00
  20   20   10     Se   34  --   2.25916293E+02  3.39716604E+01  1.74450767E-02  7.05775366E+00
------------------------------------------------------------------------------------------------
  Sum                            2.82724223E+03  5.42984087E+02 -1.00533158E-11  2.07999998E+02
```

critic2 took 9.3 s, reading the grids included, with 16 threads (Intel(R) Xeon(R) Processor @ 2.80GHz).

The basins hold 208.000 of the cell's 208 valence electrons, and fill 418.95 of its 418.95 Å³. An atom's charge is the valence count that the calculation gives it, less the electrons N in its basin. Its radius is that of a sphere of the basin's volume.

| Site | Atoms | Fractional position | Valence | N | Charge (e) | Volume (Å³) | Radius (Å) |
| --- | --- | --- | --- | --- | --- | --- | --- |
| Na1 | 2 | 0.751 0.630 0.871 | 7 | 6.154 | +0.846 | 9.54 | 1.32 |
| Na2 | 2 | 0.751 0.123 0.380 | 7 | 6.151 | +0.849 | 9.55 | 1.32 |
| Zn1 | 2 | 0.579 0.203 0.954 | 12 | 11.380 | +0.620 | 15.41 | 1.54 |
| Zn2 | 2 | 0.911 0.530 0.291 | 12 | 11.472 | +0.528 | 16.13 | 1.57 |
| Zn3 | 2 | 0.555 0.667 0.444 | 12 | 11.329 | +0.671 | 15.01 | 1.53 |
| Zn4 | 2 | 0.950 0.096 0.804 | 12 | 11.279 | +0.721 | 14.60 | 1.52 |
| As1 | 2 | 0.618 0.598 0.639 | 15 | 16.086 | -1.086 | 31.68 | 1.96 |
| As2 | 2 | 0.880 0.655 0.104 | 15 | 16.045 | -1.045 | 30.96 | 1.95 |
| Se1 | 2 | 0.615 0.085 0.145 | 6 | 7.046 | -1.046 | 33.12 | 1.99 |
| Se2 | 2 | 0.880 0.151 0.609 | 6 | 7.058 | -1.058 | 33.48 | 2.00 |

For an error bar the charges were found again in r²SCAN with lighter settings: 500 eV, a 3×2×1 mesh, a grid of 60×120×180 points and no rVV10.

```
* Integrated atomic properties
# Integrable properties 1 to 4
# Id   cp   ncp   Name  Z   mult     Volume            Pop             Lap          electrons
  1    1    1      Na   11  --   6.44444805E+01  1.01246892E+01 -6.27616147E-02  6.15156180E+00
  2    2    1      Na   11  --   6.44444796E+01  1.01247721E+01 -6.27187787E-02  6.15156174E+00
  3    3    2      Na   11  --   6.45896800E+01  1.01741958E+01 -6.12948797E-01  6.14792131E+00
  4    4    2      Na   11  --   6.45896809E+01  1.01743109E+01 -6.12019206E-01  6.14792136E+00
  5    5    3      Zn   30  --   1.03082492E+02  2.80644863E+01 -2.20776443E-01  1.13590589E+01
  6    6    3      Zn   30  --   1.03082518E+02  2.80643567E+01 -2.20516674E-01  1.13590596E+01
  7    7    4      Zn   30  --   1.07922203E+02  2.81884401E+01 -9.43119670E-02  1.14506068E+01
  8    8    4      Zn   30  --   1.07922173E+02  2.81889783E+01 -9.42128170E-02  1.14506062E+01
  9    9    5      Zn   30  --   1.01035665E+02  2.97639408E+01 -8.37023090E-01  1.13204176E+01
  10   10   5      Zn   30  --   1.01035668E+02  2.97633815E+01 -8.38021075E-01  1.13204174E+01
  11   11   6      Zn   30  --   9.81540655E+01  2.81110508E+01 -4.44121566E-01  1.12696213E+01
  12   12   6      Zn   30  --   9.81540633E+01  2.81107142E+01 -4.44171861E-01  1.12696215E+01
  13   13   7      As   33  --   2.14539073E+02  3.68063356E+01  1.00513671E+00  1.61075206E+01
  14   14   7      As   33  --   2.14539069E+02  3.68122747E+01  1.00538197E+00  1.61075193E+01
  15   15   8      As   33  --   2.09679459E+02  3.29513429E+01 -1.08703402E+00  1.60660042E+01
  16   16   8      As   33  --   2.09679466E+02  3.29523453E+01 -1.08585016E+00  1.60660056E+01
  17   17   9      Se   34  --   2.23904043E+02  3.86033815E+01  2.88476092E+00  7.05778145E+00
  18   18   9      Se   34  --   2.23904066E+02  3.85970899E+01  2.88248755E+00  7.05778093E+00
  19   19   10     Se   34  --   2.26269956E+02  3.55150432E+01 -5.30613041E-01  7.06950730E+00
  20   20   10     Se   34  --   2.26269930E+02  3.55148417E+01 -5.30666045E-01  7.06950780E+00
------------------------------------------------------------------------------------------------
  Sum                            2.82724223E+03  5.56605972E+02 -1.44684265E-12  2.08000003E+02
```

critic2 took 4.0 s, reading the grids included, with 16 threads (AMD EPYC).

Then they were found with those settings in the hybrid HSE06.

```
       N       E                     dE             d eps       ncg     rms          rms(c)
DAV:   1    -0.687786408084E+02   -0.68779E+02   -0.62920E+00  1470   0.333E+01    0.373E+00
DAV:   2    -0.688586138441E+02   -0.79973E-01   -0.93034E-01  1500   0.588E+00    0.305E+00
DAV:   3    -0.688435105736E+02    0.15103E-01   -0.41094E-02  1320   0.285E+00    0.225E+00
DAV:   4    -0.688374468299E+02    0.60637E-02   -0.12346E-02  1320   0.131E+00    0.159E+00
DAV:   5    -0.688346765401E+02    0.27703E-02   -0.22413E-03   990   0.425E-01    0.115E+00
DAV:   6    -0.688331212435E+02    0.15553E-02   -0.68937E-04   675   0.199E-01    0.844E-01
DAV:   7    -0.688322519601E+02    0.86928E-03   -0.59020E-04   645   0.210E-01    0.593E-01
DAV:   8    -0.688317796469E+02    0.47231E-03   -0.35126E-04   570   0.196E-01    0.436E-01
DAV:   9    -0.688315248932E+02    0.25475E-03   -0.31581E-04   525   0.174E-01    0.319E-01
DAV:  10    -0.688313929626E+02    0.13193E-03   -0.27068E-04   525   0.175E-01    0.229E-01
DAV:  11    -0.688313270884E+02    0.65874E-04   -0.21340E-04   525   0.152E-01    0.164E-01
DAV:  12    -0.688312965868E+02    0.30502E-04   -0.16908E-04   525   0.139E-01    0.115E-01
DAV:  13    -0.688312833574E+02    0.13229E-04   -0.12259E-04   525   0.125E-01    0.803E-02
DAV:  14    -0.688312788533E+02    0.45041E-05   -0.90879E-05   525   0.105E-01
   1 F= -.68831279E+02 E0= -.68831279E+02  d E =-.370105E-28
```

```
* Integrated atomic properties
# Integrable properties 1 to 4
# Id   cp   ncp   Name  Z   mult     Volume            Pop             Lap          electrons
  1    1    1      Na   11  --   6.46032411E+01  1.01325566E+01 -1.36309235E-01  6.15905610E+00
  2    2    1      Na   11  --   6.46032399E+01  1.01326395E+01 -1.36526851E-01  6.15905588E+00
  3    3    2      Na   11  --   6.47717815E+01  1.01810716E+01 -3.85506399E-01  6.15451250E+00
  4    4    2      Na   11  --   6.47717892E+01  1.01811865E+01 -3.84783860E-01  6.15451261E+00
  5    5    3      Zn   30  --   1.01658421E+02  2.80434664E+01 -1.87581650E-01  1.13384869E+01
  6    6    3      Zn   30  --   1.01658432E+02  2.80433376E+01 -1.87299662E-01  1.13384885E+01
  7    7    4      Zn   30  --   1.06267059E+02  2.81630141E+01 -8.09087451E-02  1.14256832E+01
  8    8    4      Zn   30  --   1.06267070E+02  2.81635526E+01 -8.08164684E-02  1.14256825E+01
  9    9    5      Zn   30  --   9.97742653E+01  2.97445940E+01 -8.03150649E-01  1.13014307E+01
  10   10   5      Zn   30  --   9.97742721E+01  2.97440355E+01 -8.04140329E-01  1.13014314E+01
  11   11   6      Zn   30  --   9.70030500E+01  2.80940927E+01 -5.16660221E-01  1.12529899E+01
  12   12   6      Zn   30  --   9.70030480E+01  2.80937556E+01 -5.16778653E-01  1.12529892E+01
  13   13   7      As   33  --   2.16387174E+02  3.68305380E+01  9.67341206E-01  1.61308787E+01
  14   14   7      As   33  --   2.16387122E+02  3.68364801E+01  9.68119376E-01  1.61308807E+01
  15   15   8      As   33  --   2.11506819E+02  3.29762870E+01 -1.08562399E+00  1.60900421E+01
  16   16   8      As   33  --   2.11506886E+02  3.29772872E+01 -1.08430755E+00  1.60900411E+01
  17   17   9      Se   34  --   2.24621760E+02  3.86130741E+01  2.83824987E+00  7.06721736E+00
  18   18   9      Se   34  --   2.24621664E+02  3.86067828E+01  2.83581275E+00  7.06721831E+00
  19   19   10     Se   34  --   2.27027516E+02  3.55254828E+01 -6.09347740E-01  7.07970290E+00
  20   20   10     Se   34  --   2.27027622E+02  3.55252809E+01 -6.09781206E-01  7.07970210E+00
------------------------------------------------------------------------------------------------
  Sum                            2.82724223E+03  5.56608516E+02  6.36568576E-12  2.08000003E+02
```

The error bar is the root of the sum of the squares of the two changes in each element's mean. It covers the settings and the choice between these two functionals, and not the choice of how to divide space.

| Element | First run (e) | Lighter settings (e) | HSE06 (e) | ± |
| --- | --- | --- | --- | --- |
| Na | +0.848 | +0.850 | +0.843 | 0.008 |
| Zn | +0.635 | +0.650 | +0.670 | 0.025 |
| As | -1.065 | -1.087 | -1.110 | 0.032 |
| Se | -1.052 | -1.064 | -1.073 | 0.015 |

Hirshfeld's rule divides space otherwise. It shares the density at each point among the atoms in proportion to their free, neutral densities, and usually gives smaller charges. Here it was applied to the smooth valence density of the first run.

```
* Integrated atomic properties
# Integrable properties 1 to 4
# Id   cp   ncp   Name  Z   mult     Volume            Pop             Lap          electrons
  1    1    1      Na   11  --   1.27634356E+02  1.09805655E+01  1.01337434E+00  6.86526448E+00
  2    2    1      Na   11  --   1.27634356E+02  1.09807910E+01  1.01337892E+00  6.86526349E+00
  3    3    2      Na   11  --   1.31318462E+02  1.09278932E+01  1.05545985E+00  6.85331517E+00
  4    4    2      Na   11  --   1.31318462E+02  1.09280442E+01  1.05545604E+00  6.85331599E+00
  5    5    3      Zn   30  --   1.24746915E+02  2.91217205E+01 -2.41736599E-01  1.18216551E+01
  6    6    3      Zn   30  --   1.24746915E+02  2.91212281E+01 -2.41731278E-01  1.18216563E+01
  7    7    4      Zn   30  --   1.25242527E+02  2.87383363E+01 -3.74089963E-01  1.18552857E+01
  8    8    4      Zn   30  --   1.25242527E+02  2.87381102E+01 -3.74085759E-01  1.18552850E+01
  9    9    5      Zn   30  --   1.24393142E+02  2.97167453E+01 -1.58667351E-01  1.18054569E+01
  10   10   5      Zn   30  --   1.24393142E+02  2.97168596E+01 -1.58670757E-01  1.18054519E+01
  11   11   6      Zn   30  --   1.24042289E+02  2.91494328E+01 -7.11616246E-02  1.17804865E+01
  12   12   6      Zn   30  --   1.24042289E+02  2.91499485E+01 -7.11549288E-02  1.17804905E+01
  13   13   7      As   33  --   1.62262521E+02  3.23218915E+01  2.96306708E-02  1.52596099E+01
  14   14   7      As   33  --   1.62262521E+02  3.23213133E+01  2.96310257E-02  1.52595906E+01
  15   15   8      As   33  --   1.60728032E+02  3.29203023E+01  6.31659479E-02  1.52417505E+01
  16   16   8      As   33  --   1.60728032E+02  3.29177963E+01  6.31960761E-02  1.52417691E+01
  17   17   9      Se   34  --   1.65964616E+02  3.44627219E+01 -6.59699108E-01  6.25078764E+00
  18   18   9      Se   34  --   1.65964616E+02  3.44599229E+01 -6.59692428E-01  6.25077392E+00
  19   19   10     Se   34  --   1.67288256E+02  3.31550547E+01 -6.56305506E-01  6.26638791E+00
  20   20   10     Se   34  --   1.67288256E+02  3.31554088E+01 -6.56297575E-01  6.26640147E+00
------------------------------------------------------------------------------------------------
  Sum                            2.82724223E+03  5.42984087E+02 -1.07195697E-10  2.07999998E+02
```

critic2 took 24.0 s, reading the grids included, with 16 threads (Intel(R) Xeon(R) Processor @ 2.80GHz).

| Element | Valence | Mean N | Hirshfeld charge (e) | Bader charge (e) |
| --- | --- | --- | --- | --- |
| Na | 7 | 6.859 | +0.141 | +0.848 |
| Zn | 12 | 11.816 | +0.184 | +0.635 |
| As | 15 | 15.251 | -0.251 | -1.065 |
| Se | 6 | 6.259 | -0.259 | -1.052 |

The nominal charges are oxidation states that were assumed with the composition, and not calculated, so they need not be this structure's. Against them the mean Bader charges are Na +0.85 for +1 (85%), Zn +0.63 for +2 (32%), As -1.07 for -3 (36%) and Se -1.05 for -2 (53%).

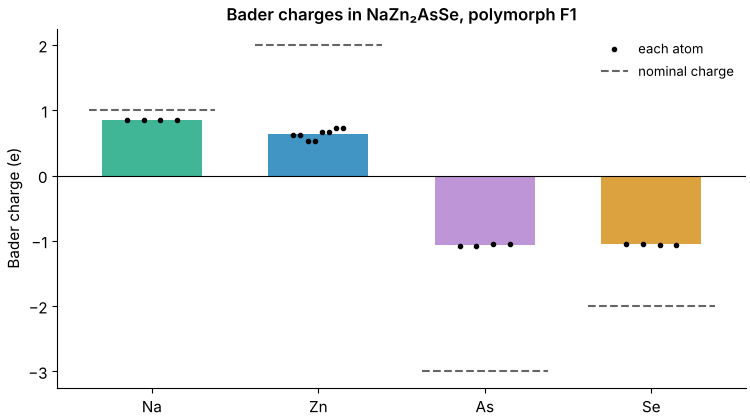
Ordering F1-1 (C2/m). The Bader charge of each atom (dots) and each element's mean (bars), with the assumed nominal charges (dashed).

Neighbours are pairs with no third atom in the sphere that they span, and within 1.2 times either atom's nearest distance, with each distance scaled by the two covalent radii. A contact with under a fifth of the density of the densest one between the same elements is left out, as is one whose line dips twice. Along each pair's straight line the density of all electrons was interpolated, and its least value found. That lies close to the bond critical point of an unbent bond. It is low where closed shells touch, and higher where electrons are shared. Its place divides the distance into two radii.

| Pair | Distance (Å) | In the cell | Least density (e/Å³) | First radius (Å) | Second radius (Å) |
| --- | --- | --- | --- | --- | --- |
| Zn1–As2 | 2.413 | 4 | 0.457 | 1.11 | 1.30 |
| Zn2–As1 | 2.417 | 4 | 0.452 | 1.11 | 1.31 |
| Zn2–As2 | 2.448 | 2 | 0.427 | 1.13 | 1.32 |
| Zn4–As2 | 2.471 | 2 | 0.405 | 1.14 | 1.33 |
| Zn3–As1 | 2.472 | 2 | 0.412 | 1.14 | 1.33 |
| Zn3–As1 | 2.514 | 2 | 0.375 | 1.16 | 1.36 |
| Zn4–Se2 | 2.461 | 2 | 0.418 | 1.11 | 1.35 |
| Zn1–Se1 | 2.490 | 2 | 0.391 | 1.10 | 1.39 |
| Zn4–Se1 | 2.547 | 4 | 0.351 | 1.12 | 1.43 |
| Zn3–Se2 | 2.560 | 4 | 0.343 | 1.13 | 1.43 |
| Zn1–Se1 | 2.803 | 2 | 0.214 | 1.23 | 1.57 |
| Zn3–Zn3 | 2.850 | 1 | 0.185 | 1.43 | 1.43 |
| Na1–As2 | 3.020 | 2 | 0.072 | 1.18 | 1.84 |
| Na1–As1 | 3.025 | 2 | 0.074 | 1.18 | 1.85 |
| Na2–As1 | 3.026 | 4 | 0.071 | 1.18 | 1.85 |
| Na1–As2 | 3.064 | 4 | 0.066 | 1.19 | 1.87 |
| Na2–Se2 | 2.983 | 2 | 0.072 | 1.16 | 1.82 |
| Na2–Se2 | 3.004 | 4 | 0.071 | 1.17 | 1.83 |
| Na2–Se1 | 3.064 | 2 | 0.061 | 1.19 | 1.87 |
| Na1–Se1 | 3.065 | 4 | 0.062 | 1.20 | 1.87 |
| Na2–Zn2 | 3.307 | 2 | 0.047 | 1.29 | 2.02 |
| Na1–Zn2 | 3.314 | 4 | 0.046 | 1.29 | 2.02 |
| Na1–Zn1 | 3.442 | 2 | 0.041 | 1.31 | 2.13 |
| Na1–Zn1 | 3.454 | 4 | 0.041 | 1.31 | 2.14 |

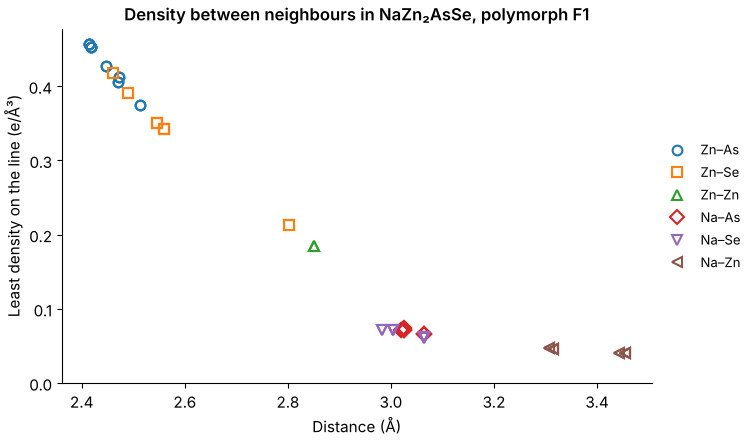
Ordering F1-1 (C2/m). The least electron density on the straight line between each pair of neighbours, against their distance.

This is the density in e/Å³ along the densest contact of each pair of elements, against the share of the way from the first atom to the second.

| Share | Zn–As, 2.41 Å | Zn–Se, 2.46 Å | Zn–Zn, 2.85 Å | Na–As, 3.02 Å | Na–Se, 2.98 Å | Na–Zn, 3.31 Å |
| --- | --- | --- | --- | --- | --- | --- |
| 0.15 | 26.2 | 24.7 | 14.9 | 5.06 | 5.31 | 3.62 |
| 0.20 | 9.09 | 8.37 | 4.23 | 1.54 | 1.64 | 0.987 |
| 0.25 | 3.19 | 2.9 | 1.39 | 0.484 | 0.521 | 0.287 |
| 0.30 | 1.32 | 1.18 | 0.596 | 0.173 | 0.185 | 0.1 |
| 0.35 | 0.708 | 0.628 | 0.336 | 0.0873 | 0.0882 | 0.0531 |
| 0.40 | 0.51 | 0.453 | 0.234 | 0.0751 | 0.072 | 0.0471 |
| 0.45 | 0.458 | 0.418 | 0.195 | 0.0924 | 0.0893 | 0.054 |
| 0.50 | 0.475 | 0.455 | 0.185 | 0.129 | 0.13 | 0.0682 |
| 0.55 | 0.541 | 0.546 | 0.195 | 0.186 | 0.199 | 0.0906 |
| 0.60 | 0.643 | 0.692 | 0.234 | 0.273 | 0.309 | 0.126 |
| 0.65 | 0.819 | 0.903 | 0.336 | 0.408 | 0.48 | 0.187 |
| 0.70 | 1.2 | 1.25 | 0.596 | 0.606 | 0.739 | 0.321 |
| 0.75 | 2.43 | 2.17 | 1.39 | 1 | 1.17 | 0.686 |
| 0.80 | 7.32 | 6.03 | 4.23 | 2.39 | 2.45 | 2.03 |
| 0.85 | 26.5 | 23.7 | 14.9 | 9.93 | 9.74 | 8.07 |

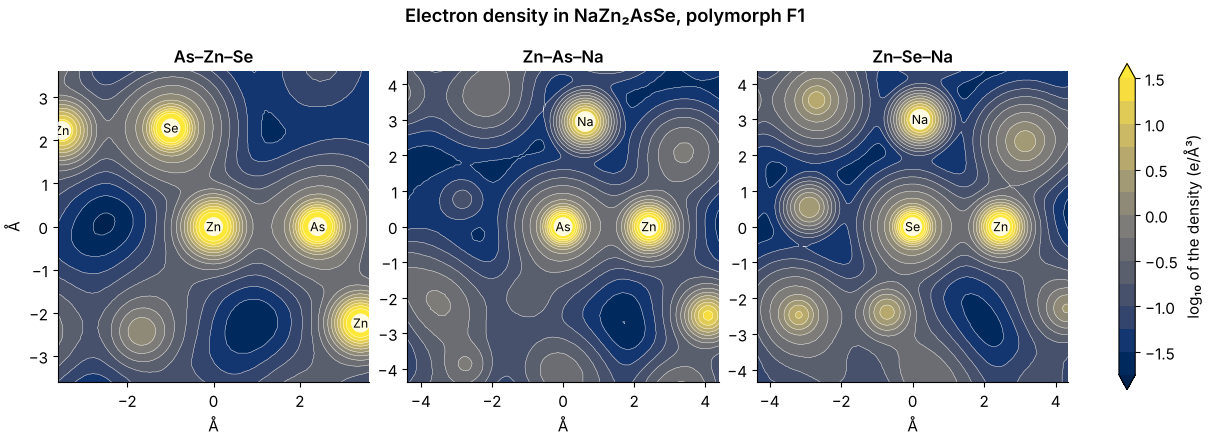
Ordering F1-1 (C2/m). The density of all electrons in planes through As–Zn–Se, Zn–As–Na and Zn–Se–Na, with contours a quarter of a decade apart. Atoms within 0.35 Å of a plane are labelled.

The electron localisation function, ELF, is near 1 where electrons pair, 0.5 in a uniform gas, and near 0 between closed shells. It was found from the smooth valence orbitals on a grid of 28×50×80 points, so it is only qualitative near a nucleus, and means nothing inside the cores. These are its values along the same lines.

| Share | Zn–As | Zn–Se | Zn–Zn | Na–As | Na–Se | Na–Zn |
| --- | --- | --- | --- | --- | --- | --- |
| 0.25 | 0.11 | 0.11 | 0.17 | 0.28 | 0.30 | 0.20 |
| 0.30 | 0.19 | 0.17 | 0.19 | 0.07 | 0.09 | 0.03 |
| 0.35 | 0.23 | 0.19 | 0.17 | 0.02 | 0.02 | 0.01 |
| 0.40 | 0.27 | 0.21 | 0.18 | 0.04 | 0.03 | 0.03 |
| 0.45 | 0.41 | 0.37 | 0.23 | 0.24 | 0.20 | 0.08 |
| 0.50 | 0.61 | 0.61 | 0.24 | 0.54 | 0.52 | 0.14 |
| 0.55 | 0.72 | 0.79 | 0.23 | 0.70 | 0.74 | 0.19 |
| 0.60 | 0.75 | 0.85 | 0.18 | 0.73 | 0.81 | 0.21 |
| 0.65 | 0.75 | 0.86 | 0.17 | 0.72 | 0.85 | 0.19 |
| 0.70 | 0.71 | 0.85 | 0.19 | 0.73 | 0.87 | 0.19 |
| 0.75 | 0.61 | 0.81 | 0.17 | 0.70 | 0.86 | 0.21 |

| Pair | Mean ELF where the density is least |
| --- | --- |
| Zn–As | 0.44 |
| Zn–Se | 0.28 |
| Zn–Zn | 0.24 |
| Na–As | 0.03 |
| Na–Se | 0.02 |
| Na–Zn | 0.02 |

Its maxima above 0.6 that lie over 0.45 Å from every nucleus mark bonding pairs, lone pairs, or the closed outer shell of an anion or a cation. One this close to a heavy atom can lie inside its core. In a void with almost no density the function is unreliable. Those over 0.5 Å beyond the nearest atom's covalent radius aren't listed. This is the highest beside each site.

| Nearest site | ELF | Fractional position | Distance (Å) | Next nearest | Its distance (Å) |
| --- | --- | --- | --- | --- | --- |
| Se2 | 0.90 | 0.179 0.940 0.425 | 0.91 | Na2 | 2.48 |
| Se1 | 0.90 | 0.679 0.160 0.188 | 0.87 | Na2 | 2.43 |
| As1 | 0.79 | 0.714 0.740 0.675 | 1.30 | Na2 | 2.36 |
| As2 | 0.79 | 0.786 0.500 0.088 | 1.30 | Na1 | 2.30 |

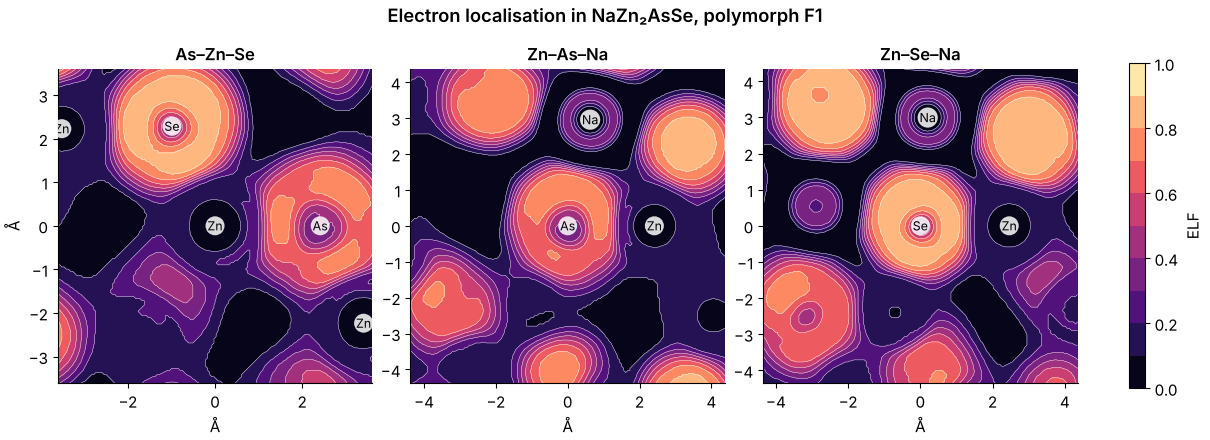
Ordering F1-1 (C2/m). The electron localisation function of the valence electrons in planes through As–Zn–Se, Zn–As–Na and Zn–Se–Na. Atoms within 0.35 Å of a plane are labelled, and values inside their cores mean nothing. Any specks or ragged edges where the density is low are numerical noise.

VASP averages an electron's electrostatic energy in the smooth density over a small sphere round each nucleus. Between atoms of one element, a lower energy tends to bind the core electrons more tightly. It isn't a core level, which also feels exchange and correlation, and the true shape of the atom's own shells inside its sphere. So calculated core levels can split by more or less. These are VASP's values in eV, with the atoms in order of atomic number.

```
 average (electrostatic) potential at core
       1 -51.4707       2 -51.4708       3 -51.4104       4 -51.4104       5 -71.2061
       6 -71.2061       7 -70.9866       8 -70.9865       9 -71.0246      10 -71.0247
      11 -71.2912      12 -71.2911      13 -37.6057      14 -37.6059      15 -37.8110
      16 -37.8108      17 -59.6498      18 -59.6500      19 -59.4294      20 -59.4292
```

| Site | Energy at the core (eV) | Below the element's mean (eV) | Madelung potential of the Bader charges (V) | Of the nominal charges (V) |
| --- | --- | --- | --- | --- |
| Na1 | -51.471 | +0.03 | -6.23 | -11.53 |
| Na2 | -51.410 | -0.03 | -7.21 | -11.30 |
| Zn1 | -71.206 | +0.08 | -6.14 | -17.81 |
| Zn2 | -70.987 | -0.14 | -5.70 | -19.20 |
| Zn3 | -71.025 | -0.10 | -7.36 | -17.49 |
| Zn4 | -71.291 | +0.16 | -7.41 | -15.95 |
| As1 | -37.606 | -0.10 | +9.54 | +26.41 |
| As2 | -37.811 | +0.10 | +9.98 | +26.90 |
| Se1 | -59.650 | +0.11 | +9.32 | +19.90 |
| Se2 | -59.429 | -0.11 | +8.89 | +19.17 |

The Madelung potentials are Ewald sums over point charges at the other nuclei. A higher one binds electrons more tightly, but it leaves out the atom's own charge and the shapes of its neighbours, so it need not follow small shifts. Their energy, E = ½ Σ qV, is -3.42 eV per atom with the Bader charges and -20.09 with the nominal ones.

### Means over the orderings

The weights are scaled to add to one: 0.704, 0.159 and 0.137. The spread is the weighted standard deviation.

| Element | Bader charge (e) | Spread between orderings (e) | Volume (Å³) |
| --- | --- | --- | --- |
| Na | +0.848 | 0.000 | 9.48 |
| Zn | +0.630 | 0.002 | 15.57 |
| As | -1.039 | 0.011 | 30.32 |
| Se | -1.070 | 0.007 | 34.29 |

| Pair | Distance (Å) | Least density (e/Å³) | Orderings that have it |
| --- | --- | --- | --- |
| Zn–As | 2.415 | 0.453 | S4 (P-3m1), S2 (P3m1) and F1-1 (C2/m) |
| Zn–Se | 2.561 | 0.346 | S4 (P-3m1), S2 (P3m1) and F1-1 (C2/m) |
| Na–Se | 3.015 | 0.069 | S4 (P-3m1), S2 (P3m1) and F1-1 (C2/m) |
| Na–As | 3.057 | 0.068 | S4 (P-3m1), S2 (P3m1) and F1-1 (C2/m) |
| Na–Zn | 3.310 | 0.045 | S4 (P-3m1), S2 (P3m1) and F1-1 (C2/m) |
| Zn–Zn | 2.850 | 0.185 | F1-1 (C2/m) |

## Elastic constants of NaZn2AsSe, polymorph F1

The elastic tensor says how hard the crystal is to deform in each way, and so whether it is mechanically stable, how stiff a polycrystal or a film of it would be, and how fast sound travels in it. It is found here by straining the cell a little, relaxing the atoms and reading the stress.

### Ordering 1 of polymorph F1, which stands for 60% of the weight at 300 K

The calculations are in VASP, with the projector augmented-wave method, plane waves up to 600 eV and r²SCAN+rVV10. The cell has 10 atoms, and its k-mesh is 7×7×2, centred on Γ. There is no spin polarisation or spin–orbit coupling. Every distorted cell keeps that mesh and the same Fourier grids, of which the finer is 108×108×384, so that the errors of the grids cancel between cells. VASP calculates one fixed geometry at a time, which is called a point, and a quasi-Newton optimiser outside it moves the atoms between points, with a first guess at the curvatures that it corrects as it goes. The first point of a run starts from rough orbitals in PBE.

The cell had already been relaxed, and the atoms were now relaxed again within it. A soft crystal's stress depends strongly on where its atoms sit, so the limit on forces is 3 meV/Å, or 6 after eight points. VASP's input for the last of these points was:

```
ENCUT = 600
PREC = Normal
LASPH = True
GGA_COMPAT = False
LMAXMIX = 6
LREAL = False
ISIF = 2
ALGO = Normal
EDIFF = 5e-07
NELM = 100
NELMIN = 5
NBANDS = 61
ISMEAR = 0
SIGMA = 0.03
NGXF = 108
NGYF = 108
NGZF = 384
NGX = 30
NGY = 30
NGZ = 90
AMIX = 0.4
AMIX_MAG = 0.6
BMIX_MAG = 0.3
AMIN = 0.1
METAGGA = R2SCAN
LUSE_VDW = True
IVDW_NL = 2
BPARAM = 11.95
CPARAM = 0.0093
```

At the first point the electrons settled in these cycles, whose columns are the step, the energy in eV, its change, the change of the band energy, the number of evaluations, and the residuals of the orbitals and of the density:

```
DAV:   1    -0.104404215953E+03   -0.10440E+03   -0.32815E+00  3008   0.217E+01    0.193E+00
DAV:   2    -0.104299997450E+03    0.10422E+00   -0.79464E-01  2816   0.207E+01    0.562E-01
DAV:   3    -0.104296537049E+03    0.34604E-02   -0.52948E-02  3288   0.466E+00    0.301E-01
DAV:   4    -0.104295807532E+03    0.72952E-03   -0.18075E-02  3504   0.200E+00    0.122E-01
DAV:   5    -0.104295792726E+03    0.14806E-04   -0.37242E-03  3424   0.102E+00    0.661E-02
DAV:   6    -0.104295484146E+03    0.30858E-03   -0.77628E-04  2952   0.567E-01    0.246E-02
DAV:   7    -0.104295379053E+03    0.10509E-03   -0.77179E-05  3200   0.321E-01    0.108E-02
DAV:   8    -0.104295338488E+03    0.40566E-04   -0.20699E-05  3296   0.864E-02    0.417E-03
DAV:   9    -0.104295316732E+03    0.21756E-04   -0.21057E-06  1992   0.313E-02    0.149E-03
DAV:  10    -0.104295312015E+03    0.47167E-05   -0.13272E-06  1720   0.230E-02    0.732E-04
DAV:  11    -0.104295308461E+03    0.35545E-05   -0.87160E-07  1576   0.141E-02    0.272E-04
DAV:  12    -0.104295307522E+03    0.93916E-06   -0.23469E-07  1408   0.789E-03    0.239E-04
DAV:  13    -0.104295307162E+03    0.35929E-06   -0.10176E-07  1408   0.874E-03 
```

For each point the next listing has VASP's last cycle, its energy in eV and its stress, and then the largest force. The stress is in kbar, in the order xx, yy, zz, xy, yz, zx, and is positive in compression. Below, stresses are multiplied by −0.1, to be in GPa and positive in tension, and are put in the order xx, yy, zz, yz, xz, xy.

```
point 1
DAV:  13    -0.104295307162E+03    0.35929E-06   -0.10176E-07  1408   0.874E-03 
   1 F= -.10429531E+03 E0= -.10429531E+03  d E =-.136395E-17
  in kB       -2.0784259     -2.0784259      1.8018411      0.0000000      0.0000000      0.0000000
  largest force 29.9 meV/Å
point 2
DAV:   8    -0.104295406678E+03    0.10729E-06   -0.37007E-07  1408   0.133E-02 
   1 F= -.10429541E+03 E0= -.10429541E+03  d E =-.531724E-15
  in kB       -2.3174743     -2.3174743      0.9864932      0.0000000      0.0000000      0.0000000
  largest force 1.4 meV/Å
```

The last point's cell, and its atoms' positions in Å and forces in eV/Å, follow. The atoms are in the order 2 Na, 4 Zn, 2 As and 2 Se.

```
  volume of cell :      210.60
      direct lattice vectors                 reciprocal lattice vectors
     4.100793531  0.000000029  0.000000000     0.243855241  0.140789891  0.000000000
    -2.050396790  3.551391359  0.000000000    -0.000000002  0.281579780  0.000000000
     0.000000000  0.000000000 14.461053000     0.000000000  0.000000000  0.069151258

 POSITION                                       TOTAL-FORCE (eV/Angst)
 -----------------------------------------------------------------------------------
      0.00000      0.00000      0.00000        -0.000000     -0.000000     -0.000000
      0.00000      0.00000      7.23053        -0.000000     -0.000000     -0.000000
      2.05040      1.18380     10.06553        -0.000000     -0.000000      0.001378
     -0.00000      2.36759     12.16156         0.000000      0.000000      0.000631
      2.05040      1.18380      2.29949         0.000000     -0.000000     -0.000631
     -0.00000      2.36759      4.39553         0.000000     -0.000000     -0.001378
      2.05040      1.18380     12.52553         0.000000      0.000000     -0.001042
     -0.00000      2.36759      1.93552        -0.000000      0.000000      0.001042
     -0.00000      2.36759      9.09432        -0.000000      0.000000     -0.000351
      2.05040      1.18380      5.36674        -0.000000     -0.000000      0.000351
 -----------------------------------------------------------------------------------
    total drift:                               -0.000000      0.000000     -0.000000
```

This is the unstrained structure of ordering 1 of polymorph F1. Reduced by its symmetry, with the conventional cell in Å and degrees and one atom of each site, it is:

```
P-3m1; a 4.101, b 4.101, c 14.461, α 90.0, β 90.0, γ 120.0
Na 1a 0.000 0.000 0.000
Na 1b 0.000 0.000 0.500
Zn 2d 0.667 0.333 0.696
Zn 2d 0.333 0.667 0.841
As 2d 0.667 0.333 0.866
Se 2d 0.333 0.667 0.629
Na has 6 As/Se at 3.01–3.06 Å; Zn has 3 or 4 As/Se at 2.40–2.56 Å.
```

Tensors and directions refer to the frame that has x along a and z along c. In it the conventional cell's vectors, in Å, are:

```
a = 4.1008 0.0000 0.0000
b = -2.0504 3.5514 0.0000
c = 0.0000 0.0000 14.4611
```

### The strained cells

Hooke's law in Voigt's notation is σ = C ε, where the indices 1 to 6 stand for xx, yy, zz, yz, xz and xy, and a shear is the engineering strain, twice the tensor's entry. The symmetry of this cell leaves 6 independent constants. Each strain gives six stresses, and 2 strains fix them all. Each is taken with both signs, and half the difference of the two stresses is used, which cancels the stress at rest and the term of second order. In each run the first point has the atoms carried along by the strain, and the later ones relax them at a fixed cell. The last geometry is calculated again, from its own orbitals, since the stress settles later than the energy. The forces' change between such repeats is their noise, and can take them a little over the limit.

Strain 1 is ε₁ = 1%.

```
point 1
DAV:  13    -0.104283941520E+03    0.56993E-07   -0.12650E-07  2816   0.803E-03
   1 F= -.10428394E+03 E0= -.10428394E+03  d E =-.272077E-12
  in kB     -14.73750    -5.29346    -1.23998     0.00000     0.75324     0.00000
  largest force 74.5 meV/Å
point 2
DAV:   8    -0.104284987781E+03    0.42881E-06   -0.41602E-07  2816   0.232E-02
   1 F= -.10428499E+03 E0= -.10428499E+03  d E =-.446273E-35
  in kB     -13.34855    -5.77216    -0.39943     0.00000     0.29371     0.00000
  largest force 10.8 meV/Å
point 3
DAV:   7    -0.104284985156E+03   -0.31941E-06   -0.20879E-07  2848   0.215E-02
   1 F= -.10428499E+03 E0= -.10428499E+03  d E =-.986781E-35
  in kB     -13.47066    -5.96958    -0.74332     0.00000     0.27088     0.00000
  largest force 5.0 meV/Å
point 4
DAV:   7    -0.104285005751E+03    0.33590E-06   -0.24142E-07  2840   0.115E-02
   1 F= -.10428501E+03 E0= -.10428501E+03  d E =-.105366E-34
  in kB     -13.58875    -6.03373    -0.80906     0.00000     0.27817     0.00000
  largest force 1.1 meV/Å
point 5
DAV:   6    -0.104285005109E+03   -0.15236E-06   -0.26770E-08  2552   0.575E-03
   1 F= -.10428501E+03 E0= -.10428501E+03  d E =-.131313E-34
  in kB     -13.36572    -5.80461    -0.58467     0.00000     0.27805     0.00000
  largest force 1.0 meV/Å
point 6
DAV:   6    -0.104285005421E+03   -0.99177E-07   -0.12899E-08  2504   0.384E-03
   1 F= -.10428501E+03 E0= -.10428501E+03  d E =-.163339E-34
  in kB     -13.36727    -5.80601    -0.58583     0.00000     0.27788     0.00000
  largest force 0.7 meV/Å
```

The last point's cell, positions and forces are:

```
  volume of cell :      212.71
      direct lattice vectors                 reciprocal lattice vectors
     4.141801400  0.000000000  0.000000000     0.241440838  0.140789889 -0.000000000
    -2.070900700  3.551391400  0.000000000    -0.000000000  0.281579777  0.000000000
     0.000000000  0.000000000 14.461053000     0.000000000 -0.000000000  0.069151258

 POSITION                                       TOTAL-FORCE (eV/Angst)
 -----------------------------------------------------------------------------------
      0.00000      0.00000      0.00000        -0.000000     -0.000000      0.000000
      0.00000      0.00000      7.23053        -0.000000      0.000000     -0.000000
      2.07090      1.18539     10.06094         0.000000      0.000356     -0.000588
     -0.00000      2.36314     12.17104        -0.000000      0.000443      0.000546
      2.07090      1.18825      2.29001         0.000000     -0.000443     -0.000546
      0.00000      2.36600      4.40011        -0.000000     -0.000356      0.000588
      2.07090      1.18765     12.52123         0.000000      0.000517     -0.000513
     -0.00000      2.36375      1.93982        -0.000000     -0.000517      0.000513
     -0.00000      2.36560      9.09768        -0.000000      0.000257      0.000660
      2.07090      1.18579      5.36337         0.000000     -0.000257     -0.000660
 -----------------------------------------------------------------------------------
    total drift:                                0.000000     -0.000000      0.000000
```

Strain 1 reversed is ε₁ = −1%.

```
point 1
DAV:  13    -0.104289461474E+03    0.17701E-06   -0.11612E-07  2816   0.101E-02
   1 F= -.10428946E+03 E0= -.10428946E+03  d E =-.177049E-35
  in kB      11.79288     1.49857     3.89564     0.00000    -0.89807     0.00000
  largest force 83.0 meV/Å
point 2
DAV:   8    -0.104290508491E+03    0.33702E-06   -0.26874E-06  4856   0.156E-02
   1 F= -.10429051E+03 E0= -.10429051E+03  d E =-.999003E-31
  in kB       9.60831     1.55023     2.79713     0.00000    -0.34880     0.00000
  largest force 5.9 meV/Å
point 3
DAV:   6    -0.104290534647E+03   -0.35123E-06   -0.49537E-07  2744   0.465E-02
   1 F= -.10429053E+03 E0= -.10429053E+03  d E =-.478490E-30
  in kB      10.09787     2.11807     3.39894     0.00000    -0.32592     0.00000
  largest force 2.1 meV/Å
point 4
DAV:   5    -0.104290533497E+03    0.42455E-07   -0.20351E-07  2720   0.411E-03
   1 F= -.10429053E+03 E0= -.10429053E+03  d E =-.144687E-29
  in kB       9.93484     1.95055     3.23707     0.00000    -0.32688     0.00000
  largest force 1.9 meV/Å
point 5
DAV:   5    -0.104290533884E+03    0.32363E-07   -0.70491E-08  2632   0.288E-03
   1 F= -.10429053E+03 E0= -.10429053E+03  d E =-.355514E-29
  in kB       9.94493     1.96120     3.24758     0.00000    -0.32701     0.00000
  largest force 1.7 meV/Å
```

The last point's cell, positions and forces are:

```
  volume of cell :      208.50
      direct lattice vectors                 reciprocal lattice vectors
     4.059785600  0.000000000 -0.000000000     0.246318426  0.140789889  0.000000000
    -2.029892800  3.551391400 -0.000000000    -0.000000000  0.281579777  0.000000000
     0.000000000 -0.000000000 14.461053000     0.000000000  0.000000000  0.069151258

 POSITION                                       TOTAL-FORCE (eV/Angst)
 -----------------------------------------------------------------------------------
      0.00000      0.00000      0.00000        -0.000000      0.000000      0.000000
      0.00000      0.00000      7.23053        -0.000000      0.000000      0.000000
      2.02989      1.17992     10.07097        -0.000000      0.000065     -0.000026
     -0.00000      2.37151     12.15273         0.000000     -0.000574     -0.001573
      2.02989      1.17988      2.30832         0.000000      0.000574      0.001573
     -0.00000      2.37147      4.39008        -0.000000     -0.000065      0.000026
      2.02989      1.17899     12.53054         0.000000      0.000884      0.001325
     -0.00000      2.37240      1.93051         0.000000     -0.000884     -0.001325
      0.00000      2.36802      9.09174        -0.000000      0.000144     -0.000828
      2.02989      1.18337      5.36931         0.000000     -0.000144      0.000828
 -----------------------------------------------------------------------------------
    total drift:                                0.000000      0.000000      0.000000
```

Strain 2 is ε₃ = 1%, ε₄ = 1.5%.

```
point 1
DAV:  14    -0.104287509791E+03    0.28685E-08   -0.91756E-08  2792   0.365E-03
   1 F= -.10428751E+03 E0= -.10428751E+03  d E =-.121376E-28
  in kB      -3.19466    -5.49086    -7.86302     0.00000    -3.34625     0.00000
  largest force 131.0 meV/Å
point 2
DAV:   9    -0.104290602572E+03    0.44713E-06   -0.54891E-07  2832   0.293E-02
   1 F= -.10429060E+03 E0= -.10429060E+03  d E =-.176203E-32
  in kB      -3.25286    -4.01401    -4.21897     0.00000    -2.72038     0.00000
  largest force 9.1 meV/Å
point 3
DAV:   6    -0.104290594226E+03   -0.45012E-06   -0.23483E-06  4240   0.190E-02
   1 F= -.10429059E+03 E0= -.10429059E+03  d E =-.429095E-33
  in kB      -3.33146    -4.09420    -4.45117     0.00000    -2.72679     0.00000
  largest force 3.8 meV/Å
point 4
DAV:   5    -0.104290602289E+03    0.23423E-06   -0.37199E-06  4968   0.444E-02
   1 F= -.10429060E+03 E0= -.10429060E+03  d E =-.169957E-32
  in kB      -2.87887    -3.62746    -4.00208     0.00000    -2.71884     0.00000
  largest force 2.5 meV/Å
point 5
DAV:   5    -0.104290603676E+03   -0.44747E-06   -0.12787E-06  3416   0.318E-02
   1 F= -.10429060E+03 E0= -.10429060E+03  d E =-.133359E-32
  in kB      -3.31820    -4.09828    -4.40928     0.00000    -2.72513     0.00000
  largest force 1.6 meV/Å
point 6
DAV:   5    -0.104290604491E+03   -0.31217E-06   -0.14576E-07  2528   0.726E-03
   1 F= -.10429060E+03 E0= -.10429060E+03  d E =-.137808E-32
  in kB      -3.29799    -4.06220    -4.38307     0.00000    -2.72035     0.00000
  largest force 1.0 meV/Å
```

The last point's cell, positions and forces are:

```
  volume of cell :      212.70
      direct lattice vectors                 reciprocal lattice vectors
     4.100793500  0.000000029 -0.000000000     0.243855243  0.140797732 -0.001045528
    -2.050396775  3.551391386  0.026635400    -0.000000002  0.281595460 -0.002091055
    -0.000000000  0.108457900 14.605663500     0.000000000 -0.000513527  0.068470405

 POSITION                                       TOTAL-FORCE (eV/Angst)
 -----------------------------------------------------------------------------------
      0.00000      0.00000      0.00000         0.000000      0.000000     -0.000000
      0.00000      0.05423      7.30283         0.000000      0.000000     -0.000000
      2.05040      1.25440     10.18077         0.000000     -0.000956     -0.000193
     -0.00000      2.46491     12.30582         0.000000     -0.000431     -0.000826
      2.05040      1.19494      2.32648        -0.000000      0.000431      0.000826
     -0.00000      2.40545      4.45153        -0.000000      0.000956      0.000193
      2.05040      1.27865     12.64854         0.000000     -0.000447      0.000496
     -0.00000      2.38120      1.98376        -0.000000      0.000447     -0.000496
     -0.00000      2.44182      9.21449        -0.000000      0.000169     -0.000081
      2.05040      1.21803      5.41781         0.000000     -0.000169      0.000081
 -----------------------------------------------------------------------------------
    total drift:                                0.000000      0.000000      0.000000
```

Strain 2 reversed is ε₃ = −1%, ε₄ = −1.5%.

```
point 1
DAV:  13    -0.104283760548E+03    0.39074E-06   -0.10747E-07  2792   0.810E-03
   1 F= -.10428376E+03 E0= -.10428376E+03  d E =-.520952E-27
  in kB      -0.63876     2.01192    11.44779    -0.00000     3.64415    -0.00000
  largest force 140.3 meV/Å
point 2
DAV:  10    -0.104286559517E+03   -0.19452E-06   -0.14122E-07  2768   0.945E-03
   1 F= -.10428656E+03 E0= -.10428656E+03  d E =-.286287E-26
  in kB      -0.89068     0.26752     7.16558    -0.00000     3.09336    -0.00000
  largest force 20.2 meV/Å
point 3
DAV:   8    -0.104286745767E+03    0.34344E-06   -0.27222E-07  2816   0.227E-02
   1 F= -.10428675E+03 E0= -.10428675E+03  d E =-.202634E-25
  in kB      -0.59424     0.39977     7.45217    -0.00000     3.05134    -0.00000
  largest force 6.2 meV/Å
point 4
DAV:   6    -0.104286764565E+03    0.21893E-06   -0.22333E-06  4232   0.407E-02
   1 F= -.10428676E+03 E0= -.10428676E+03  d E =-.774261E-26
  in kB      -0.40317     0.66077     7.70116    -0.00000     3.07746    -0.00000
  largest force 2.2 meV/Å
point 5
DAV:   7    -0.104286765102E+03    0.49326E-07   -0.51330E-07  2840   0.723E-03
   1 F= -.10428677E+03 E0= -.10428677E+03  d E =-.126188E-25
  in kB      -0.74523     0.31292     7.34372    -0.00000     3.06957    -0.00000
  largest force 2.0 meV/Å
point 6
DAV:   5    -0.104286765135E+03    0.28984E-07   -0.76688E-08  2480   0.281E-03
   1 F= -.10428677E+03 E0= -.10428677E+03  d E =-.171137E-25
  in kB      -0.52411     0.53435     7.56314    -0.00000     3.06982    -0.00000
  largest force 1.4 meV/Å
point 7
DAV:   5    -0.104286765151E+03    0.54486E-07   -0.27466E-08  2456   0.317E-03
   1 F= -.10428677E+03 E0= -.10428677E+03  d E =-.226440E-25
  in kB      -0.58946     0.46917     7.49609    -0.00000     3.06965    -0.00000
  largest force 1.2 meV/Å
```

The last point's cell, positions and forces are:

```
  volume of cell :      208.49
      direct lattice vectors                 reciprocal lattice vectors
     4.100793500  0.000000029  0.000000000     0.243855243  0.140797890  0.001066651
    -2.050396775  3.551391386 -0.026635400    -0.000000002  0.281595777  0.002133301
     0.000000000 -0.108457900 14.316442500    -0.000000000  0.000523902  0.069853724

 POSITION                                       TOTAL-FORCE (eV/Angst)
 -----------------------------------------------------------------------------------
      0.00000      0.00000      0.00000         0.000000      0.000000     -0.000000
      0.00000     -0.05423      7.15822         0.000000      0.000000     -0.000000
      2.05040      1.11752      9.94976         0.000000     -0.000993     -0.000673
     -0.00000      2.26972     12.02168         0.000000     -0.000526     -0.000458
      2.05040      1.17322      2.26813        -0.000000      0.000526      0.000458
     -0.00000      2.32542      4.34004        -0.000000      0.000993      0.000673
      2.05040      1.08829     12.40226        -0.000000      0.000155     -0.000317
     -0.00000      2.35464      1.88755         0.000000     -0.000155      0.000317
     -0.00000      2.29760      8.97503        -0.000000      0.000417      0.000836
      2.05040      1.14533      5.31477         0.000000     -0.000417     -0.000836
 -----------------------------------------------------------------------------------
    total drift:                               -0.000000      0.000000      0.000000
```

### From the stresses to their changes

With a finite basis, VASP's normal stresses carry an offset, which its energies don't, and which falls as one over the volume. It can be read from any strain that changes the volume, provided that both its cells settled and stayed in the same state. Between the two signs, Simpson's rule gives the work per volume as (σ₊ + 4σ₀ + σ₋)·ε/3, and the excess of that over the rise in energy per volume, divided by the change in relative volume, is the offset.

| strain | work (MPa) | rise in energy (MPa) | change in relative volume | offset (GPa) |
| --- | --- | --- | --- | --- |
| 1 | 4.23 | 4.21 | 0.020 | 0.001 |
| 2 | -2.53 | -2.92 | 0.020 | 0.020 |

Their median, 0.010 GPa, times the unstrained volume over the cell's own, is taken off every normal stress from here on. The values span 0.018 GPa, so it can hardly be told from zero. That leaves the unstrained cell with a stress of 0.221 0.221 -0.109 0.000 0.000 0.000 GPa.

Strain 1. Less the offset, the relaxed stress is 1.326 0.570 0.048 -0.028 0.000 0.000 GPa, and the opposite strain's -1.005 -0.207 -0.335 0.033 0.000 0.000. Half their difference is 1.166 0.388 0.192 -0.030 0.000 0.000 GPa. From the first points, with the atoms clamped, it is 1.327 0.340 0.257 -0.083 0.000 0.000 GPa. The atoms relaxed away from where the strain put them. Taking half the difference between the two signs, the root mean square and the largest shift of each element are, in mÅ: Na 0.0 and 0.0; Zn 8.2 and 10.1; As 6.4 and 6.4; Se 3.2 and 3.2.

Strain 2. Less the offset, the relaxed stress is 0.319 0.396 0.428 0.272 0.000 0.000 GPa, and the opposite strain's 0.048 -0.057 -0.760 -0.307 0.000 0.000. Half their difference is 0.136 0.227 0.594 0.289 0.000 0.000 GPa. From the first points, with the atoms clamped, it is 0.128 0.375 0.966 0.350 0.000 0.000 GPa. The atoms relaxed away from where the strain put them. Taking half the difference between the two signs, the root mean square and the largest shift of each element are, in mÅ: Na 0.0 and 0.0; Zn 8.2 and 9.2; As 11.1 and 11.1; Se 11.7 and 11.7.

### Checks

The energies give a second estimate of each strain's stiffness, ε·Cε/|ε|², which owes nothing to the stresses. It can be much noisier, since the number of plane waves changes in steps with the cell, and so is only a check against gross errors. The sag is the work done on a cell, by the trapezoid rule, less its rise in energy, as a mean over the two signs. It is near zero if the response is linear, and large if the atoms or electrons fell into another state.

| strain | stiffness from the stresses (GPa) | from the energies (GPa) | mean sag (meV/atom) | largest shift of an atom (mÅ) | largest stress that the fit misses (GPa) |
| --- | --- | --- | --- | --- | --- |
| 1 | 116.6 | 116.2 | 0.002 | 10.5 | 0.007 |
| 2 | 31.6 | 31.5 | 0.004 | 13.0 | 0.004 |

To test the k-mesh, strain 1's relaxed cells were calculated again on a 10×10×3 mesh, without relaxing further. Less the offset, the stress came out, in GPa, as:

```
strain 1          1.3378 0.5809 0.0436 -0.0286 0.0000 0.0000
strain 1 reversed -1.0055 -0.2064 -0.3512 0.0335 0.0000 0.0000
```

Divided by the strain's smallest component, 1%, the change in half their difference moves a constant by at most 0.59 GPa.

To test the strain's size, strain 2 was repeated at half of it.

For ε₃ = 0.5%, ε₄ = 0.75%, the points were:

```
point 1
DAV:  13    -0.104293770488E+03    0.31643E-06   -0.92889E-08  2792   0.628E-03
   1 F= -.10429377E+03 E0= -.10429377E+03  d E =-.530935E-11
  in kB      -2.71466    -3.90893    -3.48769     0.00000    -1.70408     0.00000
  largest force 66.7 meV/Å
point 2
DAV:   8    -0.104294596287E+03   -0.23905E-06   -0.24921E-07  2776   0.139E-02
   1 F= -.10429460E+03 E0= -.10429460E+03  d E =-.216189E-11
  in kB      -2.71380    -3.15000    -1.61501     0.00000    -1.40104     0.00000
  largest force 3.9 meV/Å
point 3
DAV:   7    -0.104294590413E+03    0.34994E-06   -0.26354E-07  2720   0.571E-03
   1 F= -.10429459E+03 E0= -.10429459E+03  d E =-.289358E-11
  in kB      -2.71477    -3.14032    -1.65938     0.00000    -1.40143     0.00000
  largest force 1.1 meV/Å
point 4
DAV:   6    -0.104294590486E+03    0.32413E-07   -0.40634E-08  2672   0.453E-03
   1 F= -.10429459E+03 E0= -.10429459E+03  d E =-.403988E-11
  in kB      -2.69571    -3.12337    -1.64578     0.00000    -1.40099     0.00000
  largest force 1.0 meV/Å
```

For ε₃ = −0.5%, ε₄ = −0.75%, the points were:

```
point 1
DAV:  13    -0.104292138114E+03    0.12746E-06   -0.10802E-07  2816   0.770E-03
   1 F= -.10429214E+03 E0= -.10429214E+03  d E =-.439380E-25
  in kB      -1.41273    -0.12664     6.19596    -0.00000     1.78711    -0.00000
  largest force 68.9 meV/Å
point 2
DAV:   8    -0.104292781388E+03   -0.46492E-06   -0.46999E-07  2792   0.214E-02
   1 F= -.10429278E+03 E0= -.10429278E+03  d E =-.824340E-24
  in kB      -1.56579    -1.02163     4.06122    -0.00000     1.51706    -0.00000
  largest force 11.4 meV/Å
point 3
DAV:   8    -0.104292842640E+03    0.28090E-06   -0.52373E-07  2768   0.246E-02
   1 F= -.10429284E+03 E0= -.10429284E+03  d E =-.657593E-24
  in kB      -1.36349    -0.89103     4.24871    -0.00000     1.47315    -0.00000
  largest force 5.8 meV/Å
point 4
DAV:   6    -0.104292854337E+03   -0.90877E-08   -0.21251E-06  4360   0.222E-02
   1 F= -.10429285E+03 E0= -.10429285E+03  d E =-.961355E-24
  in kB      -1.28739    -0.78472     4.36996    -0.00000     1.49692    -0.00000
  largest force 1.6 meV/Å
point 5
DAV:   5    -0.104292853578E+03   -0.17428E-06   -0.11886E-07  2624   0.377E-03
   1 F= -.10429285E+03 E0= -.10429285E+03  d E =-.137025E-23
  in kB      -1.37135    -0.86621     4.28119    -0.00000     1.49525    -0.00000
  largest force 1.8 meV/Å
```

Less the offset, the relaxed stress is 0.259 0.302 0.154 0.140 0.000 0.000 GPa, and the opposite strain's 0.127 0.076 -0.439 -0.150 0.000 0.000. Half their difference is 0.066 0.113 0.296 0.145 0.000 0.000 GPa. Doubled, that is 0.133 0.226 0.593 0.290 0.000 0.000 GPa, against the whole strain's 0.136 0.227 0.594 0.289 0.000 0.000. The difference has a part of 0.0017 GPa that is common to the three normal stresses, and at most 0.0013 GPa besides. The first is read as noise in the pressure, which any strain would have, and over a normal strain of 1% it is 0.17 GPa in a constant. The second holds noise as well as any curvature, and over the whole strain's smallest component, 1%, it is 0.13 GPa.

### The tensor

A least-squares fit of a tensor with the crystal's symmetry to all these stresses has 2 to spare. It leaves at most 0.71 GPa unexplained in a constant, and a standard deviation of 0.62 GPa. With the atoms relaxed it is, in GPa:

```
   116.6     38.8     18.5     -3.0      0.0      0.0
    38.8    116.6     18.5      3.0      0.0      0.0
    18.5     18.5     59.4      0.0      0.0      0.0
    -3.0      3.0      0.0     19.3      0.0      0.0
     0.0      0.0      0.0      0.0     19.3     -3.0
     0.0      0.0      0.0      0.0     -3.0     38.9
```

With the atoms clamped it is:

```
   132.7     34.0     25.3     -8.2      0.0      0.0
    34.0    132.7     25.3      8.2      0.0      0.0
    25.3     25.3     96.6      0.0      0.0      0.0
    -8.2      8.2      0.0     23.3      0.0      0.0
     0.0      0.0      0.0      0.0     23.3     -8.2
     0.0      0.0      0.0      0.0     -8.2     49.3
```

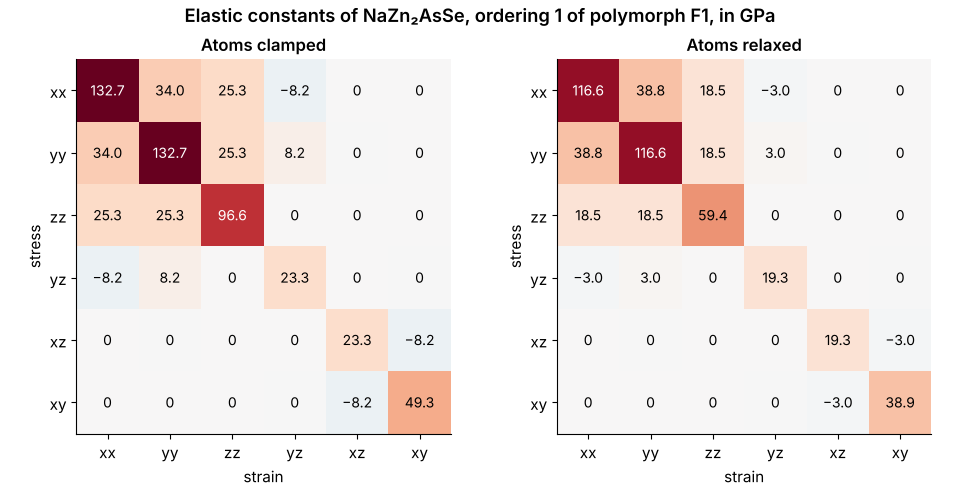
The elastic constants of ordering 1 of polymorph F1 in GPa, with the atoms carried along by the strain (left) and after they relax (right). The atoms' own relaxation lowers the six diagonal constants by 12 to 38%.

The error bar of a constant is taken as the root of the summed squares of the fit's scatter, the change with the mesh and the change with the size of the strain, which is √(0.62² + 0.59² + 0.13²) = 0.86 GPa. A constant with an index of 1, 2 or 3 also has the noise in the pressure, which makes √(0.86² + 0.17²) = 0.88 GPa. It covers those alone, as far as the runs here test them. It leaves out the cutoff, the Fourier grids, the limit on forces, the stress left in the unstrained cell, the functional's error and the effect of temperature.

A crystal is mechanically stable if every strain costs energy, which needs all six eigenvalues to be positive in Kelvin's form, where each shear's row and column is multiplied by √2. They are 37.7, 37.7, 52.8, 78.6, 78.6 and 162.1 GPa. It is mechanically stable, since the tensor's least eigenvalue is 37.7 GPa, for a strain in the proportions ε₁ = 0.08, ε₂ = −0.08, ε₄ = 1. This tests uniform strains only. The atoms relax within each strained cell's own size and symmetry, so an unstable vibration need not show.

### A polycrystal's moduli

The compliance is the tensor's inverse. In 1/TPa it is:

```
    9.99    -3.04    -2.16     2.05     0.00     0.00
   -3.04     9.99    -2.16    -2.05     0.00     0.00
   -2.16    -2.16    18.18     0.00     0.00     0.00
    2.05    -2.05     0.00    52.46     0.00     0.00
    0.00     0.00     0.00     0.00    52.46     4.10
    0.00     0.00     0.00     0.00     4.10    26.05
```

Voigt's bound gives every grain the same strain. With A = C₁₁ + C₂₂ + C₃₃ = 292.5, B = C₁₂ + C₁₃ + C₂₃ = 75.8 and D = C₄₄ + C₅₅ + C₆₆ = 77.5 GPa, the bulk modulus is (A + 2B)/9 = 49.3 GPa and the shear modulus (A − B + 3D)/15 = 29.9 GPa. Reuss's bound gives every grain the same stress. The same sums of the compliance are A′ = 38.15, B′ = -7.36 and D′ = 130.97 per TPa, so the bulk modulus is 1/(A′ + 2B′) = 42.7 GPa and the shear modulus 15/(4A′ − 4B′ + 3D′) = 26.1 GPa.

Hill's means of the two bounds are K = 46.0 GPa and G = 28.0 GPa. Young's modulus is then 9KG/(3K + G) = 69.9 GPa, and Poisson's ratio (3K − 2G)/(6K + 2G) = 0.247. The universal index of anisotropy comes from the ratios of the bounds, as 5 × 29.944/26.090 + 49.345/42.676 − 6 = 0.89, where an isotropic solid has 0.

Pugh's ratio K/G is 1.64. The larger it is, the more easily the crystal shears for its resistance to compression.

### How it depends on direction

Written with four indices, C_ijkl is the entry of Voigt's matrix, and S_ijkl is that of the compliance above, halved for each of its two pairs of indices that is a shear. Along a unit vector n, Young's modulus is 1/(S_ijkl n_i n_j n_k n_l), and the linear compressibility, by which a pressure shortens that direction, is S_ijkk n_i n_j. The shear modulus and Poisson's ratio also depend on a second direction at right angles, so the table has their ranges. The squares of the three sound speeds are the eigenvalues of C_ijkl n_j n_l over the density. The directions are those of the conventional cell.

| direction | Young's modulus (GPa) | linear compressibility (1/TPa) | shear modulus (GPa) | Poisson's ratio | sound speeds (km/s) |
| --- | --- | --- | --- | --- | --- |
| [1 0 0] | 100.1 | 4.79 | 18.8 to 39.3 | 0.15 to 0.37 | 1.97, 2.85, 4.90 |
| [0 0 1] | 55.0 | 13.86 | 19.1 | 0.12 | 1.99, 1.99, 3.50 |
| [1 −1 0] | 100.1 | 4.79 | 19.1 to 38.4 | 0.22 to 0.30 | 1.99, 2.83, 4.90 |
| [1 0 1] | 52.8 | 13.18 | 19.5 to 21.7 | 0.11 to 0.20 | 2.04, 2.23, 3.50 |
| [1 −1 1] | 51.6 | 12.09 | 19.8 to 26.3 | 0.08 to 0.30 | 2.07, 2.47, 3.59 |
| [1 −1 −1] | 49.9 | 12.09 | 22.7 to 23.9 | 0.16 to 0.24 | 2.29, 2.37, 3.52 |

Over all directions, given as Cartesian unit vectors, Young's modulus runs from 48.7 GPa along (-0.52, 0.30, 0.80) to 101.6 GPa along (0.86, 0.50, -0.07), and the linear compressibility runs from 4.79 per TPa along (0.00, 1.00, 0.00) to 13.86 per TPa along (0.00, 0.00, 1.00). The shear modulus runs from 18.8 to 39.3 GPa, and Poisson's ratio from 0.08 to 0.40.

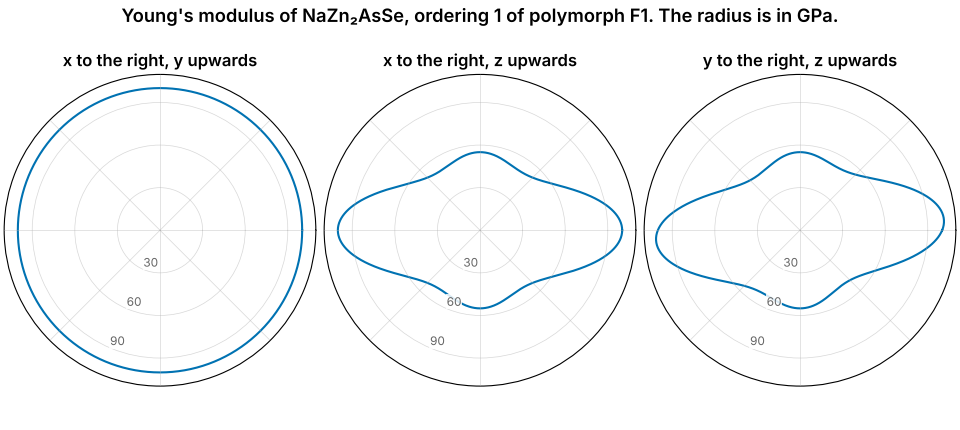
Young's modulus of ordering 1 of polymorph F1 along each direction in the three Cartesian planes. An isotropic solid would give three equal circles. Over all directions, in these planes or not, it runs from 48.7 to 101.6 GPa.

### Sound and the Debye temperature

With the standard atomic masses, the cell's 615.28 u in 210.60 Å³ make a density ρ of 4.851 g/cm³. In a polycrystal the longitudinal speed is √((K + 4G/3)/ρ) = 4.145 km/s and the transverse √(G/ρ) = 2.403 km/s. With these as v_l and v_t, Debye's mean speed is v = [(2/v_t³ + 1/v_l³)/3]^(−1/3) = 2.667 km/s. Averaging the single crystal's own 1/v³ over directions gives 2.608 km/s instead. With 10 atoms in the cell, Debye's wave number is k_D = (6π² N/V)^(1/3) = 1.4114 per Å, and the Debye temperature is ħ k_D v/k_B = 288 K. It governs the lattice's heat capacity at low temperatures, and ignores the optical branches.

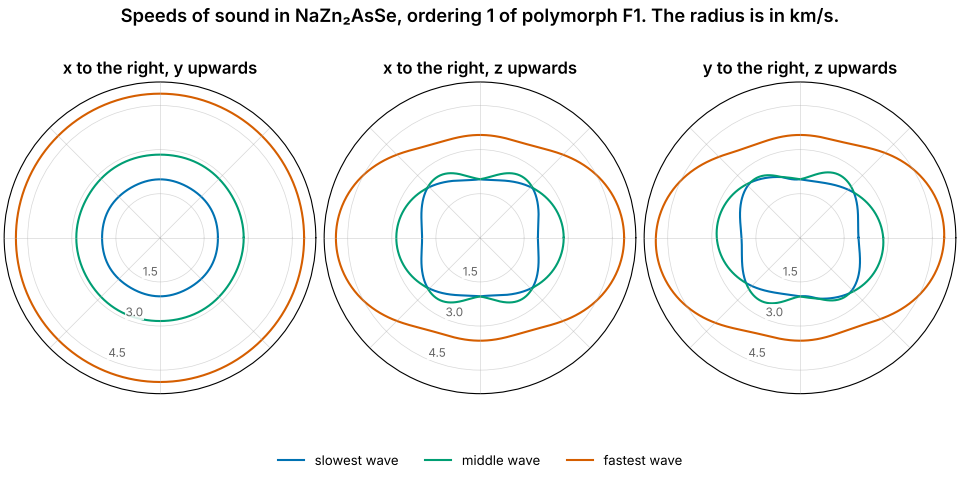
The phase speeds of the three sound waves of ordering 1 of polymorph F1 along each direction in the three Cartesian planes. In these planes the slowest falls to 1.97 km/s, and the fastest reaches 4.91 km/s.

For error bars, the working above was repeated on 1,000 tensors. In each, every independent constant was shifted by a Gaussian draw with a standard deviation of 0.86 GPa. The noise in the pressure, 0.17 GPa, was drawn once for all the constants whose indices are both at most 3, and separately for each that has one such index. Half the range that holds the middle 68% of the results gives K = 46.0 ± 0.5 GPa, G = 28.0 ± 0.5 GPa, a Young's modulus of 69.9 ± 1.1 GPa, a Poisson's ratio of 0.247 ± 0.005, a longitudinal speed of 4.15 ± 0.02 km/s, a transverse speed of 2.40 ± 0.02 km/s and a Debye temperature of 288 ± 3 K. These leave out the uncertainty of Hill's mean itself, which the bounds put within ±3.3 GPa for K and ±1.9 GPa for G.

### Films

A film that is held to a substrate has an equal strain e in its plane and no stress on its faces. Its energy per volume is M e², where M is the plane's biaxial modulus, and its strain along the normal is proportional to e. The tensor gives these for the low-index planes:

| plane | biaxial modulus (GPa) | normal strain over e | energy at a misfit of 2% (meV/atom) |
| --- | --- | --- | --- |
| (1 0 0) | 91.8 | -0.50 | 4.8 |
| (0 0 1) | 143.9 | -0.62 | 7.6 |
| (1 1 0) | 92.4 | -0.49 | 4.9 |
| (1 0 1) | 87.4 | -0.62 | 4.6 |
| (1 0 −1) | 94.5 | -0.50 | 5.0 |
| (1 1 1) | 91.9 | -0.51 | 4.8 |

### Ordering 2 of polymorph F1, which stands for 13% of the weight at 300 K

The calculations are in VASP, with the projector augmented-wave method, plane waves up to 600 eV and r²SCAN+rVV10. The cell has 5 atoms, and its k-mesh is 7×7×4, centred on Γ. There is no spin polarisation or spin–orbit coupling. Every distorted cell keeps that mesh and the same Fourier grids, of which the finer is 108×108×192, so that the errors of the grids cancel between cells. VASP calculates one fixed geometry at a time, which is called a point, and a quasi-Newton optimiser outside it moves the atoms between points, with a first guess at the curvatures that it corrects as it goes. The first point of a run starts from rough orbitals in PBE.

The cell had already been relaxed, and the atoms were now relaxed again within it. A soft crystal's stress depends strongly on where its atoms sit, so the limit on forces is 3 meV/Å, or 6 after eight points. VASP's input for the last of these points was:

```
ENCUT = 600
PREC = Normal
LASPH = True
GGA_COMPAT = False
LMAXMIX = 6
LREAL = False
ISIF = 2
ALGO = Normal
EDIFF = 2.5e-07
NELM = 100
NELMIN = 5
NBANDS = 35
ISMEAR = 0
SIGMA = 0.03
NGXF = 108
NGYF = 108
NGZF = 192
NGX = 30
NGY = 30
NGZ = 48
AMIX = 0.4
AMIX_MAG = 0.6
BMIX_MAG = 0.3
AMIN = 0.1
METAGGA = R2SCAN
LUSE_VDW = True
IVDW_NL = 2
BPARAM = 11.95
CPARAM = 0.0093
```

At the first point the electrons settled in these cycles, whose columns are the step, the energy in eV, its change, the change of the band energy, the number of evaluations, and the residuals of the orbitals and of the density:

```
DAV:   1    -0.521995710379E+02   -0.52200E+02   -0.15238E+00  2968   0.232E+01    0.147E+00
DAV:   2    -0.521461074059E+02    0.53464E-01   -0.39881E-01  2912   0.204E+01    0.396E-01
DAV:   3    -0.521462260891E+02   -0.11868E-03   -0.19863E-02  3144   0.452E+00    0.209E-01
DAV:   4    -0.521458338139E+02    0.39228E-03   -0.45194E-03  3136   0.810E-01    0.684E-02
DAV:   5    -0.521457819744E+02    0.51840E-04   -0.55995E-04  3216   0.796E-01    0.400E-02
DAV:   6    -0.521456344724E+02    0.14750E-03   -0.92743E-05  2616   0.956E-02    0.102E-02
DAV:   7    -0.521455939612E+02    0.40511E-04   -0.11934E-05  3368   0.812E-02    0.477E-03
DAV:   8    -0.521455817685E+02    0.12193E-04   -0.17115E-06  2568   0.138E-02    0.118E-03
DAV:   9    -0.521455788478E+02    0.29207E-05   -0.82095E-08  1432   0.127E-02    0.338E-04
DAV:  10    -0.521455777433E+02    0.11045E-05   -0.54007E-08  1344   0.629E-03    0.151E-04
DAV:  11    -0.521455778291E+02   -0.85834E-07   -0.33056E-08  1344   0.486E-03 
```

For each point the next listing has VASP's last cycle, its energy in eV and its stress, and then the largest force. The stress is in kbar, in the order xx, yy, zz, xy, yz, zx, and is positive in compression. Below, stresses are multiplied by −0.1, to be in GPa and positive in tension, and are put in the order xx, yy, zz, yz, xz, xy.

```
point 1
DAV:  11    -0.521455778291E+02   -0.85834E-07   -0.33056E-08  1344   0.486E-03 
   1 F= -.52145578E+02 E0= -.52145578E+02  d E =-.488214E-19
  in kB       -1.8408044     -1.8408044      2.4598674     -0.0000000      0.0000000     -0.0000000
  largest force 33.2 meV/Å
point 2
DAV:   7    -0.521456318562E+02    0.18604E-06   -0.35597E-07  1496   0.207E-02 
   1 F= -.52145632E+02 E0= -.52145632E+02  d E =-.505906E-15
  in kB       -2.3492117     -2.3492117      1.2248919     -0.0000000     -0.0000000     -0.0000000
  largest force 5.9 meV/Å
point 3
DAV:   6    -0.521456579036E+02    0.22804E-06   -0.46903E-07  1620   0.152E-02 
   1 F= -.52145658E+02 E0= -.52145658E+02  d E =-.369102E-16
  in kB       -2.0513787     -2.0513787      1.5705811      0.0000000     -0.0000000     -0.0000000
  largest force 1.0 meV/Å
```

The last point's cell, and its atoms' positions in Å and forces in eV/Å, follow. The atoms are in the order 1 Na, 2 Zn, 1 As and 1 Se.

```
  volume of cell :      105.32
      direct lattice vectors                 reciprocal lattice vectors
     4.101045990 -0.000000000  0.000000000     0.243840231  0.140781223  0.000000000
    -2.050522995  3.551610009  0.000000000     0.000000000  0.281562446  0.000000000
     0.000000000  0.000000000  7.230673000     0.000000000  0.000000000  0.138299713

 POSITION                                       TOTAL-FORCE (eV/Angst)
 -----------------------------------------------------------------------------------
     -0.00000      2.36774      0.08582         0.000000      0.000000      0.000144
      4.10104      0.00000      4.48986         0.000000     -0.000000     -0.000999
      2.05052      1.18387      2.39139        -0.000000     -0.000000      0.000700
      4.10104      0.00000      2.03168        -0.000000      0.000000     -0.000055
      2.05052      1.18387      5.46252         0.000000     -0.000000      0.000211
 -----------------------------------------------------------------------------------
    total drift:                                0.003272     -0.001889     -0.008068
```

This is the unstrained structure of ordering 2 of polymorph F1. Reduced by its symmetry, with the conventional cell in Å and degrees and one atom of each site, it is:

```
P3m1; a 4.101, b 4.101, c 7.231, α 90.0, β 90.0, γ 120.0
Na 1b 0.333 0.667 0.012
Zn 1a 0.000 0.000 0.621
Zn 1c 0.667 0.333 0.331
As 1a 0.000 0.000 0.281
Se 1c 0.667 0.333 0.755
Na has 6 As/Se at 3.01–3.06 Å; Zn has 3 or 4 As/Se at 2.39–2.56 Å.
```

Tensors and directions refer to the frame that has x along a and z along c. In it the conventional cell's vectors, in Å, are:

```
a = 4.1010 0.0000 0.0000
b = -2.0505 3.5516 0.0000
c = 0.0000 0.0000 7.2307
```

### The strained cells

Hooke's law in Voigt's notation is σ = C ε, where the indices 1 to 6 stand for xx, yy, zz, yz, xz and xy, and a shear is the engineering strain, twice the tensor's entry. The symmetry of this cell leaves 6 independent constants. Each strain gives six stresses, and 2 strains fix them all. Each is taken with both signs, and half the difference of the two stresses is used, which cancels the stress at rest and the term of second order. In each run the first point has the atoms carried along by the strain, and the later ones relax them at a fixed cell. The last geometry is calculated again, from its own orbitals, since the stress settles later than the energy. The forces' change between such repeats is their noise, and can take them a little over the limit.

Strain 1 is ε₁ = 1%.

```
point 1
DAV:  10    -0.521399349789E+02    0.21289E-06   -0.59215E-08  2880   0.490E-03
   1 F= -.52139935E+02 E0= -.52139935E+02  d E =-.619689E-13
  in kB     -14.73028    -5.31311    -0.95286     0.00000    -0.73215    -0.00000
  largest force 76.2 meV/Å
point 2
DAV:   8    -0.521404589370E+02   -0.55859E-07   -0.73467E-08  2864   0.105E-02
   1 F= -.52140459E+02 E0= -.52140459E+02  d E =-.636952E-15
  in kB     -13.11692    -5.57010     0.08158     0.00000    -0.28466    -0.00000
  largest force 9.1 meV/Å
point 3
DAV:   8    -0.521404618810E+02    0.47426E-07   -0.91159E-08  2756   0.706E-03
   1 F= -.52140462E+02 E0= -.52140462E+02  d E =-.235469E-13
  in kB     -13.32949    -5.85263    -0.23438     0.00000    -0.26262    -0.00000
  largest force 2.0 meV/Å
point 4
DAV:   5    -0.521404620402E+02    0.86869E-07   -0.14913E-08  2532   0.253E-03
   1 F= -.52140462E+02 E0= -.52140462E+02  d E =-.235554E-13
  in kB     -13.27382    -5.79728    -0.17903     0.00000    -0.26244    -0.00000
  largest force 1.9 meV/Å
```

The last point's cell, positions and forces are:

```
  volume of cell :      106.37
      direct lattice vectors                 reciprocal lattice vectors
     4.142056500 -0.000000029  0.000000000     0.241425969  0.140781221 -0.000000000
    -2.071028225  3.551610015  0.000000000     0.000000002  0.281562446 -0.000000000
     0.000000000  0.000000000  7.230673000    -0.000000000 -0.000000000  0.138299713

 POSITION                                       TOTAL-FORCE (eV/Angst)
 -----------------------------------------------------------------------------------
      0.00000      2.36595      0.08421        -0.000000     -0.000153     -0.000709
      0.00000      0.00218      4.49529         0.000000      0.000041      0.000027
      2.07103      1.18004      2.38222         0.000000      0.001762     -0.000600
      0.00000      0.00466      2.03785        -0.000000     -0.001461      0.000951
      2.07103      1.18265      5.46170        -0.000000     -0.000190      0.000331
 -----------------------------------------------------------------------------------
    total drift:                                0.000021     -0.001979     -0.009060
```

Strain 1 reversed is ε₁ = −1%.

```
point 1
DAV:  11    -0.521426838731E+02   -0.52751E-08   -0.31186E-08  2880   0.513E-03
   1 F= -.52142684E+02 E0= -.52142684E+02  d E =-.468829E-22
  in kB      11.72875     1.47534     4.19453     0.00000     0.87637    -0.00000
  largest force 84.9 meV/Å
point 2
DAV:   7    -0.521431892488E+02    0.22925E-06   -0.20409E-07  3144   0.198E-02
   1 F= -.52143189E+02 E0= -.52143189E+02  d E =-.726075E-11
  in kB       9.35105     1.36899     2.73818     0.00000     0.32066    -0.00000
  largest force 11.9 meV/Å
point 3
DAV:   7    -0.521432420610E+02   -0.45433E-07   -0.15144E-07  2904   0.102E-02
   1 F= -.52143242E+02 E0= -.52143242E+02  d E =-.472738E-12
  in kB       9.63254     1.80270     3.24743     0.00000     0.28215    -0.00000
  largest force 2.9 meV/Å
point 4
DAV:   5    -0.521432418916E+02   -0.14436E-06   -0.95661E-09  2556   0.311E-03
   1 F= -.52143242E+02 E0= -.52143242E+02  d E =-.485759E-12
  in kB       9.74059     1.91056     3.35924     0.00000     0.28247    -0.00000
  largest force 2.9 meV/Å
point 5
DAV:   5    -0.521432419477E+02   -0.13367E-06   -0.67959E-09  2508   0.151E-03
   1 F= -.52143242E+02 E0= -.52143242E+02  d E =-.487538E-12
  in kB       9.73956     1.90926     3.35784     0.00000     0.28233    -0.00000
  largest force 2.9 meV/Å
```

The last point's cell, positions and forces are:

```
  volume of cell :      104.26
      direct lattice vectors                 reciprocal lattice vectors
     4.060035500  0.000000029  0.000000000     0.246303264  0.140781225 -0.000000000
    -2.030017775  3.551609986  0.000000000    -0.000000002  0.281562446  0.000000000
     0.000000000  0.000000000  7.230673000     0.000000000 -0.000000000  0.138299713

 POSITION                                       TOTAL-FORCE (eV/Angst)
 -----------------------------------------------------------------------------------
     -0.00000      2.37046      0.08788        -0.000000      0.000503      0.000036
      2.03002      3.54764      4.48270        -0.000000      0.000034      0.001389
      2.03002      1.18871      2.40393         0.000000     -0.002657      0.000440
      2.03002      3.54752      2.02438        -0.000000      0.002489     -0.001456
      2.03002      1.18438      5.46238         0.000000     -0.000370     -0.000408
 -----------------------------------------------------------------------------------
    total drift:                                0.000019      0.003282     -0.005151
```

Strain 2 is ε₃ = 1%, ε₄ = 1.5%.

```
point 1
DAV:  10    -0.521418611656E+02    0.23458E-07   -0.55541E-08  2880   0.452E-03
   1 F= -.52141861E+02 E0= -.52141861E+02  d E =-.193801E-28
  in kB      -5.55777    -3.21511    -7.65656     0.00000    -3.39459     0.00000
  largest force 132.1 meV/Å
point 2
DAV:   8    -0.521433792499E+02   -0.65047E-07   -0.22200E-07  3388   0.717E-03
   1 F= -.52143379E+02 E0= -.52143379E+02  d E =-.440190E-13
  in kB      -3.69742    -2.89849    -3.61178     0.00000    -2.77864     0.00000
  largest force 13.4 meV/Å
point 3
DAV:   8    -0.521434081504E+02    0.17857E-06   -0.45657E-08  2796   0.101E-02
   1 F= -.52143408E+02 E0= -.52143408E+02  d E =-.709630E-11
  in kB      -4.11984    -3.36982    -4.14282     0.00000    -2.75372     0.00000
  largest force 1.4 meV/Å
point 4
DAV:   5    -0.521434082643E+02    0.37563E-07   -0.26296E-08  2544   0.183E-03
   1 F= -.52143408E+02 E0= -.52143408E+02  d E =-.709944E-11
  in kB      -4.08232    -3.33303    -4.09957     0.00000    -2.75359     0.00000
  largest force 1.4 meV/Å
```

The last point's cell, positions and forces are:

```
  volume of cell :      106.36
      direct lattice vectors                 reciprocal lattice vectors
     4.101046000  0.000000000 -0.000000000     0.243840230  0.140789064 -0.001045462
    -2.050523000  3.551610000  0.026637100    -0.000000000  0.281578128 -0.002090925
    -0.000000000  0.054230000  7.302979700     0.000000000 -0.001027036  0.136938036

 POSITION                                       TOTAL-FORCE (eV/Angst)
 -----------------------------------------------------------------------------------
     -0.00000      2.36777      0.10345         0.000000     -0.000530      0.000415
     -0.00000      0.04146      4.53087         0.000000     -0.000023      0.001169
      2.05052      1.19732      2.42278        -0.000000      0.000723     -0.001174
     -0.00000      0.01592      2.06598        -0.000000     -0.000275     -0.000297
      2.05052      1.22147      5.51833        -0.000000      0.000106     -0.000113
 -----------------------------------------------------------------------------------
    total drift:                                0.000578     -0.002027     -0.004835
```

Strain 2 reversed is ε₃ = −1%, ε₄ = −1.5%.

```
point 1
DAV:  11    -0.521396516991E+02    0.41065E-07   -0.31591E-08  2868   0.485E-03
   1 F= -.52139652E+02 E0= -.52139652E+02  d E =-.131078E-37
  in kB       1.85564    -0.62075    11.63573     0.00000     3.58633     0.00000
  largest force 144.5 meV/Å
point 2
DAV:   7    -0.521411101254E+02    0.14000E-06   -0.28523E-07  2904   0.170E-02
   1 F= -.52141110E+02 E0= -.52141110E+02  d E =-.135020E-25
  in kB       0.15225    -0.88891     7.52665     0.00000     3.05021     0.00000
  largest force 8.3 meV/Å
point 3
DAV:   7    -0.521411799540E+02   -0.18637E-06   -0.10352E-07  2844   0.858E-03
   1 F= -.52141180E+02 E0= -.52141180E+02  d E =-.107315E-23
  in kB       0.11732    -0.80086     7.50967     0.00000     3.03528     0.00000
  largest force 2.1 meV/Å
point 4
DAV:   5    -0.521411798636E+02    0.22113E-07   -0.15426E-08  2552   0.200E-03
   1 F= -.52141180E+02 E0= -.52141180E+02  d E =-.136996E-23
  in kB       0.24244    -0.67789     7.63679     0.00000     3.03631     0.00000
  largest force 2.1 meV/Å
point 5
DAV:   5    -0.521411798703E+02    0.38516E-07   -0.47419E-09  2496   0.117E-03
   1 F= -.52141180E+02 E0= -.52141180E+02  d E =-.144691E-23
  in kB       0.23688    -0.68358     7.62979     0.00000     3.03644     0.00000
  largest force 2.0 meV/Å
```

The last point's cell, positions and forces are:

```
  volume of cell :      104.26
      direct lattice vectors                 reciprocal lattice vectors
     4.101046000 -0.000000000  0.000000000     0.243840230  0.140789223  0.001066584
    -2.050523000  3.551610000 -0.026637100     0.000000000  0.281578445  0.002133168
    -0.000000000 -0.054230000  7.158366300     0.000000000  0.001047786  0.139704617

 POSITION                                       TOTAL-FORCE (eV/Angst)
 -----------------------------------------------------------------------------------
     -0.00000      2.36531      0.07148        -0.000000     -0.000997      0.000757
      2.05052      3.50967      4.41994         0.000000      0.000887     -0.001095
      2.05052      1.17245      2.36395        -0.000000     -0.001253      0.000520
     -0.00000     -0.01400      1.99556         0.000000      0.001768     -0.000948
      2.05052      1.14521      5.40358         0.000000     -0.000405      0.000766
 -----------------------------------------------------------------------------------
    total drift:                                0.000248     -0.002998      0.004350
```

### From the stresses to their changes

With a finite basis, VASP's normal stresses carry an offset, which its energies don't, and which falls as one over the volume. It can be read from any strain that changes the volume, provided that both its cells settled and stayed in the same state. Between the two signs, Simpson's rule gives the work per volume as (σ₊ + 4σ₀ + σ₋)·ε/3, and the excess of that over the rise in energy per volume, divided by the change in relative volume, is the offset.

| strain | work (MPa) | rise in energy (MPa) | change in relative volume | offset (GPa) |
| --- | --- | --- | --- | --- |
| 1 | 3.91 | 4.23 | 0.020 | -0.016 |
| 2 | -3.41 | -3.39 | 0.020 | -0.001 |

Their median, -0.008 GPa, times the unstrained volume over the cell's own, is taken off every normal stress from here on. The values span 0.015 GPa, so it can hardly be told from zero. That leaves the unstrained cell with a stress of 0.214 0.214 -0.149 0.000 0.000 0.000 GPa.

Strain 1. Less the offset, the relaxed stress is 1.336 0.588 0.026 0.026 0.000 0.000 GPa, and the opposite strain's -0.965 -0.182 -0.327 -0.028 0.000 0.000. Half their difference is 1.151 0.385 0.177 0.027 0.000 0.000 GPa. From the first points, with the atoms clamped, it is 1.323 0.339 0.257 0.080 0.000 0.000 GPa. The atoms relaxed away from where the strain put them. Taking half the difference between the two signs, the root mean square and the largest shift of each element are, in mÅ: Na 2.9 and 2.9; Zn 9.6 and 11.7; As 8.0 and 8.0; Se 0.9 and 0.9.

Strain 2. Less the offset, the relaxed stress is 0.417 0.342 0.418 0.275 0.000 0.000 GPa, and the opposite strain's -0.015 0.077 -0.754 -0.304 0.000 0.000. Half their difference is 0.216 0.132 0.586 0.290 0.000 0.000 GPa. From the first points, with the atoms clamped, it is 0.371 0.130 0.965 0.349 0.000 0.000 GPa. The atoms relaxed away from where the strain put them. Taking half the difference between the two signs, the root mean square and the largest shift of each element are, in mÅ: Na 2.7 and 2.7; Zn 7.5 and 8.5; As 14.9 and 14.9; Se 6.8 and 6.8.

### Checks

The energies give a second estimate of each strain's stiffness, ε·Cε/|ε|², which owes nothing to the stresses. It can be much noisier, since the number of plane waves changes in steps with the cell, and so is only a check against gross errors. The sag is the work done on a cell, by the trapezoid rule, less its rise in energy, as a mean over the two signs. It is near zero if the response is linear, and large if the atoms or electrons fell into another state.

| strain | stiffness from the stresses (GPa) | from the energies (GPa) | mean sag (meV/atom) | largest shift of an atom (mÅ) | largest stress that the fit misses (GPa) |
| --- | --- | --- | --- | --- | --- |
| 1 | 115.1 | 115.8 | -0.005 | 13.4 | 0.002 |
| 2 | 31.4 | 31.5 | -0.002 | 15.8 | 0.001 |

To test the k-mesh, strain 1's relaxed cells were calculated again on a 10×10×5 mesh, without relaxing further. Less the offset, the stress came out, in GPa, as:

```
strain 1          1.3391 0.5901 0.0126 0.0271 0.0000 0.0000
strain 1 reversed -0.9626 -0.1791 -0.3403 -0.0291 0.0000 0.0000
```

Divided by the strain's smallest component, 1%, the change in half their difference moves a constant by at most 0.09 GPa.

To test the strain's size, strain 2 was repeated at half of it.

For ε₃ = 0.5%, ε₄ = 0.75%, the points were:

```
point 1
DAV:  10    -0.521449284657E+02    0.12593E-06   -0.65850E-08  2880   0.458E-03
   1 F= -.52144928E+02 E0= -.52144928E+02  d E =-.557963E-11
  in kB      -3.81860    -2.63157    -3.13765     0.00000    -1.72909     0.00000
  largest force 67.9 meV/Å
point 2
DAV:   8    -0.521453331615E+02    0.10893E-06   -0.12572E-07  2864   0.108E-02
   1 F= -.52145333E+02 E0= -.52145333E+02  d E =-.211518E-14
  in kB      -2.80120    -2.36407    -1.01170     0.00000    -1.43502     0.00000
  largest force 7.2 meV/Å
point 3
DAV:   8    -0.521453304974E+02    0.13000E-06   -0.10348E-07  2748   0.827E-03
   1 F= -.52145330E+02 E0= -.52145330E+02  d E =-.628653E-13
  in kB      -3.18458    -2.79053    -1.39841     0.00000    -1.42140     0.00000
  largest force 2.5 meV/Å
point 4
DAV:   8    -0.521453367840E+02   -0.29727E-07   -0.29467E-08  2496   0.611E-03
   1 F= -.52145337E+02 E0= -.52145337E+02  d E =-.278047E-13
  in kB      -3.10070    -2.68385    -1.36139     0.00000    -1.42942     0.00000
  largest force 0.9 meV/Å
point 5
DAV:   5    -0.521453366625E+02   -0.15712E-06   -0.86810E-09  2424   0.167E-03
   1 F= -.52145337E+02 E0= -.52145337E+02  d E =-.278057E-13
  in kB      -3.08273    -2.66651    -1.34289     0.00000    -1.42919     0.00000
  largest force 0.7 meV/Å
```

For ε₃ = −0.5%, ε₄ = −0.75%, the points were:

```
point 1
DAV:  11    -0.521439179040E+02    0.19271E-06   -0.34843E-08  2880   0.546E-03
   1 F= -.52143918E+02 E0= -.52143918E+02  d E =-.212961E-24
  in kB      -0.11452    -1.34020     6.52856     0.00000     1.76843     0.00000
  largest force 70.7 meV/Å
point 2
DAV:   7    -0.521442467569E+02    0.16794E-06   -0.20043E-07  2992   0.106E-02
   1 F= -.52144247E+02 E0= -.52144247E+02  d E =-.587807E-20
  in kB      -1.18033    -1.66685     4.26144     0.00000     1.49429     0.00000
  largest force 5.5 meV/Å
point 3
DAV:   7    -0.521442766783E+02   -0.20392E-07   -0.15085E-07  2784   0.108E-02
   1 F= -.52144277E+02 E0= -.52144277E+02  d E =-.127717E-21
  in kB      -1.00035    -1.44308     4.48219     0.00000     1.49011     0.00000
  largest force 1.0 meV/Å
point 4
DAV:   5    -0.521442766547E+02    0.25540E-07   -0.18818E-08  2544   0.291E-03
   1 F= -.52144277E+02 E0= -.52144277E+02  d E =-.128048E-21
  in kB      -0.92586    -1.36948     4.55889     0.00000     1.49051     0.00000
  largest force 0.9 meV/Å
```

Less the offset, the relaxed stress is 0.317 0.275 0.143 0.143 0.000 0.000 GPa, and the opposite strain's 0.101 0.145 -0.447 -0.149 0.000 0.000. Half their difference is 0.108 0.065 0.295 0.146 0.000 0.000 GPa. Doubled, that is 0.216 0.130 0.590 0.292 0.000 0.000 GPa, against the whole strain's 0.216 0.132 0.586 0.290 0.000 0.000. The difference has a part of 0.0002 GPa that is common to the three normal stresses, and at most 0.0035 GPa besides. The first is read as noise in the pressure, which any strain would have, and over a normal strain of 1% it is 0.02 GPa in a constant. The second holds noise as well as any curvature, and over the whole strain's smallest component, 1%, it is 0.35 GPa.

### The tensor

A least-squares fit of a tensor with the crystal's symmetry to all these stresses has 2 to spare. It leaves at most 0.18 GPa unexplained in a constant, and a standard deviation of 0.16 GPa. With the atoms relaxed it is, in GPa:

```
   115.1     38.5     17.5      2.8      0.0      0.0
    38.5    115.1     17.5     -2.8      0.0      0.0
    17.5     17.5     58.6      0.0      0.0      0.0
     2.8     -2.8      0.0     19.3      0.0      0.0
     0.0      0.0      0.0      0.0     19.3      2.8
     0.0      0.0      0.0      0.0      2.8     38.3
```

With the atoms clamped it is:

```
   132.3     33.9     25.3      8.0      0.0      0.0
    33.9    132.3     25.3     -8.0      0.0      0.0
    25.3     25.3     96.5      0.0      0.0      0.0
     8.0     -8.0      0.0     23.3      0.0      0.0
     0.0      0.0      0.0      0.0     23.3      8.0
     0.0      0.0      0.0      0.0      8.0     49.2
```

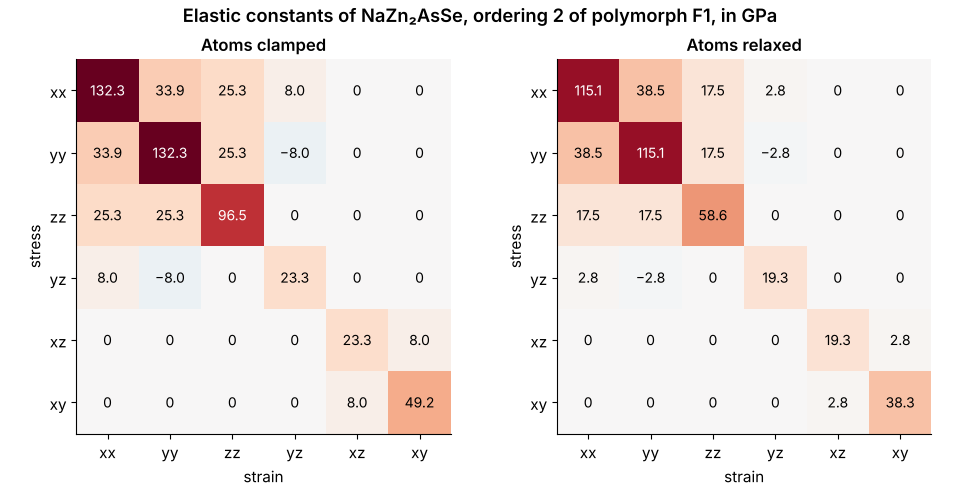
The elastic constants of ordering 2 of polymorph F1 in GPa, with the atoms carried along by the strain (left) and after they relax (right). The atoms' own relaxation lowers the six diagonal constants by 13 to 39%.

The error bar of a constant is taken as the root of the summed squares of the fit's scatter, the change with the mesh and the change with the size of the strain, which is √(0.16² + 0.09² + 0.35²) = 0.39 GPa. A constant with an index of 1, 2 or 3 also has the noise in the pressure, which makes √(0.39² + 0.02²) = 0.39 GPa. It covers those alone, as far as the runs here test them. It leaves out the cutoff, the Fourier grids, the limit on forces, the stress left in the unstrained cell, the functional's error and the effect of temperature.

A crystal is mechanically stable if every strain costs energy, which needs all six eigenvalues to be positive in Kelvin's form, where each shear's row and column is multiplied by √2. They are 37.8, 37.8, 52.6, 77.3, 77.3 and 159.6 GPa. It is mechanically stable, since the tensor's least eigenvalue is 37.8 GPa, for a strain in the proportions ε₁ = −0.07, ε₂ = 0.07, ε₄ = 1. This tests uniform strains only. The atoms relax within each strained cell's own size and symmetry, so an unstable vibration need not show.

### A polycrystal's moduli

The compliance is the tensor's inverse. In 1/TPa it is:

```
   10.09    -3.11    -2.09    -1.90     0.00     0.00
   -3.11    10.09    -2.09     1.90     0.00     0.00
   -2.09    -2.09    18.30     0.00     0.00     0.00
   -1.90     1.90     0.00    52.36     0.00     0.00
    0.00     0.00     0.00     0.00    52.36    -3.79
    0.00     0.00     0.00     0.00    -3.79    26.41
```

Voigt's bound gives every grain the same strain. With A = C₁₁ + C₂₂ + C₃₃ = 288.8, B = C₁₂ + C₁₃ + C₂₃ = 73.5 and D = C₄₄ + C₅₅ + C₆₆ = 76.9 GPa, the bulk modulus is (A + 2B)/9 = 48.4 GPa and the shear modulus (A − B + 3D)/15 = 29.7 GPa. Reuss's bound gives every grain the same stress. The same sums of the compliance are A′ = 38.49, B′ = -7.28 and D′ = 131.12 per TPa, so the bulk modulus is 1/(A′ + 2B′) = 41.8 GPa and the shear modulus 15/(4A′ − 4B′ + 3D′) = 26.0 GPa.

Hill's means of the two bounds are K = 45.1 GPa and G = 27.9 GPa. Young's modulus is then 9KG/(3K + G) = 69.3 GPa, and Poisson's ratio (3K − 2G)/(6K + 2G) = 0.244. The universal index of anisotropy comes from the ratios of the bounds, as 5 × 29.722/26.022 + 48.423/41.787 − 6 = 0.87, where an isotropic solid has 0.

Pugh's ratio K/G is 1.62. The larger it is, the more easily the crystal shears for its resistance to compression.

### How it depends on direction

Written with four indices, C_ijkl is the entry of Voigt's matrix, and S_ijkl is that of the compliance above, halved for each of its two pairs of indices that is a shear. Along a unit vector n, Young's modulus is 1/(S_ijkl n_i n_j n_k n_l), and the linear compressibility, by which a pressure shortens that direction, is S_ijkk n_i n_j. The shear modulus and Poisson's ratio also depend on a second direction at right angles, so the table has their ranges. The squares of the three sound speeds are the eigenvalues of C_ijkl n_j n_l over the density. The directions are those of the conventional cell.

| direction | Young's modulus (GPa) | linear compressibility (1/TPa) | shear modulus (GPa) | Poisson's ratio | sound speeds (km/s) |
| --- | --- | --- | --- | --- | --- |
| [1 0 0] | 99.1 | 4.90 | 18.9 to 38.7 | 0.15 to 0.36 | 1.97, 2.82, 4.87 |
| [0 0 1] | 54.6 | 14.13 | 19.1 | 0.11 | 1.99, 1.99, 3.48 |
| [1 −1 0] | 99.1 | 4.90 | 19.1 to 37.9 | 0.21 to 0.31 | 1.99, 2.81, 4.87 |
| [1 0 1] | 50.1 | 11.88 | 21.4 to 26.9 | 0.11 to 0.29 | 2.20, 2.49, 3.58 |
| [1 −1 1] | 49.6 | 9.60 | 27.9 to 30.6 | 0.18 to 0.35 | 2.51, 2.54, 3.86 |
| [1 −1 −1] | 54.7 | 9.60 | 23.0 to 30.8 | 0.09 to 0.39 | 2.31, 2.46, 4.03 |

Over all directions, given as Cartesian unit vectors, Young's modulus runs from 48.6 GPa along (-0.51, -0.30, 0.81) to 100.3 GPa along (0.86, -0.50, -0.07), and the linear compressibility runs from 4.90 per TPa along (1.00, 0.00, 0.00) to 14.13 per TPa along (0.00, 0.00, 1.00). The shear modulus runs from 18.9 to 38.7 GPa, and Poisson's ratio from 0.08 to 0.39.

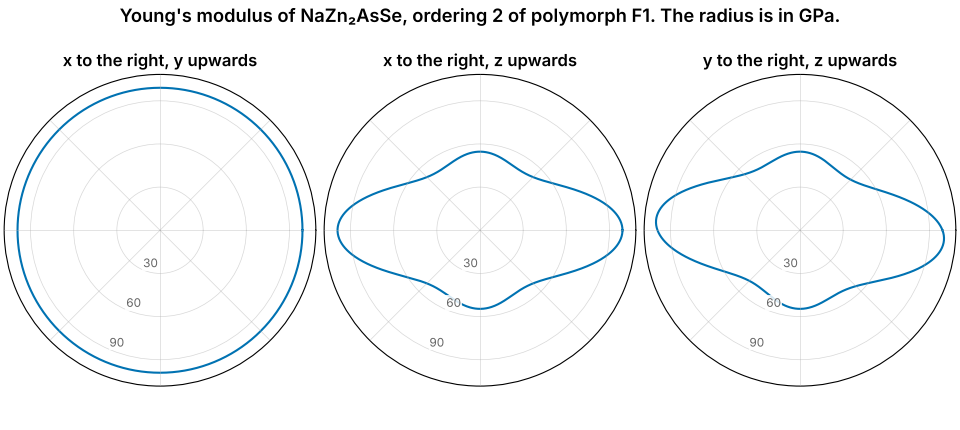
Young's modulus of ordering 2 of polymorph F1 along each direction in the three Cartesian planes. An isotropic solid would give three equal circles. Over all directions, in these planes or not, it runs from 48.6 to 100.3 GPa.

### Sound and the Debye temperature

With the standard atomic masses, the cell's 307.64 u in 105.32 Å³ make a density ρ of 4.851 g/cm³. In a polycrystal the longitudinal speed is √((K + 4G/3)/ρ) = 4.118 km/s and the transverse √(G/ρ) = 2.397 km/s. With these as v_l and v_t, Debye's mean speed is v = [(2/v_t³ + 1/v_l³)/3]^(−1/3) = 2.659 km/s. Averaging the single crystal's own 1/v³ over directions gives 2.602 km/s instead. With 5 atoms in the cell, Debye's wave number is k_D = (6π² N/V)^(1/3) = 1.4114 per Å, and the Debye temperature is ħ k_D v/k_B = 287 K. It governs the lattice's heat capacity at low temperatures, and ignores the optical branches.

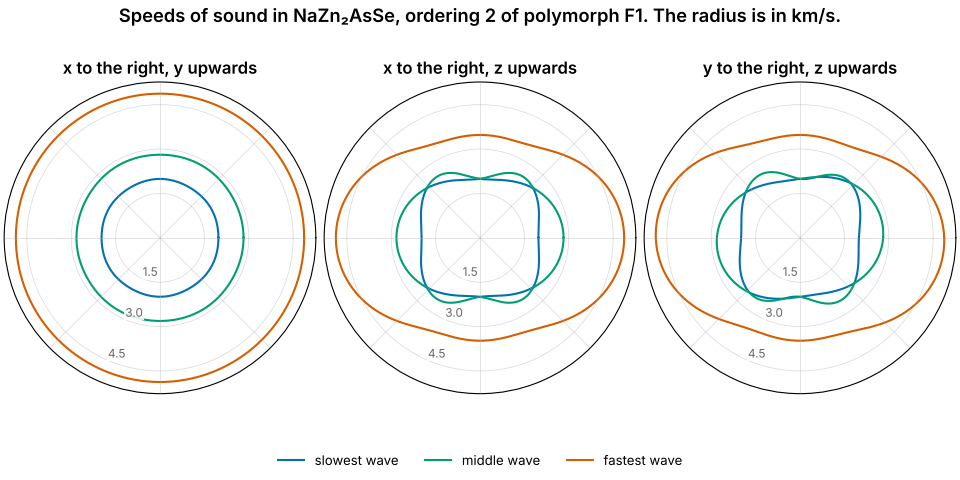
The phase speeds of the three sound waves of ordering 2 of polymorph F1 along each direction in the three Cartesian planes. In these planes the slowest falls to 1.97 km/s, and the fastest reaches 4.88 km/s.

For error bars, the working above was repeated on 1,000 tensors. In each, every independent constant was shifted by a Gaussian draw with a standard deviation of 0.39 GPa. The noise in the pressure, 0.02 GPa, was drawn once for all the constants whose indices are both at most 3, and separately for each that has one such index. Half the range that holds the middle 68% of the results gives K = 45.1 ± 0.2 GPa, G = 27.9 ± 0.2 GPa, a Young's modulus of 69.3 ± 0.5 GPa, a Poisson's ratio of 0.244 ± 0.002, a longitudinal speed of 4.12 ± 0.01 km/s, a transverse speed of 2.40 ± 0.01 km/s and a Debye temperature of 287 ± 1 K. These leave out the uncertainty of Hill's mean itself, which the bounds put within ±3.3 GPa for K and ±1.9 GPa for G.

### Films

A film that is held to a substrate has an equal strain e in its plane and no stress on its faces. Its energy per volume is M e², where M is the plane's biaxial modulus, and its strain along the normal is proportional to e. The tensor gives these for the low-index planes:

| plane | biaxial modulus (GPa) | normal strain over e | energy at a misfit of 2% (meV/atom) |
| --- | --- | --- | --- |
| (1 0 0) | 90.3 | -0.49 | 4.7 |
| (0 0 1) | 143.1 | -0.60 | 7.5 |
| (1 1 0) | 90.7 | -0.49 | 4.8 |
| (1 0 1) | 93.6 | -0.58 | 4.9 |
| (1 0 −1) | 83.9 | -0.73 | 4.4 |
| (1 1 1) | 89.5 | -0.56 | 4.7 |

### Ordering 3 of polymorph F1, which stands for 12% of the weight at 300 K

The calculations are in VASP, with the projector augmented-wave method, plane waves up to 600 eV and r²SCAN+rVV10. The cell has 20 atoms, and its k-mesh is 6×3×2, centred on Γ. There is no spin polarisation or spin–orbit coupling. Every distorted cell keeps that mesh and the same Fourier grids, of which the finer is 108×216×360, so that the errors of the grids cancel between cells. VASP calculates one fixed geometry at a time, which is called a point, and a quasi-Newton optimiser outside it moves the atoms between points, with a first guess at the curvatures that it corrects as it goes. The first point of a run starts from rough orbitals in PBE.

The cell had already been relaxed, and the atoms were now relaxed again within it. A soft crystal's stress depends strongly on where its atoms sit, so the limit on forces is 3 meV/Å, or 6 after eight points. VASP's input for the last of these points was:

```
ENCUT = 600
PREC = Normal
LASPH = True
GGA_COMPAT = False
LMAXMIX = 6
LREAL = False
ISIF = 2
ALGO = Normal
EDIFF = 1e-06
NELM = 100
NELMIN = 5
NBANDS = 122
ISMEAR = 0
SIGMA = 0.03
NGXF = 108
NGYF = 216
NGZF = 360
NGX = 30
NGY = 54
NGZ = 80
AMIX = 0.4
AMIX_MAG = 0.6
BMIX_MAG = 0.3
AMIN = 0.1
METAGGA = R2SCAN
LUSE_VDW = True
IVDW_NL = 2
BPARAM = 11.95
CPARAM = 0.0093
```

At the first point the electrons settled in these cycles, whose columns are the step, the energy in eV, its change, the change of the band energy, the number of evaluations, and the residuals of the orbitals and of the density:

```
DAV:   1    -0.208732767368E+03   -0.20873E+03   -0.54476E+00  7935   0.232E+01    0.257E+00
DAV:   2    -0.208563667103E+03    0.16910E+00   -0.10314E+00  7800   0.202E+01    0.847E-01
DAV:   3    -0.208567864190E+03   -0.41971E-02   -0.15681E-01  8535   0.937E+00    0.376E-01
DAV:   4    -0.208566676222E+03    0.11880E-02   -0.29183E-02  8430   0.461E+00    0.158E-01
DAV:   5    -0.208566962939E+03   -0.28672E-03   -0.73278E-03  8430   0.795E-01    0.901E-02
DAV:   6    -0.208566310076E+03    0.65286E-03   -0.52269E-04  8835   0.611E-01    0.228E-02
DAV:   7    -0.208566169993E+03    0.14008E-03   -0.18556E-04  8865   0.265E-01    0.989E-03
DAV:   8    -0.208566131739E+03    0.38254E-04   -0.17261E-05  8100   0.117E-01    0.490E-03
DAV:   9    -0.208566105554E+03    0.26185E-04   -0.86219E-06  7050   0.545E-02    0.149E-03
DAV:  10    -0.208566098248E+03    0.73059E-05   -0.81892E-07  3645   0.240E-02    0.593E-04
DAV:  11    -0.208566097415E+03    0.83323E-06   -0.29035E-07  3600   0.997E-03 
```

For each point the next listing has VASP's last cycle, its energy in eV and its stress, and then the largest force. The stress is in kbar, in the order xx, yy, zz, xy, yz, zx, and is positive in compression. Below, stresses are multiplied by −0.1, to be in GPa and positive in tension, and are put in the order xx, yy, zz, yz, xz, xy.

```
point 1
DAV:  11    -0.208566097415E+03    0.83323E-06   -0.29035E-07  3600   0.997E-03 
   1 F= -.20856610E+03 E0= -.20856610E+03  d E =-.143418E-13
  in kB        0.1099095     -2.4468952      0.8361821     -0.0000000     -0.0000000     -0.1091467
  largest force 9.9 meV/Å
point 2
DAV:   7    -0.208566172474E+03   -0.40183E-06   -0.69650E-07  3600   0.181E-02 
   1 F= -.20856617E+03 E0= -.20856617E+03  d E =-.399936E-14
  in kB       -0.0356176     -2.4515719      0.5572356     -0.0000000     -0.0000000     -0.1782781
  largest force 8.5 meV/Å
point 3
DAV:   7    -0.208566207481E+03    0.39460E-06   -0.10609E-06  3810   0.144E-02 
   1 F= -.20856621E+03 E0= -.20856621E+03  d E =-.536446E-14
  in kB       -0.1096057     -2.5083739      0.4794930     -0.0000000     -0.0000000     -0.1733625
  largest force 4.7 meV/Å
point 4
DAV:   6    -0.208566212469E+03    0.14508E-06   -0.28458E-06  5325   0.571E-02 
   1 F= -.20856621E+03 E0= -.20856621E+03  d E =-.610913E-14
  in kB       -0.0084323     -2.4270721      0.5941080     -0.0000000     -0.0000000     -0.1748789
  largest force 2.2 meV/Å
```

The last point's cell, and its atoms' positions in Å and forces in eV/Å, follow. The atoms are in the order 4 Na, 8 Zn, 4 As and 4 Se.

```
  volume of cell :      418.95
      direct lattice vectors                 reciprocal lattice vectors
     0.000000000 -4.111958000 -0.000000000    -0.062108539 -0.243193145 -0.030181691
    -8.050422800  2.055979000  0.000000000    -0.124217078 -0.000000000  0.018650054
    -1.900193500  2.055979000-12.656075300     0.000000000  0.000000000 -0.079013436

 POSITION                                       TOTAL-FORCE (eV/Angst)
 -----------------------------------------------------------------------------------
     -6.72818      0.00000    -11.02253         0.000490     -0.000000     -0.000184
     -3.22242      0.00000     -1.63355        -0.000490      0.000000      0.000184
     -1.71370     -2.05598     -4.80210         0.002148      0.000000      0.000312
     -8.23690      2.05598     -7.85397        -0.002148     -0.000000     -0.000312
     -3.45387      0.00000    -12.07092         0.000685      0.000000      0.000366
     -6.49673      0.00000     -0.58516        -0.000685     -0.000000     -0.000366
     -4.82496     -2.05598     -3.68335         0.002002      0.000000      0.000393
     -5.12564      2.05598     -8.97273        -0.002002     -0.000000     -0.000393
     -6.21156      0.00000     -5.61389         0.001814      0.000000      0.000677
     -3.73904      0.00000     -7.04219        -0.001814     -0.000000     -0.000677
     -2.29514     -2.05598    -10.17656         0.001574     -0.000000     -0.000707
     -7.65546      2.05598     -2.47952        -0.001574      0.000000      0.000707
     -6.03070      0.00000     -8.07914        -0.000828      0.000000      0.000424
     -3.91990      0.00000     -4.57693         0.000828     -0.000000     -0.000424
     -5.47108     -2.05598     -1.32174         0.000018     -0.000000     -0.000539
     -4.47952      2.05598    -11.33434        -0.000018      0.000000      0.000539
     -0.95942     -2.05598     -1.83241         0.000537      0.000000      0.000347
     -8.99118      2.05598    -10.82367        -0.000537     -0.000000     -0.000347
     -2.37175     -2.05598     -7.71568         0.001282     -0.000000     -0.000145
     -7.57885      2.05598     -4.94040        -0.001282      0.000000      0.000145
 -----------------------------------------------------------------------------------
    total drift:                               -0.060116     -0.013713     -0.002440
```

This is the unstrained structure of ordering 3 of polymorph F1. Reduced by its symmetry, with the conventional cell in Å and degrees and one atom of each site, it is:

```
C2/m; a 16.101, b 4.112, c 14.071, α 90.0, β 115.9, γ 90.0
Na 4i 0.749 0.500 0.129
Na 4i 0.249 0.000 0.621
Zn 4i 0.921 0.500 0.046
Zn 4i 0.089 0.000 0.709
Zn 4i 0.945 0.500 0.556
Zn 4i 0.050 0.000 0.196
As 4i 0.882 0.500 0.362
As 4i 0.120 0.000 0.896
Se 4i 0.385 0.000 0.855
Se 4i 0.120 0.000 0.390
Na has 6 As/Se at 2.99–3.06 Å; Zn has 3 or 4 As/Se at 2.41–2.81 Å.
```

Tensors and directions refer to the frame that has x along a and y along b. In it the conventional cell's vectors, in Å, are:

```
a = 16.1008 0.0000 0.0000
b = 0.0000 4.1120 0.0000
c = -6.1502 0.0000 12.6561
```

### The strained cells

Hooke's law in Voigt's notation is σ = C ε, where the indices 1 to 6 stand for xx, yy, zz, yz, xz and xy, and a shear is the engineering strain, twice the tensor's entry. The symmetry of this cell leaves 13 independent constants. Each strain gives six stresses, and 4 strains fix them all. Each is taken with both signs, and half the difference of the two stresses is used, which cancels the stress at rest and the term of second order. In each run the first point has the atoms carried along by the strain, and the later ones relax them at a fixed cell. The last geometry is calculated again, from its own orbitals, since the stress settles later than the energy. The forces' change between such repeats is their noise, and can take them a little over the limit.

Strain 1 is ε₁ = 1%.

```
point 1
DAV:  11    -0.208554760146E+03    0.47900E-06   -0.33163E-07  3600   0.128E-02
   1 F= -.20855476E+03 E0= -.20855476E+03  d E =-.123656E-35
  in kB      -8.40830    -5.78663    -2.60358     0.00000     0.00000    -0.77851
  largest force 112.9 meV/Å
point 2
DAV:   9    -0.208558462320E+03   -0.16514E-06   -0.42379E-07  3600   0.111E-02
   1 F= -.20855846E+03 E0= -.20855846E+03  d E =-.329198E-30
  in kB      -5.49377    -4.63600    -1.79877     0.00000     0.00000     0.09937
  largest force 17.3 meV/Å
point 3
DAV:   9    -0.208557993259E+03   -0.80115E-06   -0.43078E-07  3600   0.242E-02
   1 F= -.20855799E+03 E0= -.20855799E+03  d E =-.389740E-28
  in kB      -5.36208    -4.60711    -1.99327    -0.00000     0.00000     0.30169
  largest force 17.2 meV/Å
point 4
DAV:   7    -0.208558706698E+03   -0.63996E-06   -0.56612E-06  6825   0.443E-02
   1 F= -.20855871E+03 E0= -.20855871E+03  d E =-.126825E-28
  in kB      -5.92810    -4.96434    -2.21036     0.00000     0.00000     0.06306
  largest force 2.8 meV/Å
point 5
DAV:   7    -0.208558710584E+03    0.22226E-06   -0.61591E-07  3600   0.126E-02
   1 F= -.20855871E+03 E0= -.20855871E+03  d E =-.757628E-28
  in kB      -5.73721    -4.79203    -2.04518     0.00000     0.00000     0.09830
  largest force 3.8 meV/Å
point 6
DAV:   6    -0.208558718488E+03    0.39823E-06   -0.18169E-06  4440   0.416E-02
   1 F= -.20855872E+03 E0= -.20855872E+03  d E =-.409069E-28
  in kB      -5.61338    -4.68372    -1.92850     0.00000     0.00000     0.08161
  largest force 2.6 meV/Å
point 7
DAV:   7    -0.208558719553E+03    0.66513E-06   -0.82507E-07  3690   0.159E-02
   1 F= -.20855872E+03 E0= -.20855872E+03  d E =-.666516E-28
  in kB      -5.76915    -4.84696    -2.08643     0.00000     0.00000     0.11423
  largest force 3.2 meV/Å
point 8
DAV:   5    -0.208558722023E+03   -0.92881E-06   -0.30605E-06  5475   0.260E-02
   1 F= -.20855872E+03 E0= -.20855872E+03  d E =-.381858E-28
  in kB      -5.50883    -4.57952    -1.82681     0.00000     0.00000     0.08976
  largest force 1.2 meV/Å
point 9
DAV:   5    -0.208558720769E+03   -0.19394E-07   -0.22265E-07  3330   0.350E-03
   1 F= -.20855872E+03 E0= -.20855872E+03  d E =-.394259E-28
  in kB      -5.68877    -4.75537    -1.99759     0.00000     0.00000     0.08927
  largest force 0.6 meV/Å
point 10
DAV:   5    -0.208558720730E+03   -0.66357E-08   -0.48620E-08  3195   0.302E-03
   1 F= -.20855872E+03 E0= -.20855872E+03  d E =-.393485E-28
  in kB      -5.67925    -4.74535    -1.98833     0.00000     0.00000     0.08891
  largest force 0.6 meV/Å
```

The last point's cell, positions and forces are:

```
  volume of cell :      423.14
      direct lattice vectors                 reciprocal lattice vectors
     0.000000000 -4.111958000  0.000000000    -0.061493603 -0.243193145 -0.030181691
    -8.130927000  2.055979000  0.000000000    -0.122987207  0.000000000  0.018650054
    -1.919195400  2.055979000-12.656075300    -0.000000000 -0.000000000 -0.079013436

 POSITION                                       TOTAL-FORCE (eV/Angst)
 -----------------------------------------------------------------------------------
     -6.79312      0.00000    -11.02453         0.000096      0.000000     -0.000420
     -3.25700      0.00000     -1.63155        -0.000096     -0.000000      0.000420
     -1.73175     -2.05598     -4.80223        -0.000105     -0.000000      0.000033
     -8.31837      2.05598     -7.85385         0.000105      0.000000     -0.000033
     -3.48826      0.00000    -12.07246         0.000177      0.000000     -0.000114
     -6.56186     -0.00000     -0.58361        -0.000177     -0.000000      0.000114
     -4.86650     -2.05598     -3.68048         0.000585     -0.000000     -0.000009
     -5.18362      2.05598     -8.97559        -0.000585     -0.000000      0.000009
     -6.27180      0.00000     -5.60721         0.000289     -0.000000      0.000124
     -3.77832      0.00000     -7.04886        -0.000289      0.000000     -0.000124
     -2.31987     -2.05598    -10.17934         0.000146     -0.000000      0.000120
     -7.73026      2.05598     -2.47673        -0.000146      0.000000     -0.000120
     -6.08106     -0.00000     -8.07467        -0.000051      0.000000     -0.000155
     -3.96907      0.00000     -4.58141         0.000051     -0.000000      0.000155
     -5.53741     -2.05598     -1.32524        -0.000140      0.000000     -0.000226
     -4.51271      2.05598    -11.33084         0.000140      0.000000      0.000226
     -0.96060     -2.05598     -1.83052         0.000107     -0.000000      0.000053
     -9.08952      2.05598    -10.82555        -0.000107     -0.000000     -0.000053
     -2.40226     -2.05598     -7.71713        -0.000394      0.000000     -0.000266
     -7.64786      2.05598     -4.93895         0.000394     -0.000000      0.000266
 -----------------------------------------------------------------------------------
    total drift:                               -0.000000     -0.000000     -0.000000
```

Strain 1 reversed is ε₁ = −1%.

```
point 1
DAV:  12    -0.208554870702E+03    0.94115E-06   -0.24473E-07  3600   0.111E-02
   1 F= -.20855487E+03 E0= -.20855487E+03  d E =-.296842E-24
  in kB       9.06680     1.30577     4.06851     0.00000     0.00000     0.55203
  largest force 120.2 meV/Å
point 2
DAV:   8    -0.208558251329E+03   -0.84284E-06   -0.71822E-07  3600   0.239E-02
   1 F= -.20855825E+03 E0= -.20855825E+03  d E =-.906972E-28
  in kB       6.09901     0.06064     3.17376     0.00000     0.00000    -0.45504
  largest force 6.9 meV/Å
point 3
DAV:   7    -0.208558389153E+03   -0.36459E-06   -0.79973E-07  3600   0.198E-02
   1 F= -.20855839E+03 E0= -.20855839E+03  d E =-.260131E-27
  in kB       5.95242    -0.03063     3.12491     0.00000     0.00000    -0.43746
  largest force 2.9 meV/Å
point 4
DAV:   5    -0.208558378509E+03   -0.34677E-07   -0.26264E-06  4590   0.356E-02
   1 F= -.20855838E+03 E0= -.20855838E+03  d E =-.165178E-27
  in kB       6.37822     0.40387     3.50763     0.00000     0.00000    -0.45922
  largest force 4.3 meV/Å
point 5
DAV:   6    -0.208558380963E+03   -0.61249E-06   -0.93643E-07  3750   0.311E-02
   1 F= -.20855838E+03 E0= -.20855838E+03  d E =-.168971E-27
  in kB       6.12648     0.15671     3.25946     0.00000     0.00000    -0.45336
  largest force 2.4 meV/Å
point 6
DAV:   5    -0.208558381067E+03   -0.40138E-07   -0.21559E-07  3420   0.361E-03
   1 F= -.20855838E+03 E0= -.20855838E+03  d E =-.169512E-27
  in kB       6.18221     0.21002     3.31584     0.00000     0.00000    -0.45479
  largest force 1.7 meV/Å
```

The last point's cell, positions and forces are:

```
  volume of cell :      414.76
      direct lattice vectors                 reciprocal lattice vectors
    -0.000000000 -4.111958000 -0.000000000    -0.062735898 -0.243193145 -0.030181691
    -7.969918600  2.055979000  0.000000000    -0.125471796  0.000000000  0.018650054
    -1.881191600  2.055979000-12.656075300     0.000000000  0.000000000 -0.079013436

 POSITION                                       TOTAL-FORCE (eV/Angst)
 -----------------------------------------------------------------------------------
     -6.66108     -0.00000    -11.02341        -0.000059      0.000000      0.000833
     -3.19003     -0.00000     -1.63266         0.000059     -0.000000     -0.000833
     -1.69457     -2.05598     -4.80210        -0.001042      0.000000      0.001393
     -8.15654      2.05598     -7.85398         0.001042     -0.000000     -0.001393
     -3.41802     -0.00000    -12.06846         0.000380      0.000000      0.000019
     -6.43309      0.00000     -0.58762        -0.000380     -0.000000     -0.000019
     -4.77885     -2.05598     -3.68475        -0.000557      0.000000      0.000363
     -5.07226      2.05598     -8.97133         0.000557     -0.000000     -0.000363
     -6.15075     -0.00000     -5.61923        -0.001044     -0.000000     -0.001264
     -3.70036     -0.00000     -7.03684         0.001044      0.000000      0.001264
     -2.27015     -2.05598    -10.17302         0.000541      0.000000      0.000690
     -7.58096      2.05598     -2.48306        -0.000541     -0.000000     -0.000690
     -5.98158     -0.00000     -8.08309         0.000323      0.000000      0.000612
     -3.86953     -0.00000     -4.57298        -0.000323     -0.000000     -0.000612
     -5.40550     -2.05598     -1.31860         0.000177      0.000000      0.000523
     -4.44561      2.05598    -11.33747        -0.000177     -0.000000     -0.000523
     -0.95799     -2.05598     -1.83379         0.000316     -0.000000     -0.000231
     -8.89312      2.05598    -10.82228        -0.000316      0.000000      0.000231
     -2.34214     -2.05598     -7.71399        -0.000001     -0.000000     -0.000057
     -7.50897      2.05598     -4.94209         0.000001      0.000000      0.000057
 -----------------------------------------------------------------------------------
    total drift:                               -0.000000      0.000000     -0.000000
```

Strain 2 is ε₂ = 1%.

```
point 1
DAV:  13    -0.208542921561E+03    0.58283E-06   -0.13051E-07  3600   0.468E-03
   1 F= -.20854292E+03 E0= -.20854292E+03  d E =-.606477E-21
  in kB      -3.47396   -14.79165    -1.90313     0.00000     0.00000     0.61541
  largest force 67.9 meV/Å
point 2
DAV:   8    -0.208545040471E+03   -0.48368E-06   -0.61138E-07  3600   0.223E-02
   1 F= -.20854504E+03 E0= -.20854504E+03  d E =-.754107E-24
  in kB      -2.42889   -13.37146    -2.32002     0.00000     0.00000     0.63889
  largest force 4.9 meV/Å
point 3
DAV:   5    -0.208545034918E+03   -0.10441E-08   -0.60532E-06  7275   0.400E-02
   1 F= -.20854503E+03 E0= -.20854503E+03  d E =-.336900E-24
  in kB      -1.91802   -12.85812    -1.84272     0.00000     0.00000     0.64320
  largest force 5.1 meV/Å
point 4
DAV:   7    -0.208545054199E+03    0.49326E-06   -0.90334E-07  3750   0.134E-02
   1 F= -.20854505E+03 E0= -.20854505E+03  d E =-.526080E-24
  in kB      -2.49500   -13.44848    -2.39421     0.00000     0.00000     0.65666
  largest force 4.2 meV/Å
point 5
DAV:   5    -0.208545027441E+03   -0.51211E-06   -0.52773E-06  6105   0.377E-02
   1 F= -.20854503E+03 E0= -.20854503E+03  d E =-.372825E-24
  in kB      -2.12168   -13.04616    -2.02841     0.00000     0.00000     0.63401
  largest force 5.8 meV/Å
point 6
DAV:   7    -0.208545053726E+03   -0.20089E-06   -0.67099E-07  3570   0.636E-03
   1 F= -.20854505E+03 E0= -.20854505E+03  d E =-.494512E-24
  in kB      -2.42241   -13.35922    -2.32561     0.00000     0.00000     0.64404
  largest force 1.2 meV/Å
point 7
DAV:   5    -0.208545053722E+03    0.30246E-07   -0.10149E-07  3240   0.849E-03
   1 F= -.20854505E+03 E0= -.20854505E+03  d E =-.496786E-24
  in kB      -2.39199   -13.32865    -2.29532     0.00000     0.00000     0.64477
  largest force 0.9 meV/Å
```

The last point's cell, positions and forces are:

```
  volume of cell :      423.14
      direct lattice vectors                 reciprocal lattice vectors
     0.000000000 -4.153077600  0.000000000    -0.062108539 -0.240785291 -0.030181691
    -8.050422800  2.076538800 -0.000000000    -0.124217078  0.000000000  0.018650054
    -1.900193500  2.076538800-12.656075300     0.000000000 -0.000000000 -0.079013436

 POSITION                                       TOTAL-FORCE (eV/Angst)
 -----------------------------------------------------------------------------------
     -6.72973     -0.00000    -11.02414         0.000156     -0.000000     -0.000245
     -3.22089      0.00000     -1.63194        -0.000156      0.000000      0.000245
     -1.71136     -2.07654     -4.80173        -0.000269      0.000000      0.000138
     -8.23925      2.07654     -7.85435         0.000269     -0.000000     -0.000138
     -3.45921     -0.00000    -12.06531         0.000619     -0.000000      0.000616
     -6.49140     -0.00000     -0.59076        -0.000619     -0.000000     -0.000616
     -4.81609     -2.07654     -3.68452        -0.000145     -0.000000     -0.000523
     -5.13452      2.07654     -8.97156         0.000145     -0.000000      0.000523
     -6.21711     -0.00000     -5.61365        -0.000197      0.000000     -0.000533
     -3.73350      0.00000     -7.04243         0.000197      0.000000      0.000533
     -2.28819     -2.07654    -10.17591         0.000734     -0.000000      0.000121
     -7.66242      2.07654     -2.48016        -0.000734     -0.000000     -0.000121
     -6.02434      0.00000     -8.08118        -0.000367     -0.000000      0.000054
     -3.92628      0.00000     -4.57490         0.000367      0.000000     -0.000054
     -5.47810     -2.07654     -1.32288         0.000066      0.000000      0.000048
     -4.47252      2.07654    -11.33319        -0.000066      0.000000     -0.000048
     -0.95505     -2.07654     -1.83022         0.000180      0.000000      0.000405
     -8.99556      2.07654    -10.82586        -0.000180      0.000000     -0.000405
     -2.37399     -2.07654     -7.71395        -0.000079      0.000000      0.000196
     -7.57663      2.07654     -4.94212         0.000079      0.000000     -0.000196
 -----------------------------------------------------------------------------------
    total drift:                               -0.000000      0.000000     -0.000000
```

Strain 2 reversed is ε₂ = −1%.

```
point 1
DAV:  11    -0.208555612332E+03    0.82265E-06   -0.33284E-07  3600   0.128E-02
   1 F= -.20855561E+03 E0= -.20855561E+03  d E =-.224311E-37
  in kB       3.83165    11.22701     3.31354    -0.00000    -0.00000    -1.10574
  largest force 76.3 meV/Å
point 2
DAV:   8    -0.208557821367E+03   -0.60841E-06   -0.55334E-07  3600   0.222E-02
   1 F= -.20855782E+03 E0= -.20855782E+03  d E =-.519398E-28
  in kB       2.50844     9.20467     3.54831    -0.00000    -0.00000    -1.03660
  largest force 5.3 meV/Å
point 3
DAV:   7    -0.208557750789E+03    0.44626E-06   -0.17645E-06  4200   0.245E-02
   1 F= -.20855775E+03 E0= -.20855775E+03  d E =-.164584E-27
  in kB       2.21269     8.85224     3.39074    -0.00000    -0.00000    -1.08531
  largest force 12.1 meV/Å
point 4
DAV:   7    -0.208557868812E+03    0.25842E-06   -0.75069E-07  3600   0.195E-02
   1 F= -.20855787E+03 E0= -.20855787E+03  d E =-.799822E-28
  in kB       2.47411     9.14191     3.56634    -0.00000    -0.00000    -1.03816
  largest force 1.7 meV/Å
point 5
DAV:   5    -0.208557868240E+03   -0.44671E-07   -0.24093E-07  3465   0.367E-03
   1 F= -.20855787E+03 E0= -.20855787E+03  d E =-.802510E-28
  in kB       2.62381     9.28706     3.71475    -0.00000    -0.00000    -1.03925
  largest force 1.5 meV/Å
point 6
DAV:   5    -0.208557868336E+03   -0.22566E-07   -0.87154E-08  3375   0.270E-03
   1 F= -.20855787E+03 E0= -.20855787E+03  d E =-.803382E-28
  in kB       2.62110     9.28557     3.71200    -0.00000    -0.00000    -1.03870
  largest force 1.3 meV/Å
```

The last point's cell, positions and forces are:

```
  volume of cell :      414.76
      direct lattice vectors                 reciprocal lattice vectors
    -0.000000000 -4.070838400 -0.000000000    -0.062108539 -0.245649643 -0.030181691
    -8.050422800  2.035419200 -0.000000000    -0.124217078  0.000000000  0.018650054
    -1.900193500  2.035419200-12.656075300     0.000000000  0.000000000 -0.079013436

 POSITION                                       TOTAL-FORCE (eV/Angst)
 -----------------------------------------------------------------------------------
     -6.72962      0.00000    -11.02127        -0.000695      0.000000      0.000671
     -3.22099      0.00000     -1.63481         0.000695     -0.000000     -0.000671
     -1.71321     -2.03542     -4.80238        -0.000779      0.000000      0.000983
     -8.23741      2.03542     -7.85369         0.000779     -0.000000     -0.000983
     -3.44784     -0.00000    -12.07590         0.000784     -0.000000      0.000256
     -6.50278      0.00000     -0.58017        -0.000784      0.000000     -0.000256
     -4.82967     -2.03542     -3.68034        -0.000610      0.000000     -0.000074
     -5.12095      2.03542     -8.97574         0.000610     -0.000000      0.000074
     -6.20456      0.00000     -5.61289         0.000296     -0.000000     -0.000171
     -3.74606      0.00000     -7.04319        -0.000296     -0.000000      0.000171
     -2.30482     -2.03542    -10.17650         0.000064     -0.000000      0.000286
     -7.64580      2.03542     -2.47958        -0.000064      0.000000     -0.000286
     -6.03878      0.00000     -8.07631        -0.001090      0.000000     -0.000708
     -3.91183      0.00000     -4.57977         0.001090     -0.000000      0.000708
     -5.46247     -2.03542     -1.32018         0.000093      0.000000     -0.000033
     -4.48814      2.03542    -11.33590        -0.000093     -0.000000      0.000033
     -0.96150     -2.03542     -1.83365        -0.001094      0.000000     -0.000574
     -8.98912      2.03542    -10.82242         0.001094     -0.000000      0.000574
     -2.37066     -2.03542     -7.71760         0.000351     -0.000000      0.000078
     -7.57996      2.03542     -4.93847        -0.000351      0.000000     -0.000078
 -----------------------------------------------------------------------------------
    total drift:                               -0.000000      0.000000     -0.000000
```

Strain 3 is ε₃ = 1%, ε₄ = 1.5%.

```
point 1
DAV:  12    -0.208540514567E+03    0.79225E-06   -0.28387E-07  3600   0.754E-03
   1 F= -.20854051E+03 E0= -.20854051E+03  d E =-.272950E-26
  in kB      -3.25097    -4.82462   -11.57965     2.18075    -5.33910     0.92533
  largest force 101.1 meV/Å
point 2
DAV:   9    -0.208545681343E+03   -0.57811E-06   -0.41219E-07  3600   0.180E-02
   1 F= -.20854568E+03 E0= -.20854568E+03  d E =-.196609E-24
  in kB      -2.33014    -5.04411    -8.46968     1.38438    -4.70963     1.29664
  largest force 9.5 meV/Å
point 3
DAV:   7    -0.208545746535E+03    0.42492E-06   -0.97199E-07  3690   0.262E-02
   1 F= -.20854575E+03 E0= -.20854575E+03  d E =-.197883E-24
  in kB      -2.63530    -5.40407    -8.84365     1.34120    -4.71445     1.32412
  largest force 8.6 meV/Å
point 4
DAV:   6    -0.208545772478E+03    0.41912E-06   -0.31656E-06  4950   0.566E-02
   1 F= -.20854577E+03 E0= -.20854577E+03  d E =-.214022E-24
  in kB      -2.37665    -5.11748    -8.60081     1.34846    -4.71293     1.29262
  largest force 3.4 meV/Å
point 5
DAV:   6    -0.208545777740E+03   -0.21910E-06   -0.74363E-07  3555   0.298E-02
   1 F= -.20854578E+03 E0= -.20854578E+03  d E =-.171106E-24
  in kB      -2.51672    -5.25524    -8.74793     1.34524    -4.71568     1.29933
  largest force 2.2 meV/Å
point 6
DAV:   5    -0.208545777561E+03    0.24524E-07   -0.10394E-07  3375   0.777E-03
   1 F= -.20854578E+03 E0= -.20854578E+03  d E =-.171381E-24
  in kB      -2.53088    -5.27254    -8.76121     1.34599    -4.71568     1.30027
  largest force 2.0 meV/Å
```

The last point's cell, positions and forces are:

```
  volume of cell :      423.12
      direct lattice vectors                 reciprocal lattice vectors
     0.000000000 -4.111958000 -0.030839700    -0.062108539 -0.242982556 -0.028078536
    -8.050422800  2.055979000  0.015419800    -0.124217079 -0.000138498  0.018466428
    -1.900193500  1.961058400-12.767216200     0.000000000  0.000586766 -0.078235482

 POSITION                                       TOTAL-FORCE (eV/Angst)
 -----------------------------------------------------------------------------------
     -6.72488     -0.08279    -11.13568         0.000299     -0.000009     -0.000051
     -3.22573     -0.01213     -1.64696        -0.000299      0.000009      0.000051
     -1.71652     -2.09267     -4.86953         0.000627     -0.000129      0.000068
     -8.23409      1.99775     -7.91310        -0.000627      0.000129     -0.000068
     -3.45070     -0.08019    -12.19419         0.001709      0.000907      0.000643
     -6.49992     -0.01473     -0.58844        -0.001709     -0.000907     -0.000643
     -4.82352     -2.08725     -3.72840         0.000529     -0.001367      0.000353
     -5.12710      1.99233     -9.05424        -0.000529      0.001367     -0.000353
     -6.21288     -0.04419     -5.68018         0.001147     -0.001150     -0.000202
     -3.73774     -0.05073     -7.10246        -0.001147      0.001150      0.000202
     -2.29283     -2.13503    -10.28181         0.000666      0.000699      0.000686
     -7.65778      2.04011     -2.50083        -0.000666     -0.000699     -0.000686
     -6.02206     -0.06588     -8.15646        -0.000283      0.000301      0.000105
     -3.92856     -0.02904     -4.62618         0.000283     -0.000301     -0.000105
     -5.47845     -2.06862     -1.35924        -0.000268      0.000112     -0.000312
     -4.47217      1.97370    -11.42339         0.000268     -0.000112      0.000312
     -0.96029     -2.06871     -1.85784         0.001055      0.000860      0.000423
     -8.99033      1.97379    -10.92479        -0.001055     -0.000860     -0.000423
     -2.37043     -2.11103     -7.81172        -0.000393     -0.000776     -0.000863
     -7.58019      2.01611     -4.97092         0.000393      0.000776      0.000863
 -----------------------------------------------------------------------------------
    total drift:                               -0.000000     -0.000000      0.000000
```

Strain 3 reversed is ε₃ = −1%, ε₄ = −1.5%.

```
point 1
DAV:  13    -0.208536776510E+03    0.12395E-06   -0.96302E-08  3600   0.536E-03
   1 F= -.20853678E+03 E0= -.20853678E+03  d E =-.559036E-21
  in kB       3.52449     0.24640    14.20397    -2.39134     5.59615    -1.52677
  largest force 109.0 meV/Å
point 2
DAV:   7    -0.208541914448E+03    0.43792E-06   -0.86124E-06  7350   0.323E-02
   1 F= -.20854191E+03 E0= -.20854191E+03  d E =-.181016E-13
  in kB       2.27528     0.12239    10.31294    -1.49629     4.96826    -1.74276
  largest force 13.5 meV/Å
point 3
DAV:   7    -0.208541895158E+03    0.77689E-07   -0.13026E-06  3825   0.157E-02
   1 F= -.20854190E+03 E0= -.20854190E+03  d E =-.274815E-35
  in kB       2.39437     0.29327    10.27991    -1.39854     4.92019    -1.79191
  largest force 20.0 meV/Å
point 4
DAV:   7    -0.208542133832E+03    0.65634E-06   -0.84917E-07  3600   0.210E-02
   1 F= -.20854213E+03 E0= -.20854213E+03  d E =-.277688E-30
  in kB       2.66038     0.52494    10.62298    -1.46433     4.96308    -1.75725
  largest force 3.8 meV/Å
point 5
DAV:   6    -0.208542097771E+03    0.52307E-06   -0.36827E-06  5205   0.298E-02
   1 F= -.20854210E+03 E0= -.20854210E+03  d E =-.121962E-28
  in kB       2.85162     0.71104    10.86117    -1.46231     4.95335    -1.78405
  largest force 6.5 meV/Å
point 6
DAV:   7    -0.208542126191E+03    0.53779E-06   -0.52827E-07  3600   0.122E-02
   1 F= -.20854213E+03 E0= -.20854213E+03  d E =-.410937E-28
  in kB       2.70276     0.57228    10.71044    -1.46111     4.95782    -1.77635
  largest force 2.0 meV/Å
point 7
DAV:   6    -0.208542028182E+03    0.73736E-06   -0.70099E-06  6720   0.501E-02
   1 F= -.20854203E+03 E0= -.20854203E+03  d E =-.289356E-27
  in kB       2.90565     0.76959    10.96351    -1.44805     4.93381    -1.80499
  largest force 5.9 meV/Å
point 8
DAV:   7    -0.208542121368E+03    0.12436E-06   -0.88615E-07  3600   0.206E-02
   1 F= -.20854212E+03 E0= -.20854212E+03  d E =-.152811E-27
  in kB       2.64184     0.50528    10.64955    -1.45871     4.95333    -1.78154
  largest force 1.1 meV/Å
point 9
DAV:   5    -0.208542120945E+03   -0.62573E-09   -0.16704E-07  3375   0.377E-03
   1 F= -.20854212E+03 E0= -.20854212E+03  d E =-.172768E-27
  in kB       2.76444     0.62740    10.77419    -1.45859     4.95169    -1.78192
  largest force 1.1 meV/Å
point 10
DAV:   5    -0.208542120925E+03   -0.22570E-07   -0.10552E-07  3240   0.308E-03
   1 F= -.20854212E+03 E0= -.20854212E+03  d E =-.185403E-27
  in kB       2.74301     0.60668    10.75289    -1.45837     4.95173    -1.78238
  largest force 1.1 meV/Å
```

The last point's cell, positions and forces are:

```
  volume of cell :      414.74
      direct lattice vectors                 reciprocal lattice vectors
    -0.000000000 -4.111958000  0.030839700    -0.062108539 -0.243435626 -0.032330767
    -8.050422800  2.055979000 -0.015419800    -0.124217078  0.000141296  0.018839509
    -1.900193500  2.150899600-12.544934400    -0.000000000 -0.000598621 -0.079816087

 POSITION                                       TOTAL-FORCE (eV/Angst)
 -----------------------------------------------------------------------------------
     -6.73140      0.08406    -10.91361        -0.000110     -0.000129      0.000133
     -3.21922      0.01086     -1.61590         0.000110      0.000129     -0.000133
     -1.71056     -2.01978     -4.73612         0.000822     -0.000699     -0.000107
     -8.24006      2.11470     -7.79340        -0.000822      0.000699      0.000107
     -3.45480      0.07955    -11.94311        -0.000226      0.000007      0.000407
     -6.49582      0.01537     -0.58641         0.000226     -0.000007     -0.000407
     -4.82510     -2.02362     -3.64013         0.000471     -0.000450     -0.000195
     -5.12551      2.11854     -8.88939        -0.000471      0.000450      0.000195
     -6.20967      0.04257     -5.54602         0.000348     -0.000202      0.000178
     -3.74095      0.05235     -6.98350        -0.000348      0.000202     -0.000178
     -2.29537     -1.97664    -10.07161        -0.000214     -0.000159     -0.000112
     -7.65524      2.07156     -2.45791         0.000214      0.000159      0.000112
     -6.04054      0.06506     -8.00052         0.000159      0.000130      0.000101
     -3.91008      0.02986     -4.52900        -0.000159     -0.000130     -0.000101
     -5.46431     -2.04293     -1.28698        -0.000274     -0.000116     -0.000316
     -4.48631      2.13785    -11.24253         0.000274      0.000116      0.000316
     -0.95978     -2.04284     -1.80435         0.000580      0.000045     -0.000085
     -8.99084      2.13776    -10.72517        -0.000580     -0.000045      0.000085
     -2.37255     -2.00096     -7.62046        -0.000442      0.000319     -0.000080
     -7.57806      2.09588     -4.90905         0.000442     -0.000319      0.000080
 -----------------------------------------------------------------------------------
    total drift:                                0.000000     -0.000000      0.000000
```

Strain 4 is ε₅ = 1.5%, ε₆ = 1.5%.

```
point 1
DAV:  11    -0.208546055025E+03    0.92574E-06   -0.33538E-07  3600   0.124E-02
   1 F= -.20854606E+03 E0= -.20854606E+03  d E =-.205857E-25
  in kB      -0.71725    -0.72611     2.68540    -5.39534     2.38122    -4.82563
  largest force 120.8 meV/Å
point 2
DAV:   9    -0.208551251669E+03   -0.46277E-06   -0.35092E-07  3600   0.151E-02
   1 F= -.20855125E+03 E0= -.20855125E+03  d E =-.116192E-24
  in kB       0.63840    -0.96975     2.95114    -3.67321     1.48129    -3.79189
  largest force 9.6 meV/Å
point 3
DAV:   9    -0.208551043965E+03   -0.92746E-06   -0.41156E-07  3600   0.207E-02
   1 F= -.20855104E+03 E0= -.20855104E+03  d E =-.468078E-25
  in kB       0.77048    -0.87461     3.28097    -3.51559     1.41310    -3.88868
  largest force 16.2 meV/Å
point 4
DAV:   7    -0.208551382800E+03    0.48648E-06   -0.25189E-06  4665   0.209E-02
   1 F= -.20855138E+03 E0= -.20855138E+03  d E =-.138648E-24
  in kB       0.33025    -1.24851     2.79125    -3.62517     1.45623    -3.90476
  largest force 3.5 meV/Å
point 5
DAV:   6    -0.208551375865E+03   -0.43368E-06   -0.65495E-06  6765   0.490E-02
   1 F= -.20855138E+03 E0= -.20855138E+03  d E =-.122576E-24
  in kB       0.67539    -0.90446     3.16608    -3.63892     1.46492    -3.89779
  largest force 4.9 meV/Å
point 6
DAV:   7    -0.208551414994E+03    0.11598E-06   -0.48475E-07  3600   0.109E-02
   1 F= -.20855141E+03 E0= -.20855141E+03  d E =-.127116E-24
  in kB       0.51033    -1.07916     2.96338    -3.63664     1.46573    -3.89356
  largest force 1.8 meV/Å
point 7
DAV:   5    -0.208551414821E+03    0.18554E-08   -0.10218E-07  3465   0.381E-03
   1 F= -.20855141E+03 E0= -.20855141E+03  d E =-.128004E-24
  in kB       0.57168    -1.01907     3.02404    -3.63652     1.46545    -3.89293
  largest force 1.1 meV/Å
```

The last point's cell, positions and forces are:

```
  volume of cell :      418.91
      direct lattice vectors                 reciprocal lattice vectors
    -0.030839700 -4.111958000  0.000000000    -0.060064984 -0.242742658 -0.029731203
    -8.035003000  1.995600800 -0.060378200    -0.124370945  0.000932783  0.019582836
    -1.979694200  2.041727500-12.670326800     0.000592668 -0.000004445 -0.079017881

 POSITION                                       TOTAL-FORCE (eV/Angst)
 -----------------------------------------------------------------------------------
     -6.81376     -0.04866    -11.07020         0.000154      0.000442     -0.000307
     -3.23178     -0.02597     -1.66050        -0.000154     -0.000442      0.000307
     -1.76266     -2.06632     -4.81886         0.000684     -0.000043      0.000112
     -8.28287      1.99169     -7.91184        -0.000684      0.000043     -0.000112
     -3.54314     -0.03662    -12.10215         0.000521      0.000039      0.000462
     -6.50239     -0.03801     -0.62856        -0.000521     -0.000039     -0.000462
     -4.86056     -2.08067     -3.71859         0.000372     -0.000112      0.000150
     -5.18498      2.00604     -9.01212        -0.000372      0.000112     -0.000150
     -6.24887     -0.05501     -5.65184         0.000691      0.000507     -0.000263
     -3.79667     -0.01961     -7.07887        -0.000691     -0.000507      0.000263
     -2.39866     -2.06876    -10.19623         0.000776      0.000185      0.000476
     -7.64688      1.99413     -2.53447        -0.000776     -0.000185     -0.000476
     -6.09126     -0.04562     -8.11595         0.000041     -0.000062     -0.000089
     -3.95427     -0.02901     -4.61476        -0.000041      0.000062      0.000089
     -5.49836     -2.09865     -1.36187         0.000151     -0.000080      0.000339
     -4.54717      2.02402    -11.36884        -0.000151      0.000080     -0.000339
     -0.98184     -2.05583     -1.84278         0.001103      0.000107     -0.000046
     -9.06370      1.98120    -10.88792        -0.001103     -0.000107      0.000046
     -2.44875     -2.07903     -7.73865        -0.000138      0.000390     -0.000548
     -7.59679      2.00440     -4.99206         0.000138     -0.000390      0.000548
 -----------------------------------------------------------------------------------
    total drift:                               -0.000000      0.000000      0.000000
```

Strain 4 reversed is ε₅ = −1.5%, ε₆ = −1.5%.

```
point 1
DAV:  11    -0.208547368356E+03    0.50632E-06   -0.36388E-07  3600   0.133E-02
   1 F= -.20854737E+03 E0= -.20854737E+03  d E =-.677901E-17
  in kB       1.25478    -3.32144    -0.99198     5.23986    -2.17295     4.47700
  largest force 117.7 meV/Å
point 2
DAV:   7    -0.208551951381E+03   -0.35390E-07   -0.45123E-06  6540   0.461E-02
   1 F= -.20855195E+03 E0= -.20855195E+03  d E =-.578385E-11
  in kB      -0.26606    -3.49962    -1.55590     3.71115    -1.37856     3.55410
  largest force 11.2 meV/Å
point 3
DAV:   7    -0.208552089248E+03    0.11903E-06   -0.96909E-07  3600   0.268E-02
   1 F= -.20855209E+03 E0= -.20855209E+03  d E =-.140641E-35
  in kB      -0.39049    -3.62914    -1.60859     3.62628    -1.32355     3.62814
  largest force 10.3 meV/Å
point 4
DAV:   6    -0.208552135851E+03    0.34637E-06   -0.27889E-06  4890   0.303E-02
   1 F= -.20855214E+03 E0= -.20855214E+03  d E =-.262112E-35
  in kB      -0.19116    -3.45352    -1.42846     3.67688    -1.35412     3.61602
  largest force 2.5 meV/Å
point 5
DAV:   6    -0.208552129113E+03   -0.40056E-06   -0.77327E-07  3645   0.170E-02
   1 F= -.20855213E+03 E0= -.20855213E+03  d E =-.641411E-35
  in kB      -0.27270    -3.52043    -1.50595     3.68365    -1.36177     3.60804
  largest force 4.0 meV/Å
point 6
DAV:   5    -0.208552138330E+03   -0.99055E-06   -0.93766E-07  3840   0.213E-02
   1 F= -.20855214E+03 E0= -.20855214E+03  d E =-.495471E-35
  in kB      -0.20814    -3.45681    -1.43321     3.67363    -1.35244     3.60970
  largest force 2.3 meV/Å
point 7
DAV:   5    -0.208552138567E+03   -0.66164E-07   -0.22575E-07  3420   0.432E-03
   1 F= -.20855214E+03 E0= -.20855214E+03  d E =-.502425E-35
  in kB      -0.29342    -3.53953    -1.51670     3.67390    -1.35417     3.60893
  largest force 1.6 meV/Å
```

The last point's cell, positions and forces are:

```
  volume of cell :      418.91
      direct lattice vectors                 reciprocal lattice vectors
     0.030839700 -4.111958000  0.000000000    -0.064166071 -0.243674391 -0.030662938
    -8.065842600  2.116357200  0.060378200    -0.124091164 -0.000930684  0.017719370
    -1.820692800  2.070230500-12.641823800    -0.000592668 -0.000004445 -0.079017882

 POSITION                                       TOTAL-FORCE (eV/Angst)
 -----------------------------------------------------------------------------------
     -6.64717      0.05106    -10.97670        -0.000294      0.000079     -0.000029
     -3.20853      0.02357     -1.60474         0.000294     -0.000079      0.000029
     -1.66163     -2.04211     -4.78521         0.000418     -0.000104      0.001146
     -8.19407      2.11674     -7.79624        -0.000418      0.000104     -0.001146
     -3.36437      0.03747    -12.03846        -0.000857     -0.000546      0.000262
     -6.49133      0.03716     -0.54299         0.000857      0.000546     -0.000262
     -4.78554     -2.03132     -3.64688        -0.001168     -0.000371     -0.001066
     -5.07016      2.10595     -8.93457         0.001168      0.000371      0.001066
     -6.17209      0.05562     -5.57560         0.000412     -0.000725     -0.000155
     -3.68360      0.01901     -7.00584        -0.000412      0.000725      0.000155
     -2.19398     -2.04346    -10.15597        -0.001247     -0.000084      0.000325
     -7.66172      2.11809     -2.42548         0.001247      0.000084     -0.000325
     -5.97218      0.04562     -8.04224         0.000105      0.000151      0.000028
     -3.88351      0.02901     -4.53921        -0.000105     -0.000151     -0.000028
     -5.44249     -2.01448     -1.28149         0.000272      0.000120      0.000180
     -4.41321      2.08910    -11.29995        -0.000272     -0.000120     -0.000180
     -0.93442     -2.05513     -1.82135        -0.000668     -0.000095     -0.000417
     -8.92127      2.12976    -10.76010         0.000668      0.000095      0.000417
     -2.29750     -2.03463     -7.69239         0.000149     -0.000421     -0.000389
     -7.55819      2.10926     -4.88905        -0.000149      0.000421      0.000389
 -----------------------------------------------------------------------------------
    total drift:                                0.000000     -0.000000      0.000000
```

### From the stresses to their changes

With a finite basis, VASP's normal stresses carry an offset, which its energies don't, and which falls as one over the volume. It can be read from any strain that changes the volume, provided that both its cells settled and stayed in the same state. Between the two signs, Simpson's rule gives the work per volume as (σ₊ + 4σ₀ + σ₋)·ε/3, and the excess of that over the rise in energy per volume, divided by the change in relative volume, is the offset.

| strain | work (MPa) | rise in energy (MPa) | change in relative volume | offset (GPa) |
| --- | --- | --- | --- | --- |
| 1 | -0.16 | -0.13 | 0.020 | -0.001 |
| 2 | 4.58 | 4.90 | 0.020 | -0.016 |
| 3 | -1.57 | -1.40 | 0.020 | -0.009 |

Their median, -0.009 GPa, times the unstrained volume over the cell's own, is taken off every normal stress from here on. The values span 0.015 GPa, so it can hardly be told from zero. That leaves the unstrained cell with a stress of 0.010 0.251 -0.051 0.000 0.017 0.000 GPa.

Strain 1. Less the offset, the relaxed stress is 0.577 0.483 0.208 0.000 -0.009 0.000 GPa, and the opposite strain's -0.609 -0.012 -0.323 0.000 0.045 0.000. Half their difference is 0.593 0.248 0.265 0.000 -0.027 0.000 GPa. From the first points, with the atoms clamped, it is 0.874 0.355 0.334 0.000 0.067 0.000 GPa. The atoms relaxed away from where the strain put them. Taking half the difference between the two signs, the root mean square and the largest shift of each element are, in mÅ: Na 1.4 and 1.5; Zn 4.5 and 6.2; As 11.6 and 11.7; Se 7.6 and 8.4.

Strain 2. Less the offset, the relaxed stress is 0.248 1.342 0.238 0.000 -0.064 0.000 GPa, and the opposite strain's -0.253 -0.920 -0.362 0.000 0.104 0.000. Half their difference is 0.251 1.131 0.300 0.000 -0.084 0.000 GPa. From the first points, with the atoms clamped, it is 0.365 1.301 0.261 0.000 -0.086 0.000 GPa. The atoms relaxed away from where the strain put them. Taking half the difference between the two signs, the root mean square and the largest shift of each element are, in mÅ: Na 1.2 and 1.4; Zn 7.4 and 8.3; As 7.8 and 7.9; Se 3.1 and 3.7.

Strain 3. Less the offset, the relaxed stress is 0.262 0.536 0.885 0.472 -0.130 -0.135 GPa, and the opposite strain's -0.265 -0.052 -1.066 -0.495 0.178 0.146. Half their difference is 0.264 0.294 0.976 0.483 -0.154 -0.140 GPa. From the first points, with the atoms clamped, it is 0.339 0.253 1.289 0.547 -0.123 -0.229 GPa. The atoms relaxed away from where the strain put them. Taking half the difference between the two signs, the root mean square and the largest shift of each element are, in mÅ: Na 4.0 and 4.4; Zn 11.2 and 12.5; As 10.8 and 10.8; Se 5.8 and 7.0.

Strain 4. Less the offset, the relaxed stress is -0.048 0.111 -0.294 -0.147 0.389 0.364 GPa, and the opposite strain's 0.038 0.363 0.160 0.135 -0.361 -0.367. Half their difference is -0.043 -0.126 -0.227 -0.141 0.375 0.366 GPa. From the first points, with the atoms clamped, it is 0.099 -0.130 -0.184 -0.228 0.465 0.532 GPa. The atoms relaxed away from where the strain put them. Taking half the difference between the two signs, the root mean square and the largest shift of each element are, in mÅ: Na 4.0 and 4.1; Zn 12.5 and 12.8; As 6.3 and 8.4; Se 8.4 and 9.4.

### Checks

The energies give a second estimate of each strain's stiffness, ε·Cε/|ε|², which owes nothing to the stresses. It can be much noisier, since the number of plane waves changes in steps with the cell, and so is only a check against gross errors. The sag is the work done on a cell, by the trapezoid rule, less its rise in energy, as a mean over the two signs. It is near zero if the response is linear, and large if the atoms or electrons fell into another state.

| strain | stiffness from the stresses (GPa) | from the energies (GPa) | mean sag (meV/atom) | largest shift of an atom (mÅ) | largest stress that the fit misses (GPa) |
| --- | --- | --- | --- | --- | --- |
| 1 | 59.3 | 58.6 | 0.005 | 12.1 | 0.001 |
| 2 | 113.1 | 112.8 | 0.002 | 9.7 | 0.003 |
| 3 | 52.3 | 52.4 | -0.001 | 13.1 | 0.003 |
| 4 | 24.7 | 24.5 | 0.004 | 13.7 | 0.001 |

To test the k-mesh, strain 1's relaxed cells were calculated again on a 9×5×3 mesh, without relaxing further. Less the offset, the stress came out, in GPa, as:

```
strain 1          0.5584 0.5025 0.1804 0.0000 -0.0019 0.0000
strain 1 reversed -0.6185 0.0155 -0.3422 0.0000 0.0524 0.0000
```

Divided by the strain's smallest component, 1%, the change in half their difference moves a constant by at most 0.45 GPa.

To test the strain's size, strain 4 was repeated at half of it.

For ε₅ = 0.75%, ε₆ = 0.75%, the points were:

```
point 1
DAV:  13    -0.208561045739E+03    0.14945E-06   -0.66583E-08  3600   0.482E-03
   1 F= -.20856105E+03 E0= -.20856105E+03  d E =-.988898E-30
  in kB      -0.44851    -1.68781     1.56391    -2.68117     1.16522    -2.49943
  largest force 60.2 meV/Å
point 2
DAV:   8    -0.208562397867E+03   -0.23816E-06   -0.57475E-07  3600   0.162E-02
   1 F= -.20856240E+03 E0= -.20856240E+03  d E =-.397678E-25
  in kB       0.28824    -1.72493     1.76490    -1.84773     0.73272    -1.99717
  largest force 8.0 meV/Å
point 3
DAV:   7    -0.208562251047E+03    0.39372E-06   -0.13186E-06  3810   0.191E-02
   1 F= -.20856225E+03 E0= -.20856225E+03  d E =-.345256E-23
  in kB      -0.04076    -2.07353     1.50302    -1.76156     0.68314    -2.04478
  largest force 14.1 meV/Å
point 4
DAV:   7    -0.208562408350E+03    0.56714E-06   -0.11378E-06  3990   0.196E-02
   1 F= -.20856241E+03 E0= -.20856241E+03  d E =-.281492E-20
  in kB       0.04845    -1.93987     1.57489    -1.82891     0.71560    -2.04778
  largest force 2.6 meV/Å
point 5
DAV:   6    -0.208562382165E+03    0.56767E-06   -0.66795E-06  6600   0.707E-02
   1 F= -.20856238E+03 E0= -.20856238E+03  d E =-.302143E-20
  in kB       0.31829    -1.67115     1.87108    -1.83311     0.71927    -2.05495
  largest force 5.3 meV/Å
point 6
DAV:   7    -0.208562428170E+03    0.34846E-06   -0.55889E-07  3600   0.106E-02
   1 F= -.20856243E+03 E0= -.20856243E+03  d E =-.265013E-20
  in kB       0.24409    -1.75737     1.76805    -1.83054     0.72234    -2.04017
  largest force 1.5 meV/Å
point 7
DAV:   6    -0.208562413679E+03   -0.42157E-07   -0.15946E-06  4485   0.520E-02
   1 F= -.20856241E+03 E0= -.20856241E+03  d E =-.308009E-20
  in kB       0.29198    -1.70320     1.81611    -1.82932     0.72128    -2.03981
  largest force 3.5 meV/Å
point 8
DAV:   6    -0.208562428321E+03   -0.49076E-06   -0.57731E-07  3555   0.180E-02
   1 F= -.20856243E+03 E0= -.20856243E+03  d E =-.307797E-20
  in kB       0.28310    -1.71547     1.80575    -1.82866     0.72034    -2.04112
  largest force 1.4 meV/Å
point 9
DAV:   7    -0.208562401768E+03    0.50860E-06   -0.10507E-06  3750   0.129E-02
   1 F= -.20856240E+03 E0= -.20856240E+03  d E =-.496698E-20
  in kB       0.09354    -1.90507     1.60336    -1.82755     0.71772    -2.03371
  largest force 5.4 meV/Å
point 10
DAV:   6    -0.208562427159E+03   -0.52989E-06   -0.29559E-06  5445   0.408E-02
   1 F= -.20856243E+03 E0= -.20856243E+03  d E =-.319044E-20
  in kB       0.40386    -1.60566     1.91560    -1.82957     0.71985    -2.03704
  largest force 1.3 meV/Å
point 11
DAV:   5    -0.208562426531E+03   -0.21646E-08   -0.17591E-07  3240   0.764E-03
   1 F= -.20856243E+03 E0= -.20856243E+03  d E =-.322789E-20
  in kB       0.28018    -1.72078     1.80081    -1.82941     0.72034    -2.03932
  largest force 1.4 meV/Å
point 12
DAV:   5    -0.208562426562E+03   -0.20831E-07   -0.10868E-07  3195   0.702E-03
   1 F= -.20856243E+03 E0= -.20856243E+03  d E =-.322140E-20
  in kB       0.27497    -1.72515     1.79570    -1.82930     0.72042    -2.03921
  largest force 1.1 meV/Å
```

For ε₅ = −0.75%, ε₆ = −0.75%, the points were:

```
point 1
DAV:  11    -0.208561641787E+03    0.71842E-06   -0.32269E-07  3600   0.127E-02
   1 F= -.20856164E+03 E0= -.20856164E+03  d E =-.367921E-26
  in kB       0.62467    -2.89441    -0.18776     2.63442    -1.11119     2.15019
  largest force 59.0 meV/Å
point 2
DAV:   7    -0.208562768597E+03    0.39586E-06   -0.22600E-06  4650   0.380E-02
   1 F= -.20856277E+03 E0= -.20856277E+03  d E =-.402731E-15
  in kB      -0.25653    -3.07066    -0.59031     1.84513    -0.70268     1.67703
  largest force 6.9 meV/Å
point 3
DAV:   7    -0.208562799252E+03    0.25499E-06   -0.10673E-06  4200   0.111E-02
   1 F= -.20856280E+03 E0= -.20856280E+03  d E =-.545501E-11
  in kB      -0.31052    -3.13025    -0.60920     1.78496    -0.66468     1.71866
  largest force 6.5 meV/Å
point 4
DAV:   6    -0.208562827400E+03    0.14375E-06   -0.12776E-06  3900   0.403E-02
   1 F= -.20856283E+03 E0= -.20856283E+03  d E =-.706357E-37
  in kB      -0.08540    -2.92768    -0.40295     1.82971    -0.69029     1.71634
  largest force 2.2 meV/Å
point 5
DAV:   5    -0.208562827219E+03   -0.13319E-07   -0.30038E-07  3465   0.399E-03
   1 F= -.20856283E+03 E0= -.20856283E+03  d E =-.161366E-36
  in kB      -0.15883    -3.00107    -0.48355     1.82754    -0.68814     1.71520
  largest force 1.3 meV/Å
```

Less the offset, the relaxed stress is -0.019 0.181 -0.171 -0.072 0.204 0.183 GPa, and the opposite strain's 0.025 0.309 0.057 0.069 -0.172 -0.183. Half their difference is -0.022 -0.064 -0.114 -0.070 0.188 0.183 GPa. Doubled, that is -0.043 -0.128 -0.228 -0.141 0.375 0.366 GPa, against the whole strain's -0.043 -0.126 -0.227 -0.141 0.375 0.366. The difference has a part of 0.0009 GPa that is common to the three normal stresses, and at most 0.0007 GPa besides. The first is read as noise in the pressure, which any strain would have, and over a normal strain of 1% it is 0.09 GPa in a constant. The second holds noise as well as any curvature, and over the whole strain's smallest component, 1.5%, it is 0.05 GPa.

### The tensor

A least-squares fit of a tensor with the crystal's symmetry to all these stresses has 7 to spare. It leaves at most 0.32 GPa unexplained in a constant, and a standard deviation of 0.21 GPa. With the atoms relaxed it is, in GPa:

```
    59.3     24.9     26.4      0.0     -2.8      0.0
    24.9    113.1     29.7      0.0     -8.4      0.0
    26.4     29.7     97.6      0.0    -15.2      0.0
     0.0      0.0      0.0     32.2      0.0     -9.4
    -2.8     -8.4    -15.2      0.0     25.0      0.0
     0.0      0.0      0.0     -9.4      0.0     24.4
```

With the atoms clamped it is:

```
    87.4     36.0     33.6      0.0      6.6      0.0
    36.0    130.1     25.7      0.0     -8.6      0.0
    33.6     25.7    128.9      0.0    -12.3      0.0
     0.0      0.0      0.0     36.5      0.0    -15.2
     6.6     -8.6    -12.3      0.0     31.0      0.0
     0.0      0.0      0.0    -15.2      0.0     35.5
```

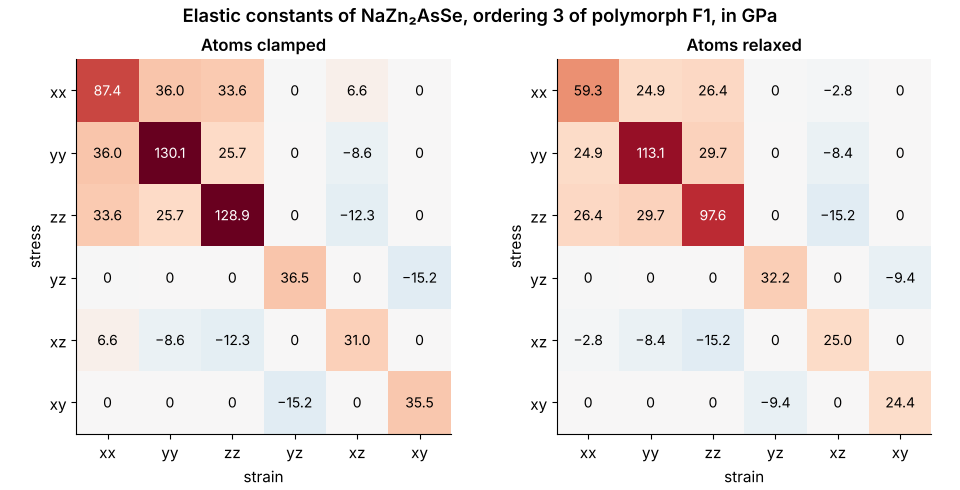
The elastic constants of ordering 3 of polymorph F1 in GPa, with the atoms carried along by the strain (left) and after they relax (right). The atoms' own relaxation lowers the six diagonal constants by 12 to 32%.

The error bar of a constant is taken as the root of the summed squares of the fit's scatter, the change with the mesh and the change with the size of the strain, which is √(0.21² + 0.45² + 0.05²) = 0.50 GPa. A constant with an index of 1, 2 or 3 also has the noise in the pressure, which makes √(0.50² + 0.09²) = 0.51 GPa. It covers those alone, as far as the runs here test them. It leaves out the cutoff, the Fourier grids, the limit on forces, the stress left in the unstrained cell, the functional's error and the effect of temperature.

A crystal is mechanically stable if every strain costs energy, which needs all six eigenvalues to be positive in Kelvin's form, where each shear's row and column is multiplied by √2. They are 36.3, 37.8, 49.4, 76.9, 77.5 and 155.2 GPa. It is mechanically stable, since the tensor's least eigenvalue is 36.3 GPa, for a strain in the proportions ε₄ = 0.67, ε₆ = 1. This tests uniform strains only. The atoms relax within each strained cell's own size and symmetry, so an unstable vibration need not show.

Less the basis's offset, the unstrained cell keeps a stress of up to 0.25 GPa, so it is a little off its minimum, which the error bars don't cover.

### A polycrystal's moduli

The compliance is the tensor's inverse. In 1/TPa it is:

```
   20.31    -3.35    -4.75     0.00    -1.72     0.00
   -3.35    10.23    -1.91     0.00     1.90     0.00
   -4.75    -1.91    13.19     0.00     6.85     0.00
    0.00     0.00     0.00    34.94     0.00    13.44
   -1.72     1.90     6.85     0.00    44.60     0.00
    0.00     0.00     0.00    13.44     0.00    46.21
```

Voigt's bound gives every grain the same strain. With A = C₁₁ + C₂₂ + C₃₃ = 269.9, B = C₁₂ + C₁₃ + C₂₃ = 81.1 and D = C₄₄ + C₅₅ + C₆₆ = 81.6 GPa, the bulk modulus is (A + 2B)/9 = 48.0 GPa and the shear modulus (A − B + 3D)/15 = 28.9 GPa. Reuss's bound gives every grain the same stress. The same sums of the compliance are A′ = 43.72, B′ = -10.01 and D′ = 125.75 per TPa, so the bulk modulus is 1/(A′ + 2B′) = 42.2 GPa and the shear modulus 15/(4A′ − 4B′ + 3D′) = 25.3 GPa.

Hill's means of the two bounds are K = 45.1 GPa and G = 27.1 GPa. Young's modulus is then 9KG/(3K + G) = 67.8 GPa, and Poisson's ratio (3K − 2G)/(6K + 2G) = 0.250. The universal index of anisotropy comes from the ratios of the bounds, as 5 × 28.911/25.330 + 48.004/42.204 − 6 = 0.84, where an isotropic solid has 0.

Pugh's ratio K/G is 1.66. The larger it is, the more easily the crystal shears for its resistance to compression.

### How it depends on direction

Written with four indices, C_ijkl is the entry of Voigt's matrix, and S_ijkl is that of the compliance above, halved for each of its two pairs of indices that is a shear. Along a unit vector n, Young's modulus is 1/(S_ijkl n_i n_j n_k n_l), and the linear compressibility, by which a pressure shortens that direction, is S_ijkk n_i n_j. The shear modulus and Poisson's ratio also depend on a second direction at right angles, so the table has their ranges. The squares of the three sound speeds are the eigenvalues of C_ijkl n_j n_l over the density. The directions are those of the conventional cell.

| direction | Young's modulus (GPa) | linear compressibility (1/TPa) | shear modulus (GPa) | Poisson's ratio | sound speeds (km/s) |
| --- | --- | --- | --- | --- | --- |
| [1 0 0] | 49.2 | 12.20 | 21.6 to 22.4 | 0.17 to 0.23 | 2.24, 2.25, 3.49 |
| [0 1 0] | 97.8 | 4.96 | 18.1 to 38.5 | 0.14 to 0.37 | 1.93, 2.81, 4.81 |
| [0 0 1] | 93.5 | 4.85 | 19.3 to 37.7 | 0.27 | 2.00, 2.79, 4.75 |
| [1 1 0] | 49.5 | 11.76 | 20.5 to 25.3 | 0.12 to 0.30 | 2.14, 2.40, 3.57 |
| [1 0 1] | 50.6 | 12.11 | 19.1 to 25.5 | 0.08 to 0.31 | 2.03, 2.38, 3.59 |
| [1 0 −1] | 53.9 | 7.80 | 27.9 to 31.3 | 0.21 to 0.37 | 2.33, 2.65, 4.11 |
| [0 1 1] | 94.0 | 4.86 | 19.0 to 38.3 | 0.20 to 0.35 | 1.98, 2.81, 4.75 |
| [1 1 1] | 49.3 | 11.67 | 20.8 to 26.1 | 0.12 to 0.31 | 2.18, 2.40, 3.59 |
| [1 1 −1] | 54.9 | 7.73 | 27.6 to 30.9 | 0.20 to 0.38 | 2.32, 2.64, 4.15 |

Over all directions, given as Cartesian unit vectors, Young's modulus runs from 47.0 GPa along (0.63, 0.53, 0.57) to 98.6 GPa along (-0.24, 0.91, 0.34), and the linear compressibility runs from 4.85 per TPa along (-0.43, 0.00, 0.90) to 13.88 per TPa along (0.90, 0.00, 0.43). The shear modulus runs from 18.1 to 38.7 GPa, and Poisson's ratio from 0.08 to 0.40.

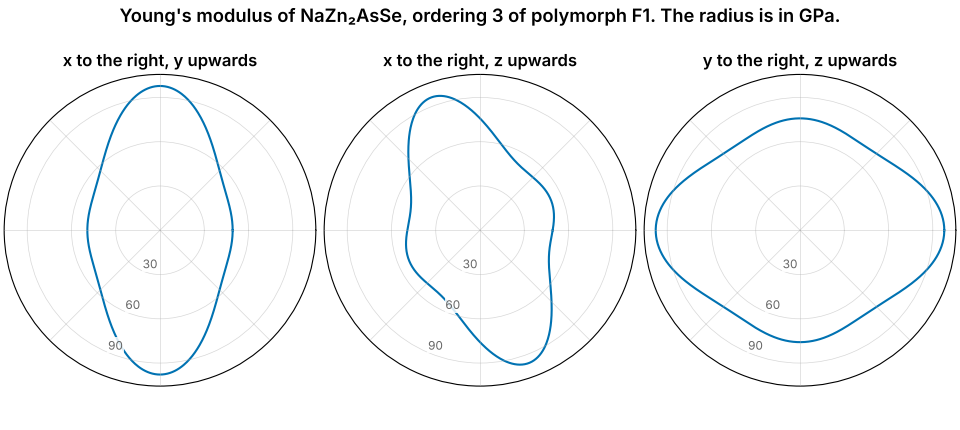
Young's modulus of ordering 3 of polymorph F1 along each direction in the three Cartesian planes. An isotropic solid would give three equal circles. Over all directions, in these planes or not, it runs from 47.0 to 98.6 GPa.

### Sound and the Debye temperature

With the standard atomic masses, the cell's 1230.57 u in 418.95 Å³ make a density ρ of 4.877 g/cm³. In a polycrystal the longitudinal speed is √((K + 4G/3)/ρ) = 4.082 km/s and the transverse √(G/ρ) = 2.358 km/s. With these as v_l and v_t, Debye's mean speed is v = [(2/v_t³ + 1/v_l³)/3]^(−1/3) = 2.618 km/s. Averaging the single crystal's own 1/v³ over directions gives 2.562 km/s instead. With 20 atoms in the cell, Debye's wave number is k_D = (6π² N/V)^(1/3) = 1.4140 per Å, and the Debye temperature is ħ k_D v/k_B = 283 K. It governs the lattice's heat capacity at low temperatures, and ignores the optical branches.

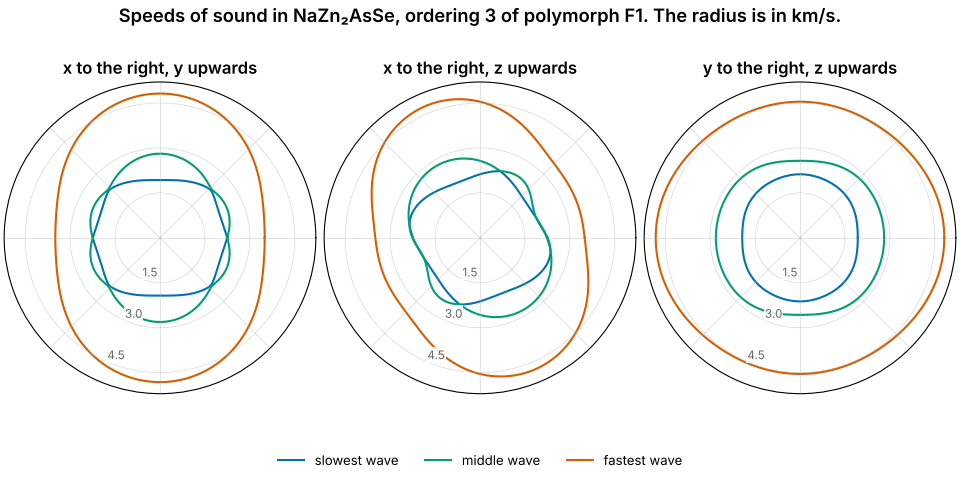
The phase speeds of the three sound waves of ordering 3 of polymorph F1 along each direction in the three Cartesian planes. In these planes the slowest falls to 1.93 km/s, and the fastest reaches 4.81 km/s.

For error bars, the working above was repeated on 1,000 tensors. In each, every independent constant was shifted by a Gaussian draw with a standard deviation of 0.50 GPa. The noise in the pressure, 0.09 GPa, was drawn once for all the constants whose indices are both at most 3, and separately for each that has one such index. Half the range that holds the middle 68% of the results gives K = 45.1 ± 0.3 GPa, G = 27.1 ± 0.2 GPa, a Young's modulus of 67.8 ± 0.5 GPa, a Poisson's ratio of 0.250 ± 0.002, a longitudinal speed of 4.08 ± 0.01 km/s, a transverse speed of 2.36 ± 0.01 km/s and a Debye temperature of 283 ± 1 K. These leave out the uncertainty of Hill's mean itself, which the bounds put within ±2.9 GPa for K and ±1.8 GPa for G.

### Films

A film that is held to a substrate has an equal strain e in its plane and no stress on its faces. Its energy per volume is M e², where M is the plane's biaxial modulus, and its strain along the normal is proportional to e. The tensor gives these for the low-index planes:

| plane | biaxial modulus (GPa) | normal strain over e | energy at a misfit of 2% (meV/atom) |
| --- | --- | --- | --- |
| (1 0 0) | 132.8 | -0.70 | 6.9 |
| (0 1 0) | 91.7 | -0.48 | 4.8 |
| (0 0 1) | 94.8 | -0.56 | 5.0 |
| (1 1 0) | 89.7 | -0.57 | 4.7 |
| (1 0 1) | 104.0 | -0.74 | 5.4 |
| (1 0 −1) | 82.8 | -0.76 | 4.3 |
| (0 1 1) | 89.1 | -0.54 | 4.7 |
| (1 1 1) | 84.8 | -0.70 | 4.4 |
| (1 1 −1) | 92.5 | -0.48 | 4.8 |

### The polymorph's average

This polymorph has several orderings. The values are means over 3 of them, weighted by their shares at 300 K: ordering 1, S4, 10 atoms in P-3m1, standing for 60% of the weight; ordering 2, S2, 5 atoms in P3m1, standing for 13% of the weight; ordering 3, F1-1, 20 atoms in C2/m, standing for 12% of the weight. Those shares are scaled to add to one, so the other orderings are not covered, and a mean's error bar is the same mean of their bars.

| ordering | share | K (GPa) | G (GPa) | E (GPa) | Poisson's ratio | Debye temperature (K) |
| --- | --- | --- | --- | --- | --- | --- |
| 1 | 0.597 | 46.0 | 28.0 | 69.9 | 0.247 | 288 |
| 2 | 0.135 | 45.1 | 27.9 | 69.3 | 0.244 | 287 |
| 3 | 0.116 | 45.1 | 27.1 | 67.8 | 0.250 | 283 |
| mean |  | 45.7 | 27.9 | 69.5 | 0.247 | 287 |

As a polycrystal, by Hill's mean, it has a bulk modulus of 45.7 ± 0.4 GPa, a shear modulus of 27.9 ± 0.4 GPa, a Young's modulus of 69.5 ± 0.9 GPa and a Poisson's ratio of 0.247 ± 0.004. Sound travels at 4.13 ± 0.02 km/s as a longitudinal wave and 2.40 ± 0.02 km/s as a transverse one, which gives a Debye temperature of 287 ± 2 K. Between the orderings the bulk and shear moduli have standard deviations of 0.4 and 0.3 GPa.

### How far to trust it

These are the constants of a perfect crystal at 0 K without vibrations. Warming usually softens a crystal, and pores soften a polycrystal much more. No error bar here covers the functional's own error.

## Compression and biaxial strain of NaZn2AsSe, polymorph F1

The elastic constants hold for small strains. These calculations go further, to see how the crystal stiffens under pressure, which of its bonds give way, and what it would cost to hold it to a substrate. They also follow its gap.

### Ordering 1 of polymorph F1, which stands for 60% of the weight at 300 K

The settings and the unstrained structure are those of the elastic constants: VASP with plane waves up to 600 eV and r²SCAN+rVV10, in a cell of 10 atoms with a 7×7×2 k-mesh. There is no spin polarisation or spin–orbit coupling. Normal stresses first have the finite basis's offset taken off, which the strained cells put at 0.010 GPa, with tension positive, times the unstrained volume over the cell's own. The unstrained cell keeps a stress of 0.221 0.221 -0.109 0.000 0.000 0.000 GPa, with tension positive and in the order xx, yy, zz, yz, xz, xy. All pressures, stresses and energies here are counted from the unstrained cell's. A gap is the least over the k-mesh and the two k-points at which an earlier k-mesh had its band edges, so an edge that moved elsewhere, or to another k-point that was equivalent before the strain, would be missed. The k-points are in the calculated cell's reciprocal vectors. A relaxation starts from a guess in the open learned potential PET-OMat, as far as that stays near the start, and DFT takes it to forces under 10 meV/Å, or 20 after eight points. One that doesn't get there may end by repeating its best geometry. For each point the listings have VASP's last cycle, its energy in eV and its stress, and then the largest force. The stress is in kbar, in the order xx, yy, zz, xy, yz, zx, and is positive in compression, so a tenth of the mean of the first three is a pressure in GPa. The unstrained cell's last point was:

```
DAV:   8    -0.104295406678E+03    0.10729E-06   -0.37007E-07  1408   0.133E-02 
   1 F= -.10429541E+03 E0= -.10429541E+03  d E =-.531724E-15
  in kB       -2.3174743     -2.3174743      0.9864932      0.0000000      0.0000000      0.0000000
```

The levels, in eV, are:

```
on the mesh  k = 0.0000 0.0000 0.0000  highest filled 3.0401  lowest empty 3.8899
at an edge   k = 0.0000 0.0000 0.0000  highest filled 3.0403  lowest empty 3.8898
```

The gap is 3.8898 − 3.0403 = 0.8495 eV.

### Under pressure

At each pressure the cell and the atoms relax to the least enthalpy, E + PV. The cell keeps its atoms and whatever symmetry it has, so a transition that needs a larger or less symmetric one would not show. Space groups are those found within 0.01 Å.

At a target of -0.75 GPa the points were:

```
point 1
DAV:  13    -0.104286625373E+03    0.39610E-07   -0.14517E-07  1392   0.915E-03 
   1 F= -.10428663E+03 E0= -.10428663E+03  d E =-.348437E-31
  in kB       -9.0999897     -9.0999897     -5.9945860     -0.0000000     -0.0000000     -0.0000000
  largest force 8.7 meV/Å
point 2
DAV:  10    -0.104285132608E+03   -0.20614E-06   -0.78010E-08  1360   0.682E-03 
   1 F= -.10428513E+03 E0= -.10428513E+03  d E =-.515617E-31
  in kB       -9.8095255     -9.8095255     -6.5471208     -0.0000000      0.0000000     -0.0000000
  largest force 2.0 meV/Å
```

The last point's cell, positions and forces are:

```
  volume of cell :      214.65
      direct lattice vectors                 reciprocal lattice vectors
     4.116692526 -0.000000000  0.000000000     0.242913454  0.140246148  0.000000000
    -2.058346263  3.565160307  0.000000000     0.000000000  0.280492296  0.000000000
     0.000000000  0.000000000 14.625141553     0.000000000  0.000000000  0.068375407

 POSITION                                       TOTAL-FORCE (eV/Angst)
 -----------------------------------------------------------------------------------
      0.00000      0.00000      0.00000         0.000000      0.000000      0.000000
      0.00000      0.00000      7.31257         0.000000      0.000000      0.000000
      2.05835      1.18839     10.18374        -0.000000      0.000000     -0.002015
      0.00000      2.37677     12.31314         0.000000     -0.000000     -0.000433
      2.05835      1.18839      2.31200        -0.000000      0.000000      0.000433
      0.00000      2.37677      4.44140         0.000000     -0.000000      0.002015
      2.05835      1.18839     12.65256        -0.000000      0.000000     -0.000196
      0.00000      2.37677      1.97258         0.000000     -0.000000      0.000196
      0.00000      2.37677      9.21363         0.000000      0.000000      0.000841
      2.05835      1.18839      5.41151         0.000000     -0.000000     -0.000841
 -----------------------------------------------------------------------------------
    total drift:                                0.000000      0.000000     -0.000000
```

The levels, in eV, are:

```
on the mesh  k = 0.0000 0.0000 0.0000  highest filled 2.8780  lowest empty 3.7099
at an edge   k = 0.0000 0.0000 0.0000  highest filled 2.8783  lowest empty 3.7098
```

The gap is 3.7098 − 2.8783 = 0.8315 eV.

At a target of 0.75 GPa the points were:

```
point 1
DAV:  14    -0.104284863590E+03    0.45058E-07   -0.77628E-08  1408   0.687E-03 
   1 F= -.10428486E+03 E0= -.10428486E+03  d E =-.536390E-26
  in kB        4.6304559      4.6304559      9.3157233      0.0000000      0.0000000      0.0000000
  largest force 32.5 meV/Å
point 2
DAV:   9    -0.104288536846E+03   -0.27248E-06   -0.33297E-07  1408   0.298E-02 
   1 F= -.10428854E+03 E0= -.10428854E+03  d E =-.662494E-22
  in kB        5.1261971      5.1261971      8.4380954      0.0000000     -0.0000000      0.0000000
  largest force 5.4 meV/Å
```

The last point's cell, positions and forces are:

```
  volume of cell :      207.27
      direct lattice vectors                 reciprocal lattice vectors
     4.087002482  0.000000000  0.000000000     0.244678100  0.141264967  0.000000000
    -2.043501241  3.539447975  0.000000000     0.000000000  0.282529933  0.000000000
     0.000000000  0.000000000 14.328287488     0.000000000  0.000000000  0.069792011

 POSITION                                       TOTAL-FORCE (eV/Angst)
 -----------------------------------------------------------------------------------
      0.00000      0.00000      0.00000        -0.000000      0.000000      0.000000
      0.00000      0.00000      7.16414        -0.000000      0.000000      0.000000
      2.04350      1.17982      9.97076        -0.000000     -0.000000     -0.003913
      0.00000      2.35963     12.04434        -0.000000      0.000000     -0.000962
      2.04350      1.17982      2.28394        -0.000000     -0.000000      0.000962
      0.00000      2.35963      4.35752         0.000000      0.000000      0.003913
      2.04350      1.17982     12.42318         0.000000      0.000000      0.005406
      0.00000      2.35963      1.90511         0.000000      0.000000     -0.005406
      0.00000      2.35963      8.99903        -0.000000      0.000000      0.001450
      2.04350      1.17982      5.32926        -0.000000     -0.000000     -0.001450
 -----------------------------------------------------------------------------------
    total drift:                               -0.000000      0.000000     -0.000000
```

The levels, in eV, are:

```
on the mesh  k = 0.0000 0.0000 0.0000  highest filled 3.1753  lowest empty 4.0460
at an edge   k = 0.0000 0.0000 0.0000  highest filled 3.1751  lowest empty 4.0464
```

The gap is 4.0460 − 3.1753 = 0.8707 eV.

At a target of 2.00 GPa the points were:

```
point 1
DAV:  13    -0.104240843494E+03    0.46704E-06   -0.87735E-08  1408   0.975E-03 
   1 F= -.10424084E+03 E0= -.10424084E+03  d E =-.204781E-17
  in kB       16.3310063     16.3310063     21.3913972      0.0000000     -0.0000000      0.0000000
  largest force 33.7 meV/Å
point 2
DAV:   8    -0.104244662914E+03   -0.72949E-07   -0.26024E-06  2064   0.326E-02 
   1 F= -.10424466E+03 E0= -.10424466E+03  d E =-.224078E-16
  in kB       17.5430853     17.5430853     20.8796223      0.0000000      0.0000000      0.0000000
  largest force 4.6 meV/Å
```

The last point's cell, positions and forces are:

```
  volume of cell :      201.89
      direct lattice vectors                 reciprocal lattice vectors
     4.065045911  0.000000000  0.000000000     0.245999682  0.142027982  0.000000000
    -2.032522956  3.520433027  0.000000000     0.000000000  0.284055965  0.000000000
     0.000000000  0.000000000 14.107594108     0.000000000  0.000000000  0.070883809

 POSITION                                       TOTAL-FORCE (eV/Angst)
 -----------------------------------------------------------------------------------
      0.00000      0.00000      0.00000        -0.000000      0.000000     -0.000000
      0.00000      0.00000      7.05380        -0.000000      0.000000     -0.000000
      2.03252      1.17348      9.81453         0.000000      0.000000     -0.001484
      0.00000      2.34696     11.84447         0.000000      0.000000     -0.002591
      2.03252      1.17348      2.26312        -0.000000     -0.000000      0.002591
      0.00000      2.34696      4.29306        -0.000000     -0.000000      0.001484
      2.03252      1.17348     12.25482         0.000000     -0.000000      0.000276
      0.00000      2.34696      1.85277        -0.000000      0.000000     -0.000276
      0.00000      2.34696      8.84094        -0.000000      0.000000      0.004592
      2.03252      1.17348      5.26665        -0.000000      0.000000     -0.004592
 -----------------------------------------------------------------------------------
    total drift:                                0.000000     -0.000000     -0.000000
```

The levels, in eV, are:

```
on the mesh  k = 0.0000 0.0000 0.0000  highest filled 3.4095  lowest empty 4.3029
at an edge   k = 0.0000 0.0000 0.0000  highest filled 3.4093  lowest empty 4.3032
```

The gap is 4.3029 − 3.4095 = 0.8934 eV.

At a target of 3.00 GPa the points were:

```
point 1
DAV:  12    -0.104188896903E+03    0.27570E-06   -0.12571E-07  1408   0.588E-03 
   1 F= -.10418890E+03 E0= -.10418890E+03  d E =-.122085E-20
  in kB       25.9374047     25.9374047     31.1954035      0.0000000      0.0000000     -0.0000000
  largest force 16.9 meV/Å
point 2
DAV:   9    -0.104188605112E+03    0.89103E-07   -0.14292E-07  1408   0.635E-03 
   1 F= -.10418861E+03 E0= -.10418861E+03  d E =-.902427E-17
  in kB       27.4188989     27.4188989     30.9013611      0.0000000      0.0000000      0.0000000
  largest force 5.9 meV/Å
```

The last point's cell, positions and forces are:

```
  volume of cell :      198.19
      direct lattice vectors                 reciprocal lattice vectors
     4.049082890  0.000000000  0.000000000     0.246969506  0.142587911  0.000000000
    -2.024541445  3.506608645  0.000000000    -0.000000000  0.285175821  0.000000000
     0.000000000  0.000000000 13.958327294     0.000000000  0.000000000  0.071641822

 POSITION                                       TOTAL-FORCE (eV/Angst)
 -----------------------------------------------------------------------------------
      0.00000      0.00000      0.00000         0.000000      0.000000      0.000000
      0.00000      0.00000      6.97916         0.000000      0.000000      0.000000
      2.02454      1.16887      9.70851        -0.000000      0.000000     -0.001556
      0.00000      2.33774     11.70778        -0.000000      0.000000      0.000178
      2.02454      1.16887      2.25054         0.000000     -0.000000     -0.000178
      0.00000      2.33774      4.24982         0.000000     -0.000000      0.001556
      2.02454      1.16887     12.14031         0.000000      0.000000     -0.002445
      0.00000      2.33774      1.81802         0.000000     -0.000000      0.002445
      0.00000      2.33774      8.73378         0.000000     -0.000000      0.005942
      2.02454      1.16887      5.22455         0.000000      0.000000     -0.005942
 -----------------------------------------------------------------------------------
    total drift:                               -0.000000      0.000000     -0.000000
```

The levels, in eV, are:

```
on the mesh  k = 0.0000 0.0000 0.0000  highest filled 3.5817  lowest empty 4.4872
at an edge   k = 0.0000 0.0000 0.0000  highest filled 3.5815  lowest empty 4.4873
```

The gap is 4.4872 − 3.5817 = 0.9055 eV.

At a target of 5.00 GPa the points were:

```
point 1
DAV:  15    -0.104040829891E+03    0.21812E-06   -0.57878E-08  1384   0.382E-03 
   1 F= -.10404083E+03 E0= -.10404083E+03  d E =-.485526E-22
  in kB       44.3939156     44.3939156     50.3784370      0.0000000     -0.0000000      0.0000000
  largest force 25.9 meV/Å
point 2
DAV:   9    -0.104030850674E+03    0.95828E-07   -0.15904E-07  1408   0.146E-02 
   1 F= -.10403085E+03 E0= -.10403085E+03  d E =-.314107E-23
  in kB       47.7446231     47.7446231     51.0405320     -0.0000000     -0.0000000      0.0000000
  largest force 4.3 meV/Å
```

The last point's cell, positions and forces are:

```
  volume of cell :      191.70
      direct lattice vectors                 reciprocal lattice vectors
     4.018725348 -0.000000000  0.000000000     0.248835119  0.143665023  0.000000000
    -2.009362674  3.480318242  0.000000000     0.000000000  0.287330046  0.000000000
     0.000000000  0.000000000 13.705790388     0.000000000  0.000000000  0.072961863

 POSITION                                       TOTAL-FORCE (eV/Angst)
 -----------------------------------------------------------------------------------
      0.00000      0.00000      0.00000        -0.000000      0.000000     -0.000000
      0.00000      0.00000      6.85290        -0.000000      0.000000     -0.000000
      2.00936      1.16011      9.52938         0.000000     -0.000000     -0.003489
      0.00000      2.32021     11.47713         0.000000      0.000000     -0.001258
      2.00936      1.16011      2.22866         0.000000     -0.000000      0.001258
      0.00000      2.32021      4.17641        -0.000000      0.000000      0.003489
      2.00936      1.16011     11.94568        -0.000000     -0.000000      0.004352
      0.00000      2.32021      1.76011         0.000000      0.000000     -0.004352
      0.00000      2.32021      8.55307        -0.000000      0.000000      0.003704
      2.00936      1.16011      5.15272         0.000000     -0.000000     -0.003704
 -----------------------------------------------------------------------------------
    total drift:                               -0.000000      0.000000     -0.000000
```

The levels, in eV, are:

```
on the mesh  k = 0.0000 0.0000 0.0000  highest filled 3.9033  lowest empty 4.8315
at an edge   k = 0.0000 0.0000 0.0000  highest filled 3.9033  lowest empty 4.8316
```

The gap is 4.8315 − 3.9033 = 0.9282 eV.

Together, the points are:

| pressure (GPa) | volume (Å³/atom) | energy (meV/atom) | a, b, c (Å) | space group | gap (eV) | Na–As (Å) | Na–Se (Å) | Zn–As (Å) | Zn–Se (Å) |
| --- | --- | --- | --- | --- | --- | --- | --- | --- | --- |
| -0.751 | 21.465 | 1.03 | 4.1167, 4.1167, 14.6251 | P-3m1 | 0.832 | 3.0887 | 3.0435 | 2.4179 | 2.5671 |
| 0.000 | 21.060 | 0.00 | 4.1008, 4.1008, 14.4611 | P-3m1 | 0.850 | 3.0581 | 3.0132 | 2.4116 | 2.5591 |
| 0.745 | 20.727 | 0.69 | 4.0870, 4.0870, 14.3283 | P-3m1 | 0.871 | 3.0327 | 2.9891 | 2.4055 | 2.5519 |
| 1.988 | 20.189 | 5.07 | 4.0650, 4.0650, 14.1076 | P-3m1 | 0.893 | 2.9901 | 2.9499 | 2.3970 | 2.5409 |
| 2.980 | 19.819 | 10.68 | 4.0491, 4.0491, 13.9583 | P-3m1 | 0.905 | 2.9615 | 2.9230 | 2.3910 | 2.5328 |
| 5.007 | 19.170 | 26.46 | 4.0187, 4.0187, 13.7058 | P-3m1 | 0.928 | 2.9123 | 2.8765 | 2.3794 | 2.5173 |

By 5.01 GPa the crystal's lengths have changed by -3.09% on average, and its mean bond lengths by -4.77% for Na–As, -4.54% for Na–Se, -1.34% for Zn–As and -1.63% for Zn–Se. The columns of bonds follow the same pairs of atoms at every pressure, those that at rest are within 1.2 times an atom's nearest distance and under 1 Å longer than the sum of the covalent radii, or else under 1.1 times that sum, counting only a cation's distances to anions.

The Birch–Murnaghan equation of third order is P = (3K/2)(x⁷ − x⁵)[1 + (3/4)(K′ − 4)(x² − 1)], with x = (V₀/V)^(1/3). With V₀ held at 21.060 Å³/atom, a fit to 6 points gives K = 42.5 ± 0.6 GPa and K′ = 4.78 ± 0.36, where the error bars are the standard errors of the fit. It returns the pressures -0.772 0.000 0.704 1.986 2.985 5.007 GPa, and misses none by more than 0.040. The same equation fitted to the energies, with V₀ free, gives V₀ = 21.053 Å³/atom, K = 42.3 GPa and K′ = 4.53. A single crystal under pressure has the same stress everywhere, so K should equal Reuss's bound from the elastic tensor, which is 42.7 GPa.

The parabola through the three points nearest to zero pressure gives the gap a slope of +26.2 ± 1.7 meV/GPa. Against the logarithm of the volume the slope, which is the gap's deformation potential, is -1.15 ± 0.08 eV. The error bar is the largest change as further points join the fit.

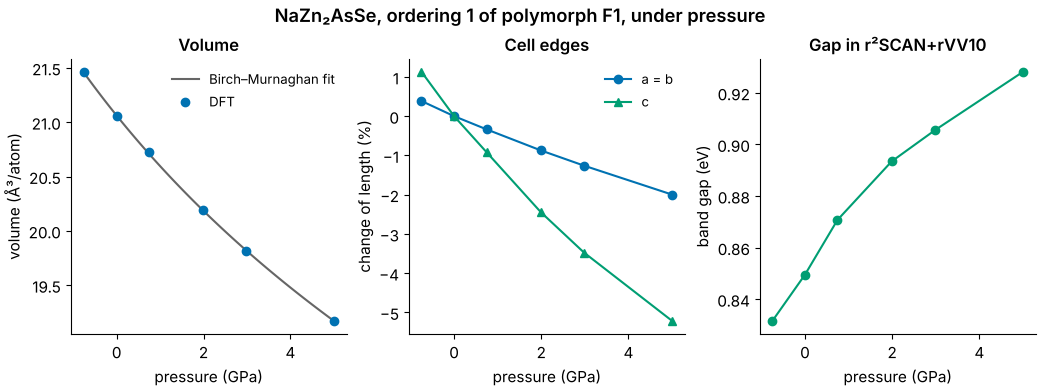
The volume of ordering 1 of polymorph F1 against pressure (left), and the change in its cell's edges (middle) and its gap in DFT (right). That is the conventional P-3m1 cell of these runs, whose a, b and c at rest are 4.10, 4.10 and 14.46 Å. At 5.01 GPa the volume is 9.0% smaller than at rest.

### As a strained film

The (0 0 1) planes are the lattice's most widely spaced, with the normal (0.00, 0.00, 1.00), and are the one orientation tried for a film. That plane is stretched or squeezed equally in all directions, as a substrate would hold it, with a positive misfit for a stretch, while the atoms, the thickness and the tilt of the cell's third axis relax. The cell is bulk crystal, with no surface or interface.

At a misfit of -3.0% the points were:

```
point 1
DAV:  14    -0.104128920444E+03    0.34747E-06   -0.16018E-07  1384   0.377E-03 
   1 F= -.10412892E+03 E0= -.10412892E+03  d E =-.462458E-34
  in kB       44.4688361     44.4688361     -2.9650619      0.0000000     -0.0000000      0.0000000
  largest force 57.6 meV/Å
point 2
DAV:  11    -0.104130607224E+03   -0.26577E-07   -0.89874E-08  1384   0.910E-03 
   1 F= -.10413061E+03 E0= -.10413061E+03  d E =-.486190E-15
  in kB       47.1522198     47.1522198      1.2782102      0.0000000      0.0000000      0.0000000
  largest force 8.8 meV/Å
```

The last point's cell, positions and forces are:

```
  volume of cell :      201.65
      direct lattice vectors                 reciprocal lattice vectors
     3.977769694  0.000000029  0.000000000     0.251397158  0.145144219  0.000000000
    -1.988884872  3.444849591  0.000000000    -0.000000002  0.290288435  0.000000000
     0.000000000  0.000000000 14.715918555     0.000000000  0.000000000  0.067953624

 POSITION                                       TOTAL-FORCE (eV/Angst)
 -----------------------------------------------------------------------------------
      0.00000      0.00000      0.00000         0.000000     -0.000000      0.000000
      0.00000      0.00000      7.35796         0.000000     -0.000000      0.000000
      1.98888      1.14828     10.28983        -0.000000     -0.000000      0.000500
     -0.00000      2.29657     12.30090        -0.000000      0.000000     -0.004931
      1.98888      1.14828      2.41502        -0.000000     -0.000000      0.004931
     -0.00000      2.29657      4.42609         0.000000      0.000000     -0.000500
      1.98888      1.14828     12.75998        -0.000000      0.000000      0.008751
     -0.00000      2.29657      1.95594         0.000000     -0.000000     -0.008751
     -0.00000      2.29657      9.25750        -0.000000     -0.000000     -0.005992
      1.98888      1.14828      5.45842         0.000000      0.000000      0.005992
 -----------------------------------------------------------------------------------
    total drift:                               -0.000000      0.000000     -0.000000
```

The levels, in eV, are:

```
on the mesh  k = 0.0000 0.0000 0.0000  highest filled 3.6363  lowest empty 4.4754
at an edge   k = 0.0000 0.0000 0.0000  highest filled 3.6358  lowest empty 4.4757
```

The gap is 4.4754 − 3.6363 = 0.8391 eV.

At a misfit of -1.5% the points were:

```
point 1
DAV:  13    -0.104260874991E+03    0.33305E-06   -0.10159E-07  1408   0.865E-03 
   1 F= -.10426087E+03 E0= -.10426087E+03  d E =-.262232E-24
  in kB       20.4215247     20.4215247     -0.1765131      0.0000000      0.0000000      0.0000000
  largest force 33.4 meV/Å
point 2
DAV:   9    -0.104261069466E+03    0.30512E-06   -0.11745E-07  1384   0.125E-02 
   1 F= -.10426107E+03 E0= -.10426107E+03  d E =-.924505E-21
  in kB       21.2456137     21.2456137      1.1877394      0.0000000      0.0000000      0.0000000
  largest force 1.9 meV/Å
```

The last point's cell, positions and forces are:

```
  volume of cell :      206.21
      direct lattice vectors                 reciprocal lattice vectors
     4.039281612  0.000000000  0.000000000     0.247568775  0.142933899  0.000000000
    -2.019640806  3.498120489  0.000000000    -0.000000000  0.285867798  0.000000000
     0.000000000  0.000000000 14.593585252     0.000000000  0.000000000  0.068523257

 POSITION                                       TOTAL-FORCE (eV/Angst)
 -----------------------------------------------------------------------------------
      0.00000      0.00000      0.00000        -0.000000      0.000000     -0.000000
      0.00000      0.00000      7.29679        -0.000000      0.000000     -0.000000
      2.01964      1.16604     10.17910         0.000000     -0.000000      0.000906
      0.00000      2.33208     12.24436         0.000000      0.000000     -0.001638
      2.01964      1.16604      2.34923        -0.000000     -0.000000      0.001638
      0.00000      2.33208      4.41448         0.000000      0.000000     -0.000906
      2.01964      1.16604     12.64534         0.000000      0.000000      0.001894
      0.00000      2.33208      1.94825        -0.000000     -0.000000     -0.001894
      0.00000      2.33208      9.17897        -0.000000      0.000000     -0.001384
      2.01964      1.16604      5.41462        -0.000000     -0.000000      0.001384
 -----------------------------------------------------------------------------------
    total drift:                               -0.000000      0.000000     -0.000000
```

The levels, in eV, are:

```
on the mesh  k = 0.0000 0.0000 0.0000  highest filled 3.3171  lowest empty 4.1847
at an edge   k = 0.0000 0.0000 0.0000  highest filled 3.3172  lowest empty 4.1847
```

The gap is 4.1847 − 3.3172 = 0.8675 eV.

At a misfit of +1.5% the points were:

```
point 1
DAV:  12    -0.104242023831E+03    0.31165E-06   -0.20668E-07  1408   0.144E-02 
   1 F= -.10424202E+03 E0= -.10424202E+03  d E =-.338414E-26
  in kB      -21.3493241    -21.3493241      3.6412324      0.0000000     -0.0000000      0.0000000
  largest force 24.3 meV/Å
point 2
DAV:  10    -0.104244306053E+03   -0.33828E-06   -0.15556E-07  1408   0.192E-02 
   1 F= -.10424431E+03 E0= -.10424431E+03  d E =-.253459E-21
  in kB      -22.3190196    -22.3190196      1.0565333      0.0000000     -0.0000000      0.0000000
  largest force 7.1 meV/Å
```

The last point's cell, positions and forces are:

```
  volume of cell :      214.96
      direct lattice vectors                 reciprocal lattice vectors
     4.162305392 -0.000000000  0.000000000     0.240251473  0.138709252  0.000000000
    -2.081152696  3.604662207  0.000000000     0.000000000  0.277418505  0.000000000
     0.000000000  0.000000000 14.326798109     0.000000000  0.000000000  0.069799267

 POSITION                                       TOTAL-FORCE (eV/Angst)
 -----------------------------------------------------------------------------------
      0.00000      0.00000      0.00000         0.000000      0.000000      0.000000
      0.00000      0.00000      7.16340         0.000000      0.000000      0.000000
      2.08115      1.20155      9.95253         0.000000     -0.000000     -0.002212
      0.00000      2.40311     12.06790         0.000000      0.000000     -0.000782
      2.08115      1.20155      2.25890        -0.000000     -0.000000      0.000782
      0.00000      2.40311      4.37427        -0.000000      0.000000      0.002212
      2.08115      1.20155     12.40530         0.000000      0.000000      0.006766
      0.00000      2.40311      1.92150        -0.000000      0.000000     -0.006766
      0.00000      2.40311      9.00807         0.000000      0.000000      0.007081
      2.08115      1.20155      5.31873         0.000000      0.000000     -0.007081
 -----------------------------------------------------------------------------------
    total drift:                                0.000000      0.000000     -0.000000
```

The levels, in eV, are:

```
on the mesh  k = 0.0000 0.0000 0.0000  highest filled 2.7901  lowest empty 3.6021
at an edge   k = 0.0000 0.0000 0.0000  highest filled 2.7903  lowest empty 3.6020
```

The gap is 3.6020 − 2.7903 = 0.8117 eV.

At a misfit of +3.0% the points were:

```
point 1
DAV:  13    -0.104113820519E+03    0.29921E-07   -0.99491E-08  1408   0.403E-03 
   1 F= -.10411382E+03 E0= -.10411382E+03  d E =-.180265E-11
  in kB      -37.7703914    -37.7703914      5.4550122      0.0000000      0.0000000     -0.0000000
  largest force 43.8 meV/Å
point 2
DAV:  11    -0.104118237021E+03    0.60398E-07   -0.18620E-07  1408   0.659E-03 
   1 F= -.10411824E+03 E0= -.10411824E+03  d E =-.133880E-12
  in kB      -39.6552110    -39.6552110      0.9402267      0.0000000     -0.0000000      0.0000000
  largest force 13.1 meV/Å
point 3
DAV:   9    -0.104118408837E+03   -0.10049E-06   -0.72401E-08  1384   0.656E-03 
   1 F= -.10411841E+03 E0= -.10411841E+03  d E =-.366281E-12
  in kB      -39.4847254    -39.4847254      1.0749460     -0.0000000      0.0000000      0.0000000
  largest force 1.2 meV/Å
```

The last point's cell, positions and forces are:

```
  volume of cell :      218.92
      direct lattice vectors                 reciprocal lattice vectors
     4.223817310  0.000000029  0.000000000     0.236752663  0.136689216  0.000000000
    -2.111908680  3.657933077  0.000000000    -0.000000002  0.273378428  0.000000000
     0.000000000  0.000000000 14.169250517     0.000000000  0.000000000  0.070575363

 POSITION                                       TOTAL-FORCE (eV/Angst)
 -----------------------------------------------------------------------------------
      0.00000      0.00000      0.00000         0.000000     -0.000000      0.000000
      0.00000      0.00000      7.08463         0.000000     -0.000000      0.000000
      2.11191      1.21931      9.82962        -0.000000      0.000000      0.001189
     -0.00000      2.43862     11.94647         0.000000     -0.000000     -0.000860
      2.11191      1.21931      2.22278        -0.000000      0.000000      0.000860
     -0.00000      2.43862      4.33963         0.000000     -0.000000     -0.001189
      2.11191      1.21931     12.27403         0.000000     -0.000000     -0.000306
     -0.00000      2.43862      1.89522         0.000000     -0.000000      0.000306
     -0.00000      2.43862      8.91290         0.000000     -0.000000     -0.000919
      2.11191      1.21931      5.25635         0.000000     -0.000000      0.000919
 -----------------------------------------------------------------------------------
    total drift:                               -0.000000      0.000000     -0.000000
```

The levels, in eV, are:

```
on the mesh  k = 0.0000 0.0000 0.0000  highest filled 2.5828  lowest empty 3.3375
at an edge   k = 0.0000 0.0000 0.0000  highest filled 2.5831  lowest empty 3.3373
```

The gap is 3.3373 − 2.5831 = 0.7542 eV.

The stress that the unstrained cell keeps does work on any strain, which would favour one sign. So the strain energy is the energy less V₀ σ₀:ε, where ε is the whole strain of the relaxed cell. Together, the points are:

| misfit (%) | energy (meV/atom) | strain energy (meV/atom) | from the elastic tensor (meV/atom) | mean tension in the plane (GPa) | strain along the normal (%) | space group | gap (eV) |
| --- | --- | --- | --- | --- | --- | --- | --- |
| -3.0 | 16.48 | 18.48 | 17.03 | -4.947 | 1.76 | P-3m1 | 0.839 |
| -1.5 | 3.43 | 4.44 | 4.26 | -2.357 | 0.92 | P-3m1 | 0.868 |
| 0.0 | 0.00 | 0.00 | 0.00 | 0.000 | 0.00 | P-3m1 | 0.850 |
| 1.5 | 5.11 | 4.10 | 4.26 | 2.000 | -0.93 | P-3m1 | 0.812 |
| 3.0 | 17.70 | 15.67 | 17.03 | 3.717 | -2.02 | P-3m1 | 0.754 |

The elastic tensor gives this plane a biaxial modulus M of 143.9 GPa, an energy of M e² per volume, and a strain along the normal of -0.62 e. The strain energies depart from that as the response stops being linear.

A strain can split a band edge or change which band it is, so the gap's slope is given for each side, from the unstrained point and the nearest other. For each 1% by which the misfit rises it is -12 ± 15 meV when squeezed and -25 ± 7 meV when stretched. The error bar is the change when the further point is used instead.

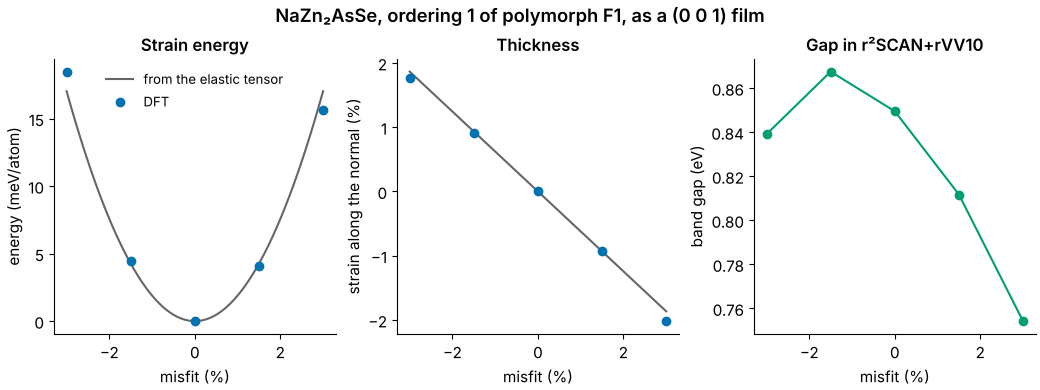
The strain energy of ordering 1 of polymorph F1 when its (0 0 1) plane is stretched or squeezed equally in all directions (left), and its strain along the normal (middle) and its gap in DFT (right). The grey lines are what the elastic tensor predicts.

### Ordering 2 of polymorph F1, which stands for 13% of the weight at 300 K

The settings and the unstrained structure are those of the elastic constants: VASP with plane waves up to 600 eV and r²SCAN+rVV10, in a cell of 5 atoms with a 7×7×4 k-mesh. There is no spin polarisation or spin–orbit coupling. Normal stresses first have the finite basis's offset taken off, which the strained cells put at -0.008 GPa, with tension positive, times the unstrained volume over the cell's own. The unstrained cell keeps a stress of 0.214 0.214 -0.149 0.000 0.000 0.000 GPa, with tension positive and in the order xx, yy, zz, yz, xz, xy. All pressures, stresses and energies here are counted from the unstrained cell's. A gap is the least over the k-mesh and the two k-points at which an earlier k-mesh had its band edges, so an edge that moved elsewhere, or to another k-point that was equivalent before the strain, would be missed. The k-points are in the calculated cell's reciprocal vectors. A relaxation starts from a guess in the open learned potential PET-OMat, as far as that stays near the start, and DFT takes it to forces under 10 meV/Å, or 20 after eight points. One that doesn't get there may end by repeating its best geometry. For each point the listings have VASP's last cycle, its energy in eV and its stress, and then the largest force. The stress is in kbar, in the order xx, yy, zz, xy, yz, zx, and is positive in compression, so a tenth of the mean of the first three is a pressure in GPa. The unstrained cell's last point was:

```
DAV:   6    -0.521456579036E+02    0.22804E-06   -0.46903E-07  1620   0.152E-02 
   1 F= -.52145658E+02 E0= -.52145658E+02  d E =-.369102E-16
  in kB       -2.0513787     -2.0513787      1.5705811      0.0000000     -0.0000000     -0.0000000
```

The levels, in eV, are:

```
on the mesh  k = 0.0000 0.0000 0.0000  highest filled 2.9993  lowest empty 3.8215
at an edge   k = 0.0000 0.0000 0.0000  highest filled 2.9993  lowest empty 3.8215
```

The gap is 3.8215 − 2.9993 = 0.8222 eV.

### Under pressure

At each pressure the cell and the atoms relax to the least enthalpy, E + PV. The cell keeps its atoms and whatever symmetry it has, so a transition that needs a larger or less symmetric one would not show. Space groups are those found within 0.01 Å.

At a target of -0.75 GPa the points were:

```
point 1
DAV:  11    -0.521411194106E+02   -0.13760E-06   -0.39689E-08  1344   0.517E-03 
   1 F= -.52141119E+02 E0= -.52141119E+02  d E =-.209908E-12
  in kB       -9.0008647     -9.0008647     -5.4449233      0.0000000     -0.0000000      0.0000000
  largest force 16.9 meV/Å
point 2
DAV:   8    -0.521410658151E+02    0.12446E-06   -0.86337E-08  1308   0.492E-03 
   1 F= -.52141066E+02 E0= -.52141066E+02  d E =-.170005E-36
  in kB       -9.5125927     -9.5125927     -6.0323117     -0.0000000      0.0000000      0.0000000
  largest force 5.2 meV/Å
```

The last point's cell, positions and forces are:

```
  volume of cell :      107.27
      direct lattice vectors                 reciprocal lattice vectors
     4.116584731  0.000000000  0.000000000     0.242919815  0.140249820  0.000000000
    -2.058292365  3.565066954  0.000000000    -0.000000000  0.280499641  0.000000000
     0.000000000  0.000000000  7.309049273     0.000000000  0.000000000  0.136816700

 POSITION                                       TOTAL-FORCE (eV/Angst)
 -----------------------------------------------------------------------------------
      0.00000      2.37671      0.08387         0.000000      0.000000     -0.000888
      0.00000      0.00000      4.53973         0.000000      0.000000     -0.000900
      2.05829      1.18836      2.40613        -0.000000     -0.000000     -0.000104
      0.00000      0.00000      2.07390         0.000000      0.000000      0.005150
      2.05829      1.18836      5.51439         0.000000     -0.000000     -0.003257
 -----------------------------------------------------------------------------------
    total drift:                               -0.000002      0.000001     -0.005836
```

The levels, in eV, are:

```
on the mesh  k = 0.0000 0.0000 0.0000  highest filled 2.8507  lowest empty 3.6574
at an edge   k = 0.0000 0.0000 0.0000  highest filled 2.8507  lowest empty 3.6574
```

The gap is 3.6574 − 2.8507 = 0.8067 eV.

At a target of 0.75 GPa the points were:

```
point 1
DAV:  10    -0.521413288030E+02    0.18050E-06   -0.10131E-07  1344   0.610E-03 
   1 F= -.52141329E+02 E0= -.52141329E+02  d E =-.279692E-21
  in kB        5.0645081      5.0645081      8.6300537     -0.0000000      0.0000000      0.0000000
  largest force 13.8 meV/Å
point 2
DAV:   6    -0.521413883091E+02    0.11279E-06   -0.23471E-07  1424   0.875E-03 
   1 F= -.52141388E+02 E0= -.52141388E+02  d E =-.760733E-24
  in kB        5.4510030      5.4510030      9.1090145      0.0000000      0.0000000      0.0000000
  largest force 2.1 meV/Å
```

The last point's cell, positions and forces are:

```
  volume of cell :      103.48
      direct lattice vectors                 reciprocal lattice vectors
     4.086297250  0.000000029  0.000000000     0.244720326  0.141289348  0.000000000
    -2.043148650  3.538837212  0.000000000    -0.000000002  0.282578694  0.000000000
     0.000000000  0.000000000  7.155958583     0.000000000  0.000000000  0.139743682

 POSITION                                       TOTAL-FORCE (eV/Angst)
 -----------------------------------------------------------------------------------
     -0.00000      2.35922      0.09080        -0.000000      0.000000     -0.001276
      0.00000      0.00000      4.44057        -0.000000      0.000000      0.000591
      2.04315      1.17961      2.37943         0.000000     -0.000000      0.002065
      0.00000      0.00000      1.98944        -0.000000     -0.000000     -0.001309
      2.04315      1.17961      5.41161        -0.000000      0.000000     -0.000071
 -----------------------------------------------------------------------------------
    total drift:                               -0.000055      0.000032      0.008854
```

The levels, in eV, are:

```
on the mesh  k = 0.0000 0.0000 0.0000  highest filled 3.1446  lowest empty 3.9793
at an edge   k = 0.0000 0.0000 0.0000  highest filled 3.1446  lowest empty 3.9794
```

The gap is 3.9793 − 3.1446 = 0.8347 eV.

At a target of 2.00 GPa the points were:

```
point 1
DAV:  11    -0.521225051671E+02    0.19981E-06   -0.31900E-08  1344   0.361E-03 
   1 F= -.52122505E+02 E0= -.52122505E+02  d E =-.184848E-29
  in kB       17.6360317     17.6360317     20.0545445      0.0000000     -0.0000000      0.0000000
  largest force 20.5 meV/Å
point 2
DAV:   9    -0.521199562017E+02    0.74243E-07   -0.54445E-08  1332   0.878E-03 
   1 F= -.52119956E+02 E0= -.52119956E+02  d E =-.207891E-31
  in kB       18.0904258     18.0904258     21.3968341      0.0000000     -0.0000000      0.0000000
  largest force 7.9 meV/Å
```

The last point's cell, positions and forces are:

```
  volume of cell :      100.90
      direct lattice vectors                 reciprocal lattice vectors
     4.063046237  0.000000000  0.000000000     0.246120753  0.142097883  0.000000000
    -2.031523119  3.518701258  0.000000000    -0.000000000  0.284195766  0.000000000
     0.000000000  0.000000000  7.057539998     0.000000000  0.000000000  0.141692431

 POSITION                                       TOTAL-FORCE (eV/Angst)
 -----------------------------------------------------------------------------------
      0.00000      2.34580      0.09062        -0.000000      0.000000     -0.002889
      0.00000      0.00000      4.37690         0.000000      0.000000      0.001487
      2.03152      1.17290      2.36491        -0.000000     -0.000000      0.001179
      0.00000      0.00000      1.93607         0.000000      0.000000     -0.007664
      2.03152      1.17290      5.34651         0.000000      0.000000      0.007887
 -----------------------------------------------------------------------------------
    total drift:                               -0.000001      0.000001      0.000983
```

The levels, in eV, are:

```
on the mesh  k = 0.0000 0.0000 0.0000  highest filled 3.3689  lowest empty 4.2097
at an edge   k = 0.0000 0.0000 0.0000  highest filled 3.3690  lowest empty 4.2097
```

The gap is 4.2097 − 3.3690 = 0.8407 eV.

At a target of 3.00 GPa the points were:

```
point 1
DAV:  11    -0.520972777190E+02    0.93635E-07   -0.34475E-08  1344   0.504E-03 
   1 F= -.52097278E+02 E0= -.52097278E+02  d E =-.105059E-12
  in kB       26.9753308     26.9753308     29.3107809      0.0000000      0.0000000     -0.0000000
  largest force 36.9 meV/Å
point 2
DAV:   9    -0.520898336423E+02   -0.92605E-08   -0.46612E-08  1340   0.982E-03 
   1 F= -.52089834E+02 E0= -.52089834E+02  d E =-.803314E-14
  in kB       28.0681154     28.0681154     31.6270272      0.0000000      0.0000000      0.0000000
  largest force 4.5 meV/Å
```

The last point's cell, positions and forces are:

```
  volume of cell :       98.94
      direct lattice vectors                 reciprocal lattice vectors
     4.046462260  0.000000000  0.000000000     0.247129452  0.142680255  0.000000000
    -2.023231130  3.504339113  0.000000000     0.000000000  0.285360511  0.000000000
     0.000000000  0.000000000  6.977464711     0.000000000  0.000000000  0.143318532

 POSITION                                       TOTAL-FORCE (eV/Angst)
 -----------------------------------------------------------------------------------
      0.00000      2.33623      0.08926        -0.000000     -0.000000     -0.003194
      0.00000      0.00000      4.32582         0.000000     -0.000000      0.001593
      2.02323      1.16811      2.35205         0.000000      0.000000     -0.001066
      0.00000      0.00000      1.89266         0.000000      0.000000     -0.001792
      2.02323      1.16811      5.29507        -0.000000      0.000000      0.004459
 -----------------------------------------------------------------------------------
    total drift:                               -0.000001      0.000001     -0.003976
```

The levels, in eV, are:

```
on the mesh  k = 0.0000 0.0000 0.0000  highest filled 3.5455  lowest empty 4.3846
at an edge   k = 0.0000 0.0000 0.0000  highest filled 3.5454  lowest empty 4.3846
```

The gap is 4.3846 − 3.5455 = 0.8391 eV.

At a target of 5.00 GPa the points were:

```
point 1
DAV:  11    -0.520202527273E+02    0.10538E-06   -0.38392E-08  1344   0.472E-03 
   1 F= -.52020253E+02 E0= -.52020253E+02  d E =-.161750E-13
  in kB       45.2359044     45.2359044     48.7220191      0.0000000      0.0000000     -0.0000000
  largest force 15.5 meV/Å
point 2
DAV:  10    -0.520077349843E+02   -0.86485E-07   -0.13289E-08  1320   0.460E-03 
   1 F= -.52007735E+02 E0= -.52007735E+02  d E =-.106115E-31
  in kB       48.1014617     48.1014617     51.7878824     -0.0000000     -0.0000000      0.0000000
  largest force 2.4 meV/Å
```

The last point's cell, positions and forces are:

```
  volume of cell :       95.61
      direct lattice vectors                 reciprocal lattice vectors
     4.016465016  0.000000000  0.000000000     0.248975155  0.143745873  0.000000000
    -2.008232508  3.478360738  0.000000000     0.000000000  0.287491746  0.000000000
     0.000000000  0.000000000  6.843922925     0.000000000  0.000000000  0.146115029

 POSITION                                       TOTAL-FORCE (eV/Angst)
 -----------------------------------------------------------------------------------
      0.00000      2.31891      0.08738         0.000000      0.000000      0.001782
      0.00000      0.00000      4.24189         0.000000      0.000000     -0.000052
      2.00823      1.15945      2.32623        -0.000000     -0.000000      0.000471
      0.00000      0.00000      1.82233         0.000000     -0.000000      0.000243
      2.00823      1.15945      5.20996         0.000000      0.000000     -0.002444
 -----------------------------------------------------------------------------------
    total drift:                               -0.000001      0.000000      0.002956
```

The levels, in eV, are:

```
on the mesh  k = 0.0000 0.0000 0.0000  highest filled 3.8604  lowest empty 4.7015
at an edge   k = 0.0000 0.0000 0.0000  highest filled 3.8604  lowest empty 4.7016
```

The gap is 4.7015 − 3.8604 = 0.8411 eV.

Together, the points are:

| pressure (GPa) | volume (Å³/atom) | energy (meV/atom) | a, b, c (Å) | space group | gap (eV) | Na–As (Å) | Na–Se (Å) | Zn–As (Å) | Zn–Se (Å) |
| --- | --- | --- | --- | --- | --- | --- | --- | --- | --- |
| -0.751 | 21.453 | 0.92 | 4.1166, 4.1166, 7.3090 | P3m1 | 0.807 | 3.0998 | 3.0295 | 2.4163 | 2.5688 |
| 0.000 | 21.063 | 0.00 | 4.1010, 4.1010, 7.2307 | P3m1 | 0.822 | 3.0647 | 3.0072 | 2.4107 | 2.5597 |
| 0.751 | 20.696 | 0.85 | 4.0863, 4.0863, 7.1560 | P3m1 | 0.835 | 3.0283 | 2.9889 | 2.4062 | 2.5512 |
| 2.003 | 20.180 | 5.14 | 4.0630, 4.0630, 7.0575 | P3m1 | 0.841 | 2.9847 | 2.9578 | 2.3987 | 2.5383 |
| 3.009 | 19.788 | 11.16 | 4.0465, 4.0465, 6.9775 | P3m1 | 0.839 | 2.9513 | 2.9320 | 2.3940 | 2.5293 |
| 5.017 | 19.123 | 27.58 | 4.0165, 4.0165, 6.8439 | P3m1 | 0.841 | 2.8961 | 2.8880 | 2.3847 | 2.5129 |

By 5.02 GPa the crystal's lengths have changed by -3.17% on average, and its mean bond lengths by -5.50% for Na–As, -3.97% for Na–Se, -1.08% for Zn–As and -1.83% for Zn–Se. The columns of bonds follow the same pairs of atoms at every pressure, those that at rest are within 1.2 times an atom's nearest distance and under 1 Å longer than the sum of the covalent radii, or else under 1.1 times that sum, counting only a cation's distances to anions.

The Birch–Murnaghan equation of third order is P = (3K/2)(x⁷ − x⁵)[1 + (3/4)(K′ − 4)(x² − 1)], with x = (V₀/V)^(1/3). With V₀ held at 21.063 Å³/atom, a fit to 6 points gives K = 42.4 ± 0.4 GPa and K′ = 4.19 ± 0.21, where the error bars are the standard errors of the fit. It returns the pressures -0.748 0.000 0.773 1.986 3.016 5.016 GPa, and misses none by more than 0.022. The same equation fitted to the energies, with V₀ free, gives V₀ = 21.060 Å³/atom, K = 41.4 GPa and K′ = 4.60. A single crystal under pressure has the same stress everywhere, so K should equal Reuss's bound from the elastic tensor, which is 41.8 GPa.

The parabola through the three points nearest to zero pressure gives the gap a slope of +18.6 ± 5.0 meV/GPa. Against the logarithm of the volume the slope, which is the gap's deformation potential, is -0.78 ± 0.14 eV. The error bar is the largest change as further points join the fit.

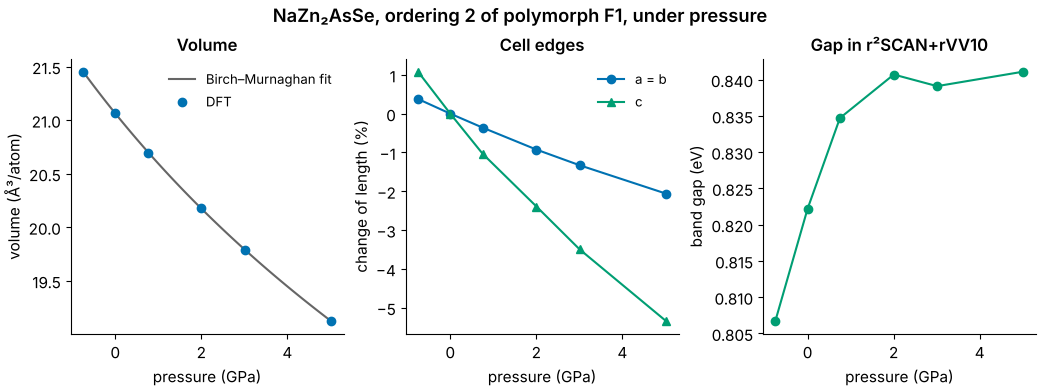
The volume of ordering 2 of polymorph F1 against pressure (left), and the change in its cell's edges (middle) and its gap in DFT (right). That is the conventional P3m1 cell of these runs, whose a, b and c at rest are 4.10, 4.10 and 7.23 Å. At 5.02 GPa the volume is 9.2% smaller than at rest.

### As a strained film

The (0 0 1) planes are the lattice's most widely spaced, with the normal (0.00, 0.00, 1.00), and are the one orientation tried for a film. That plane is stretched or squeezed equally in all directions, as a substrate would hold it, with a positive misfit for a stretch, while the atoms, the thickness and the tilt of the cell's third axis relax. The cell is bulk crystal, with no surface or interface.

At a misfit of -3.0% the points were:

```
point 1
DAV:  11    -0.520643208141E+02    0.31312E-07   -0.31215E-08  1344   0.437E-03 
   1 F= -.52064321E+02 E0= -.52064321E+02  d E =-.103107E-31
  in kB       43.4021244     43.4021244     -2.9070498      0.0000000     -0.0000000      0.0000000
  largest force 44.1 meV/Å
point 2
DAV:  10    -0.520650976178E+02    0.20110E-06   -0.97516E-08  1332   0.104E-02 
   1 F= -.52065098E+02 E0= -.52065098E+02  d E =-.163848E-13
  in kB       46.5063461     46.5063461      1.9809691      0.0000000      0.0000000     -0.0000000
  largest force 9.4 meV/Å
point 3
DAV:   5    -0.520651229447E+02    0.35904E-07   -0.19033E-06  2992   0.611E-02 
   1 F= -.52065123E+02 E0= -.52065123E+02  d E =-.770602E-13
  in kB       46.2903817     46.2903817      1.7080922     -0.0000000      0.0000000     -0.0000000
  largest force 2.0 meV/Å
```

The last point's cell, positions and forces are:

```
  volume of cell :      100.75
      direct lattice vectors                 reciprocal lattice vectors
     3.978014600  0.000000000  0.000000000     0.251381682  0.145135282  0.000000000
    -1.989007300  3.445061700  0.000000000     0.000000000  0.290270563  0.000000000
     0.000000000  0.000000000  7.351727662     0.000000000  0.000000000  0.136022449

 POSITION                                       TOTAL-FORCE (eV/Angst)
 -----------------------------------------------------------------------------------
      0.00000      2.29671      0.09724        -0.000000      0.000000      0.000973
      0.00000      0.00000      4.50901        -0.000000     -0.000000      0.001049
      1.98901      1.14835      2.52175         0.000000      0.000000     -0.001969
      0.00000      0.00000      2.03743        -0.000000     -0.000000      0.000149
      1.98901      1.14835      5.53795        -0.000000     -0.000000     -0.000202
 -----------------------------------------------------------------------------------
    total drift:                               -0.000092      0.000053     -0.003907
```

The levels, in eV, are:

```
on the mesh  k = 0.0000 0.0000 0.0000  highest filled 3.6043  lowest empty 4.4394
at an edge   k = 0.0000 0.0000 0.0000  highest filled 3.6044  lowest empty 4.4393
```

The gap is 4.4393 − 3.6044 = 0.8349 eV.

At a misfit of -1.5% the points were:

```
point 1
DAV:  11    -0.521288806320E+02   -0.26062E-07   -0.30774E-08  1344   0.478E-03 
   1 F= -.52128881E+02 E0= -.52128881E+02  d E =-.269438E-28
  in kB       20.0023966     20.0023966      0.1633843      0.0000000      0.0000000     -0.0000000
  largest force 33.2 meV/Å
point 2
DAV:   9    -0.521289775392E+02    0.63164E-07   -0.33014E-08  1320   0.541E-03 
   1 F= -.52128978E+02 E0= -.52128978E+02  d E =-.579608E-28
  in kB       20.9333216     20.9333216      1.6902688     -0.0000000      0.0000000     -0.0000000
  largest force 6.1 meV/Å
```

The last point's cell, positions and forces are:

```
  volume of cell :      103.07
      direct lattice vectors                 reciprocal lattice vectors
     4.039530324 -0.000000029  0.000000000     0.247553533  0.142925097  0.000000000
    -2.019765137  3.498335894  0.000000000     0.000000002  0.285850197  0.000000000
     0.000000000  0.000000000  7.293311490     0.000000000  0.000000000  0.137111928

 POSITION                                       TOTAL-FORCE (eV/Angst)
 -----------------------------------------------------------------------------------
      0.00000      2.33222      0.09225        -0.000000     -0.000000     -0.000191
      0.00000      0.00000      4.50423         0.000000      0.000000     -0.003573
      2.01977      1.16611      2.44856        -0.000000      0.000000      0.006065
      0.00000      0.00000      2.03881         0.000000     -0.000000     -0.004363
      2.01977      1.16611      5.50270         0.000000      0.000000      0.002062
 -----------------------------------------------------------------------------------
    total drift:                               -0.000001      0.000001     -0.000446
```

The levels, in eV, are:

```
on the mesh  k = 0.0000 0.0000 0.0000  highest filled 3.2812  lowest empty 4.1357
at an edge   k = 0.0000 0.0000 0.0000  highest filled 3.2813  lowest empty 4.1356
```

The gap is 4.1356 − 3.2813 = 0.8543 eV.

At a misfit of +1.5% the points were:

```
point 1
DAV:  11    -0.521193791865E+02   -0.14844E-06   -0.36426E-08  1344   0.652E-03 
   1 F= -.52119379E+02 E0= -.52119379E+02  d E =-.345821E-29
  in kB      -21.2082301    -21.2082301      3.5384925      0.0000000     -0.0000000     -0.0000000
  largest force 23.1 meV/Å
point 2
DAV:   9    -0.521198829424E+02   -0.22821E-06   -0.86323E-08  1320   0.120E-02 
   1 F= -.52119883E+02 E0= -.52119883E+02  d E =-.164900E-21
  in kB      -22.3744795    -22.3744795      1.1420867      0.0000000     -0.0000000     -0.0000000
  largest force 12.4 meV/Å
point 3
DAV:   7    -0.521199645250E+02   -0.20370E-06   -0.11977E-07  1320   0.130E-02 
   1 F= -.52119965E+02 E0= -.52119965E+02  d E =-.303167E-24
  in kB      -22.1767548    -22.1767548      1.4908291     -0.0000000     -0.0000000     -0.0000000
  largest force 3.6 meV/Å
```

The last point's cell, positions and forces are:

```
  volume of cell :      107.47
      direct lattice vectors                 reciprocal lattice vectors
     4.162561713 -0.000000029  0.000000000     0.240236679  0.138700709  0.000000000
    -2.081280832  3.604884203  0.000000000     0.000000002  0.277401422  0.000000000
     0.000000000  0.000000000  7.161779306     0.000000000  0.000000000  0.139630105

 POSITION                                       TOTAL-FORCE (eV/Angst)
 -----------------------------------------------------------------------------------
      0.00000      2.40326      0.08286         0.000000     -0.000000     -0.001841
      0.00000      0.00000      4.46726         0.000000      0.000000      0.002202
      2.08128      1.20163      2.34150         0.000000     -0.000000      0.003589
      0.00000      0.00000      2.01721        -0.000000      0.000000     -0.001794
      2.08128      1.20163      5.41465         0.000000     -0.000000     -0.002156
 -----------------------------------------------------------------------------------
    total drift:                                0.000008     -0.000005     -0.001032
```

The levels, in eV, are:

```
on the mesh  k = 0.0000 0.0000 0.0000  highest filled 2.7481  lowest empty 3.5184
at an edge   k = 0.0000 0.0000 0.0000  highest filled 2.7480  lowest empty 3.5184
```

The gap is 3.5184 − 2.7481 = 0.7703 eV.

At a misfit of +3.0% the points were:

```
point 1
DAV:  11    -0.520554662608E+02   -0.22240E-06   -0.34425E-08  1340   0.744E-03 
   1 F= -.52055466E+02 E0= -.52055466E+02  d E =-.259655E-15
  in kB      -38.1140665    -38.1140665      4.4085094      0.0000000      0.0000000      0.0000000
  largest force 63.1 meV/Å
point 2
DAV:  10    -0.520566686780E+02   -0.23620E-07   -0.78912E-08  1336   0.414E-03 
   1 F= -.52056669E+02 E0= -.52056669E+02  d E =-.290382E-34
  in kB      -39.6904448    -39.6904448      0.8169129      0.0000000      0.0000000      0.0000000
  largest force 24.1 meV/Å
point 3
DAV:   8    -0.520568744710E+02    0.11665E-06   -0.91345E-08  1304   0.965E-03 
   1 F= -.52056874E+02 E0= -.52056874E+02  d E =-.129769E-36
  in kB      -39.4573029    -39.4573029      1.5356001      0.0000000      0.0000000      0.0000000
  largest force 4.0 meV/Å
```

The last point's cell, positions and forces are:

```
  volume of cell :      109.48
      direct lattice vectors                 reciprocal lattice vectors
     4.224077379 -0.000000000  0.000000000     0.236738087  0.136680799  0.000000000
    -2.112038690  3.658158318  0.000000000     0.000000000  0.273361597  0.000000000
     0.000000000  0.000000000  7.085146414     0.000000000  0.000000000  0.141140344

 POSITION                                       TOTAL-FORCE (eV/Angst)
 -----------------------------------------------------------------------------------
      0.00000      2.43877      0.08081        -0.000000      0.000000     -0.000916
      0.00000      0.00000      4.43433         0.000000     -0.000000      0.002057
      2.11204      1.21939      2.30514         0.000000      0.000000      0.003968
      0.00000      0.00000      1.99330        -0.000000      0.000000     -0.001280
      2.11204      1.21939      5.35663         0.000000      0.000000     -0.003829
 -----------------------------------------------------------------------------------
    total drift:                                0.000001     -0.000001     -0.003463
```

The levels, in eV, are:

```
on the mesh  k = 0.0000 0.0000 0.0000  highest filled 2.5333  lowest empty 3.2347
at an edge   k = 0.0000 0.0000 0.0000  highest filled 2.5333  lowest empty 3.2349
```

The gap is 3.2347 − 2.5333 = 0.7014 eV.

The stress that the unstrained cell keeps does work on any strain, which would favour one sign. So the strain energy is the energy less V₀ σ₀:ε, where ε is the whole strain of the relaxed cell. Together, the points are:

| misfit (%) | energy (meV/atom) | strain energy (meV/atom) | from the elastic tensor (meV/atom) | mean tension in the plane (GPa) | strain along the normal (%) | space group | gap (eV) |
| --- | --- | --- | --- | --- | --- | --- | --- |
| -3.0 | 16.11 | 18.12 | 16.94 | -4.834 | 1.67 | P3m1 | 0.835 |
| -1.5 | 3.34 | 4.35 | 4.23 | -2.298 | 0.87 | P3m1 | 0.854 |
| 0.0 | 0.00 | 0.00 | 0.00 | 0.000 | 0.00 | P3m1 | 0.822 |
| 1.5 | 5.14 | 4.11 | 4.23 | 2.012 | -0.95 | P3m1 | 0.770 |
| 3.0 | 17.76 | 15.68 | 16.94 | 3.740 | -2.01 | P3m1 | 0.701 |

The elastic tensor gives this plane a biaxial modulus M of 143.1 GPa, an energy of M e² per volume, and a strain along the normal of -0.60 e. The strain energies depart from that as the response stops being linear.

A strain can split a band edge or change which band it is, so the gap's slope is given for each side, from the unstrained point and the nearest other. For each 1% by which the misfit rises it is -21 ± 17 meV when squeezed and -35 ± 6 meV when stretched. The error bar is the change when the further point is used instead.

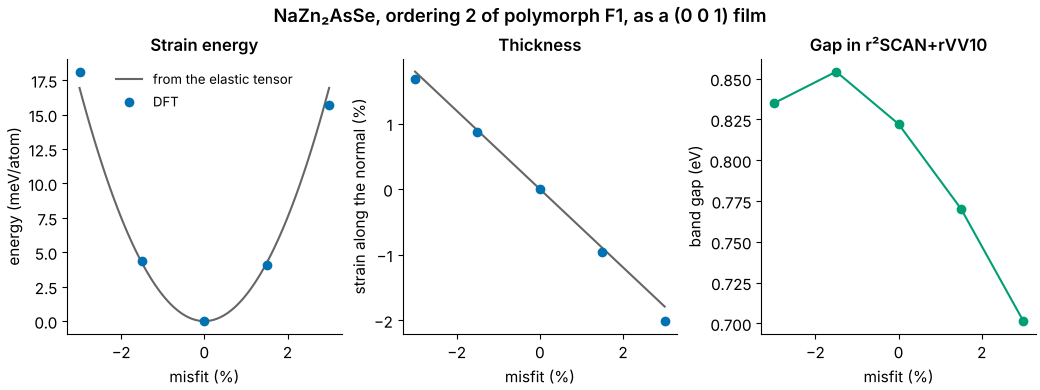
The strain energy of ordering 2 of polymorph F1 when its (0 0 1) plane is stretched or squeezed equally in all directions (left), and its strain along the normal (middle) and its gap in DFT (right). The grey lines are what the elastic tensor predicts.

### Ordering 3 of polymorph F1, which stands for 12% of the weight at 300 K

The settings and the unstrained structure are those of the elastic constants: VASP with plane waves up to 600 eV and r²SCAN+rVV10, in a cell of 20 atoms with a 6×3×2 k-mesh. There is no spin polarisation or spin–orbit coupling. Normal stresses first have the finite basis's offset taken off, which the strained cells put at -0.009 GPa, with tension positive, times the unstrained volume over the cell's own. The unstrained cell keeps a stress of 0.010 0.251 -0.051 0.000 0.017 0.000 GPa, with tension positive and in the order xx, yy, zz, yz, xz, xy. All pressures, stresses and energies here are counted from the unstrained cell's. A gap is the least over the k-mesh and the two k-points at which an earlier k-mesh had its band edges, so an edge that moved elsewhere, or to another k-point that was equivalent before the strain, would be missed. The k-points are in the calculated cell's reciprocal vectors. A relaxation starts from a guess in the open learned potential PET-OMat, as far as that stays near the start, and DFT takes it to forces under 10 meV/Å, or 20 after eight points. One that doesn't get there may end by repeating its best geometry. For each point the listings have VASP's last cycle, its energy in eV and its stress, and then the largest force. The stress is in kbar, in the order xx, yy, zz, xy, yz, zx, and is positive in compression, so a tenth of the mean of the first three is a pressure in GPa. The unstrained cell's last point was:

```
DAV:   6    -0.208566212469E+03    0.14508E-06   -0.28458E-06  5325   0.571E-02 
   1 F= -.20856621E+03 E0= -.20856621E+03  d E =-.610913E-14
  in kB       -0.0084323     -2.4270721      0.5941080     -0.0000000     -0.0000000     -0.1748789
```

The levels, in eV, are:

```
on the mesh  k = 0.0000 0.0000 0.5000  highest filled 2.8163  lowest empty 4.9404
on the mesh  k = 0.0000 0.0000 0.0000  highest filled 2.8025  lowest empty 4.2677
at an edge   k = 0.0000 0.0000 -0.5000  highest filled 2.8162  lowest empty 4.9403
at an edge   k = 0.0000 0.0000 0.0000  highest filled 2.8024  lowest empty 4.2677
```

The gap is 4.2677 − 2.8163 = 1.4514 eV.

### Under pressure

At each pressure the cell and the atoms relax to the least enthalpy, E + PV. The cell keeps its atoms and whatever symmetry it has, so a transition that needs a larger or less symmetric one would not show. Space groups are those found within 0.01 Å.

At a target of -0.75 GPa the points were:

```
point 1
DAV:  11    -0.208545597227E+03    0.85861E-06   -0.30711E-07  3600   0.129E-02 
   1 F= -.20854560E+03 E0= -.20854560E+03  d E =-.321436E-32
  in kB       -7.1312604     -9.1393170     -6.3722636      0.0000000      0.0000000     -0.5733578
  largest force 28.0 meV/Å
point 2
DAV:   8    -0.208545572048E+03    0.52572E-06   -0.18693E-06  4500   0.414E-02 
   1 F= -.20854557E+03 E0= -.20854557E+03  d E =-.198845E-28
  in kB       -7.4755543     -9.9239179     -6.9008892      0.0000000      0.0000000     -0.0929239
  largest force 12.3 meV/Å
point 3
DAV:   9    -0.208545051194E+03   -0.24462E-06   -0.45958E-07  3600   0.809E-03 
   1 F= -.20854505E+03 E0= -.20854505E+03  d E =-.264760E-28
  in kB       -7.4882815     -9.9360632     -6.9126457      0.0000000      0.0000000     -0.1543085
  largest force 4.0 meV/Å
```

The last point's cell, positions and forces are:

```
  volume of cell :      426.86
      direct lattice vectors                 reciprocal lattice vectors
     0.000000013 -4.128341792  0.000000006    -0.061431151 -0.242228006 -0.029863635
    -8.128606067  2.064170871 -0.021778046    -0.123072927 -0.000000000  0.018887685
    -1.952943275  2.064170871-12.725458379     0.000210624 -0.000000000 -0.078614955

 POSITION                                       TOTAL-FORCE (eV/Angst)
 -----------------------------------------------------------------------------------
     -6.82164      0.00000    -11.10100        -0.002372     -0.000000      0.003266
     -3.25989      0.00000     -1.64624         0.002372      0.000000     -0.003266
     -1.74326     -2.06417     -4.83326        -0.000181     -0.000000      0.000187
     -8.33827      2.06417     -7.91398         0.000181      0.000000     -0.000187
     -3.51971      0.00000    -12.14366        -0.001811     -0.000000     -0.000796
     -6.56182      0.00000     -0.60358         0.001811      0.000000      0.000796
     -4.86891     -2.06417     -3.70912        -0.000755     -0.000000     -0.000631
     -5.21262      2.06417     -9.03812         0.000755      0.000000      0.000631
     -6.28653      0.00000     -5.65543         0.000013      0.000000      0.000192
     -3.79501      0.00000     -7.09180        -0.000013     -0.000000     -0.000192
     -2.34634     -2.06417    -10.23114        -0.001868     -0.000000     -0.000803
     -7.73520      2.06417     -2.51610         0.001868      0.000000      0.000803
     -6.09436      0.00000     -8.12865        -0.000478     -0.000000     -0.000314
     -3.98717      0.00000     -4.61858         0.000478      0.000000      0.000314
     -5.54673     -2.06417     -1.35153        -0.000209     -0.000000     -0.000020
     -4.53480      2.06417    -11.39571         0.000209      0.000000      0.000020
     -0.96222     -2.06417     -1.83856         0.000829      0.000000      0.000084
     -9.11932      2.06417    -10.90868        -0.000829     -0.000000     -0.000084
     -2.42385     -2.06417     -7.76511         0.000793      0.000000     -0.000600
     -7.65768      2.06417     -4.98212        -0.000793     -0.000000      0.000600
 -----------------------------------------------------------------------------------
    total drift:                               -0.061291     -0.013829     -0.002768
```

The levels, in eV, are:

```
on the mesh  k = 0.0000 0.0000 0.5000  highest filled 2.6676  lowest empty 4.7918
on the mesh  k = 0.0000 0.0000 0.0000  highest filled 2.6553  lowest empty 4.0651
at an edge   k = 0.0000 0.0000 -0.5000  highest filled 2.6676  lowest empty 4.7919
at an edge   k = 0.0000 0.0000 0.0000  highest filled 2.6553  lowest empty 4.0651
```

The gap is 4.0651 − 2.6676 = 1.3975 eV.

At a target of 0.75 GPa the points were:

```
point 1
DAV:  12    -0.208553325221E+03    0.30893E-06   -0.24301E-07  3600   0.633E-03 
   1 F= -.20855333E+03 E0= -.20855333E+03  d E =-.448755E-25
  in kB        7.1649298      4.8184713      7.9072041     -0.0000000      0.0000000     -0.2467847
  largest force 18.0 meV/Å
point 2
DAV:   9    -0.208552666950E+03    0.28235E-06   -0.31541E-07  3600   0.124E-02 
   1 F= -.20855267E+03 E0= -.20855267E+03  d E =-.100158E-24
  in kB        7.4555261      5.0455424      8.0109014     -0.0000000      0.0000000     -0.2529513
  largest force 8.4 meV/Å
```

The last point's cell, positions and forces are:

```
  volume of cell :      412.02
      direct lattice vectors                 reciprocal lattice vectors
     0.000000000 -4.097183887 -0.000000000    -0.062709556 -0.244070080 -0.030452792
    -7.981654776  2.048591944  0.017273608    -0.125247343 -0.000000000  0.018464382
    -1.856827322  2.048591944-12.595205952    -0.000171770  0.000000000 -0.079369965

 POSITION                                       TOTAL-FORCE (eV/Angst)
 -----------------------------------------------------------------------------------
     -6.64693      0.00000    -10.96043        -0.002276      0.000000      0.000363
     -3.19154      0.00000     -1.61750         0.002276     -0.000000     -0.000363
     -1.68290     -2.04859     -4.77677        -0.006922      0.000000      0.004726
     -8.15556      2.04859     -7.80116         0.006922     -0.000000     -0.004726
     -3.39692      0.00000    -12.00598         0.000710      0.000000      0.001505
     -6.44155      0.00000     -0.57195        -0.000710     -0.000000     -0.001505
     -4.77683     -2.04859     -3.65930        -0.004747     -0.000000     -0.002469
     -5.06164      2.04859     -8.91864         0.004747      0.000000      0.002469
     -6.14427      0.00000     -5.57547        -0.001467     -0.000000     -0.001169
     -3.69420      0.00000     -7.00247         0.001467      0.000000      0.001169
     -2.25183     -2.04859    -10.12745         0.002718     -0.000000      0.000814
     -7.58664      2.04859     -2.45049        -0.002718      0.000000     -0.000814
     -5.98037      0.00000     -8.03488        -0.000988     -0.000000     -0.002621
     -3.85810      0.00000     -4.54305         0.000988      0.000000      0.002621
     -5.40665     -2.04859     -1.29872         0.005340      0.000000      0.004117
     -4.43182      2.04859    -11.27921        -0.005340     -0.000000     -0.004117
     -0.95752     -2.04859     -1.82616        -0.001325     -0.000000     -0.000022
     -8.88095      2.04859    -10.75177         0.001325     -0.000000      0.000022
     -2.33041     -2.04859     -7.67273         0.001735      0.000000      0.001004
     -7.50806      2.04859     -4.90521        -0.001735     -0.000000     -0.001004
 -----------------------------------------------------------------------------------
    total drift:                               -0.046688     -0.010892     -0.001890
```

The levels, in eV, are:

```
on the mesh  k = 0.0000 0.0000 0.5000  highest filled 2.9516  lowest empty 5.0731
on the mesh  k = 0.0000 0.0000 0.0000  highest filled 2.9367  lowest empty 4.4142
at an edge   k = 0.0000 0.0000 -0.5000  highest filled 2.9516  lowest empty 5.0732
at an edge   k = 0.0000 0.0000 0.0000  highest filled 2.9367  lowest empty 4.4142
```

The gap is 4.4142 − 2.9516 = 1.4626 eV.

At a target of 2.00 GPa the points were:

```
point 1
DAV:  13    -0.208470237005E+03    0.26123E-06   -0.73428E-08  3600   0.519E-03 
   1 F= -.20847024E+03 E0= -.20847024E+03  d E =-.296119E-14
  in kB       19.3210446     16.4548513     19.7963429     -0.0000000      0.0000000      0.0181089
  largest force 26.7 meV/Å
point 2
DAV:   8    -0.208466986408E+03    0.30739E-06   -0.57735E-07  3600   0.226E-02 
   1 F= -.20846699E+03 E0= -.20846699E+03  d E =-.202786E-13
  in kB       19.9472340     17.5374095     20.4916678     -0.0000000      0.0000000     -0.1976938
  largest force 6.6 meV/Å
```

The last point's cell, positions and forces are:

```
  volume of cell :      401.45
      direct lattice vectors                 reciprocal lattice vectors
     0.000000000 -4.074488746  0.000000000    -0.063662055 -0.245429565 -0.030919073
    -7.877158093  2.037244373  0.047739808    -0.126839583  0.000000000  0.018109717
    -1.784326687  2.037244373-12.497337815    -0.000484527  0.000000000 -0.079947863

 POSITION                                       TOTAL-FORCE (eV/Angst)
 -----------------------------------------------------------------------------------
     -6.51529      0.00000    -10.85618        -0.002931      0.000000      0.000809
     -3.14618      0.00000     -1.59342         0.002931     -0.000000     -0.000809
     -1.64826     -2.03724     -4.72943         0.000173      0.000000     -0.000209
     -8.01321      2.03725     -7.72017        -0.000173     -0.000000      0.000209
     -3.30167      0.00000    -11.90087         0.000359     -0.000000     -0.000320
     -6.35980      0.00000     -0.54873        -0.000359      0.000000      0.000320
     -4.71907     -2.03724     -3.62202        -0.005699      0.000000     -0.003285
     -4.94240      2.03725     -8.82758         0.005699     -0.000000      0.003285
     -6.04680      0.00000     -5.51763        -0.001770      0.000000      0.000123
     -3.61467      0.00000     -6.93197         0.001770     -0.000000     -0.000123
     -2.17903     -2.03724    -10.04743         0.001791     -0.000000     -0.000503
     -7.48244      2.03725     -2.40217        -0.001791      0.000000      0.000503
     -5.88936      0.00000     -7.96520        -0.002626      0.000000     -0.004633
     -3.77211      0.00000     -4.48440         0.002626     -0.000000      0.004633
     -5.30867     -2.03724     -1.25770         0.001163     -0.000000     -0.003736
     -4.35280      2.03725    -11.19190        -0.001163      0.000000      0.003736
     -0.95549     -2.03724     -1.81685         0.001574     -0.000000      0.001253
     -8.70598      2.03725    -10.63275        -0.001574      0.000000     -0.001253
     -2.25579     -2.03724     -7.60077         0.001573     -0.000000     -0.000638
     -7.40568      2.03725     -4.84883        -0.001573      0.000000      0.000638
 -----------------------------------------------------------------------------------
    total drift:                               -0.052087     -0.012069     -0.001583
```

The levels, in eV, are:

```
on the mesh  k = 0.0000 0.0000 0.5000  highest filled 3.1690  lowest empty 5.2883
on the mesh  k = 0.0000 0.0000 0.0000  highest filled 3.1517  lowest empty 4.6440
at an edge   k = 0.0000 0.0000 -0.5000  highest filled 3.1691  lowest empty 5.2883
at an edge   k = 0.0000 0.0000 0.0000  highest filled 3.1517  lowest empty 4.6440
```

The gap is 4.6440 − 3.1691 = 1.4749 eV.

At a target of 3.00 GPa the points were:

```
point 1
DAV:  12    -0.208363782420E+03    0.89854E-06   -0.30037E-07  3600   0.943E-03 
   1 F= -.20836378E+03 E0= -.20836378E+03  d E =-.124737E-26
  in kB       28.9056326     25.9301942     29.2712874     -0.0000000     -0.0000000      0.0337688
  largest force 26.7 meV/Å
point 2
DAV:  10    -0.208354310979E+03    0.42477E-06   -0.24122E-07  3600   0.111E-02 
   1 F= -.20835431E+03 E0= -.20835431E+03  d E =-.578553E-27
  in kB       30.1441719     27.6625922     30.6156249     -0.0000000     -0.0000000     -0.2675401
  largest force 8.9 meV/Å
point 3
DAV:   8    -0.208353422809E+03    0.24791E-06   -0.37127E-07  3600   0.149E-02 
   1 F= -.20835342E+03 E0= -.20835342E+03  d E =-.588717E-27
  in kB       30.0542950     27.6675822     30.6673674     -0.0000000     -0.0000000     -0.2133772
  largest force 3.3 meV/Å
```

The last point's cell, positions and forces are:

```
  volume of cell :      393.97
      direct lattice vectors                 reciprocal lattice vectors
    -0.000000013 -4.057983885 -0.000000006    -0.064339292 -0.246427790 -0.031263502
    -7.804675640  2.028991967  0.068683891    -0.127971120  0.000000000  0.017863276
    -1.734252871  2.028991967-12.424052927    -0.000707463  0.000000000 -0.080390279

 POSITION                                       TOTAL-FORCE (eV/Angst)
 -----------------------------------------------------------------------------------
     -6.42636      0.00000    -10.77825        -0.001989      0.000000     -0.001598
     -3.11256      0.00000     -1.57712         0.001989     -0.000000      0.001598
     -1.62309     -2.02899     -4.69296        -0.000524      0.000000     -0.001967
     -7.91583      2.02899     -7.66241         0.000524     -0.000000      0.001967
     -3.23957      0.00000    -11.82210         0.002102     -0.000000     -0.000189
     -6.29935      0.00000     -0.53327        -0.002102      0.000000      0.000189
     -4.68481     -2.02899     -3.60093         0.002329     -0.000000      0.002362
     -4.85410      2.02899     -8.75443        -0.002329      0.000000     -0.002362
     -5.98045      0.00000     -5.47562         0.001567     -0.000000      0.001510
     -3.55847      0.00000     -6.87975        -0.001567      0.000000     -0.001510
     -2.12646     -2.02899     -9.99024         0.000825     -0.000000      0.000849
     -7.41246      2.02899     -2.36512        -0.000825      0.000000     -0.000849
     -5.82610      0.00000     -7.91340        -0.002801      0.000000     -0.001429
     -3.71281      0.00000     -4.44197         0.002801     -0.000000      0.001429
     -5.24029     -2.02899     -1.23310         0.001905     -0.000000      0.001085
     -4.29863      2.02899    -11.12226        -0.001905      0.000000     -0.001085
     -0.95500     -2.02899     -1.80774         0.001326     -0.000000      0.000525
     -8.58392      2.02899    -10.54762        -0.001326      0.000000     -0.000525
     -2.20266     -2.02899     -7.54862         0.000139     -0.000000      0.000273
     -7.33626      2.02899     -4.80675        -0.000139      0.000000     -0.000273
 -----------------------------------------------------------------------------------
    total drift:                               -0.044485     -0.010749     -0.001052
```

The levels, in eV, are:

```
on the mesh  k = 0.0000 0.0000 0.5000  highest filled 3.3324  lowest empty 5.4470
on the mesh  k = 0.0000 0.0000 0.0000  highest filled 3.3125  lowest empty 4.8166
at an edge   k = 0.0000 0.0000 -0.5000  highest filled 3.3324  lowest empty 5.4469
at an edge   k = 0.0000 0.0000 0.0000  highest filled 3.3124  lowest empty 4.8166
```

The gap is 4.8166 − 3.3324 = 1.4842 eV.

At a target of 5.00 GPa the points were:

```
point 1
DAV:  12    -0.208070244412E+03    0.56125E-06   -0.30061E-07  3600   0.111E-02 
   1 F= -.20807024E+03 E0= -.20807024E+03  d E =-.970410E-19
  in kB       48.0188602     45.0397904     48.6759766      0.0000000     -0.0000000      0.1619988
  largest force 59.5 meV/Å
point 2
DAV:  11    -0.208037446675E+03   -0.36238E-06   -0.35489E-07  3600   0.116E-02 
   1 F= -.20803745E+03 E0= -.20803745E+03  d E =-.270504E-22
  in kB       50.1306113     47.7811026     50.4779393     -0.0000000     -0.0000000     -0.1783793
  largest force 15.9 meV/Å
point 3
DAV:   8    -0.208037020620E+03    0.66264E-06   -0.10955E-06  3990   0.268E-02 
   1 F= -.20803702E+03 E0= -.20803702E+03  d E =-.980201E-22
  in kB       50.1499039     47.7375977     50.7849288      0.0000000     -0.0000000     -0.1887915
  largest force 6.1 meV/Å
```

The last point's cell, positions and forces are:

```
  volume of cell :      381.01
      direct lattice vectors                 reciprocal lattice vectors
     0.000000000 -4.028010550  0.000000000    -0.065547786 -0.248261515 -0.031851337
    -7.677619583  2.014005275  0.102066812    -0.130016530  0.000000000  0.017464445
    -1.651966532  2.014005275-12.298298560    -0.001079041 -0.000000000 -0.081167119

 POSITION                                       TOTAL-FORCE (eV/Angst)
 -----------------------------------------------------------------------------------
     -6.27743      0.00000    -10.64692        -0.005690     -0.000000      0.002187
     -3.05214      0.00000     -1.54931         0.005690      0.000000     -0.002187
     -1.57443     -2.01400     -4.64095         0.001780     -0.000000      0.003234
     -7.75515      2.01401     -7.55528        -0.001780      0.000000     -0.003234
     -3.13454      0.00000    -11.69080         0.001678     -0.000000      0.000964
     -6.19503      0.00000     -0.50543        -0.001678      0.000000     -0.000964
     -4.61168     -2.01400     -3.55699         0.002984     -0.000000      0.000486
     -4.71789      2.01401     -8.63924        -0.002984      0.000000     -0.000486
     -5.86170      0.00000     -5.40226         0.000960     -0.000000      0.001479
     -3.46787      0.00000     -6.79397        -0.000960      0.000000     -0.001479
     -2.04277     -2.01400     -9.89058         0.001086     -0.000000      0.000198
     -7.28680      2.01401     -2.30565        -0.001086      0.000000     -0.000198
     -5.72196      0.00000     -7.82523        -0.001690      0.000000      0.000284
     -3.60761      0.00000     -4.37101         0.001690      0.000000     -0.000284
     -5.12105     -2.01400     -1.18869        -0.000111     -0.000000      0.002005
     -4.20852      2.01401    -11.00755         0.000111      0.000000     -0.002005
     -0.95249     -2.01400     -1.79508         0.001787     -0.000000      0.001278
     -8.37708      2.01401    -10.40115        -0.001787      0.000000     -0.001278
     -2.11746     -2.01400     -7.45966        -0.002755     -0.000000      0.000327
     -7.21212      2.01401     -4.73657         0.002755      0.000000     -0.000327
 -----------------------------------------------------------------------------------
    total drift:                               -0.048782     -0.011793     -0.000882
```

The levels, in eV, are:

```
on the mesh  k = 0.0000 0.0000 0.5000  highest filled 3.6338  lowest empty 5.7346
on the mesh  k = 0.0000 0.0000 0.0000  highest filled 3.6099  lowest empty 5.1354
at an edge   k = 0.0000 0.0000 -0.5000  highest filled 3.6337  lowest empty 5.7345
at an edge   k = 0.0000 0.0000 0.0000  highest filled 3.6098  lowest empty 5.1353
```

The gap is 5.1353 − 3.6338 = 1.5015 eV.

Together, the points are:

| pressure (GPa) | volume (Å³/atom) | energy (meV/atom) | a, b, c (Å) | space group | gap (eV) | Na–As (Å) | Na–Se (Å) | Zn–As (Å) | Zn–Se (Å) |
| --- | --- | --- | --- | --- | --- | --- | --- | --- | --- |
| -0.750 | 21.343 | 1.06 | 16.2573, 4.1283, 14.1252 | C2/m | 1.397 | 3.0691 | 3.0589 | 2.4521 | 2.5760 |
| 0.000 | 20.948 | 0.00 | 16.1008, 4.1120, 14.0713 | C2/m | 1.451 | 3.0372 | 3.0310 | 2.4461 | 2.5667 |
| 0.745 | 20.601 | 0.68 | 15.9633, 4.0972, 14.0210 | C2/m | 1.463 | 3.0101 | 3.0064 | 2.4403 | 2.5577 |
| 1.994 | 20.073 | 4.96 | 15.7546, 4.0745, 13.9464 | C2/m | 1.475 | 2.9667 | 2.9697 | 2.4320 | 2.5443 |
| 3.007 | 19.698 | 10.64 | 15.6100, 4.0580, 13.8895 | C2/m | 1.484 | 2.9375 | 2.9427 | 2.4258 | 2.5349 |
| 5.016 | 19.051 | 26.46 | 15.3566, 4.0280, 13.7869 | C2/m | 1.502 | 2.8879 | 2.8950 | 2.4145 | 2.5179 |

By 5.02 GPa the crystal's lengths have changed by -3.11% on average, and its mean bond lengths by -4.92% for Na–As, -4.49% for Na–Se, -1.29% for Zn–As and -1.90% for Zn–Se. The columns of bonds follow the same pairs of atoms at every pressure, those that at rest are within 1.2 times an atom's nearest distance and under 1 Å longer than the sum of the covalent radii, or else under 1.1 times that sum, counting only a cation's distances to anions.

The Birch–Murnaghan equation of third order is P = (3K/2)(x⁷ − x⁵)[1 + (3/4)(K′ − 4)(x² − 1)], with x = (V₀/V)^(1/3). With V₀ held at 20.948 Å³/atom, a fit to 6 points gives K = 42.3 ± 0.2 GPa and K′ = 4.66 ± 0.11, where the error bars are the standard errors of the fit. It returns the pressures -0.758 0.000 0.734 1.995 3.005 5.017 GPa, and misses none by more than 0.011. The same equation fitted to the energies, with V₀ free, gives V₀ = 20.925 Å³/atom, K = 42.3 GPa and K′ = 4.62. A single crystal under pressure has the same stress everywhere, so K should equal Reuss's bound from the elastic tensor, which is 42.2 GPa.

The parabola through the three points nearest to zero pressure gives the gap a slope of +43.4 ± 14.1 meV/GPa. Against the logarithm of the volume the slope, which is the gap's deformation potential, is -1.71 ± 0.34 eV. The error bar is the largest change as further points join the fit.

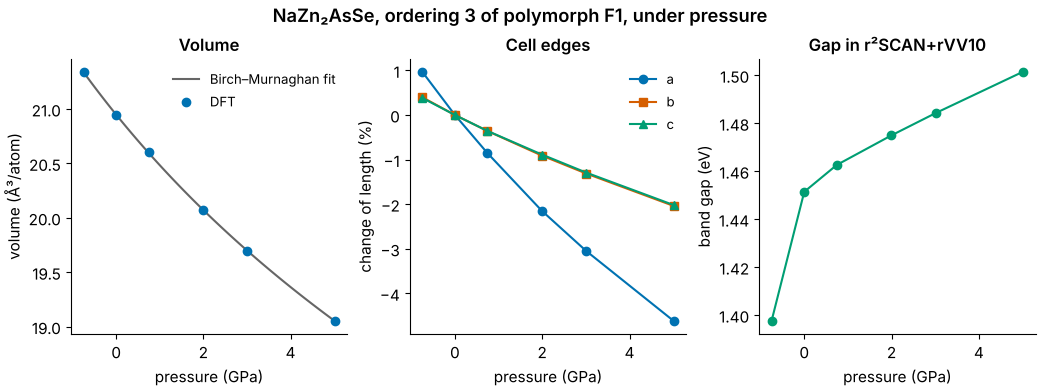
The volume of ordering 3 of polymorph F1 against pressure (left), and the change in its cell's edges (middle) and its gap in DFT (right). That is the conventional C2/m cell of these runs, whose a, b and c at rest are 16.10, 4.11 and 14.07 Å. At 5.02 GPa the volume is 9.1% smaller than at rest.

### As a strained film

The (0 0 1) planes are the lattice's most widely spaced, with the normal (0.00, 0.00, 1.00), and are the one orientation tried for a film. That plane is stretched or squeezed equally in all directions, as a substrate would hold it, with a positive misfit for a stretch, while the atoms, the thickness and the tilt of the cell's third axis relax. The cell is bulk crystal, with no surface or interface.

At a misfit of -3.0% the points were:

```
point 1
DAV:  12    -0.208342670474E+03    0.17734E-06   -0.21280E-07  3600   0.698E-03 
   1 F= -.20834267E+03 E0= -.20834267E+03  d E =-.374104E-22
  in kB       23.7451821     36.6085751     -2.9941434     -0.0000000     -0.0000001     -0.2193118
  largest force 27.5 meV/Å
point 2
DAV:  11    -0.208345086389E+03   -0.65327E-07   -0.32144E-07  3600   0.109E-02 
   1 F= -.20834509E+03 E0= -.20834509E+03  d E =-.103070E-26
  in kB       25.1026039     38.4177916      0.8342985     -0.0000000     -0.0000001     -0.1558691
  largest force 7.8 meV/Å
point 3
DAV:   8    -0.208345187899E+03   -0.66667E-06   -0.29747E-07  3600   0.145E-02 
   1 F= -.20834519E+03 E0= -.20834519E+03  d E =-.357004E-26
  in kB       25.1463752     38.4023434      0.6924833     -0.0000000     -0.0000001     -0.2008761
  largest force 6.5 meV/Å
```

The last point's cell, positions and forces are:

```
  volume of cell :      401.08
      direct lattice vectors                 reciprocal lattice vectors
     0.000000013 -3.988599300  0.000000006    -0.064078674 -0.250714581 -0.029770177
    -7.808909500  1.994299625  0.012918124    -0.128028883 -0.000000000  0.018117014
    -1.821773361  1.994299625-12.874064226    -0.000128467 -0.000000000 -0.077657369

 POSITION                                       TOTAL-FORCE (eV/Angst)
 -----------------------------------------------------------------------------------
     -6.50691      0.00000    -11.20554        -0.001044     -0.000000     -0.001009
     -3.12376      0.00000     -1.65561         0.001044      0.000000      0.001009
     -1.66785     -1.99430     -4.89210         0.004743      0.000000     -0.004506
     -7.96282      1.99430     -7.96905        -0.004743     -0.000000      0.004506
     -3.29415      0.00000    -12.29804        -0.000536     -0.000000      0.000015
     -6.33652      0.00000     -0.56311         0.000536      0.000000     -0.000015
     -4.71505     -1.99430     -3.71609         0.000734      0.000000     -0.000561
     -4.91561      1.99430     -9.14506        -0.000734     -0.000000      0.000561
     -6.00797      0.00000     -5.74812        -0.000064      0.000000      0.002015
     -3.62270      0.00000     -7.11303         0.000064     -0.000000     -0.002015
     -2.22505     -1.99430    -10.31030        -0.000252     -0.000000     -0.001234
     -7.40562      1.99430     -2.55085         0.000252      0.000000      0.001234
     -5.86124      0.00000     -8.22034        -0.001469     -0.000000     -0.000239
     -3.76943      0.00000     -4.64081         0.001469      0.000000      0.000239
     -5.26880     -1.99430     -1.32829        -0.001094     -0.000000     -0.000446
     -4.36187      1.99430    -11.53286         0.001094      0.000000      0.000446
     -0.95957     -1.99430     -1.86703         0.001486      0.000000      0.000627
     -8.67110      1.99430    -10.99411        -0.001486     -0.000000     -0.000627
     -2.26052     -1.99430     -7.84377        -0.001166     -0.000000     -0.001643
     -7.37015      1.99430     -5.01738         0.001166      0.000000      0.001643
 -----------------------------------------------------------------------------------
    total drift:                               -0.056718     -0.013178     -0.002425
```

The levels, in eV, are:

```
on the mesh  k = 0.0000 0.0000 0.5000  highest filled 3.3415  lowest empty 5.3466
on the mesh  k = 0.0000 0.0000 0.0000  highest filled 3.3143  lowest empty 4.6703
at an edge   k = 0.0000 0.0000 -0.5000  highest filled 3.3415  lowest empty 5.3466
at an edge   k = 0.0000 0.0000 0.0000  highest filled 3.3143  lowest empty 4.6703
```

The gap is 4.6703 − 3.3415 = 1.3288 eV.

At a misfit of -1.5% the points were:

```
point 1
DAV:  13    -0.208518627465E+03    0.88006E-07   -0.70547E-08  3600   0.398E-03 
   1 F= -.20851863E+03 E0= -.20851863E+03  d E =-.105029E-30
  in kB       10.6782799     16.0030238     -1.2297965     -0.0000000      0.0000000     -0.2318451
  largest force 14.6 meV/Å
point 2
DAV:  10    -0.208519206782E+03    0.27369E-06   -0.24022E-07  3600   0.965E-03 
   1 F= -.20851921E+03 E0= -.20851921E+03  d E =-.223985E-33
  in kB       11.4739826     16.9097498      0.7394438      0.0000000      0.0000000     -0.2240453
  largest force 6.6 meV/Å
```

The last point's cell, positions and forces are:

```
  volume of cell :      409.95
      direct lattice vectors                 reciprocal lattice vectors
     0.000000000 -4.050278600 -0.000000000    -0.063075501 -0.246896596 -0.029971108
    -7.929665002  2.025139300  0.005591750    -0.126095755 -0.000000000  0.018402931
    -1.862643498  2.025139300-12.762718774    -0.000055247  0.000000000 -0.078345148

 POSITION                                       TOTAL-FORCE (eV/Angst)
 -----------------------------------------------------------------------------------
     -6.61622     -0.00000    -11.11459        -0.001259      0.000000      0.002705
     -3.17607     -0.00000     -1.64253         0.001259     -0.000000     -0.002705
     -1.69077     -2.02514     -4.84285         0.002354     -0.000000     -0.002310
     -8.10152      2.02514     -7.91427        -0.002354      0.000000      0.002310
     -3.37633     -0.00000    -12.17955         0.000439      0.000000     -0.000881
     -6.41596     -0.00000     -0.57757        -0.000439      0.000000      0.000881
     -4.77064     -2.02514     -3.70376         0.001096      0.000000      0.000483
     -5.02164      2.02514     -9.05336        -0.001096     -0.000000     -0.000483
     -6.10986     -0.00000     -5.67803        -0.001094     -0.000000     -0.002182
     -3.68242     -0.00000     -7.07910         0.001094      0.000000      0.002182
     -2.25801     -2.02514    -10.24353        -0.001109      0.000000      0.002279
     -7.53428      2.02514     -2.51360         0.001109     -0.000000     -0.002279
     -5.95052     -0.00000     -8.14695         0.002893     -0.000000      0.001153
     -3.84177     -0.00000     -4.61017        -0.002893      0.000000     -0.001153
     -5.37068     -2.02514     -1.32913         0.004586      0.000000      0.004702
     -4.42161      2.02514    -11.42800        -0.004586     -0.000000     -0.004702
     -0.96268     -2.02514     -1.84727        -0.001751     -0.000000     -0.000502
     -8.82961      2.02514    -10.90985         0.001751      0.000000      0.000502
     -2.31635     -2.02514     -7.77984        -0.000406     -0.000000     -0.000028
     -7.47594      2.02514     -4.97729         0.000406     -0.000000      0.000028
 -----------------------------------------------------------------------------------
    total drift:                               -0.069925      0.016128     -0.002978
```

The levels, in eV, are:

```
on the mesh  k = 0.0000 0.0000 0.5000  highest filled 3.0712  lowest empty 5.1435
on the mesh  k = 0.0000 0.0000 0.0000  highest filled 3.0504  lowest empty 4.4667
at an edge   k = 0.0000 0.0000 -0.5000  highest filled 3.0711  lowest empty 5.1435
at an edge   k = 0.0000 0.0000 0.0000  highest filled 3.0503  lowest empty 4.4667
```

The gap is 4.4667 − 3.0712 = 1.3955 eV.

At a misfit of +1.5% the points were:

```
point 1
DAV:  13    -0.208500464948E+03    0.45996E-06   -0.14036E-07  3600   0.578E-03 
   1 F= -.20850046E+03 E0= -.20850046E+03  d E =-.181425E-35
  in kB       -8.6422623    -18.4229606      2.4548060      0.0000000      0.0000000     -0.4512260
  largest force 28.2 meV/Å
point 2
DAV:  10    -0.208502141980E+03   -0.96760E-06   -0.23083E-07  3600   0.113E-02 
   1 F= -.20850214E+03 E0= -.20850214E+03  d E =-.269819E-25
  in kB       -9.4098658    -19.3107405      0.4814370     -0.0000000     -0.0000000     -0.1290504
  largest force 10.1 meV/Å
point 3
DAV:   8    -0.208502180278E+03    0.23859E-06   -0.72982E-07  3600   0.257E-02 
   1 F= -.20850218E+03 E0= -.20850218E+03  d E =-.124131E-25
  in kB       -9.4318726    -19.3061308      0.5056851      0.0000000      0.0000000     -0.1729754
  largest force 3.2 meV/Å
```

The last point's cell, positions and forces are:

```
  volume of cell :      428.05
      direct lattice vectors                 reciprocal lattice vectors
     0.000000000 -4.173637400  0.000000000    -0.061168346 -0.239599156 -0.030388118
    -8.171179980  2.086818700 -0.006003411    -0.122395228  0.000000000  0.018895742
    -1.937952509  2.086818700-12.552888213     0.000058535  0.000000000 -0.079671978

 POSITION                                       TOTAL-FORCE (eV/Angst)
 -----------------------------------------------------------------------------------
     -6.83380      0.00000    -10.94154        -0.000504     -0.000000      0.000072
     -3.27532      0.00000     -1.61735         0.000504     -0.000000     -0.000072
     -1.73562     -2.08682     -4.75904         0.000400     -0.000000     -0.000317
     -8.37349      2.08682     -7.79985        -0.000400      0.000000      0.000317
     -3.52328      0.00000    -11.96542        -0.000644     -0.000000     -0.000929
     -6.58583      0.00000     -0.59347         0.000644      0.000000      0.000929
     -4.88482     -2.08682     -3.66305         0.002167     -0.000000      0.002360
     -5.22430      2.08682     -8.89584        -0.002167      0.000000     -0.002360
     -6.31153      0.00000     -5.55607         0.000081     -0.000000     -0.000222
     -3.79759      0.00000     -7.00282        -0.000081      0.000000      0.000222
     -2.33014     -2.08682    -10.10639        -0.002000      0.000000     -0.000698
     -7.77898      2.08682     -2.45250         0.002000     -0.000000      0.000698
     -6.10859      0.00000     -8.01766         0.000152      0.000000      0.001113
     -4.00053      0.00000     -4.54123        -0.000152     -0.000000     -0.001113
     -5.57857     -2.08682     -1.31542        -0.000049      0.000000      0.000735
     -4.53055      2.08682    -11.24348         0.000049     -0.000000     -0.000735
     -0.95506     -2.08682     -1.81918         0.001147     -0.000000     -0.000621
     -9.15406      2.08682    -10.73971        -0.001147      0.000000      0.000621
     -2.42969     -2.08682     -7.64941         0.000270     -0.000000      0.000231
     -7.67943      2.08682     -4.90948        -0.000270      0.000000     -0.000231
 -----------------------------------------------------------------------------------
    total drift:                               -0.055534     -0.012628     -0.002384
```

The levels, in eV, are:

```
on the mesh  k = 0.0000 0.0000 0.5000  highest filled 2.5774  lowest empty 4.7007
on the mesh  k = 0.0000 0.0000 0.0000  highest filled 2.5707  lowest empty 4.0243
at an edge   k = 0.0000 0.0000 -0.5000  highest filled 2.5774  lowest empty 4.7006
at an edge   k = 0.0000 0.0000 0.0000  highest filled 2.5707  lowest empty 4.0243
```

The gap is 4.0243 − 2.5774 = 1.4469 eV.

At a misfit of +3.0% the points were:

```
point 1
DAV:  12    -0.208337532047E+03    0.63443E-06   -0.22376E-07  3600   0.837E-03 
   1 F= -.20833753E+03 E0= -.20833753E+03  d E =-.325195E-18
  in kB      -15.4567399    -32.6073799      4.3766075     -0.0000001     -0.0000001     -0.3757410
  largest force 38.6 meV/Å
point 2
DAV:  11    -0.208341782703E+03   -0.39774E-06   -0.24203E-07  3600   0.119E-02 
   1 F= -.20834178E+03 E0= -.20834178E+03  d E =-.228719E-34
  in kB      -17.0563526    -34.1946943      0.1712092     -0.0000001     -0.0000001     -0.1578500
  largest force 15.9 meV/Å
point 3
DAV:   9    -0.208342230290E+03    0.60810E-06   -0.40039E-07  3600   0.126E-02 
   1 F= -.20834223E+03 E0= -.20834223E+03  d E =-.611679E-33
  in kB      -17.0653389    -34.1256180      0.3262957     -0.0000001     -0.0000001     -0.1873886
  largest force 12.3 meV/Å
point 4
DAV:   9    -0.208342262747E+03    0.47930E-06   -0.14449E-07  3600   0.454E-03 
   1 F= -.20834226E+03 E0= -.20834226E+03  d E =-.133625E-32
  in kB      -16.9541169    -34.0355224      0.6836803     -0.0000001     -0.0000001     -0.1823239
  largest force 6.6 meV/Å
```

The last point's cell, positions and forces are:

```
  volume of cell :      437.04
      direct lattice vectors                 reciprocal lattice vectors
    -0.000000013 -4.235316700 -0.000000007    -0.060255516 -0.236109852 -0.030607603
    -8.291939357  2.117658375 -0.011922565    -0.120626570  0.000000000  0.019140528
    -1.975118529  2.117658375-12.447502776     0.000115540  0.000000000 -0.080355733

 POSITION                                       TOTAL-FORCE (eV/Angst)
 -----------------------------------------------------------------------------------
     -6.94097      0.00000    -10.85767         0.004667     -0.000000     -0.004720
     -3.32607      0.00000     -1.60176        -0.004667      0.000000      0.004720
     -1.75518     -2.11766     -4.71221        -0.000105      0.000000     -0.000932
     -8.51186      2.11766     -7.74721         0.000105     -0.000000      0.000932
     -3.58979      0.00000    -11.85956         0.001463     -0.000000     -0.000436
     -6.67725      0.00000     -0.59987        -0.001463      0.000000      0.000436
     -4.94777     -2.11766     -3.63944        -0.000083     -0.000000      0.001433
     -5.31928      2.11766     -8.81999         0.000083      0.000000     -0.001433
     -6.40999      0.00000     -5.49969         0.000555      0.000000     -0.001434
     -3.85706      0.00000     -6.95974        -0.000555     -0.000000      0.001434
     -2.36820     -2.11766    -10.03233        -0.000227     -0.000000      0.001264
     -7.89884      2.11766     -2.42709         0.000227      0.000000     -0.001264
     -6.18353      0.00000     -7.95730         0.000966     -0.000000      0.001170
     -4.08351      0.00000     -4.50213        -0.000966      0.000000     -0.001170
     -5.68649     -2.11766     -1.30583         0.000087     -0.000000      0.000988
     -4.58055      2.11766    -11.15360        -0.000087      0.000000     -0.000988
     -0.94607     -2.11766     -1.80691        -0.001295      0.000000     -0.000216
     -9.32097      2.11766    -10.65252         0.001295     -0.000000      0.000216
     -2.48921     -2.11766     -7.57924        -0.000414      0.000000     -0.000315
     -7.77784      2.11766     -4.88019         0.000414     -0.000000      0.000315
 -----------------------------------------------------------------------------------
    total drift:                               -0.063455     -0.014304     -0.002503
```

The levels, in eV, are:

```
on the mesh  k = 0.0000 0.0000 0.0000  highest filled 2.4141  lowest empty 3.7821
at an edge   k = 0.0000 0.0000 -0.5000  highest filled 2.3566  lowest empty 4.4470
at an edge   k = 0.0000 0.0000 0.0000  highest filled 2.4140  lowest empty 3.7821
```

The gap is 3.7821 − 2.4141 = 1.3680 eV.

The stress that the unstrained cell keeps does work on any strain, which would favour one sign. So the strain energy is the energy less V₀ σ₀:ε, where ε is the whole strain of the relaxed cell. Together, the points are:

| misfit (%) | energy (meV/atom) | strain energy (meV/atom) | from the elastic tensor (meV/atom) | mean tension in the plane (GPa) | strain along the normal (%) | space group | gap (eV) |
| --- | --- | --- | --- | --- | --- | --- | --- |
| -3.0 | 11.05 | 12.20 | 11.16 | -3.299 | 1.75 | C2/m | 1.329 |
| -1.5 | 2.35 | 2.92 | 2.79 | -1.541 | 0.85 | C2/m | 1.395 |
| 0.0 | 0.00 | 0.00 | 0.00 | 0.000 | 0.00 | C2/m | 1.451 |
| 1.5 | 3.20 | 2.63 | 2.79 | 1.315 | -0.83 | C2/m | 1.447 |
| 3.0 | 11.20 | 10.06 | 11.16 | 2.427 | -1.67 | C2/m | 1.368 |

The elastic tensor gives this plane a biaxial modulus M of 94.8 GPa, an energy of M e² per volume, and a strain along the normal of -0.56 e. The strain energies depart from that as the response stops being linear.

A strain can split a band edge or change which band it is, so the gap's slope is given for each side, from the unstrained point and the nearest other. For each 1% by which the misfit rises it is +37 ± 4 meV when squeezed and -3 ± 25 meV when stretched. The error bar is the change when the further point is used instead.

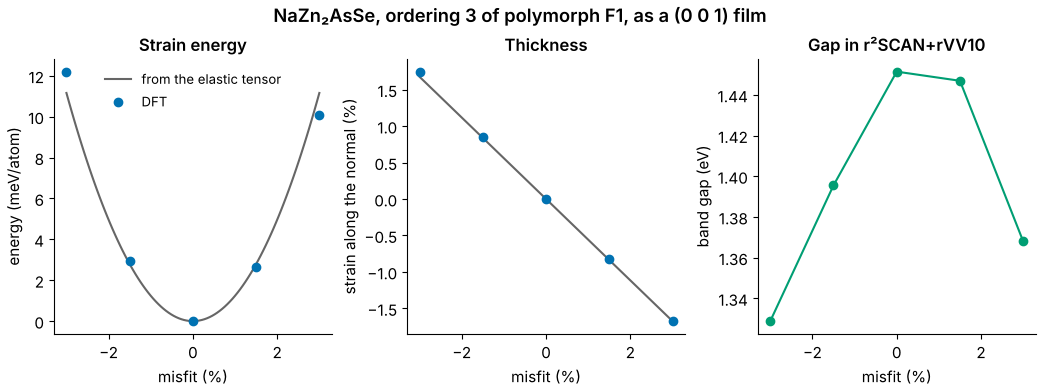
The strain energy of ordering 3 of polymorph F1 when its (0 0 1) plane is stretched or squeezed equally in all directions (left), and its strain along the normal (middle) and its gap in DFT (right). The grey lines are what the elastic tensor predicts.

### The polymorph's average

This polymorph has several orderings. The values are means over 3 of them, weighted by their shares at 300 K: ordering 1, S4, 10 atoms in P-3m1, standing for 60% of the weight; ordering 2, S2, 5 atoms in P3m1, standing for 13% of the weight; ordering 3, F1-1, 20 atoms in C2/m, standing for 12% of the weight. Those shares are scaled to add to one, so the other orderings are not covered, and a mean's error bar is the same mean of their bars.

| ordering | share | K (GPa) | K′ | gap's slope (meV/GPa) | deformation potential (eV) |
| --- | --- | --- | --- | --- | --- |
| 1 | 0.597 | 42.5 | 4.78 | 26.2 | -1.15 |
| 2 | 0.135 | 42.4 | 4.19 | 18.6 | -0.78 |
| 3 | 0.116 | 42.3 | 4.66 | 43.4 | -1.71 |
| mean |  | 42.4 ± 0.5 | 4.67 ± 0.30 | 27.4 ± 3.9 | -1.17 ± 0.12 |
| spread |  | 0.1 | 0.21 | 6.9 | 0.26 |

### How far to trust it

The error bars are those of the fits, and leave out the functional's error and the effect of temperature. These runs follow this polymorph alone, in its own cell and symmetry, so they would miss most transitions. These gaps are those of r²SCAN+rVV10, which are usually too small, so their changes mean more than their sizes.

## Ideal strength of NaZn2AsSe, polymorph F1

The ideal strength is the highest stress that a perfect crystal bears before it gives way. A real one fails at its flaws far sooner, but the ideal strength sets the limit, and shows which bonds go first and whether shear or tension is the easier way to fail.

This polymorph has several orderings, and the values are for one of them: ordering 1, S4, 10 atoms in P-3m1, standing for 60% of the weight at 300 K.

The settings and the unstrained structure are those of the elastic constants: VASP with plane waves up to 600 eV and r²SCAN+rVV10, in a cell of 10 atoms with a 7×7×2 k-mesh. There is no spin polarisation or spin–orbit coupling. A load is applied in steps, each to the last one's relaxed cell. One strain is imposed, and the other five and the atoms relax until those stresses match the unstrained cell's, to forces under 10 meV/Å, or 20 after eight points. A relaxation starts from a guess in the open learned potential PET-OMat, where that stays near the start. That guess could break a bond too soon, so where the stress falls by over 3% straight after its highest, the step is done again without it. A load ends once its stress has fallen by about 2% from its highest, or after twelve steps, or at a step that doesn't settle. So only the first peak is found, which may be a slip or a change of structure rather than a fracture. The first pull is across the most widely spaced planes. The shear slides the most widely spaced planes along their shortest repeat, in one sense only. The cell keeps whatever symmetry the load leaves it, so a weaker way of failing that breaks that symmetry, or needs a larger cell, would be missed. The numbers of k-points and of points in the Fourier grids stay as they were, so along a stretch the k-mesh gets finer and the grids coarser.

For each point the listings have VASP's last cycle, its energy in eV and its stress, and then the largest force. The stress is in kbar, in the order xx, yy, zz, xy, yz, zx, and is positive in compression. In the tables it is multiplied by −0.1 and resolved on the load. It is the true stress, and the strain is the engineering one. Normal stresses first have the finite basis's offset taken off, which is 0.010 GPa, with tension positive, times the unstrained volume over the cell's own. The unstrained cell keeps a stress of 0.221 0.221 -0.109 0.000 0.000 0.000 GPa, with tension positive and in the order xx, yy, zz, yz, xz, xy. Indices are the conventional cell's, and Cartesian directions refer to the frame that has x along a and z along c. The unstrained cell's last point was:

```
DAV:   8    -0.104295406678E+03    0.10729E-06   -0.37007E-07  1408   0.133E-02 
   1 F= -.10429541E+03 E0= -.10429541E+03  d E =-.531724E-15
  in kB       -2.3174743     -2.3174743      0.9864932      0.0000000      0.0000000      0.0000000
```

Gaps are followed on the k-mesh alone, whose points are in the calculated cell's reciprocal vectors, so the true one may be smaller.

The levels, in eV, are:

```
on the mesh  k = 0.0000 0.0000 0.0000  highest filled 3.0401  lowest empty 3.8899
```

The gap is 3.8899 − 3.0401 = 0.8498 eV.

### The pull along [0 0 1]

In Cartesian axes the pull is along (0.00, 0.00, 1.00). Each step adds a strain of 3% to the last cell. At step 9 the stress fell when the relaxation started from the guess, so that run is set aside, and from that step on the listings are of runs without one.

Step 1:

```
point 1
DAV:  13    -0.104271043800E+03    0.28552E-06   -0.13198E-07  1392   0.127E-02 
   1 F= -.10427104E+03 E0= -.10427104E+03  d E =-.243118E-31
  in kB       -0.9991464     -0.9991464    -14.3475104     -0.0000000      0.0000000     -0.0000000
  largest force 18.1 meV/Å
point 2
DAV:  14    -0.104270604475E+03    0.15110E-06   -0.82528E-07  1584   0.151E-02 
   1 F= -.10427060E+03 E0= -.10427060E+03  d E =-.145814E-29
  in kB       -2.9400817     -2.9400817    -14.9011510      0.0000000     -0.0000000      0.0000000
  largest force 5.5 meV/Å
point 3
DAV:  16    -0.104270818560E+03    0.25099E-06   -0.48072E-07  1416   0.209E-02 
   1 F= -.10427082E+03 E0= -.10427082E+03  d E =-.202287E-28
  in kB       -1.8166829     -1.8166829    -14.1379515     -0.0000000      0.0000000     -0.0000000
  largest force 2.1 meV/Å
point 4
DAV:  19    -0.104270723057E+03   -0.42688E-06   -0.93312E-08  1304   0.557E-03 
   1 F= -.10427072E+03 E0= -.10427072E+03  d E =-.950162E-29
  in kB       -2.1635991     -2.1635991    -14.2919308     -0.0000000      0.0000000      0.0000000
  largest force 0.6 meV/Å
```

The last point's cell, positions and forces are:

```
  volume of cell :      215.63
      direct lattice vectors                 reciprocal lattice vectors
     4.088580101 -0.000000000  0.000000000     0.244583688  0.141210458  0.000000000
    -2.044290051  3.540814233  0.000000000     0.000000000  0.282420916  0.000000000
     0.000000000  0.000000000 14.894884600     0.000000000  0.000000000  0.067137143

 POSITION                                       TOTAL-FORCE (eV/Angst)
 -----------------------------------------------------------------------------------
      0.00000      0.00000      0.00000        -0.000000      0.000000      0.000000
      0.00000      0.00000      7.44744        -0.000000      0.000000      0.000000
      2.04429      1.18027     10.38734         0.000000     -0.000000     -0.000301
      0.00000      2.36054     12.52899        -0.000000      0.000000      0.000625
      2.04429      1.18027      2.36589        -0.000000      0.000000     -0.000625
      0.00000      2.36054      4.50755         0.000000      0.000000      0.000301
      2.04429      1.18027     12.87030         0.000000     -0.000000     -0.000118
      0.00000      2.36054      2.02458        -0.000000      0.000000      0.000118
      0.00000      2.36054      9.39851        -0.000000     -0.000000     -0.000029
      2.04429      1.18027      5.49637        -0.000000      0.000000      0.000029
 -----------------------------------------------------------------------------------
    total drift:                               -0.000000      0.000000     -0.000000
```

The levels, in eV, are:

```
on the mesh  k = 0.0000 0.0000 0.0000  highest filled 2.9099  lowest empty 3.7248
```

The gap is 3.7248 − 2.9099 = 0.8149 eV.

Step 2:

```
point 1
DAV:  13    -0.104184974998E+03   -0.13210E-06   -0.18958E-07  1408   0.196E-02 
   1 F= -.10418497E+03 E0= -.10418497E+03  d E =-.543916E-12
  in kB       -0.9103041     -0.9103041    -28.7813873      0.0000000      0.0000000     -0.0000000
  largest force 5.9 meV/Å
point 2
DAV:  12    -0.104184596005E+03    0.10142E-06   -0.32093E-06  2208   0.404E-02 
   1 F= -.10418460E+03 E0= -.10418460E+03  d E =-.221779E-11
  in kB       -1.2185568     -1.2185568    -27.7937562      0.0000000      0.0000000     -0.0000000
  largest force 2.6 meV/Å
point 3
DAV:  13    -0.104179803112E+03   -0.14324E-06   -0.82658E-07  1608   0.165E-02 
   1 F= -.10417980E+03 E0= -.10417980E+03  d E =-.189530E-14
  in kB       -6.6543567     -6.6543567    -28.9688278      0.0000000     -0.0000000      0.0000000
  largest force 20.6 meV/Å
point 4
DAV:  16    -0.104184081413E+03    0.19466E-06   -0.64841E-07  1608   0.105E-02 
   1 F= -.10418408E+03 E0= -.10418408E+03  d E =-.116927E-11
  in kB       -2.9197299     -2.9197299    -28.6715587     -0.0000000      0.0000000     -0.0000000
  largest force 2.1 meV/Å
point 5
DAV:  18    -0.104184291450E+03    0.30076E-06   -0.19411E-07  1336   0.833E-03 
   1 F= -.10418429E+03 E0= -.10418429E+03  d E =-.140996E-11
  in kB       -2.9828079     -2.9828079    -29.0368500      0.0000000      0.0000000      0.0000000
  largest force 0.6 meV/Å
point 6
DAV:  15    -0.104184981475E+03    0.41401E-06   -0.33938E-07  1336   0.915E-03 
   1 F= -.10418498E+03 E0= -.10418498E+03  d E =-.576608E-35
  in kB        0.7567368      0.7567368    -28.8869822      0.0000000      0.0000000     -0.0000000
  largest force 13.4 meV/Å
point 7
DAV:  15    -0.104184657741E+03    0.11790E-06   -0.16120E-07  1368   0.447E-03 
   1 F= -.10418466E+03 E0= -.10418466E+03  d E =-.328151E-11
  in kB       -2.3972203     -2.3972203    -29.1186302      0.0000000      0.0000000     -0.0000000
  largest force 0.7 meV/Å
```

The last point's cell, positions and forces are:

```
  volume of cell :      221.10
      direct lattice vectors                 reciprocal lattice vectors
     4.079354250  0.000000029  0.000000000     0.245136837  0.141529821  0.000000000
    -2.039677150  3.532824397  0.000000000    -0.000000002  0.283059638  0.000000000
     0.000000000  0.000000000 15.341731100     0.000000000  0.000000000  0.065181693

 POSITION                                       TOTAL-FORCE (eV/Angst)
 -----------------------------------------------------------------------------------
      0.00000      0.00000      0.00000        -0.000000     -0.000000      0.000000
      0.00000      0.00000      7.67087        -0.000000     -0.000000      0.000000
      2.03968      1.17761     10.71602        -0.000000     -0.000000      0.000088
     -0.00000      2.35522     12.91357        -0.000000      0.000000     -0.000743
      2.03968      1.17761      2.42816         0.000000     -0.000000      0.000743
     -0.00000      2.35522      4.62571         0.000000     -0.000000     -0.000088
      2.03968      1.17761     13.22350        -0.000000      0.000000      0.000440
     -0.00000      2.35522      2.11823         0.000000     -0.000000     -0.000440
     -0.00000      2.35522      9.71329        -0.000000      0.000000     -0.000210
      2.03968      1.17761      5.62844        -0.000000     -0.000000      0.000210
 -----------------------------------------------------------------------------------
    total drift:                               -0.000000      0.000000     -0.000000
```

The levels, in eV, are:

```
on the mesh  k = 0.0000 0.0000 0.0000  highest filled 2.7781  lowest empty 3.5237
```

The gap is 3.5237 − 2.7781 = 0.7456 eV.

Step 3:

```
point 1
DAV:  13    -0.104039507902E+03    0.28841E-06   -0.10148E-07  1408   0.141E-02 
   1 F= -.10403951E+03 E0= -.10403951E+03  d E =-.633476E-34
  in kB       -0.8289153     -0.8289153    -41.9454122      0.0000000      0.0000000     -0.0000000
  largest force 5.9 meV/Å
point 2
DAV:  14    -0.104039100882E+03    0.14171E-06   -0.17284E-06  2064   0.173E-02 
   1 F= -.10403910E+03 E0= -.10403910E+03  d E =-.238007E-34
  in kB       -2.5938563     -2.5938563    -42.3057562      0.0000000      0.0000000     -0.0000000
  largest force 0.8 meV/Å
```

The last point's cell, positions and forces are:

```
  volume of cell :      227.03
      direct lattice vectors                 reciprocal lattice vectors
     4.073086551  0.000000000  0.000000000     0.245514056  0.141747606  0.000000000
    -2.036543276  3.527396425  0.000000000     0.000000000  0.283495213  0.000000000
     0.000000000  0.000000000 15.801983000     0.000000000  0.000000000  0.063283197

 POSITION                                       TOTAL-FORCE (eV/Angst)
 -----------------------------------------------------------------------------------
      0.00000      0.00000      0.00000         0.000000      0.000000     -0.000000
      0.00000      0.00000      7.90099         0.000000      0.000000     -0.000000
      2.03654      1.17580     11.04982         0.000000      0.000000      0.000584
      0.00000      2.35160     13.30005         0.000000      0.000000     -0.000777
      2.03654      1.17580      2.50193         0.000000     -0.000000      0.000777
      0.00000      2.35160      4.75217        -0.000000     -0.000000     -0.000584
      2.03654      1.17580     13.58216         0.000000      0.000000     -0.000591
      0.00000      2.35160      2.21982        -0.000000      0.000000      0.000591
      0.00000      2.35160     10.03552         0.000000      0.000000     -0.000600
      2.03654      1.17580      5.76646         0.000000     -0.000000      0.000600
 -----------------------------------------------------------------------------------
    total drift:                                0.000000      0.000000     -0.000000
```

The levels, in eV, are:

```
on the mesh  k = 0.0000 0.0000 0.0000  highest filled 2.6558  lowest empty 3.2845
```

The gap is 3.2845 − 2.6558 = 0.6287 eV.

Step 4:

```
point 1
DAV:  12    -0.103836258569E+03    0.20213E-06   -0.32367E-07  1408   0.134E-02 
   1 F= -.10383626E+03 E0= -.10383626E+03  d E =-.609954E-21
  in kB       -0.9623335     -0.9623335    -53.9324038     -0.0000000      0.0000000      0.0000000
  largest force 4.9 meV/Å
point 2
DAV:  14    -0.103835757514E+03    0.22467E-06   -0.78058E-07  1536   0.177E-02 
   1 F= -.10383576E+03 E0= -.10383576E+03  d E =-.809140E-21
  in kB       -2.6174416     -2.6174416    -54.1289532     -0.0000000     -0.0000000     -0.0000000
  largest force 1.4 meV/Å
```

The last point's cell, positions and forces are:

```
  volume of cell :      233.42
      direct lattice vectors                 reciprocal lattice vectors
     4.069366084  0.000000000  0.000000000     0.245738520  0.141877201  0.000000000
    -2.034683042  3.524174406  0.000000000    -0.000000000  0.283754402  0.000000000
     0.000000000  0.000000000 16.276042500     0.000000000  0.000000000  0.061439997

 POSITION                                       TOTAL-FORCE (eV/Angst)
 -----------------------------------------------------------------------------------
      0.00000      0.00000      0.00000        -0.000000      0.000000      0.000000
      0.00000      0.00000      8.13802        -0.000000      0.000000      0.000000
      2.03468      1.17472     11.38851         0.000000      0.000000      0.000125
      0.00000      2.34945     13.69963         0.000000      0.000000     -0.001407
      2.03468      1.17472      2.57642         0.000000     -0.000000      0.001407
      0.00000      2.34945      4.88754        -0.000000      0.000000     -0.000125
      2.03468      1.17472     13.94644        -0.000000      0.000000      0.000970
      0.00000      2.34945      2.32960         0.000000     -0.000000     -0.000970
      0.00000      2.34945     10.36610        -0.000000      0.000000     -0.000731
      2.03468      1.17472      5.90995        -0.000000      0.000000      0.000731
 -----------------------------------------------------------------------------------
    total drift:                               -0.000000      0.000000     -0.000000
```

The levels, in eV, are:

```
on the mesh  k = 0.0000 0.0000 0.0000  highest filled 2.5373  lowest empty 3.0137
```

The gap is 3.0137 − 2.5373 = 0.4764 eV.

Step 5:

```
point 1
DAV:  13    -0.103578277702E+03    0.33736E-06   -0.18618E-07  1408   0.143E-02 
   1 F= -.10357828E+03 E0= -.10357828E+03  d E =-.281290E-11
  in kB       -1.2172621     -1.2172621    -64.4314346      0.0000000     -0.0000000      0.0000000
  largest force 10.9 meV/Å
point 2
DAV:  10    -0.103578018914E+03   -0.53993E-07   -0.82008E-08  1408   0.403E-03 
   1 F= -.10357802E+03 E0= -.10357802E+03  d E =-.144226E-11
  in kB       -2.2715559     -2.2715559    -64.5882693      0.0000000      0.0000000      0.0000000
  largest force 5.2 meV/Å
```

The last point's cell, positions and forces are:

```
  volume of cell :      240.14
      direct lattice vectors                 reciprocal lattice vectors
     4.066964952  0.000000000  0.000000000     0.245883604  0.141960965  0.000000000
    -2.033482476  3.522094965  0.000000000    -0.000000000  0.283921930  0.000000000
     0.000000000  0.000000000 16.764323800     0.000000000  0.000000000  0.059650482

 POSITION                                       TOTAL-FORCE (eV/Angst)
 -----------------------------------------------------------------------------------
      0.00000      0.00000      0.00000        -0.000000      0.000000      0.000000
      0.00000      0.00000      8.38216        -0.000000      0.000000      0.000000
      2.03348      1.17403     11.73820         0.000000      0.000000     -0.000931
      0.00000      2.34806     14.12381         0.000000     -0.000000     -0.005181
      2.03348      1.17403      2.64052        -0.000000      0.000000      0.005181
      0.00000      2.34806      5.02612        -0.000000      0.000000      0.000931
      2.03348      1.17403     14.32291         0.000000     -0.000000      0.000826
      0.00000      2.34806      2.44141        -0.000000      0.000000     -0.000826
      0.00000      2.34806     10.70991        -0.000000      0.000000      0.001405
      2.03348      1.17403      6.05442        -0.000000      0.000000     -0.001405
 -----------------------------------------------------------------------------------
    total drift:                                0.000000     -0.000000     -0.000000
```

The levels, in eV, are:

```
on the mesh  k = 0.0000 0.0000 0.0000  highest filled 2.4232  lowest empty 2.7200
```

The gap is 2.7200 − 2.4232 = 0.2968 eV.

Step 6:

```
point 1
DAV:  11    -0.103268019577E+03    0.46011E-07   -0.57967E-07  1440   0.183E-02
   1 F= -.10326802E+03 E0= -.10326796E+03  d E =-.118440E-03
  in kB      -0.93343    -0.93343   -73.19040     0.00000     0.00000    -0.00000
  largest force 13.0 meV/Å
point 2
DAV:   9    -0.103268150307E+03   -0.75197E-07   -0.15785E-07  1408   0.896E-03
   1 F= -.10326815E+03 E0= -.10326809E+03  d E =-.115532E-03
  in kB      -2.18162    -2.18162   -73.57076    -0.00000     0.00000     0.00000
  largest force 6.5 meV/Å
point 3
DAV:   9    -0.103267957237E+03   -0.23585E-07   -0.16976E-07  1408   0.199E-02
   1 F= -.10326796E+03 E0= -.10326788E+03  d E =-.158952E-03
  in kB      -2.49706    -2.49706   -73.39469     0.00000     0.00000     0.00000
  largest force 18.1 meV/Å
point 4
DAV:   7    -0.103268215189E+03    0.46244E-06   -0.26659E-06  2208   0.184E-02
   1 F= -.10326822E+03 E0= -.10326815E+03  d E =-.129412E-03
  in kB      -2.50581    -2.50581   -73.52814     0.00000     0.00000     0.00000
  largest force 6.7 meV/Å
point 5
DAV:   9    -0.103267825829E+03    0.36337E-06   -0.61180E-07  1648   0.342E-02
   1 F= -.10326783E+03 E0= -.10326773E+03  d E =-.196923E-03
  in kB      -1.98735    -1.98735   -72.95629     0.00000     0.00000     0.00000
  largest force 20.1 meV/Å
point 6
DAV:   6    -0.103268324600E+03    0.11738E-06   -0.39226E-06  2200   0.190E-02
   1 F= -.10326832E+03 E0= -.10326825E+03  d E =-.143919E-03
  in kB      -2.11659    -2.11659   -73.24409     0.00000     0.00000    -0.00000
  largest force 2.2 meV/Å
```

The last point's cell, positions and forces are:

```
  volume of cell :      247.26
      direct lattice vectors                 reciprocal lattice vectors
     4.066334876 -0.000000029  0.000000000     0.245921705  0.141982960 -0.000000000
    -2.033167413  3.521549317  0.000000000     0.000000002  0.283965924 -0.000000000
     0.000000000  0.000000000 17.267253500    -0.000000000 -0.000000000  0.057913090

 POSITION                                       TOTAL-FORCE (eV/Angst)
 -----------------------------------------------------------------------------------
      0.00000      0.00000      0.00000         0.000000     -0.000000      0.000000
      0.00000      0.00000      8.63363         0.000000     -0.000000      0.000000
      2.03317      1.17385     12.09049         0.000000     -0.000000     -0.001191
      0.00000      2.34770     14.52832        -0.000000     -0.000000     -0.002205
      2.03317      1.17385      2.73893         0.000000      0.000000      0.002205
      0.00000      2.34770      5.17677        -0.000000      0.000000      0.001191
      2.03317      1.17385     14.69940         0.000000     -0.000000     -0.000314
      0.00000      2.34770      2.56786        -0.000000      0.000000      0.000314
      0.00000      2.34770     11.05777         0.000000     -0.000000     -0.000736
      2.03317      1.17385      6.20948         0.000000     -0.000000      0.000736
 -----------------------------------------------------------------------------------
    total drift:                               -0.000000      0.000000     -0.000000
```

The levels, in eV, are:

```
on the mesh  k = 0.0000 0.0000 0.0000  highest filled 2.3322  lowest empty 2.4062
```

The gap is 2.4062 − 2.3322 = 0.0740 eV.

Step 7:

```
point 1
DAV:  12    -0.102914211557E+03    0.55021E-07   -0.11433E-07  1408   0.114E-02
   1 F= -.10291421E+03 E0= -.10291389E+03  d E =-.653046E-03
  in kB      -1.37744    -1.37744   -79.88050     0.00000     0.00000     0.00000
  largest force 23.9 meV/Å
point 2
DAV:   9    -0.102914441797E+03   -0.46098E-06   -0.30075E-07  1408   0.103E-02
   1 F= -.10291444E+03 E0= -.10291412E+03  d E =-.651139E-03
  in kB      -2.31691    -2.31691   -80.47581     0.00000    -0.00000     0.00000
  largest force 3.8 meV/Å
```

The last point's cell, positions and forces are:

```
  volume of cell :      254.71
      direct lattice vectors                 reciprocal lattice vectors
     4.066541124  0.000000000  0.000000000     0.245909231  0.141975761 -0.000000000
    -2.033270562  3.521727919  0.000000000    -0.000000000  0.283951521  0.000000000
     0.000000000  0.000000000 17.785271100     0.000000000 -0.000000000  0.056226301

 POSITION                                       TOTAL-FORCE (eV/Angst)
 -----------------------------------------------------------------------------------
      0.00000      0.00000      0.00000        -0.000000     -0.000000      0.000000
      0.00000      0.00000      8.89264        -0.000000     -0.000000      0.000000
      2.03327      1.17391     12.44622         0.000000     -0.000000     -0.000281
      0.00000      2.34782     14.94794         0.000000     -0.000000     -0.002421
      2.03327      1.17391      2.83733        -0.000000      0.000000      0.002421
      0.00000      2.34782      5.33905        -0.000000      0.000000      0.000281
      2.03327      1.17391     15.08346        -0.000000      0.000000     -0.003819
      0.00000      2.34782      2.70181         0.000000     -0.000000      0.003819
      0.00000      2.34782     11.41395         0.000000     -0.000000      0.003481
      2.03327      1.17391      6.37132        -0.000000      0.000000     -0.003481
 -----------------------------------------------------------------------------------
    total drift:                               -0.000000      0.000000     -0.000000
```

Its bands cross the Fermi level, so it has no gap.

Step 8:

```
point 1
DAV:  11    -0.102516998884E+03   -0.37664E-07   -0.14244E-06  1776   0.579E-02
   1 F= -.10251700E+03 E0= -.10251665E+03  d E =-.688308E-03
  in kB       0.01407     0.01407   -84.84972     0.00000     0.00000    -0.00000
  largest force 22.5 meV/Å
point 2
DAV:  10    -0.102517290170E+03    0.37339E-06   -0.13343E-06  1848   0.315E-02
   1 F= -.10251729E+03 E0= -.10251695E+03  d E =-.676270E-03
  in kB      -3.48460    -3.48460   -85.70791     0.00000     0.00000    -0.00000
  largest force 28.9 meV/Å
point 3
DAV:  10    -0.102518407088E+03    0.44637E-06   -0.13692E-06  1936   0.280E-02
   1 F= -.10251841E+03 E0= -.10251807E+03  d E =-.680958E-03
  in kB      -2.77742    -2.77742   -85.96759    -0.00000     0.00000    -0.00000
  largest force 14.8 meV/Å
point 4
DAV:   9    -0.102519030710E+03   -0.36431E-07   -0.15905E-07  1384   0.133E-02
   1 F= -.10251903E+03 E0= -.10251869E+03  d E =-.682332E-03
  in kB      -1.95944    -1.95944   -85.51603    -0.00000     0.00000     0.00000
  largest force 7.4 meV/Å
point 5
DAV:  10    -0.102519026392E+03   -0.19999E-06   -0.23841E-07  1352   0.654E-03
   1 F= -.10251903E+03 E0= -.10251869E+03  d E =-.681115E-03
  in kB      -2.14963    -2.14963   -85.54419     0.00000     0.00000     0.00000
  largest force 3.6 meV/Å
```

The last point's cell, positions and forces are:

```
  volume of cell :      262.61
      direct lattice vectors                 reciprocal lattice vectors
     4.068573259  0.000000000  0.000000000     0.245786406  0.141904848 -0.000000000
    -2.034286630  3.523487800  0.000000000     0.000000000  0.283809696  0.000000000
     0.000000000  0.000000000 18.318829200     0.000000000 -0.000000000  0.054588642

 POSITION                                       TOTAL-FORCE (eV/Angst)
 -----------------------------------------------------------------------------------
      0.00000      0.00000      0.00000        -0.000000     -0.000000      0.000000
      0.00000      0.00000      9.15941        -0.000000     -0.000000     -0.000000
      2.03429      1.17450     12.81845        -0.000000      0.000000     -0.003642
      0.00000      2.34899     15.37863        -0.000000     -0.000000     -0.000164
      2.03429      1.17450      2.94020         0.000000      0.000000      0.000164
      0.00000      2.34899      5.50038         0.000000     -0.000000      0.003642
      2.03429      1.17450     15.47458        -0.000000     -0.000000     -0.000261
      0.00000      2.34899      2.84425         0.000000      0.000000      0.000261
      0.00000      2.34899     11.78608        -0.000000      0.000000     -0.000662
      2.03429      1.17450      6.53275         0.000000     -0.000000      0.000662
 -----------------------------------------------------------------------------------
    total drift:                               -0.000000      0.000000     -0.000000
```

Its bands cross the Fermi level, so it has no gap.

Step 9:

```
point 1
DAV:  13    -0.102072546774E+03   -0.11933E-06   -0.37687E-07  1472   0.165E-02
   1 F= -.10207255E+03 E0= -.10207142E+03  d E =-.226295E-02
  in kB      -4.16837    -4.16837   -94.49476    -0.00000     0.00000    -0.00000
  largest force 174.3 meV/Å
point 2
DAV:  11    -0.102086800490E+03   -0.70395E-07   -0.19054E-07  1408   0.124E-02
   1 F= -.10208680E+03 E0= -.10208554E+03  d E =-.253081E-02
  in kB      -3.84957    -3.84957   -86.00171    -0.00000     0.00000     0.00000
  largest force 62.2 meV/Å
point 3
DAV:  10    -0.102084498184E+03    0.11674E-06   -0.27864E-06  2208   0.354E-02
   1 F= -.10208450E+03 E0= -.10208342E+03  d E =-.215860E-02
  in kB      -1.56224    -1.56224   -83.08708     0.00000     0.00000     0.00000
  largest force 73.7 meV/Å
point 4
DAV:  23    -0.102094078631E+03   -0.22412E-06   -0.28747E-07  1192   0.116E-02
   1 F= -.10209408E+03 E0= -.10209329E+03  d E =-.158251E-02
  in kB      -2.91189    -2.91189   -84.27380    -0.00000     0.00000    -0.00000
  largest force 43.3 meV/Å
point 5
DAV:  13    -0.102101615399E+03    0.11548E-06   -0.16245E-07  1408   0.914E-03
   1 F= -.10210162E+03 E0= -.10210161E+03  d E =-.205014E-05
  in kB      -2.95952    -2.95952   -84.28955    -0.00000     0.00000    -0.00000
  largest force 141.1 meV/Å
point 6
DAV:  11    -0.102106696986E+03    0.88881E-07   -0.20296E-07  1408   0.138E-02
   1 F= -.10210670E+03 E0= -.10210666E+03  d E =-.735976E-04
  in kB      -3.44920    -3.44920   -82.08771     0.00000     0.00000    -0.00000
  largest force 74.7 meV/Å
point 7
DAV:   9    -0.102110370425E+03    0.12536E-07   -0.26140E-07  1384   0.782E-03
   1 F= -.10211037E+03 E0= -.10211037E+03  d E =-.953887E-05
  in kB      -3.61775    -3.61775   -80.92260     0.00000     0.00000     0.00000
  largest force 53.3 meV/Å
point 8
DAV:  10    -0.102116196581E+03    0.34467E-06   -0.10011E-06  1720   0.581E-02
   1 F= -.10211620E+03 E0= -.10211620E+03  d E =-.602170E-06
  in kB      -2.25337    -2.25337   -77.42757    -0.00000     0.00000     0.00000
  largest force 19.0 meV/Å
point 9
DAV:  10    -0.102116620258E+03    0.13799E-06   -0.20288E-07  1384   0.546E-03
   1 F= -.10211662E+03 E0= -.10211662E+03  d E =-.420827E-06
  in kB      -2.12634    -2.12634   -78.30562    -0.00000     0.00000    -0.00000
  largest force 5.4 meV/Å
```

The last point's cell, positions and forces are:

```
  volume of cell :      269.22
      direct lattice vectors                 reciprocal lattice vectors
     4.059035739 -0.000000029  0.000000000     0.246363932  0.142238280 -0.000000000
    -2.029517844  3.515228079  0.000000000     0.000000002  0.284476564 -0.000000000
     0.000000000  0.000000000 18.868394100    -0.000000000 -0.000000000  0.052998681

 POSITION                                       TOTAL-FORCE (eV/Angst)
 -----------------------------------------------------------------------------------
      0.00000      0.00000      0.00000        -0.000000      0.000000     -0.000000
      0.00000      0.00000      9.43420        -0.000000      0.000000     -0.000000
      2.02952      1.17174     12.99784        -0.000000     -0.000000     -0.005398
      0.00000      2.34349     15.63041        -0.000000      0.000000      0.000810
      2.02952      1.17174      3.23799         0.000000     -0.000000     -0.000810
      0.00000      2.34349      5.87056         0.000000     -0.000000      0.005398
      2.02952      1.17174     15.64729        -0.000000     -0.000000     -0.004002
      0.00000      2.34349      3.22110         0.000000      0.000000      0.004002
      0.00000      2.34349     11.97380         0.000000     -0.000000      0.000696
      2.02952      1.17174      6.89459        -0.000000      0.000000     -0.000696
 -----------------------------------------------------------------------------------
    total drift:                               -0.000000      0.000000     -0.000000
```

Its bands cross the Fermi level, so it has no gap.

The table follows the longest of each kind of bond that the unstrained crystal has, which are the contacts within 1.2 times an atom's nearest distance and under 1 Å longer than the sum of the covalent radii, or else under 1.1 times that sum, counting only a cation's distances to anions. Together, the steps are:

| strain (%) | stress (GPa) | energy (meV/atom) | volume (Å³/atom) | space group | gap on the mesh (eV) | longest Na–As (Å) | longest Na–Se (Å) | longest Zn–As (Å) | longest Zn–Se (Å) |
| --- | --- | --- | --- | --- | --- | --- | --- | --- | --- |
| 0.00 | -0.109 | 0.00 | 21.060 | P-3m1 | 0.850 | 3.058 | 3.013 | 2.460 | 2.559 |
| 3.00 | 1.419 | 2.47 | 21.563 | P-3m1 | 0.815 | 3.110 | 3.062 | 2.483 | 2.559 |
| 6.09 | 2.902 | 11.07 | 22.110 | P-3m1 | 0.746 | 3.168 | 3.117 | 2.507 | 2.560 |
| 9.27 | 4.221 | 25.63 | 22.703 | P-3m1 | 0.629 | 3.234 | 3.176 | 2.532 | 2.561 |
| 12.55 | 5.403 | 45.96 | 23.342 | P-3m1 | 0.476 | 3.309 | 3.238 | 2.558 | 2.562 |
| 15.93 | 6.450 | 71.74 | 24.014 | P-3m1 | 0.297 | 3.387 | 3.306 | 2.585 | 2.563 |
| 19.41 | 7.316 | 102.72 | 24.726 | P-3m1 | 0.074 | 3.479 | 3.375 | 2.609 | 2.565 |
| 22.99 | 8.039 | 138.13 | 25.471 | P-3m1 | none | 3.579 | 3.445 | 2.637 | 2.565 |
| 26.68 | 8.546 | 177.67 | 26.261 | P-3m1 | none | 3.689 | 3.524 | 2.656 | 2.566 |
| 30.48 | 7.822 | 217.88 | 26.922 | P-3m1 | none | 3.983 | 3.456 | 2.649 | 2.557 |

In the relaxed steps the other five stresses stay within 0.031 GPa of the unstrained cell's. The first step's rise in stress over its strain is 50.9 GPa, where the elastic tensor, calculated separately, gives 55.0 for a very small one. The work of a step is the mean of stress times volume at its two ends, times its logarithmic strain, summed over the components. Up to step 8 that comes to 178.2 meV per atom, against a rise in energy of 177.7.

The highest stress is 8.55 GPa, at step 8, so the peak lies at a strain between 23.0 and 30.5%. If the curve bends downwards, no step rises by more than the one before it, so the peak is at most 2 × 8.546 − 8.039 = 9.05 GPa. The strength is then 8.55 to 9.05 GPa. At step 9 the bond that has stretched most in proportion, which need not be the longest, is Na–As, from 3.06 Å at rest to 3.98.

### The pull along [0 1 0]

In Cartesian axes the pull is along (-0.50, 0.87, 0.00). Each step adds a strain of 3% to the last cell.

Step 1:

```
point 1
DAV:  13    -0.104230555502E+03    0.18172E-06   -0.11899E-07  2816   0.512E-03 
   1 F= -.10423056E+03 E0= -.10423056E+03  d E =-.903565E-23
  in kB       -8.1122364    -22.1032454      3.0959860     12.1165692      0.3504325      0.6068691
  largest force 26.7 meV/Å
point 2
DAV:  11    -0.104232387670E+03    0.20919E-06   -0.17476E-06  3960   0.277E-02 
   1 F= -.10423239E+03 E0= -.10423239E+03  d E =-.817584E-21
  in kB       -9.5809121    -23.6522643      0.5301874     12.1861485      0.0107058      0.0184486
  largest force 8.9 meV/Å
point 3
DAV:  15    -0.104232266771E+03   -0.30980E-06   -0.14437E-07  2720   0.675E-03 
   1 F= -.10423227E+03 E0= -.10423227E+03  d E =-.640486E-22
  in kB       -9.3711622    -23.4427310      0.9773575     12.1863361     -0.0098262     -0.0171144
  largest force 1.0 meV/Å
```

The last point's cell, positions and forces are:

```
  volume of cell :      213.61
      direct lattice vectors                 reciprocal lattice vectors
     4.104151251 -0.069089248 -0.009952999     0.246049049  0.142056485  0.000797600
    -2.111908671  3.657933117  0.000000002     0.004648194  0.276062062  0.000398800
    -0.034932708 -0.020168417 14.368369247     0.000170439  0.000098403  0.069597873

 POSITION                                       TOTAL-FORCE (eV/Angst)
 -----------------------------------------------------------------------------------
      0.00000      0.00000      0.00000         0.000000     -0.000000     -0.000000
     -0.01747     -0.01008      7.18418         0.000000      0.000000     -0.000000
      2.00095      1.15525      9.98211         0.000455      0.000262      0.000675
     -0.06133      2.40321     12.09103         0.000254      0.000146     -0.000933
      2.01864      1.16546      2.26738        -0.000254     -0.000146      0.000933
     -0.04364      2.41343      4.37630        -0.000455     -0.000262     -0.000675
      1.98440      1.14569     12.43641        -0.000667     -0.000385      0.000103
     -0.02709      2.42298      1.92200         0.000667      0.000385     -0.000103
     -0.06013      2.40390      9.03320        -0.000156     -0.000090     -0.000028
      2.01744      1.16477      5.32521         0.000156      0.000090      0.000028
 -----------------------------------------------------------------------------------
    total drift:                                0.000000     -0.000000     -0.000000
```

The levels, in eV, are:

```
on the mesh  k = 0.0000 0.0000 0.0000  highest filled 2.9906  lowest empty 3.6823
```

The gap is 3.6823 − 2.9906 = 0.6917 eV.

Step 2:

```
point 1
DAV:  12    -0.104062101203E+03    0.39508E-06   -0.14216E-07  2816   0.929E-03 
   1 F= -.10406210E+03 E0= -.10406210E+03  d E =-.256629E-31
  in kB      -14.4849250    -40.6071204      2.5817843     22.6224868      0.2920205      0.5056178
  largest force 27.1 meV/Å
point 2
DAV:  13    -0.104063186894E+03    0.38616E-06   -0.22494E-07  2792   0.114E-02 
   1 F= -.10406319E+03 E0= -.10406319E+03  d E =-.122820E-31
  in kB      -15.2203914    -41.4524320      1.0960689     22.7176154     -0.0106263     -0.0185829
  largest force 2.1 meV/Å
```

The last point's cell, positions and forces are:

```
  volume of cell :      216.64
      direct lattice vectors                 reciprocal lattice vectors
     4.108979183 -0.139460444 -0.019814833     0.248241653  0.143322391  0.001614021
    -2.175266012  3.767671093  0.000000001     0.009192347  0.270723154  0.000807011
    -0.069602948 -0.040185285 14.273541368     0.000344614  0.000198963  0.070061939

 POSITION                                       TOTAL-FORCE (eV/Angst)
 -----------------------------------------------------------------------------------
      0.00000      0.00000      0.00000        -0.000000     -0.000000      0.000000
     -0.03480     -0.02009      7.13677        -0.000000     -0.000000      0.000000
      1.95679      1.12976      9.90075         0.000639      0.000369     -0.001294
     -0.12663      2.43867     12.00302         0.000597      0.000345     -0.001868
      1.99074      1.14935      2.25071        -0.000597     -0.000345      0.001868
     -0.09268      2.45827      4.35298        -0.000639     -0.000369      0.001294
      1.91819      1.10747     12.34574        -0.000728     -0.000420      0.001185
     -0.05408      2.48056      1.90799         0.000728      0.000420     -0.001185
     -0.11965      2.44270      8.97224         0.000681      0.000393      0.001897
      1.98376      1.14533      5.28149        -0.000681     -0.000393     -0.001897
 -----------------------------------------------------------------------------------
    total drift:                                0.000000     -0.000000     -0.000000
```

The levels, in eV, are:

```
on the mesh  k = 0.0000 0.0000 0.0000  highest filled 2.8951  lowest empty 3.4734
```

The gap is 3.4734 − 2.8951 = 0.5783 eV.

Step 3:

```
point 1
DAV:  13    -0.103804143420E+03   -0.12339E-06   -0.63122E-08  2792   0.761E-03 
   1 F= -.10380414E+03 E0= -.10380414E+03  d E =-.106924E-18
  in kB      -18.7364504    -54.8703843      2.0920334     31.2929076      0.2481141      0.4295071
  largest force 25.7 meV/Å
point 2
DAV:  14    -0.103804395045E+03    0.13938E-06   -0.16489E-07  2784   0.723E-03 
   1 F= -.10380440E+03 E0= -.10380440E+03  d E =-.878511E-21
  in kB      -20.3106166    -56.0438025      0.8671488     30.9458496     -0.0045256     -0.0080825
  largest force 3.1 meV/Å
```

The last point's cell, positions and forces are:

```
  volume of cell :      219.66
      direct lattice vectors                 reciprocal lattice vectors
     4.117450412 -0.209922985 -0.030464005     0.250253787  0.144484098  0.002528410
    -2.240523989  3.880701207  0.000000006     0.013545844  0.265506086  0.001264205
    -0.107338710 -0.061972058 14.165382180     0.000538195  0.000310727  0.070600074

 POSITION                                       TOTAL-FORCE (eV/Angst)
 -----------------------------------------------------------------------------------
      0.00000      0.00000      0.00000        -0.000000     -0.000000     -0.000000
     -0.05367     -0.03099      7.08269         0.000000     -0.000000     -0.000000
      1.92019      1.10862      9.80984        -0.000019     -0.000011     -0.000920
     -0.19448      2.47485     11.88853         0.000876      0.000506     -0.000578
      1.96407      1.13395      2.24639        -0.000876     -0.000506      0.000578
     -0.15060      2.50019      4.32508         0.000019      0.000011      0.000920
      1.85447      1.07068     12.24290        -0.000755     -0.000436     -0.000660
     -0.08489      2.53813      1.89202         0.000755      0.000436      0.000660
     -0.17611      2.48546      8.90331        -0.000505     -0.000291      0.003075
      1.94570      1.12335      5.23161         0.000505      0.000291     -0.003075
 -----------------------------------------------------------------------------------
    total drift:                                0.000000      0.000000     -0.000000
```

The levels, in eV, are:

```
on the mesh  k = 0.0000 0.0000 0.5000  highest filled 2.7502  lowest empty 3.4149
on the mesh  k = 0.0000 0.0000 0.0000  highest filled 2.7385  lowest empty 3.2735
```

The gap is 3.2735 − 2.7502 = 0.5233 eV.

Step 4:

```
point 1
DAV:  12    -0.103473563082E+03    0.17295E-06   -0.11410E-07  2816   0.595E-03 
   1 F= -.10347356E+03 E0= -.10347356E+03  d E =-.150037E-19
  in kB      -23.1144402    -66.2802179      1.0806044     37.3826644      0.2239739      0.3876566
  largest force 26.0 meV/Å
point 2
DAV:  13    -0.103473340393E+03    0.35333E-06   -0.21626E-07  2792   0.108E-02 
   1 F= -.10347334E+03 E0= -.10347334E+03  d E =-.615937E-20
  in kB      -23.8372036    -66.7344177      0.9913429     37.1500814     -0.0455573     -0.0791899
  largest force 8.2 meV/Å
point 3
DAV:  14    -0.103473520371E+03    0.12371E-06   -0.60622E-07  2936   0.160E-02 
   1 F= -.10347352E+03 E0= -.10347352E+03  d E =-.102264E-22
  in kB      -23.8024093    -66.7211800      0.8966766     37.1687501     -0.0021493     -0.0040020
  largest force 1.6 meV/Å
```

The last point's cell, positions and forces are:

```
  volume of cell :      222.66
      direct lattice vectors                 reciprocal lattice vectors
     4.126149863 -0.282514335 -0.041631910     0.252368480  0.145705018  0.003516808
    -2.307739709  3.997122195  0.000000012     0.017853122  0.260487498  0.001758404
    -0.146927069 -0.084828430 14.058116084     0.000747368  0.000431493  0.071143701

 POSITION                                       TOTAL-FORCE (eV/Angst)
 -----------------------------------------------------------------------------------
      0.00000      0.00000      0.00000         0.000000      0.000000      0.000000
     -0.07346     -0.04241      7.02906         0.000000     -0.000000      0.000000
      1.87826      1.08442      9.72180         0.000013      0.000007     -0.000409
     -0.26355      2.51258     11.75733         0.001209      0.000698      0.000772
      1.93504      1.11719      2.25916        -0.001209     -0.000698     -0.000772
     -0.20678      2.54536      4.29468        -0.000013     -0.000007      0.000409
      1.79234      1.03481     12.14004        -0.001399     -0.000808     -0.000078
     -0.12086      2.59497      1.87644         0.001399      0.000808      0.000078
     -0.23772      2.52750      8.83674         0.001374      0.000793      0.000186
      1.90921      1.10228      5.17974        -0.001374     -0.000793     -0.000186
 -----------------------------------------------------------------------------------
    total drift:                               -0.000000     -0.000000     -0.000000
```

The levels, in eV, are:

```
on the mesh  k = 0.0000 0.0000 0.5000  highest filled 2.5638  lowest empty 3.2026
on the mesh  k = 0.0000 0.0000 0.0000  highest filled 2.5373  lowest empty 3.0935
```

The gap is 3.0935 − 2.5638 = 0.5297 eV.

Step 5:

```
point 1
DAV:  12    -0.103088866803E+03    0.76865E-07   -0.17617E-07  2816   0.789E-03 
   1 F= -.10308887E+03 E0= -.10308887E+03  d E =-.471972E-11
  in kB      -25.1688864    -73.5522191      0.7765563     41.9012014      0.1811411      0.3134758
  largest force 24.5 meV/Å
point 2
DAV:   9    -0.103087875277E+03   -0.27402E-06   -0.38350E-07  2816   0.183E-02 
   1 F= -.10308788E+03 E0= -.10308788E+03  d E =-.131654E-13
  in kB      -26.5229370    -74.1750989      1.4240507     41.2679888     -0.0097441     -0.0171660
  largest force 8.6 meV/Å
point 3
DAV:   8    -0.103088737239E+03   -0.12796E-06   -0.45946E-07  2968   0.149E-02 
   1 F= -.10308874E+03 E0= -.10308874E+03  d E =-.294431E-11
  in kB      -26.1455928    -73.8998738      0.9270614     41.3564266      0.0011250      0.0016625
  largest force 3.4 meV/Å
```

The last point's cell, positions and forces are:

```
  volume of cell :      225.86
      direct lattice vectors                 reciprocal lattice vectors
     4.138169479 -0.355517245 -0.052988520     0.254325906  0.146835141  0.004553377
    -2.376971946  4.117035874  0.000000004     0.021987110  0.255587461  0.002276689
    -0.187344308 -0.108163310 13.951994026     0.000965909  0.000557668  0.071691636

 POSITION                                       TOTAL-FORCE (eV/Angst)
 -----------------------------------------------------------------------------------
      0.00000      0.00000      0.00000         0.000000      0.000000      0.000000
     -0.09367     -0.05408      6.97600         0.000000     -0.000000      0.000000
      1.84522      1.06534      9.63527        -0.001139     -0.000657     -0.002945
     -0.33223      2.55288     11.62567         0.001465      0.000846      0.003007
      1.90608      1.10048      2.27334        -0.001465     -0.000846     -0.003007
     -0.27136      2.58802      4.26373         0.001139      0.000657      0.002945
      1.73513      1.00178     12.03801        -0.000946     -0.000546     -0.000109
     -0.16128      2.65158      1.86099         0.000946      0.000546      0.000109
     -0.29229      2.57593      8.77303        -0.000947     -0.000547     -0.000911
      1.86615      1.07742      5.12597         0.000947      0.000547      0.000911
 -----------------------------------------------------------------------------------
    total drift:                                0.000000      0.000000      0.000000
```

The levels, in eV, are:

```
on the mesh  k = 0.0000 0.0000 0.5000  highest filled 2.3372  lowest empty 3.0328
on the mesh  k = 0.0000 0.0000 0.0000  highest filled 2.3187  lowest empty 2.9133
```

The gap is 2.9133 − 2.3372 = 0.5761 eV.

Step 6:

```
point 1
DAV:  11    -0.102664325206E+03   -0.16525E-06   -0.39512E-07  2816   0.180E-02
   1 F= -.10266433E+03 E0= -.10266433E+03  d E =-.128897E-16
  in kB     -27.23722   -78.64855     1.64316    44.52352     0.02691     0.04640
  largest force 22.1 meV/Å
point 2
DAV:  10    -0.102664882764E+03   -0.32924E-06   -0.22586E-07  2792   0.887E-03
   1 F= -.10266488E+03 E0= -.10266488E+03  d E =-.217757E-14
  in kB     -27.86692   -78.78497     1.19878    44.09633    -0.01276    -0.02234
  largest force 5.0 meV/Å
point 3
DAV:   8    -0.102665265319E+03   -0.33208E-06   -0.22008E-07  2792   0.152E-02
   1 F= -.10266527E+03 E0= -.10266527E+03  d E =-.101794E-12
  in kB     -27.76266   -78.72745     0.90274    44.13681    -0.00075    -0.00153
  largest force 4.2 meV/Å
```

The last point's cell, positions and forces are:

```
  volume of cell :      229.16
      direct lattice vectors                 reciprocal lattice vectors
     4.151953699 -0.429899689 -0.063585556     0.256254253  0.147948471  0.005548330
    -2.448281099  4.240547000 -0.000000001     0.026014660  0.250838206  0.002774165
    -0.224870502 -0.129829048 13.847775091     0.001176656  0.000679343  0.072239243

 POSITION                                       TOTAL-FORCE (eV/Angst)
 -----------------------------------------------------------------------------------
      0.00000      0.00000      0.00000        -0.000000     -0.000000      0.000000
     -0.11244     -0.06491      6.92389         0.000000     -0.000000      0.000000
      1.80461      1.04189      9.54689         0.001714      0.000990     -0.001784
     -0.40012      2.59602     11.49417         0.000519      0.000300      0.004135
      1.87892      1.08479      2.29002        -0.000519     -0.000300     -0.004135
     -0.32580      2.63893      4.23730        -0.001714     -0.000990      0.001784
      1.68242      0.97134     11.93591        -0.000497     -0.000287      0.000249
     -0.20362      2.70947      1.84828         0.000497      0.000287     -0.000249
     -0.35335      2.62303      8.70732         0.000372      0.000215     -0.000346
      1.83215      1.05779      5.07687        -0.000372     -0.000215      0.000346
 -----------------------------------------------------------------------------------
    total drift:                                0.000000      0.000000      0.000000
```

The levels, in eV, are:

```
on the mesh  k = 0.0000 0.1429 0.0000  highest filled 2.1655  lowest empty 3.5112
on the mesh  k = 0.4286 0.0000 0.0000  highest filled 0.9716  lowest empty 2.7039
```

The gap is 2.7039 − 2.1655 = 0.5384 eV.

Step 7:

```
point 1
DAV:  11    -0.102214968096E+03    0.88701E-07   -0.51038E-07  2880   0.167E-02
   1 F= -.10221497E+03 E0= -.10221497E+03  d E =-.115622E-15
  in kB     -27.39927   -80.92815     0.67349    46.35737     0.10062     0.17415
  largest force 25.3 meV/Å
point 2
DAV:  10    -0.102212883985E+03   -0.44116E-07   -0.25772E-07  2816   0.109E-02
   1 F= -.10221288E+03 E0= -.10221288E+03  d E =-.667864E-16
  in kB     -29.32842   -81.61748     1.14777    45.28366     0.00630     0.01076
  largest force 13.6 meV/Å
point 3
DAV:   8    -0.102214555698E+03   -0.31591E-06   -0.67028E-07  2944   0.189E-02
   1 F= -.10221456E+03 E0= -.10221456E+03  d E =-.273160E-12
  in kB     -28.52864   -81.23188     1.13474    45.64235     0.01207     0.02075
  largest force 3.8 meV/Å
```

The last point's cell, positions and forces are:

```
  volume of cell :      232.72
      direct lattice vectors                 reciprocal lattice vectors
     4.169092883 -0.504815333 -0.073004702     0.258010849  0.148962640  0.006473152
    -2.521729486  4.367763408  0.000000003     0.029867108  0.246193914  0.003236576
    -0.258670715 -0.149343624 13.747006973     0.001370190  0.000791079  0.072777483

 POSITION                                       TOTAL-FORCE (eV/Angst)
 -----------------------------------------------------------------------------------
      0.00000      0.00000      0.00000         0.000000     -0.000000      0.000000
     -0.12934     -0.07467      6.87350         0.000000     -0.000000      0.000000
      1.77215      1.02315      9.46418         0.001253      0.000724     -0.000390
     -0.46289      2.64459     11.37006        -0.002748     -0.001587      0.001992
      1.85159      1.06901      2.30395         0.002748      0.001587     -0.001992
     -0.38346      2.69045      4.20982        -0.001253     -0.000724      0.000390
      1.64006      0.94689     11.84064        -0.000748     -0.000432      0.000169
     -0.25136      2.76672      1.83336         0.000748      0.000432     -0.000169
     -0.41001      2.67513      8.64358         0.000251      0.000145      0.000922
      1.79870      1.03848      5.03043        -0.000251     -0.000145     -0.000922
 -----------------------------------------------------------------------------------
    total drift:                               -0.000000      0.000000      0.000000
```

The levels, in eV, are:

```
on the mesh  k = 0.0000 0.1429 0.5000  highest filled 2.0174  lowest empty 3.2713
on the mesh  k = 0.4286 0.0000 0.0000  highest filled 0.8275  lowest empty 2.4736
```

The gap is 2.4736 − 2.0174 = 0.4562 eV.

Step 8:

```
point 1
DAV:  12    -0.101747966364E+03    0.41903E-06   -0.98099E-08  2816   0.978E-03
   1 F= -.10174797E+03 E0= -.10174797E+03  d E =-.127106E-14
  in kB     -27.68253   -81.85558     0.80014    46.91524     0.09308     0.16120
  largest force 27.7 meV/Å
point 2
DAV:  10    -0.101745613074E+03   -0.57365E-07   -0.17717E-06  3992   0.230E-02
   1 F= -.10174561E+03 E0= -.10174561E+03  d E =-.874511E-15
  in kB     -29.78089   -82.70782     0.98343    45.83606     0.04565     0.07904
  largest force 11.7 meV/Å
point 3
DAV:   9    -0.101747641551E+03    0.26431E-06   -0.56718E-07  2864   0.116E-02
   1 F= -.10174764E+03 E0= -.10174764E+03  d E =-.658381E-20
  in kB     -28.85019   -82.22634     1.10082    46.22511     0.00015     0.00023
  largest force 6.9 meV/Å
```

The last point's cell, positions and forces are:

```
  volume of cell :      236.73
      direct lattice vectors                 reciprocal lattice vectors
     4.186442703 -0.582153663 -0.080350347     0.259867998  0.150034867  0.007207665
    -2.597381397  4.498796302  0.000000012     0.033683206  0.241728689  0.003603833
    -0.284459972 -0.164233088 13.674709890     0.001526942  0.000881580  0.073170045

 POSITION                                       TOTAL-FORCE (eV/Angst)
 -----------------------------------------------------------------------------------
      0.00000      0.00000      0.00000         0.000000      0.000000     -0.000000
     -0.14223     -0.08212      6.83735         0.000000      0.000000     -0.000000
      1.74282      1.00622      9.40585         0.005694      0.003287     -0.001941
     -0.51928      2.69939     11.27011        -0.001740     -0.001005      0.001835
      1.82388      1.05302      2.32425         0.001740      0.001005     -0.001835
     -0.43822      2.74619      4.18851        -0.005694     -0.003287      0.001941
      1.60726      0.92795     11.77191        -0.000502     -0.000290      0.000656
     -0.30266      2.82445      1.82245         0.000502      0.000290     -0.000656
     -0.46545      2.73047      8.59645        -0.000559     -0.000323     -0.001182
      1.77005      1.02194      4.99791         0.000559      0.000323      0.001182
 -----------------------------------------------------------------------------------
    total drift:                               -0.000000     -0.000000     -0.000000
```

The levels, in eV, are:

```
on the mesh  k = 0.0000 0.2857 0.0000  highest filled 1.8809  lowest empty 4.0213
on the mesh  k = 0.0000 0.0000 0.0000  highest filled 1.7846  lowest empty 2.2578
```

The gap is 2.2578 − 1.8809 = 0.3769 eV.

Step 9:

```
point 1
DAV:  11    -0.101271827031E+03   -0.19549E-06   -0.35025E-07  2816   0.183E-02
   1 F= -.10127183E+03 E0= -.10127183E+03  d E =-.414117E-07
  in kB     -27.45261   -81.30853     0.81027    46.64059     0.04884     0.08467
  largest force 32.4 meV/Å
point 2
DAV:   9    -0.101268100798E+03    0.29984E-07   -0.44928E-06  5144   0.104E-01
   1 F= -.10126810E+03 E0= -.10126810E+03  d E =-.695126E-10
  in kB     -29.22018   -81.87029     1.15888    45.59634    -0.00334    -0.00570
  largest force 19.1 meV/Å
point 3
DAV:   9    -0.101270684180E+03    0.16658E-06   -0.37967E-07  2896   0.269E-02
   1 F= -.10127068E+03 E0= -.10127068E+03  d E =-.538533E-09
  in kB     -28.84404   -81.81773     0.96575    45.87656     0.00319     0.00562
  largest force 6.1 meV/Å
```

The last point's cell, positions and forces are:

```
  volume of cell :      241.30
      direct lattice vectors                 reciprocal lattice vectors
     4.205115344 -0.661348947 -0.086035559     0.261730211  0.151110014  0.007779068
    -2.675302813  4.633760193  0.000000005     0.037417734  0.237410596  0.003889534
    -0.303811259 -0.175405535 13.629154298     0.001652201  0.000953899  0.073421230

 POSITION                                       TOTAL-FORCE (eV/Angst)
 -----------------------------------------------------------------------------------
      0.00000      0.00000      0.00000         0.000000      0.000000     -0.000000
     -0.15191     -0.08770      6.81458         0.000000      0.000000     -0.000000
      1.71952      0.99276      9.37261        -0.000650     -0.000376     -0.001415
     -0.56821      2.76112     11.19399        -0.005287     -0.003053     -0.000540
      1.79421      1.03589      2.34913         0.005287      0.003053      0.000540
     -0.49352      2.80424      4.17050         0.000650      0.000376      0.001415
      1.58589      0.91562     11.73015        -0.001216     -0.000702      0.000956
     -0.35989      2.88139      1.81297         0.001216      0.000702     -0.000956
     -0.51963      2.78916      8.56443        -0.000926     -0.000535     -0.001482
      1.74563      1.00784      4.97869         0.000926      0.000535      0.001482
 -----------------------------------------------------------------------------------
    total drift:                               -0.000000     -0.000000      0.000000
```

The levels, in eV, are:

```
on the mesh  k = 0.0000 0.4286 0.0000  highest filled 1.7994  lowest empty 4.2101
on the mesh  k = 0.0000 0.0000 0.0000  highest filled 1.7063  lowest empty 2.0246
```

The gap is 2.0246 − 1.7994 = 0.2252 eV.

Step 10:

```
point 1
DAV:  12    -0.100795377837E+03    0.13833E-06   -0.22232E-07  2816   0.804E-03
   1 F= -.10079538E+03 E0= -.10079510E+03  d E =-.550979E-03
  in kB     -26.78722   -79.17428     0.73509    45.36853     0.02442     0.04243
  largest force 36.3 meV/Å
point 2
DAV:  11    -0.100790169157E+03    0.11968E-06   -0.33701E-07  2832   0.862E-03
   1 F= -.10079017E+03 E0= -.10079015E+03  d E =-.430308E-04
  in kB     -28.80557   -80.22591     0.52701    44.53132     0.02165     0.03768
  largest force 20.8 meV/Å
point 3
DAV:  10    -0.100793341375E+03    0.24572E-06   -0.50572E-07  2816   0.954E-03
   1 F= -.10079334E+03 E0= -.10079329E+03  d E =-.100135E-03
  in kB     -28.02185   -79.80121     1.09952    44.84225     0.00500     0.00885
  largest force 6.0 meV/Å
```

The last point's cell, positions and forces are:

```
  volume of cell :      246.00
      direct lattice vectors                 reciprocal lattice vectors
     4.220774447 -0.744983337 -0.091696079     0.264007992  0.152425095  0.008332190
    -2.755561936  4.772772979 -0.000000007     0.041278391  0.233353895  0.004166095
    -0.322099089 -0.185963986 13.607744889     0.001779024  0.001027120  0.073543709

 POSITION                                       TOTAL-FORCE (eV/Angst)
 -----------------------------------------------------------------------------------
      0.00000      0.00000      0.00000         0.000000     -0.000000     -0.000000
     -0.16105     -0.09298      6.80387         0.000000     -0.000000     -0.000000
      1.68999      0.97571      9.36154        -0.000892     -0.000515     -0.000077
     -0.61753      2.82532     11.13700        -0.001932     -0.001116      0.000489
      1.76064      1.01651      2.37905         0.001932      0.001116     -0.000489
     -0.54687      2.86611      4.15451         0.000892      0.000515      0.000077
      1.56533      0.90374     11.71200        -0.002856     -0.001649      0.002188
     -0.42221      2.93808      1.80405         0.002856      0.001649     -0.002188
     -0.57935      2.84736      8.54609        -0.000843     -0.000487     -0.005866
      1.72246      0.99446      4.96996         0.000843      0.000487      0.005866
 -----------------------------------------------------------------------------------
    total drift:                               -0.000000     -0.000000      0.000000
```

The levels, in eV, are:

```
on the mesh  k = 0.0000 0.4286 0.0000  highest filled 1.7195  lowest empty 4.1007
on the mesh  k = 0.0000 0.0000 0.0000  highest filled 1.6346  lowest empty 1.8058
```

The gap is 1.8058 − 1.7195 = 0.0863 eV.

The table follows the longest of each kind of bond that the unstrained crystal has, which are the contacts within 1.2 times an atom's nearest distance and under 1 Å longer than the sum of the covalent radii, or else under 1.1 times that sum, counting only a cation's distances to anions. Together, the steps are:

| strain (%) | stress (GPa) | energy (meV/atom) | volume (Å³/atom) | space group | gap on the mesh (eV) | longest Na–As (Å) | longest Na–Se (Å) | longest Zn–As (Å) | longest Zn–Se (Å) |
| --- | --- | --- | --- | --- | --- | --- | --- | --- | --- |
| 0.00 | 0.221 | 0.00 | 21.060 | P-3m1 | 0.850 | 3.058 | 3.013 | 2.460 | 2.559 |
| 3.00 | 3.038 | 6.31 | 21.361 | C2/m | 0.692 | 3.093 | 3.041 | 2.454 | 2.590 |
| 6.09 | 5.447 | 23.22 | 21.664 | C2/m | 0.578 | 3.130 | 3.073 | 2.464 | 2.626 |
| 9.27 | 7.381 | 49.10 | 21.966 | C2/m | 0.523 | 3.167 | 3.108 | 2.509 | 2.667 |
| 12.55 | 8.808 | 82.19 | 22.266 | C2/m | 0.530 | 3.205 | 3.146 | 2.561 | 2.710 |
| 15.93 | 9.768 | 120.67 | 22.586 | C2/m | 0.576 | 3.243 | 3.192 | 2.617 | 2.756 |
| 19.41 | 10.411 | 163.01 | 22.916 | C2/m | 0.538 | 3.286 | 3.235 | 2.678 | 2.804 |
| 22.99 | 10.749 | 208.09 | 23.272 | C2/m | 0.456 | 3.329 | 3.282 | 2.743 | 2.857 |
| 26.68 | 10.882 | 254.78 | 23.673 | C2/m | 0.377 | 3.375 | 3.333 | 2.813 | 2.916 |
| 30.48 | 10.821 | 302.47 | 24.130 | C2/m | 0.225 | 3.423 | 3.387 | 2.887 | 2.982 |
| 34.39 | 10.560 | 350.21 | 24.600 | C2/m | 0.086 | 3.473 | 3.443 | 2.964 | 3.053 |

In the relaxed steps the other five stresses stay within 0.016 GPa of the unstrained cell's. The first step's rise in stress over its strain is 93.9 GPa, where the elastic tensor, calculated separately, gives 100.1 for a very small one. The work of a step is the mean of stress times volume at its two ends, times its logarithmic strain, summed over the components. Up to step 8 that comes to 253.8 meV per atom, against a rise in energy of 254.8.

The highest stress is 10.88 GPa, at step 8, so the peak lies at a strain between 23.0 and 30.5%. If the curve bends downwards, no step rises by more than the one before it, so the peak is at most 2 × 10.749 − 10.411 = 11.09 GPa. The strength is then 10.88 to 11.09 GPa. At step 9 the bond that has stretched most in proportion, which need not be the longest, is Zn–As, from 2.40 Å at rest to 2.89. By the last relaxed step a new bond has formed, Zn–Se, from 3.07 Å at rest to 2.59, so the structure is rearranging and not only stretching. A contact that was no bond at rest counts as a new one once it comes from beyond 1.25 to within 1.15 times its atom's nearest distance at rest, or from beyond 1.5 to within 1.2, if it is then under 1 Å longer than the sum of the covalent radii.

### The shear on (0 0 −1) along [0 1 0]

In Cartesian axes the plane's normal is (0.00, 0.00, -1.00), and the side that it faces slides along (-0.50, 0.87, 0.00). Each step adds a strain of 4% to the last cell. Step 5, where the stress falls, started without a guess.

Step 1:

```
point 1
DAV:  13    -0.104275336516E+03    0.16153E-06   -0.11519E-07  4400   0.373E-03 
   1 F= -.10427534E+03 E0= -.10427534E+03  d E =-.263936E-22
  in kB       -2.0676132     -2.5328061      1.5458768     -0.1211165      6.4459696     -3.7340714
  largest force 20.1 meV/Å
point 2
DAV:  14    -0.104276035323E+03    0.17236E-06   -0.21666E-07  4304   0.944E-03 
   1 F= -.10427604E+03 E0= -.10427604E+03  d E =-.417463E-22
  in kB       -2.1554844     -2.1826843      1.0751075     -0.0031055      6.4899397     -3.7120647
  largest force 3.4 meV/Å
```

The last point's cell, positions and forces are:

```
  volume of cell :      210.97
      direct lattice vectors                 reciprocal lattice vectors
     4.095666117  0.003216512  0.001136590     0.244050260  0.140438625 -0.000089705
    -2.045047427  3.553825421 -0.000000565    -0.000223574  0.281258269  0.009691300
     0.292465040 -0.498983235 14.488102101    -0.000019146 -0.000011006  0.069022160

 POSITION                                       TOTAL-FORCE (eV/Angst)
 -----------------------------------------------------------------------------------
      0.00000      0.00000      0.00000         0.000000      0.000000      0.000000
      0.14623     -0.24949      7.24405         0.000000      0.000000      0.000000
      2.24664      0.85414     10.08727        -0.000020      0.000825      0.000351
      0.25636      1.93766     12.18427        -0.000478      0.000545     -0.001253
      2.08673      1.12039      2.30497         0.000478     -0.000545      0.001253
      0.09644      2.20392      4.40197         0.000020     -0.000825     -0.000351
      2.30489      0.75167     12.54623         0.001022     -0.001632      0.002742
      0.03819      2.30639      1.94301        -0.001022      0.001632     -0.002742
      0.19366      2.04699      9.11601         0.000241      0.000945     -0.001716
      2.14942      1.01107      5.37323        -0.000241     -0.000945      0.001716
 -----------------------------------------------------------------------------------
    total drift:                                0.000000      0.000000      0.000000
```

The levels, in eV, are:

```
on the mesh  k = 0.0000 0.0000 0.0000  highest filled 3.0402  lowest empty 3.8773
```

The gap is 3.8773 − 3.0402 = 0.8371 eV.

Step 2:

```
point 1
DAV:  13    -0.104219005284E+03    0.36993E-06   -0.12273E-07  4400   0.979E-03 
   1 F= -.10421901E+03 E0= -.10421901E+03  d E =-.393439E-18
  in kB       -2.0448373     -2.1343256      1.4330731     -0.0761415     12.5439781     -7.2010153
  largest force 10.6 meV/Å
point 2
DAV:  14    -0.104219212062E+03    0.82140E-07   -0.15414E-07  4376   0.865E-03 
   1 F= -.10421921E+03 E0= -.10421921E+03  d E =-.110319E-14
  in kB       -2.4438481     -2.5062434      0.7900020     -0.0145551     12.4929127     -7.2445457
  largest force 1.9 meV/Å
```

The last point's cell, positions and forces are:

```
  volume of cell :      211.78
      direct lattice vectors                 reciprocal lattice vectors
     4.089940639  0.006530570  0.005953202     0.244279281  0.140130680 -0.000485487
    -2.039268902  3.554904205  0.000008769    -0.000476623  0.281028071  0.019163587
     0.597605417 -0.991342670 14.552596634    -0.000099930 -0.000057494  0.068716446

 POSITION                                       TOTAL-FORCE (eV/Angst)
 -----------------------------------------------------------------------------------
      0.00000      0.00000      0.00000         0.000000     -0.000000     -0.000000
      0.29880     -0.49567      7.27630         0.000000     -0.000000     -0.000000
      2.45643      0.52851     10.14097         0.001411     -0.000160      0.000729
      0.52388      1.51667     12.23149        -0.000148      0.000286     -0.000367
      2.12440      1.05342      2.32706         0.000148     -0.000286      0.000367
      0.19185      2.04158      4.41759        -0.001411      0.000160     -0.000729
      2.57031      0.32898     12.59676        -0.000138     -0.001740      0.000751
      0.07797      2.24111      1.96180         0.000138      0.001740     -0.000751
      0.40175      1.72908      9.16744        -0.000391      0.000770     -0.000953
      2.24653      0.84101      5.39112         0.000391     -0.000770      0.000953
 -----------------------------------------------------------------------------------
    total drift:                                0.000000      0.000000      0.000000
```

The levels, in eV, are:

```
on the mesh  k = 0.0000 0.0000 0.0000  highest filled 3.0318  lowest empty 3.8484
```

The gap is 3.8484 − 3.0318 = 0.8166 eV.

Step 3:

```
point 1
DAV:  15    -0.104127907515E+03    0.75561E-07   -0.30787E-08  4376   0.374E-03 
   1 F= -.10412791E+03 E0= -.10412791E+03  d E =-.184942E-22
  in kB       -1.9331412     -2.0657598      0.8638568     -0.0897613     17.5632700    -10.2571972
  largest force 10.2 meV/Å
point 2
DAV:  16    -0.104127810851E+03   -0.41335E-06   -0.18146E-07  4256   0.109E-02 
   1 F= -.10412781E+03 E0= -.10412781E+03  d E =-.205011E-20
  in kB       -2.0991722     -2.2043156      1.2263372     -0.0139009     17.7347708    -10.2558871
  largest force 3.3 meV/Å
```

The last point's cell, positions and forces are:

```
  volume of cell :      213.09
      direct lattice vectors                 reciprocal lattice vectors
     4.084529642  0.009097344  0.013789051     0.244518426  0.139908528 -0.001127945
    -2.034101880  3.555004350  0.000032894    -0.000721465  0.280880537  0.028397921
     0.914141719 -1.479485325 14.656641684    -0.000230043 -0.000132257  0.068229451

 POSITION                                       TOTAL-FORCE (eV/Angst)
 -----------------------------------------------------------------------------------
      0.00000      0.00000      0.00000         0.000000      0.000000     -0.000000
      0.45707     -0.73974      7.32832         0.000000      0.000000     -0.000000
      2.68733      0.19638     10.22880         0.000960     -0.000606      0.000213
      0.79795      1.10095     12.31655         0.000114     -0.000059     -0.002825
      2.16662      0.98367      2.35391        -0.000114      0.000059      0.002825
      0.27724      1.88824      4.44166        -0.000960      0.000606     -0.000213
      2.84188     -0.08794     12.68026         0.000657     -0.000394      0.003228
      0.12268      2.17256      1.99020        -0.000657      0.000394     -0.003228
      0.63198      1.40326      9.25377         0.000110      0.000736     -0.001885
      2.33259      0.68135      5.41669        -0.000110     -0.000736      0.001885
 -----------------------------------------------------------------------------------
    total drift:                                0.000000     -0.000000      0.000000
```

The levels, in eV, are:

```
on the mesh  k = 0.0000 0.0000 0.0000  highest filled 3.0052  lowest empty 3.7978
```

The gap is 3.7978 − 3.0052 = 0.7926 eV.

Step 4:

```
point 1
DAV:  13    -0.104009975449E+03    0.24722E-06   -0.10540E-07  4400   0.115E-02 
   1 F= -.10400998E+03 E0= -.10400998E+03  d E =-.112867E-23
  in kB       -1.9561840     -1.9605260      1.9412441     -0.0625192     20.9535118    -12.1531041
  largest force 5.9 meV/Å
point 2
DAV:  14    -0.104010334599E+03    0.28388E-06   -0.15559E-07  4328   0.399E-03 
   1 F= -.10401033E+03 E0= -.10401033E+03  d E =-.433149E-21
  in kB       -2.2588786     -2.2645356      1.0528367     -0.0090856     20.8128212    -11.9960696
  largest force 2.1 meV/Å
```

The last point's cell, positions and forces are:

```
  volume of cell :      215.29
      direct lattice vectors                 reciprocal lattice vectors
     4.081567846  0.009081055  0.031911687     0.244712632  0.139935907 -0.002568850
    -2.032084834  3.553606307  0.000113671    -0.000914288  0.280880265  0.037009584
     1.270336377 -1.949338270 14.825676103    -0.000526727 -0.000303360  0.067455795

 POSITION                                       TOTAL-FORCE (eV/Angst)
 -----------------------------------------------------------------------------------
      0.00000      0.00000      0.00000         0.000000     -0.000000      0.000000
      0.63517     -0.97467      7.41284         0.000000     -0.000000      0.000000
      2.99946     -0.16072     10.39027         0.000049     -0.000095     -0.000421
      1.13018      0.68614     12.46980        -0.000538      0.001096      0.000013
      2.18964      0.92721      2.38791         0.000538     -0.001096     -0.000013
      0.32035      1.77406      4.46744        -0.000049      0.000095      0.000421
      3.17124     -0.50348     12.83885        -0.000059     -0.000320     -0.002042
      0.14858      2.11683      2.01885         0.000059      0.000320      0.002042
      0.94971      1.05027      9.40875        -0.000280      0.000145      0.001467
      2.37010      0.56308      5.44895         0.000280     -0.000145     -0.001467
 -----------------------------------------------------------------------------------
    total drift:                               -0.000000      0.000000     -0.000000
```

The levels, in eV, are:

```
on the mesh  k = 0.0000 0.0000 0.0000  highest filled 2.9539  lowest empty 3.7049
```

The gap is 3.7049 − 2.9539 = 0.7510 eV.

Step 5:

```
point 1
DAV:  11    -0.103859162771E+03    0.40317E-06   -0.29074E-07  4400   0.130E-02
   1 F= -.10385916E+03 E0= -.10385916E+03  d E =-.887445E-36
  in kB      -5.34277     1.09156     4.79102     1.85059    29.14011   -14.67385
  largest force 170.1 meV/Å
point 2
DAV:  11    -0.103884111392E+03    0.14771E-06   -0.30522E-07  4400   0.220E-02
   1 F= -.10388411E+03 E0= -.10388411E+03  d E =-.251871E-32
  in kB      -1.76642    -1.60583     1.42093    -0.07355    21.52509   -12.03178
  largest force 21.0 meV/Å
point 3
DAV:  11    -0.103892370161E+03    0.97580E-07   -0.22685E-07  4400   0.733E-03
   1 F= -.10389237E+03 E0= -.10389237E+03  d E =-.961351E-22
  in kB      -1.84639    -2.66998     0.08667    -0.35288    18.82120   -10.77965
  largest force 36.2 meV/Å
point 4
DAV:  11    -0.103907165942E+03   -0.36631E-06   -0.18925E-06  6200   0.473E-02
   1 F= -.10390717E+03 E0= -.10390717E+03  d E =-.422153E-21
  in kB      -2.04441    -3.77736    -1.13423    -0.63452    15.18355    -8.60345
  largest force 50.4 meV/Å
point 5
DAV:  11    -0.103925330356E+03    0.10577E-06   -0.22538E-06  6168   0.453E-02
   1 F= -.10392533E+03 E0= -.10392533E+03  d E =-.204952E-30
  in kB      -2.31146    -4.64949    -2.47343    -0.87856    11.46323    -6.13130
  largest force 84.3 meV/Å
point 6
DAV:  11    -0.103945029928E+03    0.34247E-06   -0.17350E-06  6264   0.418E-02
   1 F= -.10394503E+03 E0= -.10394503E+03  d E =-.114358E-24
  in kB      -2.55332    -5.19810    -3.57097    -1.04766     7.73340    -3.63214
  largest force 127.5 meV/Å
point 7
DAV:  11    -0.103964002908E+03    0.46426E-06   -0.99729E-07  5376   0.417E-02
   1 F= -.10396400E+03 E0= -.10396400E+03  d E =-.292444E-23
  in kB      -3.06717    -5.69623    -4.46858    -1.04459     4.09166    -1.31125
  largest force 168.8 meV/Å
point 8
DAV:  11    -0.103980750519E+03    0.26312E-06   -0.56190E-07  4808   0.354E-02
   1 F= -.10398075E+03 E0= -.10398075E+03  d E =-.265753E-18
  in kB      -3.98383    -6.32156    -5.15574    -1.02755     0.64749     0.88221
  largest force 198.1 meV/Å
point 9
DAV:  10    -0.103998677005E+03    0.28097E-06   -0.35854E-06  7304   0.508E-02
   1 F= -.10399868E+03 E0= -.10399868E+03  d E =-.167852E-22
  in kB      -4.89978    -6.62352    -5.15566    -0.58045    -2.57653     2.67528
  largest force 205.7 meV/Å
point 10
DAV:  11    -0.104024554248E+03    0.53606E-07   -0.21108E-06  6872   0.146E-02
   1 F= -.10402455E+03 E0= -.10402455E+03  d E =-.584328E-11
  in kB      -5.18851    -5.78905    -3.28380    -0.25199    -5.66855     4.18673
  largest force 179.1 meV/Å
point 11
DAV:  11    -0.104052437283E+03    0.43490E-06   -0.56862E-07  4584   0.213E-02
   1 F= -.10405244E+03 E0= -.10405244E+03  d E =-.203396E-26
  in kB      -4.86997    -4.61361    -2.14634     0.37774    -8.38396     5.03597
  largest force 107.5 meV/Å
point 12
DAV:  12    -0.104065823731E+03   -0.40260E-06   -0.48099E-07  4400   0.928E-03
   1 F= -.10406582E+03 E0= -.10406582E+03  d E =-.948924E-23
  in kB      -2.06763    -1.86276     2.76962    -0.48595    -9.40124     4.97566
  largest force 47.7 meV/Å
point 13
DAV:  11    -0.104067424350E+03   -0.33639E-07   -0.11920E-07  4376   0.103E-02
   1 F= -.10406742E+03 E0= -.10406742E+03  d E =-.264632E-15
  in kB      -2.23274    -3.17893    -0.41159     0.32139    -9.65486     5.47473
  largest force 30.4 meV/Å
point 14
DAV:   8    -0.104068265011E+03   -0.94076E-07   -0.78972E-07  4808   0.161E-02
   1 F= -.10406827E+03 E0= -.10406827E+03  d E =-.143607E-17
  in kB      -1.91222    -2.91044     0.46877     0.05903    -9.09756     5.18101
  largest force 11.8 meV/Å
```

The last point's cell, positions and forces are:

```
  volume of cell :      214.97
      direct lattice vectors                 reciprocal lattice vectors
     4.072734740 -0.007341998  0.261260561     0.247127411  0.142574691 -0.020812975
    -2.040672303  3.537312948  0.001212635    -0.001884563  0.281600474  0.037291641
     2.402939005 -1.972726812 15.018092106    -0.004298972 -0.002503022  0.066945414

 POSITION                                       TOTAL-FORCE (eV/Angst)
 -----------------------------------------------------------------------------------
      0.00000      0.00000      0.00000         0.000000      0.000000     -0.000000
      1.20147     -0.98636      7.50905         0.000000     -0.000000      0.000000
      4.84470     -0.85320     10.80231        -0.006260      0.003698      0.001531
      2.59926      0.37875     12.77157         0.011439     -0.000295      0.002794
      1.83574      1.17850      2.50900        -0.011439      0.000295     -0.002794
     -0.40970      2.41044      4.47826         0.006260     -0.003698     -0.001531
      4.61247     -0.81707     13.24957        -0.007661      0.000980     -0.004924
     -0.17747      2.37432      2.03099         0.007661     -0.000980      0.004924
      2.89224      0.33153      9.70159         0.006133     -0.005379      0.001231
      1.54276      1.22571      5.57897        -0.006133      0.005379     -0.001231
 -----------------------------------------------------------------------------------
    total drift:                                0.000000      0.000000      0.000000
```

The levels, in eV, are:

```
on the mesh  k = 0.0000 0.0000 0.0000  highest filled 2.9261  lowest empty 3.7163
```

The gap is 3.7163 − 2.9261 = 0.7902 eV.

The table follows the longest of each kind of bond that the unstrained crystal has, which are the contacts within 1.2 times an atom's nearest distance and under 1 Å longer than the sum of the covalent radii, or else under 1.1 times that sum, counting only a cation's distances to anions. Together, the steps are:

| strain (%) | stress (GPa) | energy (meV/atom) | volume (Å³/atom) | space group | gap on the mesh (eV) | longest Na–As (Å) | longest Na–Se (Å) | longest Zn–As (Å) | longest Zn–Se (Å) |
| --- | --- | --- | --- | --- | --- | --- | --- | --- | --- |
| 0.00 | 0.000 | 0.00 | 21.060 | P-3m1 | 0.850 | 3.058 | 3.013 | 2.460 | 2.559 |
| 4.00 | 0.748 | 1.94 | 21.097 | P-1 | 0.837 | 3.110 | 3.076 | 2.462 | 2.565 |
| 8.00 | 1.444 | 7.62 | 21.178 | P-1 | 0.817 | 3.171 | 3.152 | 2.467 | 2.571 |
| 12.02 | 2.049 | 16.76 | 21.309 | P-1 | 0.793 | 3.244 | 3.253 | 2.473 | 2.575 |
| 16.07 | 2.402 | 28.51 | 21.529 | P-1 | 0.751 | 3.301 | 3.439 | 2.478 | 2.575 |
| 20.12 | -1.047 | 22.71 | 21.497 | P-1 | 0.790 | 3.130 | 4.863 | 2.459 | 2.599 |

In the relaxed steps the other five stresses stay within 0.060 GPa of the unstrained cell's. The first step's rise in stress over its strain is 18.7 GPa, where the elastic tensor, calculated separately, gives 19.1 for a very small one. The work of a step is the mean of stress times volume at its two ends, times its logarithmic strain, summed over the components. Up to step 4 that comes to 28.3 meV per atom, against a rise in energy of 28.5.

The highest stress is 2.40 GPa, at step 4, so the peak lies at a strain between 12.0 and 20.1%. If the curve bends downwards, no step rises by more than the one before it, so the peak is at most 2 × 2.402 − 2.049 = 2.76 GPa. The strength is then 2.40 to 2.76 GPa. At step 5 the bond that has stretched most in proportion, which need not be the longest, is Na–Se, from 3.01 Å at rest to 4.86. By the last relaxed step a new bond has formed, Na–Se, from 5.09 Å at rest to 3.34, so the structure is rearranging and not only stretching. A contact that was no bond at rest counts as a new one once it comes from beyond 1.25 to within 1.15 times its atom's nearest distance at rest, or from beyond 1.5 to within 1.2, if it is then under 1 Å longer than the sum of the covalent radii.

### All the loads

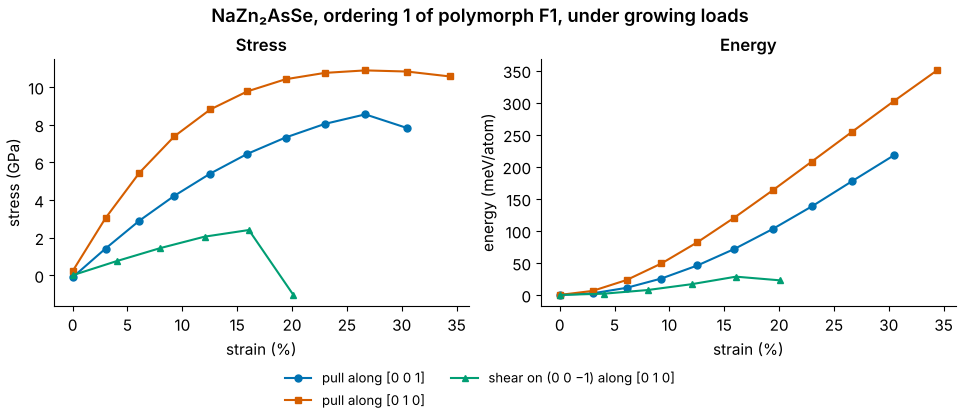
The stress (left) and the energy (right) of ordering 1 of polymorph F1 along each load, with the other strains and the atoms relaxed at every step. A curve's peak, which lies near its highest point, is its ideal strength.

In the pull along [0 0 1] the gap on the mesh is under 0.1 eV by a strain of 19.4%, while the mesh and the smearing stay an insulator's, so that strength is less certain than its range. These strengths are for a perfect crystal at 0 K, with its symmetry kept, and along these loads alone. The weakest direction may be another, and vibrations and flaws would lower them all. Their ranges come from the steps' size alone, and leave out the k-mesh and the functional's error.

## Vibrations at the zone centre, in DFT: polymorph F1 of NaZn2AsSe

Polymorph F1 of NaZn2AsSe has several orderings, and each that is calculated stands for those nearest to it. At 300 K, ordering S4 (P-3m1) stands for 60%, ordering S2 (P3m1) stands for 13% and ordering F1-1 (C2/m) stands for 12% of the polymorph. Orderings that stand for the other 15% weren't taken further.

### Ordering S4 (P-3m1)

#### The relaxed cell

Frequencies are curvatures of the energy at its minimum, and a low one moves a lot with a small error in the structure. So the cell and the atoms were relaxed again with the settings that give the forces: r²SCAN+rVV10 in our DFT code, with projector-augmented waves up to 500 eV and a mesh of 8×8×2 k-points through Γ. All the runs here are without spin polarisation or spin–orbit coupling. Our DFT code's steps follow, between which the energy can also shift slightly as the basis follows the cell. The aim was forces under 0.004 eV/Å and stresses under 0.01 GPa.

| Step | Energy above the lowest (meV/atom) | Largest force component (eV/Å) | Pressure (GPa) |
| --- | --- | --- | --- |
| 1 | 0.165 | 0.0433 | -0.039 |
| 2 | 0.021 | 0.0160 | 0.026 |
| 3 | 0.011 | 0.0118 | -0.014 |
| 4 | 0.008 | 0.0009 | 0.001 |
| 5 | 0.000 | 0.0009 | 0.001 |

The volume went from 21.061 to 21.101 Å³ per atom. The total energy at rest is -3696.1717 eV per atom, which compares only with runs of the same build and settings. The space group is P-3m1 and the point group -3m. The gap on this mesh is 0.85 eV. The primitive cell that it returned, averaged over that symmetry, has these vectors, as rows in Å. They fix the Cartesian axes x, y and z of every tensor below:

```
 4.0940   0.0000   0.0000
-2.0470   3.5455   0.0000
 0.0000   0.0000  14.5375
```

These are also the axes a, b and c to which the modes' labels refer.

| Atom | Fractional coordinates in the primitive cell |
| --- | --- |
| Na1 | 0.00000 0.00000 0.00000 |
| Na2 | 0.00000 0.00000 0.50000 |
| Zn1 | 0.66667 0.33333 0.69624 |
| Zn2 | 0.33333 0.66667 0.84042 |
| Zn3 | 0.66667 0.33333 0.15958 |
| Zn4 | 0.33333 0.66667 0.30376 |
| As1 | 0.66667 0.33333 0.86561 |
| As2 | 0.33333 0.66667 0.13439 |
| Se1 | 0.33333 0.66667 0.62936 |
| Se2 | 0.66667 0.33333 0.37064 |

#### Displaced cells and force constants

Each atom that symmetry doesn't relate to an earlier one was moved by 0.015 Å, in as many directions as its site's symmetry needs, and in both senses unless symmetry turns one into the other. That takes 10 cells, where there would be 60 without symmetry. Our DFT code returned these energies in eV (at zero smearing) and forces along x, y and z in eV/Å, with the shifts in Å:

```
at rest; energy -36961.716805
Na1 0.00000 0.00000 0.00000
Na2 0.00000 0.00000 0.00000
Zn1 0.00000 0.00000 0.00036
Zn2 0.00000 0.00000 -0.00010
Zn3 0.00000 0.00000 0.00010
Zn4 0.00000 0.00000 -0.00036
As1 0.00000 0.00000 0.00047
As2 0.00000 0.00000 -0.00047
Se1 0.00000 0.00000 -0.00090
Se2 0.00000 0.00000 0.00090

Na1 moved by 0.00407 0.00000 0.01444; energy -36961.716475
Na1 -0.00598 0.00000 -0.04404
Na2 0.00000 0.00000 0.00636
Zn1 -0.00001 0.00000 0.00544
Zn2 0.00084 0.00000 0.00907
Zn3 0.00090 0.00000 0.00944
Zn4 -0.00001 0.00000 0.00475
As1 0.00210 0.00001 0.01184
As2 0.00230 -0.00001 0.01122
Se1 -0.00007 0.00000 -0.00794
Se2 -0.00007 0.00000 -0.00614

Na2 moved by 0.00407 0.00000 0.01444; energy -36961.716511
Na1 0.00000 0.00000 0.00636
Na2 -0.00499 0.00000 -0.03929
Zn1 0.00048 0.00000 0.01204
Zn2 -0.00002 0.00000 0.00274
Zn3 -0.00002 0.00000 0.00293
Zn4 0.00047 0.00000 0.01123
As1 -0.00005 0.00000 -0.00638
As2 -0.00006 0.00000 -0.00733
Se1 0.00220 -0.00001 0.00814
Se2 0.00197 0.00001 0.00960

Zn1 moved by 0.00407 0.00000 0.01444; energy -36961.715951
Na1 -0.00001 0.00000 0.00510
Na2 0.00047 0.00000 0.01159
Zn1 -0.01121 -0.00007 -0.11628
Zn2 0.00099 0.00000 -0.00827
Zn3 0.00001 0.00000 0.00247
Zn4 0.00000 0.00000 0.00335
As1 0.00002 0.00000 0.07337
As2 0.00003 0.00000 -0.00548
Se1 0.00964 0.00007 0.03927
Se2 0.00006 0.00000 -0.00513

Zn1 moved by -0.00407 0.00000 -0.01444; energy -36961.715960
Na1 0.00001 0.00000 -0.00509
Na2 -0.00048 0.00000 -0.01168
Zn1 0.01227 -0.00007 0.11249
Zn2 -0.00093 0.00000 0.00803
Zn3 -0.00001 0.00000 -0.00230
Zn4 0.00000 0.00000 -0.00409
As1 -0.00023 0.00000 -0.06816
As2 -0.00003 0.00000 0.00458
Se1 -0.01053 0.00007 -0.04077
Se2 -0.00006 0.00000 0.00698

Zn2 moved by 0.00407 0.00000 0.01444; energy -36961.716612
Na1 0.00090 0.00000 0.00927
Na2 -0.00002 0.00000 0.00284
Zn1 0.00092 0.00000 -0.00766
Zn2 -0.03699 0.00020 -0.01622
Zn3 0.00001 0.00000 0.00143
Zn4 0.00001 0.00000 0.00203
As1 0.03524 -0.00021 0.00790
As2 0.00001 0.00000 -0.00328
Se1 -0.00011 0.00000 0.00649
Se2 0.00002 0.00000 -0.00279

Zn2 moved by -0.00407 0.00000 -0.01444; energy -36961.716612
Na1 -0.00084 0.00000 -0.00925
Na2 0.00002 0.00000 -0.00283
Zn1 -0.00100 0.00000 0.00864
Zn2 0.03622 0.00020 0.01664
Zn3 -0.00001 0.00000 -0.00124
Zn4 -0.00001 0.00000 -0.00274
As1 -0.03446 -0.00020 -0.00753
As2 -0.00001 0.00000 0.00234
Se1 0.00011 0.00000 -0.00862
Se2 -0.00002 0.00000 0.00459

As1 moved by 0.00407 0.00000 0.01444; energy -36961.715965
Na1 0.00230 -0.00001 0.01165
Na2 -0.00005 0.00000 -0.00686
Zn1 0.00023 0.00000 0.06902
Zn2 0.03445 0.00020 0.00796
Zn3 0.00001 0.00000 -0.00271
Zn4 0.00003 0.00000 -0.00538
As1 -0.03813 -0.00020 -0.10547
As2 0.00000 0.00000 0.00708
Se1 0.00113 0.00000 0.01593
Se2 0.00002 0.00000 0.00878

As1 moved by -0.00407 0.00000 -0.01444; energy -36961.715934
Na1 -0.00210 -0.00001 -0.01141
Na2 0.00006 0.00000 0.00685
Zn1 -0.00002 0.00000 -0.07252
Zn2 -0.03525 0.00021 -0.00746
Zn3 -0.00001 0.00000 0.00291
Zn4 -0.00003 0.00000 0.00468
As1 0.03856 -0.00020 0.10992
As2 0.00000 0.00000 -0.00799
Se1 -0.00117 0.00000 -0.01800
Se2 -0.00002 0.00000 -0.00697

Se1 moved by 0.00407 0.00000 0.01444; energy -36961.716222
Na1 -0.00007 0.00000 -0.00703
Na2 0.00198 0.00001 0.00873
Zn1 0.01053 -0.00008 0.04022
Zn2 -0.00013 0.00000 0.00763
Zn3 0.00002 0.00000 -0.00359
Zn4 0.00006 0.00000 -0.00640
As1 0.00115 0.00000 0.01754
As2 0.00002 0.00000 0.00739
Se1 -0.01376 0.00007 -0.07604
Se2 0.00020 0.00000 0.01158

Se1 moved by -0.00407 0.00000 -0.01444; energy -36961.716248
Na1 0.00007 0.00000 0.00705
Na2 -0.00220 0.00001 -0.00903
Zn1 -0.00964 -0.00007 -0.03982
Zn2 0.00010 0.00000 -0.00748
Zn3 -0.00002 0.00000 0.00379
Zn4 -0.00006 0.00000 0.00571
As1 -0.00114 0.00000 -0.01638
As2 -0.00002 0.00000 -0.00836
Se1 0.01312 0.00006 0.07436
Se2 -0.00020 0.00000 -0.00984
```

The force constants are Φ(iα, jβ) = −ΔF(jβ)/Δu(iα), with the forces at rest taken off. In the first cell the force on Na1 changes by -0.04401 eV/Å along its shift, so its spring that way is 0.04401/0.015 = 2.934 eV/Å² from this one sense. The two senses are averaged, and symmetry supplies the other atoms.

An exact Φ is symmetric, and each row sums to zero over the atoms, since moving the whole crystal costs nothing. The raw one is asymmetric by 8.9e-05 eV/Å² in root mean square and 0.00085 at most, and its sums miss zero by up to 0.002. Both faults were taken out. That repair, weighted by the masses and applied to a mode's eigenvector, measures the mode's noise, which is taken as no less than the root-mean-square asymmetry divided by the mode's mean mass, weighted by the squared displacements. For the lowest mode its size is 1.25e-06 eV/Å²/amu, which is worth 521.47 × √1.25e-06 = 0.6 cm⁻¹. A mode whose frequency is under its own noise can't be told from zero.

Each site's own block of Φ gives the springs that hold it when all other atoms stand still, and the frequencies at which it would rattle alone:

| Site | Atoms | Principal springs (eV/Å²) | Lone frequencies (cm⁻¹) |
| --- | --- | --- | --- |
| Na1 | 1 | 1.47 1.47 3.05 | 132 132 190 |
| Na2 | 1 | 1.23 1.23 2.72 | 120 120 179 |
| Zn1 | 2 | 2.89 2.89 7.92 | 110 110 182 |
| Zn2 | 2 | 1.14 9.00 9.00 | 69 194 194 |
| As1 | 2 | 7.46 9.43 9.43 | 165 185 185 |
| Se1 | 2 | 3.31 3.31 5.21 | 107 107 134 |

#### The modes

Dividing Φ by the square roots of the two masses gives the dynamical matrix, whose eigenvalues are the squared frequencies. Three are the crystal's rigid translations, which leaves 27 optical modes. The matrix was first split by the point group's representations, so that each mode has a label however close two frequencies lie. By symmetry the optical modes are 4A1g + 4Eg, allowed in Raman spectra alone; 5A2u + 5Eu, allowed in infrared spectra alone.

For the highest mode the eigenvalue is 0.2547 eV/Å²/amu, and 521.47 × √0.2547 = 263.2 cm⁻¹. These are transverse frequencies, without the field of a long polar wave. The number of atoms that take part is the inverse of the sum of the squares of their shares of the kinetic energy.

| Mode | cm⁻¹ | THz | Symmetry | Allowed in | Atoms taking part | Kinetic energy and motion |
| --- | --- | --- | --- | --- | --- | --- |
| 1 | 39.0 | 1.17 | Eg | Raman | 8.0 | Zn 48%, Se 26%, As 25% |
| 2 | 41.8 | 1.25 | Eu | infrared | 9.3 | Zn 40%, Se 25%, As 24% |
| 3 | 57.0 | 1.71 | A1g | Raman | 6.0 | Zn 64%, Se 19%, As 17% |
| 4 | 58.6 | 1.76 | Eg | Raman | 8.0 | Zn 48%, As 27%, Se 25% |
| 5 | 60.6 | 1.82 | A2u | infrared | 3.5 | Zn 82% |
| 6 | 76.9 | 2.31 | A1g | Raman | 5.9 | Zn 74%, As 15% |
| 7 | 122.3 | 3.67 | Eu | infrared | 1.5 | Na 80%, Zn 20% |
| 8 | 137.5 | 4.12 | Eu | infrared | 1.2 | Na 91% |
| 9 | 137.8 | 4.13 | A2u | infrared | 5.7 | Se 48%, As 28%, Na 17% |
| 10 | 145.2 | 4.35 | Eg | Raman | 4.0 | Zn 51%, Se 49%; stretches Zn–Se |
| 11 | 148.0 | 4.44 | Eu | infrared | 4.7 | Se 49%, Zn 39%; stretches Zn–Se |
| 12 | 158.4 | 4.75 | A1g | Raman | 3.9 | Se 64%, As 32% |
| 13 | 167.8 | 5.03 | A2u | infrared | 2.1 | Na 81% |
| 14 | 205.4 | 6.16 | A2u | infrared | 2.5 | Na 63%, Zn 26% |
| 15 | 228.2 | 6.84 | A2u | infrared | 5.7 | Zn 38%, As 32%, Na 30%; stretches Zn–As |
| 16 | 233.1 | 6.99 | A1g | Raman | 4.3 | Zn 58%, As 36%; stretches Zn–As |
| 17 | 263.0 | 7.89 | Eg | Raman | 4.0 | Zn 52%, As 48%; stretches Zn–As |
| 18 | 263.2 | 7.89 | Eu | infrared | 4.0 | Zn 52%, As 48%; stretches Zn–As |

The eigenvectors of the lowest and highest modes follow, weighted by mass and of unit length, with one partner of any degenerate set:

| Atom | 39 cm⁻¹ (Eg) | 42 cm⁻¹ (Eu) | 57 cm⁻¹ (A1g) | 263 cm⁻¹ (Eg) | 263 cm⁻¹ (Eu) |
| --- | --- | --- | --- | --- | --- |
| Na1 | 0.000 0.000 0.000 | -0.154 -0.166 0.000 | 0.000 0.000 0.000 | 0.000 0.000 0.000 | -0.010 -0.036 0.000 |
| Na2 | 0.000 0.000 0.000 | 0.155 0.167 0.000 | 0.000 0.000 0.000 | 0.000 0.000 0.000 | 0.001 0.002 0.000 |
| Zn1 | -0.318 -0.162 0.000 | 0.210 0.226 0.000 | 0.000 0.000 -0.266 | -0.001 -0.010 0.000 | 0.003 0.009 0.000 |
| Zn2 | -0.302 -0.154 0.000 | -0.222 -0.239 0.000 | 0.000 0.000 -0.498 | 0.030 0.511 0.000 | -0.141 -0.490 0.000 |
| Zn3 | 0.302 0.154 0.000 | -0.222 -0.239 0.000 | 0.000 0.000 0.498 | -0.030 -0.511 0.000 | -0.141 -0.490 0.000 |
| Zn4 | 0.318 0.162 0.000 | 0.210 0.226 0.000 | 0.000 0.000 0.266 | 0.001 0.010 0.000 | 0.003 0.009 0.000 |
| As1 | -0.318 -0.162 0.000 | -0.237 -0.255 0.000 | 0.000 0.000 -0.293 | -0.029 -0.487 0.000 | 0.135 0.470 0.000 |
| As2 | 0.318 0.162 0.000 | -0.237 -0.255 0.000 | 0.000 0.000 0.293 | 0.029 0.487 0.000 | 0.135 0.470 0.000 |
| Se1 | -0.323 -0.164 0.000 | 0.241 0.260 0.000 | 0.000 0.000 -0.309 | 0.001 0.011 0.000 | -0.003 -0.011 0.000 |
| Se2 | 0.323 0.164 0.000 | 0.241 0.260 0.000 | 0.000 0.000 0.309 | -0.001 -0.011 0.000 | -0.003 -0.011 0.000 |

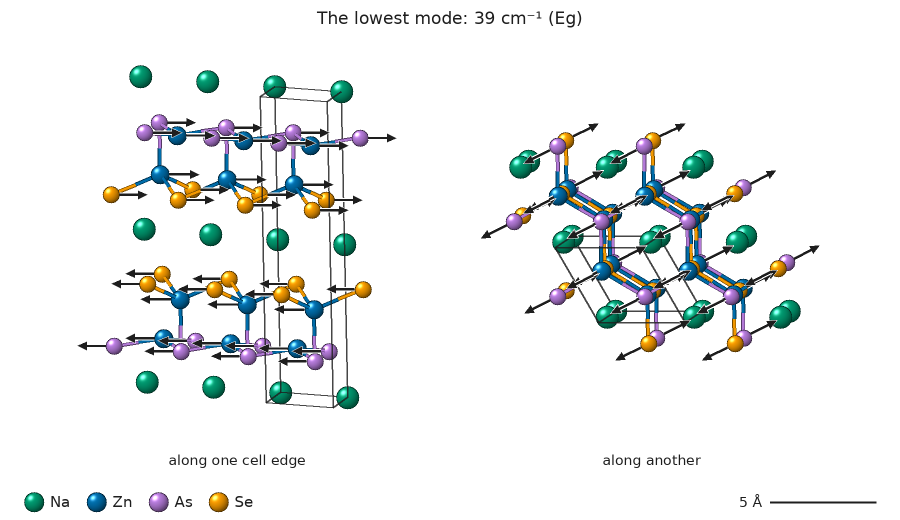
The lowest mode of ordering S4 (P-3m1), at 39 cm⁻¹ (Eg). Its kinetic energy and motion: Zn 48%, Se 26%, As 25%. One of its partners is drawn. The arrows give the atoms' displacements, much enlarged and seen along two edges of the cell. Those under 15% of the largest are left out.

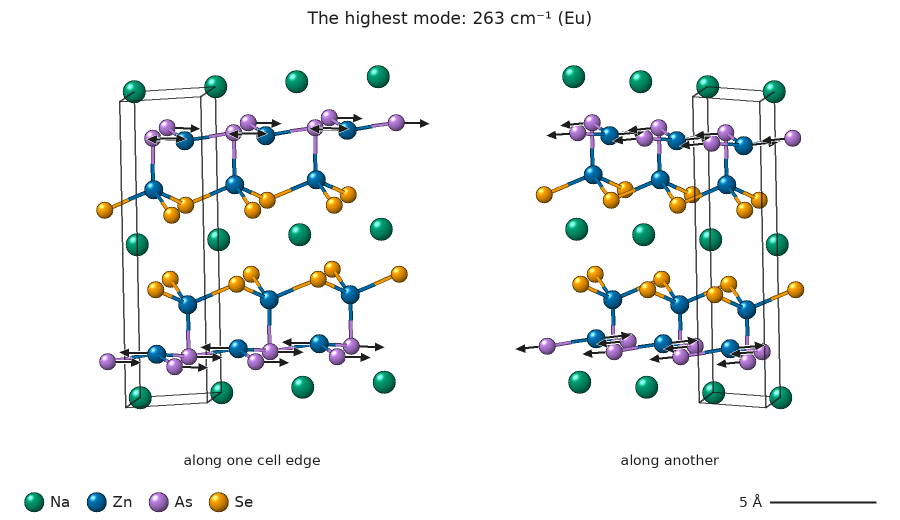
The highest mode of ordering S4 (P-3m1), at 263 cm⁻¹ (Eu). Its kinetic energy and motion: Zn 52%, As 48%; stretches Zn–As. One of its partners is drawn. The arrows give the atoms' displacements, much enlarged and seen along two edges of the cell. Those under 15% of the largest are left out.

#### Convergence and error bars

To test the settings, a mode was frozen in, by 0.03 Å for the atom that moves most, in both senses. The table has its normal coordinate Q in Å √amu, and the returned forces projected on it, in eV/(Å √amu). The frequency is 521.47 times the root of (F₋ − F₊)/2Q.

| Mode | k-mesh | Cutoff (eV) | Q | F₊ | F₋ | cm⁻¹ |
| --- | --- | --- | --- | --- | --- | --- |
| 148 cm⁻¹ (Eu) | 8×8×2 | 500 | 0.42324 | -0.034210 | 0.034210 | 148.26 |
| 148 cm⁻¹ (Eu) | 12×12×3 | 500 | 0.42324 | -0.034226 | 0.034226 | 148.29 |
| 148 cm⁻¹ (Eu) | 8×8×2 | 650 | 0.42324 | -0.034200 | 0.034200 | 148.23 |
| 263 cm⁻¹ (Eu) | 8×8×2 | 500 | 0.47561 | -0.121698 | 0.121698 | 263.78 |
| 263 cm⁻¹ (Eu) | 12×12×3 | 500 | 0.47561 | -0.121678 | 0.121678 | 263.76 |
| 263 cm⁻¹ (Eu) | 8×8×2 | 650 | 0.47561 | -0.121737 | 0.121737 | 263.83 |

So the mode at 148 cm⁻¹ (Eu) moves by 0.03 for the finer mesh, 0.02 for the higher cutoff, 0.28 for freezing the mode in place of single atoms and 0.02 for the noise in the force constants, which add in quadrature to ±0.3 cm⁻¹.

So the mode at 263 cm⁻¹ (Eu) moves by 0.02 for the finer mesh, 0.04 for the higher cutoff, 0.59 for freezing the mode in place of single atoms and 0.00 for the noise in the force constants, which add in quadrature to ±0.6 cm⁻¹.

The error bars are numerical, and rounded up. They leave out the functional's own error, which is usually the larger, and all effects of temperature.

#### Against the learned potential

The search for structures calculated the same modes in its learned interatomic potential, which is neither PET-MAD nor PET-OMat, and returned the frequencies in the last column.

| Place | DFT (cm⁻¹) | Potential (cm⁻¹) |
| --- | --- | --- |
| 1 | 39 | 38 |
| 2 | 39 | 38 |
| 3 | 42 | 45 |
| 4 | 42 | 45 |
| 5 | 57 | 56 |
| 6 | 59 | 61 |
| 7 | 59 | 62 |
| 8 | 61 | 65 |
| 9 | 77 | 83 |
| 10 | 122 | 120 |
| 11 | 122 | 120 |
| 12 | 138 | 136 |
| 13 | 138 | 136 |
| 14 | 138 | 137 |
| 15 | 145 | 147 |
| 16 | 145 | 147 |
| 17 | 148 | 149 |
| 18 | 148 | 149 |
| 19 | 158 | 157 |
| 20 | 168 | 166 |
| 21 | 205 | 206 |
| 22 | 228 | 228 |
| 23 | 233 | 235 |
| 24 | 263 | 265 |
| 25 | 263 | 265 |
| 26 | 263 | 265 |
| 27 | 263 | 265 |

Paired in order of frequency, the learned potential's 27 optical modes differ from DFT's by 2 cm⁻¹ in root mean square, and by 6 at most. Above 100 cm⁻¹ the potential is 0.6% higher at the median. Its lowest is 38 cm⁻¹ and its highest 265. Each method is on its own relaxed cell.

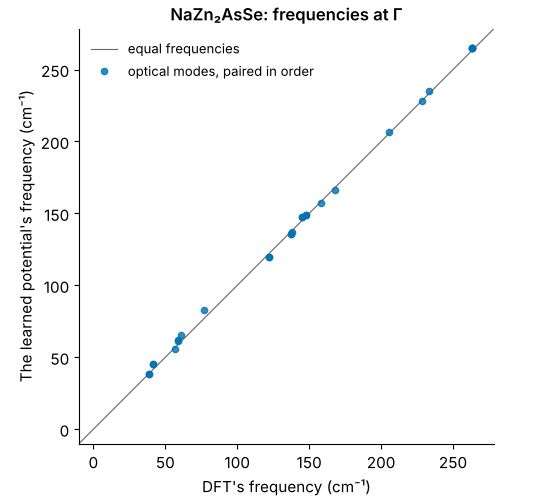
The optical frequencies at Γ of ordering S4 (P-3m1), in the learned potential against DFT, paired in order of frequency and not by symmetry. An imaginary frequency is drawn as negative.

### Ordering S2 (P3m1)

#### The relaxed cell

Frequencies are curvatures of the energy at its minimum, and a low one moves a lot with a small error in the structure. So the cell and the atoms were relaxed again with the settings that give the forces: r²SCAN+rVV10 in our DFT code, with projector-augmented waves up to 500 eV and a mesh of 8×8×4 k-points through Γ. All the runs here are without spin polarisation or spin–orbit coupling. Our DFT code's steps follow, between which the energy can also shift slightly as the basis follows the cell. The aim was forces under 0.004 eV/Å and stresses under 0.01 GPa.

| Step | Energy above the lowest (meV/atom) | Largest force component (eV/Å) | Pressure (GPa) |
| --- | --- | --- | --- |
| 1 | 0.192 | 0.0328 | -0.005 |
| 2 | 0.041 | 0.0210 | 0.025 |
| 3 | 0.016 | 0.0069 | -0.026 |
| 4 | 0.011 | 0.0064 | 0.008 |
| 5 | 0.008 | 0.0014 | 0.004 |
| 6 | 0.000 | 0.0014 | 0.005 |

The volume went from 21.063 to 21.108 Å³ per atom. The total energy at rest is -3696.1713 eV per atom, which compares only with runs of the same build and settings. The space group is P3m1 and the point group 3m. The gap on this mesh is 0.83 eV. The primitive cell that it returned, averaged over that symmetry, has these vectors, as rows in Å. They fix the Cartesian axes x, y and z of every tensor below:

```
 4.0936   0.0000   0.0000
-2.0468   3.5451   0.0000
 0.0000   0.0000   7.2724
```

These are also the axes a, b and c to which the modes' labels refer.

| Atom | Fractional coordinates in the primitive cell |
| --- | --- |
| Na1 | 0.33333 0.66667 0.01217 |
| Zn1 | 0.00000 0.00000 0.62008 |
| Zn2 | 0.66667 0.33333 0.33202 |
| As1 | 0.00000 0.00000 0.28169 |
| Se1 | 0.66667 0.33333 0.75404 |

#### Displaced cells and force constants

Each atom that symmetry doesn't relate to an earlier one was moved by 0.015 Å, in as many directions as its site's symmetry needs, and in both senses unless symmetry turns one into the other. That takes 10 cells, where there would be 30 without symmetry. Our DFT code returned these energies in eV (at zero smearing) and forces along x, y and z in eV/Å, with the shifts in Å:

```
at rest; energy -18480.856608
Na1 0.00000 0.00000 -0.00059
Zn1 0.00000 0.00000 0.00143
Zn2 0.00000 0.00000 0.00070
As1 0.00000 0.00000 -0.00025
Se1 0.00000 0.00000 -0.00127

Na1 moved by 0.00736 0.00000 0.01307; energy -18480.856356
Na1 -0.00989 0.00001 -0.03250
Zn1 0.00083 0.00000 0.01656
Zn2 0.00157 -0.00001 0.01166
As1 0.00395 0.00004 0.00403
Se1 0.00354 -0.00004 0.00027

Na1 moved by -0.00736 0.00000 -0.01307; energy -18480.856372
Na1 0.00986 0.00002 0.03122
Zn1 -0.00083 0.00000 -0.01379
Zn2 -0.00149 -0.00001 -0.01007
As1 -0.00364 0.00003 -0.00419
Se1 -0.00391 -0.00004 -0.00317

Zn1 moved by 0.00736 0.00000 0.01307; energy -18480.855897
Na1 0.00084 0.00000 0.01460
Zn1 -0.02201 -0.00024 -0.09740
Zn2 0.00167 0.00001 -0.00470
As1 0.00044 -0.00001 0.05806
Se1 0.01905 0.00024 0.02945

Zn1 moved by -0.00736 0.00000 -0.01307; energy -18480.855849
Na1 -0.00082 0.00000 -0.01574
Zn1 0.02028 -0.00022 0.10369
Zn2 -0.00177 0.00001 0.00611
As1 -0.00011 -0.00001 -0.06209
Se1 -0.01758 0.00023 -0.03195

Zn2 moved by 0.00736 0.00000 0.01307; energy -18480.856285
Na1 0.00148 0.00001 0.01027
Zn1 0.00178 -0.00001 -0.00408
Zn2 -0.06568 0.00065 -0.01305
As1 0.06251 -0.00066 0.00410
Se1 -0.00009 0.00001 0.00277

Zn2 moved by -0.00736 0.00000 -0.01307; energy -18480.856265
Na1 -0.00158 0.00001 -0.01147
Zn1 -0.00166 -0.00001 0.00673
Zn2 0.06696 0.00066 0.01422
As1 -0.06380 -0.00067 -0.00442
Se1 0.00008 0.00001 -0.00505

As1 moved by 0.00736 0.00000 0.01307; energy -18480.855742
Na1 0.00363 -0.00004 0.00339
Zn1 0.00011 0.00001 0.06324
Zn2 0.06382 0.00068 0.00482
As1 -0.06976 -0.00067 -0.09367
Se1 0.00220 0.00001 0.02223

As1 moved by -0.00736 0.00000 -0.01307; energy -18480.855763
Na1 -0.00396 -0.00004 -0.00483
Zn1 -0.00044 0.00001 -0.05691
Zn2 -0.06250 0.00067 -0.00370
As1 0.06903 -0.00065 0.09009
Se1 -0.00214 0.00001 -0.02464

Se1 moved by 0.00736 0.00000 0.01307; energy -18480.856114
Na1 0.00391 0.00004 0.00130
Zn1 0.01759 -0.00023 0.03207
Zn2 -0.00006 0.00000 0.00448
As1 0.00216 -0.00001 0.02310
Se1 -0.02360 0.00020 -0.06092

Se1 moved by -0.00736 0.00000 -0.01307; energy -18480.856144
Na1 -0.00354 0.00004 -0.00216
Zn1 -0.01905 -0.00024 -0.02933
Zn2 0.00011 0.00000 -0.00334
As1 -0.00217 -0.00001 -0.02377
Se1 0.02465 0.00021 0.05859
```

The force constants are Φ(iα, jβ) = −ΔF(jβ)/Δu(iα), with the forces at rest taken off. In the first cell the force on Na1 changes by -0.03266 eV/Å along its shift, so its spring that way is 0.03266/0.015 = 2.177 eV/Å² from this one sense. The two senses are averaged, and symmetry supplies the other atoms.

An exact Φ is symmetric, and each row sums to zero over the atoms, since moving the whole crystal costs nothing. The raw one is asymmetric by 0.0001 eV/Å² in root mean square and 0.00067 at most, and its sums miss zero by up to 0.00089. Both faults were taken out. That repair, weighted by the masses and applied to a mode's eigenvector, measures the mode's noise, which is taken as no less than the root-mean-square asymmetry divided by the mode's mean mass, weighted by the squared displacements. For the lowest mode its size is 3.71e-06 eV/Å²/amu, which is worth 521.47 × √3.71e-06 = 1.0 cm⁻¹. A mode whose frequency is under its own noise can't be told from zero.

Each site's own block of Φ gives the springs that hold it when all other atoms stand still, and the frequencies at which it would rattle alone:

| Site | Atoms | Principal springs (eV/Å²) | Lone frequencies (cm⁻¹) |
| --- | --- | --- | --- |
| Na1 | 1 | 1.34 1.34 2.44 | 126 126 170 |
| Zn1 | 1 | 2.87 2.87 7.69 | 109 109 179 |
| Zn2 | 1 | 1.04 9.01 9.01 | 66 194 194 |
| As1 | 1 | 7.03 9.43 9.43 | 160 185 185 |
| Se1 | 1 | 3.28 3.28 4.57 | 106 106 125 |

#### The modes

Dividing Φ by the square roots of the two masses gives the dynamical matrix, whose eigenvalues are the squared frequencies. Three are the crystal's rigid translations, which leaves 12 optical modes. The matrix was first split by the point group's representations, so that each mode has a label however close two frequencies lie. By symmetry the optical modes are 4A1 + 4E, allowed in both Raman and infrared spectra.

For the highest mode the eigenvalue is 0.2548 eV/Å²/amu, and 521.47 × √0.2548 = 263.2 cm⁻¹. These are transverse frequencies, without the field of a long polar wave. The number of atoms that take part is the inverse of the sum of the squares of their shares of the kinetic energy.

| Mode | cm⁻¹ | THz | Symmetry | Allowed in | Atoms taking part | Kinetic energy and motion |
| --- | --- | --- | --- | --- | --- | --- |
| 1 | 58.1 | 1.74 | E | Raman and infrared | 4.0 | Zn 48%, As 26%, Se 26% |
| 2 | 63.5 | 1.90 | A1 | Raman and infrared | 1.7 | Zn 84% |
| 3 | 128.5 | 3.85 | E | Raman and infrared | 1.5 | Na 81%, Zn 16% |
| 4 | 147.1 | 4.41 | E | Raman and infrared | 2.5 | Se 47%, Zn 42%; stretches Zn–Se |
| 5 | 150.2 | 4.50 | A1 | Raman and infrared | 2.3 | Se 62% |
| 6 | 176.0 | 5.28 | A1 | Raman and infrared | 1.8 | Na 71%, As 23% |
| 7 | 221.0 | 6.63 | A1 | Raman and infrared | 2.2 | Zn 61%, As 30%; stretches Zn–As |
| 8 | 263.2 | 7.89 | E | Raman and infrared | 2.0 | Zn 52%, As 48%; stretches Zn–As |

The eigenvectors of the lowest and highest modes follow, weighted by mass and of unit length, with one partner of any degenerate set:

| Atom | 58 cm⁻¹ (E) | 63 cm⁻¹ (A1) | 129 cm⁻¹ (E) | 221 cm⁻¹ (A1) | 263 cm⁻¹ (E) |
| --- | --- | --- | --- | --- | --- |
| Na1 | -0.014 -0.029 0.000 | 0.000 0.000 -0.073 | 0.045 -0.900 0.000 | 0.000 0.000 0.281 | -0.023 0.004 0.000 |
| Zn1 | 0.214 0.444 0.000 | 0.000 0.000 0.299 | -0.018 0.361 0.000 | 0.000 0.000 -0.777 | 0.013 -0.002 0.000 |
| Zn2 | -0.211 -0.439 0.000 | 0.000 0.000 -0.865 | -0.008 0.163 0.000 | 0.000 0.000 -0.085 | -0.714 0.111 0.000 |
| As1 | -0.222 -0.460 0.000 | 0.000 0.000 0.275 | -0.006 0.131 0.000 | 0.000 0.000 0.548 | 0.682 -0.106 0.000 |
| Se1 | 0.221 0.459 0.000 | 0.000 0.000 0.287 | 0.006 -0.118 0.000 | 0.000 0.000 0.100 | -0.014 0.002 0.000 |

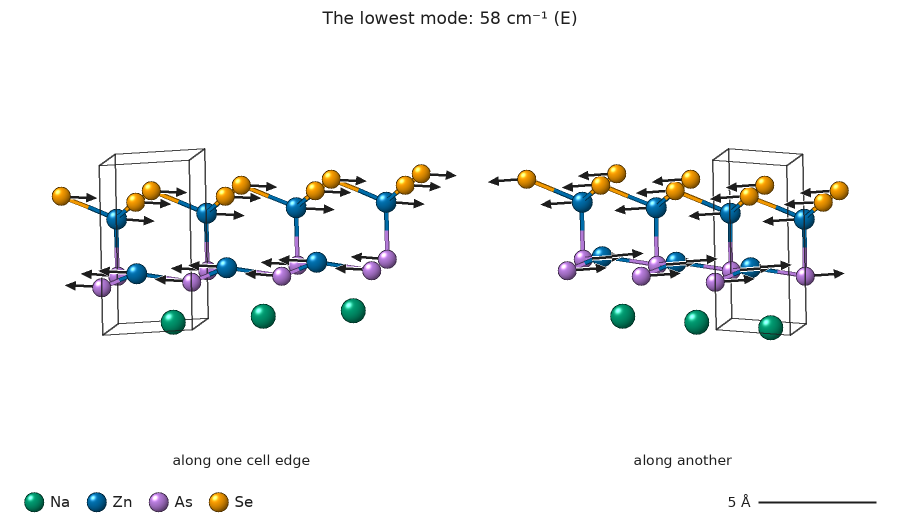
The lowest mode of ordering S2 (P3m1), at 58 cm⁻¹ (E). Its kinetic energy and motion: Zn 48%, As 26%, Se 26%. One of its partners is drawn. The arrows give the atoms' displacements, much enlarged and seen along two edges of the cell. Those under 15% of the largest are left out.

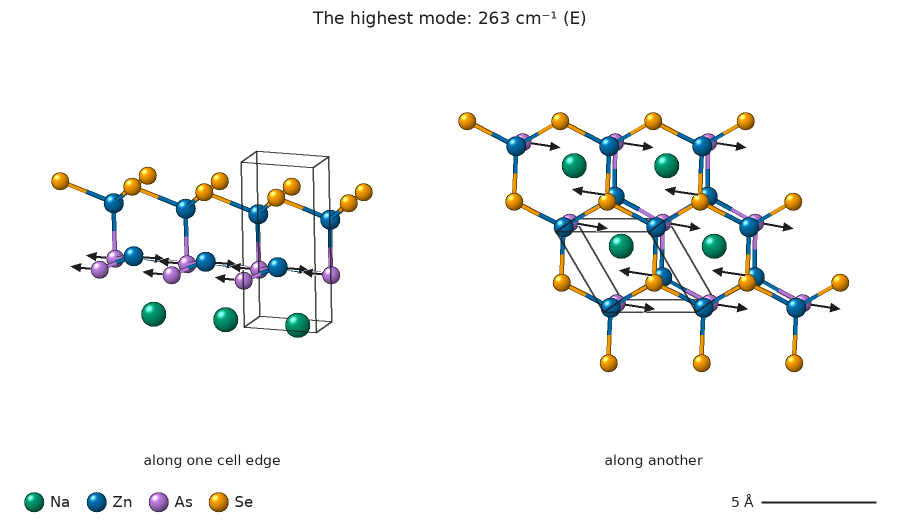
The highest mode of ordering S2 (P3m1), at 263 cm⁻¹ (E). Its kinetic energy and motion: Zn 52%, As 48%; stretches Zn–As. One of its partners is drawn. The arrows give the atoms' displacements, much enlarged and seen along two edges of the cell. Those under 15% of the largest are left out.

#### Convergence and error bars

To test the settings, a mode was frozen in, by 0.03 Å for the atom that moves most, in both senses. The table has its normal coordinate Q in Å √amu, and the returned forces projected on it, in eV/(Å √amu). The frequency is 521.47 times the root of (F₋ − F₊)/2Q.

| Mode | k-mesh | Cutoff (eV) | Q | F₊ | F₋ | cm⁻¹ |
| --- | --- | --- | --- | --- | --- | --- |
| 147 cm⁻¹ (E) | 8×8×4 | 500 | 0.37684 | -0.031562 | 0.028773 | 147.54 |
| 147 cm⁻¹ (E) | 12×12×6 | 500 | 0.37684 | -0.031574 | 0.028783 | 147.57 |
| 147 cm⁻¹ (E) | 8×8×4 | 650 | 0.37684 | -0.031553 | 0.028764 | 147.52 |
| 263 cm⁻¹ (E) | 8×8×4 | 500 | 0.33552 | -0.082873 | 0.088882 | 263.82 |
| 263 cm⁻¹ (E) | 12×12×6 | 500 | 0.33552 | -0.082866 | 0.088863 | 263.80 |
| 263 cm⁻¹ (E) | 8×8×4 | 650 | 0.33552 | -0.082901 | 0.088909 | 263.87 |

So the mode at 147 cm⁻¹ (E) moves by 0.03 for the finer mesh, 0.02 for the higher cutoff, 0.44 for freezing the mode in place of single atoms and 0.01 for the noise in the force constants, which add in quadrature to ±0.5 cm⁻¹.

So the mode at 263 cm⁻¹ (E) moves by 0.02 for the finer mesh, 0.04 for the higher cutoff, 0.57 for freezing the mode in place of single atoms and 0.00 for the noise in the force constants, which add in quadrature to ±0.6 cm⁻¹.

The error bars are numerical, and rounded up. They leave out the functional's own error, which is usually the larger, and all effects of temperature.

#### Against the learned potential

The search for structures calculated the same modes in its learned interatomic potential, which is neither PET-MAD nor PET-OMat, and returned the frequencies in the last column.

| Place | DFT (cm⁻¹) | Potential (cm⁻¹) |
| --- | --- | --- |
| 1 | 58 | 61 |
| 2 | 58 | 61 |
| 3 | 63 | 69 |
| 4 | 129 | 126 |
| 5 | 129 | 126 |
| 6 | 147 | 149 |
| 7 | 147 | 149 |
| 8 | 150 | 149 |
| 9 | 176 | 176 |
| 10 | 221 | 222 |
| 11 | 263 | 266 |
| 12 | 263 | 266 |

Paired in order of frequency, the learned potential's 12 optical modes differ from DFT's by 3 cm⁻¹ in root mean square, and by 6 at most. Above 100 cm⁻¹ the potential is 0.7% higher at the median. Its lowest is 61 cm⁻¹ and its highest 266. Each method is on its own relaxed cell.

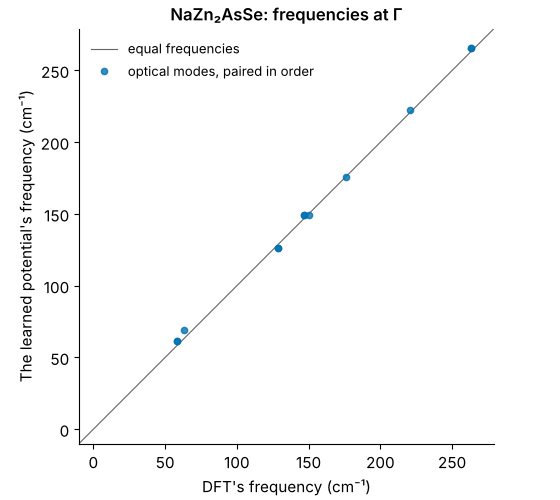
The optical frequencies at Γ of ordering S2 (P3m1), in the learned potential against DFT, paired in order of frequency and not by symmetry. An imaginary frequency is drawn as negative.

### Ordering F1-1 (C2/m)

#### The relaxed cell

Frequencies are curvatures of the energy at its minimum, and a low one moves a lot with a small error in the structure. So the cell and the atoms were relaxed again with the settings that give the forces: r²SCAN+rVV10 in our DFT code, with projector-augmented waves up to 500 eV and a mesh of 7×4×3 k-points through Γ. All the runs here are without spin polarisation or spin–orbit coupling. Our DFT code's steps follow, between which the energy can also shift slightly as the basis follows the cell. The aim was forces under 0.004 eV/Å and stresses under 0.01 GPa.

| Step | Energy above the lowest (meV/atom) | Largest force component (eV/Å) | Pressure (GPa) |
| --- | --- | --- | --- |
| 1 | 0.099 | 0.0281 | -0.019 |
| 2 | 0.011 | 0.0118 | 0.016 |
| 3 | 0.006 | 0.0062 | 0.005 |
| 4 | 0.005 | 0.0008 | -0.002 |
| 5 | 0.000 | 0.0008 | -0.002 |

The volume went from 20.948 to 20.976 Å³ per atom. The total energy at rest is -3696.1708 eV per atom, which compares only with runs of the same build and settings. The space group is C2/m and the point group 2/m. The gap on this mesh is 1.44 eV. The primitive cell that it returned, averaged over that symmetry, has these vectors, as rows in Å. They fix the Cartesian axes x, y and z of every tensor below:

```
  0.0000   -4.1005    0.0000
 -8.0703    2.0503   -0.0035
 -1.9103    2.0503  -12.6779
```

The conventional cell, to whose axes a, b and c the modes' labels refer, is:

```
16.1406   0.0000   0.0070
 0.0000   4.1005   0.0000
-6.1600   0.0000  12.6744
```

| Atom | Fractional coordinates in the primitive cell |
| --- | --- |
| Na1 | 0.75054 0.62976 0.87131 |
| Na2 | 0.24946 0.37024 0.12869 |
| Na3 | 0.75138 0.12330 0.37947 |
| Na4 | 0.24862 0.87670 0.62053 |
| Zn1 | 0.57830 0.20286 0.95373 |
| Zn2 | 0.42170 0.79714 0.04627 |
| Zn3 | 0.91107 0.53114 0.29100 |
| Zn4 | 0.08893 0.46886 0.70900 |
| Zn5 | 0.55508 0.66659 0.44357 |
| Zn6 | 0.44492 0.33341 0.55643 |
| Zn7 | 0.94968 0.09539 0.80397 |
| Zn8 | 0.05032 0.90461 0.19603 |
| As1 | 0.61814 0.59815 0.63812 |
| As2 | 0.38186 0.40185 0.36188 |
| As3 | 0.88014 0.65556 0.10471 |
| As4 | 0.11986 0.34444 0.89529 |
| Se1 | 0.61457 0.08463 0.14451 |
| Se2 | 0.38543 0.91537 0.85549 |
| Se3 | 0.88061 0.15129 0.60993 |
| Se4 | 0.11939 0.84871 0.39007 |

#### Displaced cells and force constants

Each atom that symmetry doesn't relate to an earlier one was moved by 0.015 Å, in as many directions as its site's symmetry needs, and in both senses unless symmetry turns one into the other. That takes 40 cells, where there would be 120 without symmetry. Our DFT code returned these energies in eV (at zero smearing) and forces along x, y and z in eV/Å, with the shifts in Å:

```
at rest; energy -73923.415722
Na1 0.00034 0.00000 0.00015
Na2 -0.00034 0.00000 -0.00015
Na3 -0.00013 0.00000 -0.00004
Na4 0.00013 0.00000 0.00004
Zn1 -0.00059 0.00002 0.00054
Zn2 0.00059 -0.00002 -0.00054
Zn3 -0.00073 -0.00001 -0.00049
Zn4 0.00073 0.00001 0.00049
Zn5 0.00006 0.00001 -0.00033
Zn6 -0.00006 -0.00001 0.00033
Zn7 0.00081 -0.00001 -0.00075
Zn8 -0.00081 0.00001 0.00075
As1 -0.00057 0.00002 0.00001
As2 0.00057 -0.00002 -0.00001
As3 -0.00043 0.00000 0.00001
As4 0.00043 0.00000 -0.00001
Se1 0.00058 0.00000 -0.00022
Se2 -0.00058 0.00000 0.00022
Se3 -0.00059 -0.00002 0.00009
Se4 0.00059 0.00002 -0.00009

Na1 moved by -0.01454 0.00369 -0.00001; energy -73923.415510
Na1 0.02753 -0.00501 0.00486
Na2 0.00038 0.00008 0.00131
Na3 0.00037 0.00000 0.00014
Na4 0.00080 0.00013 0.00188
Zn1 -0.00918 -0.00012 0.00211
Zn2 -0.00097 0.00054 -0.00541
Zn3 -0.00100 0.00006 -0.00170
Zn4 -0.00090 0.00083 -0.00443
Zn5 -0.00092 0.00009 -0.00178
Zn6 -0.00111 0.00006 -0.00056
Zn7 -0.00851 0.00005 0.00040
Zn8 -0.00202 0.00009 -0.00012
As1 -0.00136 -0.00010 -0.00096
As2 0.00082 -0.00002 0.00095
As3 -0.00095 -0.00020 -0.00101
As4 -0.00494 0.00197 0.00173
Se1 0.00246 0.00001 -0.00050
Se2 -0.00260 0.00151 0.00216
Se3 0.00125 -0.00002 0.00019
Se4 0.00089 0.00003 0.00073

Na1 moved by 0.01454 -0.00369 0.00001; energy -73923.415520
Na1 -0.02692 0.00504 -0.00453
Na2 -0.00106 -0.00008 -0.00161
Na3 -0.00062 0.00000 -0.00021
Na4 -0.00053 -0.00012 -0.00180
Zn1 0.00813 0.00017 -0.00105
Zn2 0.00217 -0.00056 0.00428
Zn3 -0.00047 -0.00008 0.00071
Zn4 0.00236 -0.00085 0.00548
Zn5 0.00105 -0.00007 0.00111
Zn6 0.00098 -0.00009 0.00123
Zn7 0.01006 -0.00008 -0.00190
Zn8 0.00042 -0.00007 0.00161
As1 0.00021 0.00014 0.00094
As2 0.00032 -0.00002 -0.00097
As3 0.00011 0.00020 0.00107
As4 0.00621 -0.00221 -0.00180
Se1 -0.00132 -0.00001 0.00006
Se2 0.00104 -0.00131 -0.00167
Se3 -0.00242 -0.00002 -0.00003
Se4 0.00029 0.00001 -0.00091

Na1 moved by -0.00221 0.00237 -0.01465; energy -73923.415485
Na1 0.00918 -0.00321 0.03022
Na2 0.00125 0.00006 -0.00128
Na3 0.00006 0.00000 -0.00039
Na4 0.00187 0.00008 -0.00147
Zn1 0.00035 -0.00007 0.00117
Zn2 -0.00520 0.00035 -0.00114
Zn3 0.00032 0.00004 -0.00321
Zn4 -0.00548 0.00053 -0.00050
Zn5 0.00022 0.00006 -0.00344
Zn6 -0.00278 0.00004 -0.00212
Zn7 0.00058 0.00003 -0.00003
Zn8 -0.00356 0.00006 -0.00146
As1 -0.00079 -0.00005 -0.00972
As2 0.00121 -0.00002 0.00361
As3 -0.00143 -0.00013 -0.01080
As4 -0.00001 0.00134 -0.00063
Se1 0.00312 0.00001 -0.00072
Se2 -0.00125 0.00090 -0.00129
Se3 0.00114 -0.00002 -0.00019
Se4 0.00119 0.00003 0.00340

Na1 moved by 0.00221 -0.00237 0.01465; energy -73923.415491
Na1 -0.00852 0.00322 -0.02995
Na2 -0.00191 -0.00005 0.00097
Na3 -0.00032 0.00000 0.00031
Na4 -0.00164 -0.00008 0.00156
Zn1 -0.00155 0.00011 -0.00004
Zn2 0.00630 -0.00036 0.00004
Zn3 -0.00180 -0.00006 0.00222
Zn4 0.00706 -0.00055 0.00152
Zn5 -0.00008 -0.00004 0.00276
Zn6 0.00266 -0.00006 0.00282
Zn7 0.00106 -0.00005 -0.00151
Zn8 0.00194 -0.00004 0.00293
As1 -0.00018 0.00010 0.01047
As2 -0.00007 -0.00002 -0.00362
As3 0.00041 0.00012 0.01008
As4 0.00076 -0.00134 0.00063
Se1 -0.00194 0.00000 0.00028
Se2 0.00018 -0.00090 0.00173
Se3 -0.00234 -0.00002 0.00036
Se4 -0.00002 0.00002 -0.00359

Na3 moved by -0.01454 0.00369 -0.00001; energy -73923.415479
Na1 0.00084 0.00000 0.00026
Na2 0.00033 0.00012 0.00150
Na3 0.03233 -0.00517 0.00057
Na4 0.00063 0.00016 0.00218
Zn1 -0.00097 0.00007 -0.00097
Zn2 -0.00007 0.00001 -0.00126
Zn3 -0.00977 -0.00019 0.00259
Zn4 0.00057 0.00003 -0.00009
Zn5 -0.00958 0.00007 0.00100
Zn6 -0.00203 0.00018 -0.00372
Zn7 -0.00025 0.00006 -0.00214
Zn8 -0.00278 0.00017 -0.00372
As1 0.00112 0.00003 0.00055
As2 -0.00714 0.00266 0.00191
As3 0.00124 0.00001 0.00017
As4 0.00069 0.00000 0.00062
Se1 0.00003 -0.00005 -0.00072
Se2 -0.00006 0.00001 0.00082
Se3 -0.00092 -0.00013 -0.00116
Se4 -0.00418 0.00196 0.00164

Na3 moved by 0.01454 -0.00369 0.00001; energy -73923.415475
Na1 -0.00016 0.00000 0.00003
Na2 -0.00100 -0.00012 -0.00179
Na3 -0.03250 0.00518 -0.00073
Na4 -0.00038 -0.00016 -0.00211
Zn1 -0.00021 -0.00004 0.00206
Zn2 0.00124 -0.00005 0.00017
Zn3 0.00811 0.00015 -0.00353
Zn4 0.00091 -0.00001 0.00108
Zn5 0.00979 -0.00003 -0.00166
Zn6 0.00191 -0.00019 0.00435
Zn7 0.00186 -0.00008 0.00065
Zn8 0.00116 -0.00015 0.00525
As1 -0.00226 0.00001 -0.00051
As2 0.00780 -0.00243 -0.00187
As3 -0.00209 -0.00001 -0.00016
As4 0.00016 -0.00001 -0.00064
Se1 0.00112 0.00007 0.00027
Se2 -0.00109 -0.00002 -0.00038
Se3 -0.00024 0.00007 0.00137
Se4 0.00586 -0.00218 -0.00186

Na3 moved by -0.00221 0.00237 -0.01465; energy -73923.415537
Na1 0.00059 0.00000 -0.00021
Na2 0.00161 0.00008 -0.00168
Na3 0.00545 -0.00331 0.02404
Na4 0.00237 0.00011 -0.00164
Zn1 0.00031 0.00005 -0.00314
Zn2 -0.00187 0.00000 -0.00285
Zn3 0.00080 -0.00012 -0.00012
Zn4 -0.00116 0.00003 -0.00156
Zn5 -0.00017 0.00004 0.00040
Zn6 -0.00527 0.00011 0.00111
Zn7 0.00089 0.00004 -0.00476
Zn8 -0.00566 0.00011 0.00126
As1 0.00072 0.00003 -0.00029
As2 -0.00071 0.00161 -0.00044
As3 0.00136 0.00001 -0.00039
As4 0.00095 0.00000 0.00301
Se1 0.00093 -0.00003 -0.00520
Se2 -0.00013 0.00001 0.00328
Se3 -0.00060 -0.00010 -0.00922
Se4 -0.00042 0.00134 -0.00160

Na3 moved by 0.00221 -0.00237 0.01465; energy -73923.415536
Na1 0.00009 0.00000 0.00051
Na2 -0.00231 -0.00008 0.00141
Na3 -0.00568 0.00332 -0.02389
Na4 -0.00209 -0.00010 0.00170
Zn1 -0.00149 -0.00002 0.00423
Zn2 0.00307 -0.00004 0.00178
Zn3 -0.00226 0.00010 -0.00093
Zn4 0.00262 0.00000 0.00254
Zn5 0.00027 -0.00002 -0.00101
Zn6 0.00508 -0.00012 -0.00042
Zn7 0.00071 -0.00006 0.00327
Zn8 0.00410 -0.00010 0.00021
As1 -0.00184 0.00001 0.00031
As2 0.00195 -0.00165 0.00041
As3 -0.00223 0.00000 0.00041
As4 -0.00009 0.00000 -0.00304
Se1 0.00035 0.00005 0.00534
Se2 -0.00103 -0.00001 -0.00283
Se3 -0.00073 0.00003 0.00861
Se4 0.00152 -0.00131 0.00142

Zn1 moved by -0.01454 0.00369 -0.00001; energy -73923.415307
Na1 -0.00835 -0.00015 0.00243
Na2 -0.00190 0.00057 -0.00564
Na3 -0.00050 0.00005 0.00092
Na4 -0.00052 0.00003 -0.00231
Zn1 0.04981 -0.03104 -0.03401
Zn2 -0.00607 -0.00018 0.00585
Zn3 0.00001 -0.00001 0.00019
Zn4 -0.00296 -0.00061 0.00575
Zn5 0.00135 -0.00015 0.00133
Zn6 0.00072 0.00000 0.00171
Zn7 0.01467 0.00171 -0.00558
Zn8 -0.00232 -0.00047 0.00304
As1 0.00148 -0.00029 -0.00329
As2 -0.00010 -0.00001 -0.00077
As3 0.00205 0.00002 -0.00167
As4 -0.03117 0.02949 0.02242
Se1 -0.00437 0.00094 0.01132
Se2 -0.00918 -0.00012 0.00064
Se3 -0.00348 -0.00003 -0.00117
Se4 0.00087 0.00023 -0.00114

Zn1 moved by 0.01454 -0.00369 0.00001; energy -73923.415291
Na1 0.00895 0.00014 -0.00207
Na2 0.00124 -0.00054 0.00531
Na3 0.00026 -0.00006 -0.00098
Na4 0.00079 -0.00003 0.00240
Zn1 -0.05135 0.02919 0.03413
Zn2 0.00732 0.00015 -0.00704
Zn3 -0.00148 -0.00001 -0.00120
Zn4 0.00441 0.00065 -0.00479
Zn5 -0.00125 0.00018 -0.00200
Zn6 -0.00086 -0.00003 -0.00105
Zn7 -0.01321 -0.00182 0.00409
Zn8 0.00064 0.00048 -0.00158
As1 -0.00262 0.00033 0.00335
As2 0.00124 -0.00003 0.00076
As3 -0.00287 -0.00002 0.00172
As4 0.03200 -0.02761 -0.02176
Se1 0.00540 -0.00090 -0.01170
Se2 0.00875 0.00012 0.00014
Se3 0.00231 -0.00002 0.00132
Se4 0.00033 -0.00018 0.00095

Zn1 moved by -0.00221 0.00237 -0.01465; energy -73923.415175
Na1 0.00064 -0.00009 0.00085
Na2 -0.00549 0.00037 -0.00086
Na3 -0.00170 0.00003 -0.00334
Na4 -0.00069 0.00002 -0.00253
Zn1 -0.02785 -0.01887 0.07594
Zn2 0.00604 -0.00012 0.01026
Zn3 -0.00013 -0.00001 -0.00036
Zn4 0.00230 -0.00040 -0.00200
Zn5 0.00213 -0.00009 -0.00255
Zn6 0.00135 0.00000 -0.00174
Zn7 -0.00241 0.00108 -0.01257
Zn8 0.00831 -0.00030 -0.00235
As1 0.00008 -0.00018 0.00238
As2 0.00116 -0.00001 0.00200
As3 -0.00466 0.00002 -0.00390
As4 0.02164 0.01794 -0.01720
Se1 0.00509 0.00056 -0.04635
Se2 -0.00220 -0.00007 -0.00402
Se3 -0.00121 -0.00003 0.00386
Se4 -0.00240 0.00016 0.00447

Zn1 moved by 0.00221 -0.00237 0.01465; energy -73923.415205
Na1 0.00007 0.00009 -0.00056
Na2 0.00475 -0.00034 0.00052
Na3 0.00146 -0.00004 0.00328
Na4 0.00095 -0.00002 0.00260
Zn1 0.02553 0.01974 -0.07116
Zn2 -0.00490 0.00009 -0.01133
Zn3 -0.00134 -0.00001 -0.00065
Zn4 -0.00089 0.00041 0.00302
Zn5 -0.00203 0.00012 0.00189
Zn6 -0.00149 -0.00002 0.00241
Zn7 0.00412 -0.00118 0.01115
Zn8 -0.00993 0.00031 0.00378
As1 -0.00121 0.00022 -0.00233
As2 -0.00001 -0.00003 -0.00202
As3 0.00380 -0.00001 0.00392
As4 -0.02090 -0.01866 0.01655
Se1 -0.00294 -0.00062 0.04271
Se2 0.00133 0.00008 0.00459
Se3 0.00003 -0.00002 -0.00371
Se4 0.00361 -0.00011 -0.00466

Zn3 moved by -0.01454 0.00369 -0.00001; energy -73923.415356
Na1 0.00007 0.00007 0.00124
Na2 -0.00198 0.00082 -0.00610
Na3 -0.00901 -0.00017 0.00278
Na4 -0.00005 0.00002 -0.00183
Zn1 0.00016 0.00002 0.00104
Zn2 -0.00307 -0.00064 0.00162
Zn3 0.04414 -0.02714 -0.04287
Zn4 0.00027 0.00002 0.00175
Zn5 0.01030 0.00108 -0.00471
Zn6 -0.00213 -0.00055 0.00623
Zn7 0.00178 -0.00018 0.00050
Zn8 -0.00877 -0.00023 0.00772
As1 -0.00327 0.00005 -0.00207
As2 -0.02350 0.02592 0.02164
As3 -0.00492 0.00107 0.01722
As4 -0.00014 0.00001 -0.00063
Se1 0.00278 0.00004 -0.00184
Se2 -0.00036 0.00035 -0.00053
Se3 0.00084 -0.00045 -0.00213
Se4 -0.00314 -0.00010 0.00098

Zn3 moved by 0.01454 -0.00369 0.00001; energy -73923.415332
Na1 0.00060 -0.00007 -0.00095
Na2 0.00128 -0.00086 0.00586
Na3 0.00887 0.00018 -0.00294
Na4 0.00029 -0.00002 0.00187
Zn1 -0.00133 0.00002 0.00007
Zn2 0.00430 0.00062 -0.00265
Zn3 -0.04566 0.02875 0.04230
Zn4 0.00122 0.00000 -0.00076
Zn5 -0.01002 -0.00099 0.00404
Zn6 0.00204 0.00053 -0.00551
Zn7 -0.00014 0.00016 -0.00198
Zn8 0.00703 0.00024 -0.00605
As1 0.00212 -0.00001 0.00213
As2 0.02449 -0.02756 -0.02223
As3 0.00430 -0.00111 -0.01717
As4 0.00098 -0.00002 0.00060
Se1 -0.00164 -0.00003 0.00135
Se2 -0.00083 -0.00036 0.00100
Se3 -0.00201 0.00039 0.00227
Se4 0.00410 0.00015 -0.00124

Zn3 moved by -0.00221 0.00237 -0.01465; energy -73923.415074
Na1 -0.00092 0.00004 -0.00223
Na2 -0.00554 0.00052 -0.00128
Na3 0.00158 -0.00011 0.00034
Na4 -0.00049 0.00002 -0.00221
Zn1 0.00022 0.00002 0.00067
Zn2 0.00535 -0.00042 -0.00348
Zn3 -0.03645 -0.01844 0.09091
Zn4 0.00194 0.00002 -0.00128
Zn5 -0.00490 0.00069 -0.01057
Zn6 0.00196 -0.00035 -0.00234
Zn7 0.00268 -0.00012 -0.00305
Zn8 0.00659 -0.00014 0.01145
As1 -0.00104 0.00004 0.00315
As2 0.02377 0.01758 -0.02670
As3 0.01178 0.00075 -0.05660
As4 0.00020 0.00000 0.00198
Se1 -0.00452 0.00003 -0.00396
Se2 -0.00356 0.00022 0.00489
Se3 -0.00063 -0.00029 0.00332
Se4 0.00199 -0.00006 -0.00301

Zn3 moved by 0.00221 -0.00237 0.01465; energy -73923.415038
Na1 0.00158 -0.00005 0.00251
Na2 0.00494 -0.00056 0.00106
Na3 -0.00186 0.00011 -0.00040
Na4 0.00074 -0.00001 0.00227
Zn1 -0.00140 0.00002 0.00044
Zn2 -0.00414 0.00039 0.00249
Zn3 0.03584 0.01739 -0.09604
Zn4 -0.00045 0.00000 0.00226
Zn5 0.00495 -0.00063 0.00985
Zn6 -0.00202 0.00034 0.00294
Zn7 -0.00103 0.00010 0.00154
Zn8 -0.00816 0.00016 -0.00998
As1 -0.00009 0.00000 -0.00310
As2 -0.02228 -0.01671 0.02723
As3 -0.01392 -0.00064 0.06018
As4 0.00064 -0.00001 -0.00200
Se1 0.00571 -0.00002 0.00351
Se2 0.00235 -0.00023 -0.00439
Se3 -0.00055 0.00025 -0.00314
Se4 -0.00084 0.00010 0.00278

Zn5 moved by -0.01454 0.00369 -0.00001; energy -73923.415090
Na1 -0.00064 0.00008 0.00044
Na2 -0.00138 0.00007 -0.00270
Na3 -0.00984 0.00005 0.00123
Na4 -0.00185 0.00019 -0.00481
Zn1 0.00070 -0.00015 0.00240
Zn2 0.00137 0.00000 0.00074
Zn3 0.00937 0.00100 -0.00691
Zn4 -0.00136 -0.00053 0.00277
Zn5 0.08398 -0.01049 -0.00533
Zn6 -0.01005 -0.00041 0.01362
Zn7 0.00273 0.00000 0.00037
Zn8 -0.00016 -0.00021 0.01144
As1 -0.00136 0.00127 0.00441
As2 -0.03984 0.00031 -0.01688
As3 -0.00358 -0.00008 -0.00076
As4 -0.00010 0.00037 -0.00013
Se1 0.00252 -0.00016 -0.00388
Se2 -0.00186 0.00002 -0.00027
Se3 0.00125 -0.00001 -0.00222
Se4 -0.02991 0.00868 0.00646

Zn5 moved by 0.01454 -0.00369 0.00001; energy -73923.415083
Na1 0.00133 -0.00008 -0.00015
Na2 0.00071 -0.00008 0.00239
Na3 0.00953 -0.00006 -0.00125
Na4 0.00210 -0.00017 0.00486
Zn1 -0.00189 0.00018 -0.00134
Zn2 -0.00020 -0.00003 -0.00184
Zn3 -0.01095 -0.00107 0.00594
Zn4 0.00281 0.00055 -0.00181
Zn5 -0.08587 0.00933 0.00247
Zn6 0.01024 0.00042 -0.01324
Zn7 -0.00112 -0.00002 -0.00190
Zn8 -0.00149 0.00023 -0.00995
As1 0.00011 -0.00123 -0.00392
As2 0.04356 -0.00024 0.01827
As3 0.00274 0.00008 0.00077
As4 0.00096 -0.00038 0.00012
Se1 -0.00135 0.00017 0.00347
Se2 0.00071 -0.00003 0.00073
Se3 -0.00244 -0.00004 0.00242
Se4 0.03050 -0.00754 -0.00604

Zn5 moved by -0.00221 0.00237 -0.01465; energy -73923.415044
Na1 -0.00126 0.00005 -0.00268
Na2 -0.00139 0.00005 -0.00287
Na3 -0.00025 0.00003 0.00066
Na4 -0.00426 0.00012 0.00066
Zn1 0.00128 -0.00009 -0.00165
Zn2 0.00210 -0.00001 -0.00263
Zn3 -0.00357 0.00063 -0.01098
Zn4 0.00633 -0.00034 -0.00275
Zn5 0.00822 -0.00618 0.09134
Zn6 0.01192 -0.00028 0.01040
Zn7 0.00257 0.00000 0.00028
Zn8 0.00241 -0.00014 -0.00243
As1 -0.00173 0.00077 -0.06222
As2 -0.02067 0.00019 -0.01248
As3 -0.00083 -0.00005 0.00309
As4 -0.00258 0.00024 0.00419
Se1 -0.00032 -0.00011 0.00328
Se2 -0.00130 0.00001 0.00236
Se3 -0.00467 -0.00002 -0.00447
Se4 0.00801 0.00510 -0.01110

Zn5 moved by 0.00221 -0.00237 0.01465; energy -73923.415054
Na1 0.00195 -0.00005 0.00299
Na2 0.00073 -0.00005 0.00257
Na3 0.00001 -0.00003 -0.00072
Na4 0.00448 -0.00011 -0.00062
Zn1 -0.00248 0.00012 0.00274
Zn2 -0.00092 -0.00003 0.00155
Zn3 0.00216 -0.00069 0.01006
Zn4 -0.00487 0.00036 0.00361
Zn5 -0.00960 0.00652 -0.08784
Zn6 -0.01205 0.00025 -0.00966
Zn7 -0.00096 -0.00002 -0.00181
Zn8 -0.00407 0.00014 0.00398
As1 0.00104 -0.00082 0.05817
As2 0.02270 -0.00017 0.01260
As3 -0.00001 0.00006 -0.00307
As4 0.00346 -0.00024 -0.00422
Se1 0.00150 0.00011 -0.00372
Se2 0.00016 -0.00002 -0.00191
Se3 0.00346 -0.00003 0.00468
Se4 -0.00667 -0.00529 0.01061

Zn7 moved by -0.01454 0.00369 -0.00001; energy -73923.415040
Na1 -0.00892 0.00007 0.00129
Na2 -0.00157 0.00008 -0.00269
Na3 -0.00119 0.00007 0.00021
Na4 -0.00184 0.00015 -0.00449
Zn1 0.01341 0.00182 -0.00481
Zn2 -0.00087 -0.00049 0.00874
Zn3 0.00022 -0.00018 0.00121
Zn4 -0.00724 -0.00023 0.00907
Zn5 0.00199 0.00003 0.00114
Zn6 0.00062 -0.00022 0.00346
Zn7 0.09056 -0.01094 0.01072
Zn8 0.00104 0.00003 0.00215
As1 0.00128 0.00004 -0.00268
As2 0.00012 0.00021 -0.00079
As3 0.00169 -0.00011 -0.00389
As4 -0.04969 -0.00015 -0.02359
Se1 -0.00317 -0.00002 -0.00018
Se2 -0.03233 0.00907 0.00634
Se3 -0.00378 0.00074 -0.00024
Se4 -0.00034 0.00005 -0.00094

Zn7 moved by 0.01454 -0.00369 0.00001; energy -73923.415072
Na1 0.00965 -0.00007 -0.00104
Na2 0.00087 -0.00008 0.00240
Na3 0.00092 -0.00007 -0.00028
Na4 0.00210 -0.00016 0.00460
Zn1 -0.01446 -0.00171 0.00589
Zn2 0.00210 0.00046 -0.00981
Zn3 -0.00170 0.00016 -0.00218
Zn4 0.00856 0.00024 -0.00796
Zn5 -0.00186 0.00000 -0.00179
Zn6 -0.00072 0.00021 -0.00277
Zn7 -0.08685 0.01216 -0.00944
Zn8 -0.00263 -0.00001 -0.00064
As1 -0.00244 0.00000 0.00270
As2 0.00101 -0.00025 0.00075
As3 -0.00257 0.00012 0.00388
As4 0.04782 0.00000 0.02181
Se1 0.00429 0.00004 -0.00024
Se2 0.03177 -0.01026 -0.00651
Se3 0.00262 -0.00079 -0.00010
Se4 0.00151 0.00000 0.00075

Zn7 moved by -0.00221 0.00237 -0.01465; energy -73923.415015
Na1 0.00008 0.00004 0.00088
Na2 -0.00140 0.00005 -0.00260
Na3 -0.00170 0.00004 -0.00381
Na4 -0.00468 0.00010 0.00057
Zn1 -0.00338 0.00119 -0.01144
Zn2 0.00272 -0.00032 -0.00256
Zn3 0.00066 -0.00012 -0.00272
Zn4 0.00651 -0.00014 0.01144
Zn5 0.00150 0.00002 0.00078
Zn6 0.01080 -0.00015 -0.00398
Zn7 0.02523 -0.00757 0.09152
Zn8 0.00089 0.00002 -0.00151
As1 -0.00444 0.00003 -0.00514
As2 -0.00215 0.00012 0.00378
As3 -0.00086 -0.00007 0.00281
As4 -0.03125 -0.00010 -0.01954
Se1 -0.00037 -0.00002 0.00337
Se2 0.00803 0.00630 -0.00850
Se3 -0.00708 0.00051 -0.05563
Se4 0.00090 0.00004 0.00228

Zn7 moved by 0.00221 -0.00237 0.01465; energy -73923.414977
Na1 0.00058 -0.00004 -0.00060
Na2 0.00071 -0.00005 0.00230
Na3 0.00143 -0.00005 0.00372
Na4 0.00496 -0.00010 -0.00047
Zn1 0.00213 -0.00108 0.01244
Zn2 -0.00149 0.00029 0.00145
Zn3 -0.00213 0.00010 0.00173
Zn4 -0.00495 0.00016 -0.01048
Zn5 -0.00137 0.00000 -0.00141
Zn6 -0.01095 0.00013 0.00473
Zn7 -0.02190 0.00723 -0.09732
Zn8 -0.00248 0.00000 0.00300
As1 0.00332 0.00000 0.00514
As2 0.00327 -0.00017 -0.00380
As3 -0.00001 0.00008 -0.00282
As4 0.03079 0.00000 0.01921
Se1 0.00151 0.00002 -0.00381
Se2 -0.00935 -0.00608 0.00923
Se3 0.00566 -0.00046 0.06023
Se4 0.00028 0.00001 -0.00247

As1 moved by -0.01454 0.00369 -0.00001; energy -73923.414953
Na1 -0.00043 -0.00013 -0.00003
Na2 -0.00009 0.00000 0.00046
Na3 0.00158 0.00001 0.00097
Na4 -0.00757 0.00269 -0.00011
Zn1 0.00146 -0.00029 0.00087
Zn2 -0.00009 0.00000 0.00014
Zn3 -0.00344 0.00002 -0.00055
Zn4 -0.02342 0.02593 0.02664
Zn5 -0.00066 0.00125 -0.00184
Zn6 -0.04049 0.00032 -0.01423
Zn7 0.00267 0.00001 -0.00489
Zn8 -0.00125 0.00024 -0.00188
As1 0.09743 -0.03390 -0.00958
As2 -0.00064 -0.00069 -0.00595
As3 0.00064 -0.00005 -0.00036
As4 -0.00113 0.00136 0.00410
Se1 -0.00084 0.00033 0.00101
Se2 -0.00365 0.00011 -0.00148
Se3 -0.01995 0.00115 -0.00108
Se4 -0.00014 0.00165 0.00779

As1 moved by 0.01454 -0.00369 0.00001; energy -73923.414925
Na1 0.00115 0.00012 0.00034
Na2 -0.00058 0.00000 -0.00074
Na3 -0.00181 -0.00001 -0.00105
Na4 0.00737 -0.00240 0.00028
Zn1 -0.00265 0.00033 0.00021
Zn2 0.00126 -0.00003 -0.00123
Zn3 0.00195 -0.00004 -0.00043
Zn4 0.02458 -0.02755 -0.02629
Zn5 0.00080 -0.00125 0.00076
Zn6 0.04291 -0.00022 0.01630
Zn7 -0.00104 -0.00003 0.00338
Zn8 -0.00037 -0.00021 0.00336
As1 -0.10056 0.03525 0.00915
As2 0.00176 0.00067 0.00592
As3 -0.00148 0.00005 0.00038
As4 0.00199 -0.00138 -0.00416
Se1 0.00199 -0.00032 -0.00145
Se2 0.00249 -0.00012 0.00192
Se3 0.01891 -0.00126 0.00127
Se4 0.00132 -0.00159 -0.00790

As1 moved by -0.00221 0.00237 -0.01465; energy -73923.414678
Na1 -0.00083 -0.00009 -0.01019
Na2 0.00067 0.00000 0.00341
Na3 0.00067 0.00001 -0.00025
Na4 0.00096 0.00163 -0.00071
Zn1 -0.00362 -0.00018 0.00344
Zn2 -0.00028 -0.00001 0.00169
Zn3 -0.00326 0.00001 0.00295
Zn4 0.01937 0.01759 -0.02554
Zn5 0.00393 0.00086 -0.05933
Zn6 -0.02365 0.00019 -0.01182
Zn7 -0.00161 0.00000 -0.00613
Zn8 -0.00166 0.00015 0.00426
As1 0.00460 -0.02266 0.13758
As2 -0.00554 -0.00044 -0.01179
As3 0.00015 -0.00003 -0.00256
As4 0.00889 0.00089 -0.01118
Se1 0.00284 0.00021 -0.00730
Se2 -0.00061 0.00007 -0.00088
Se3 -0.00617 0.00075 0.00458
Se4 0.00515 0.00105 -0.01023

As1 moved by 0.00221 -0.00237 0.01465; energy -73923.414657
Na1 0.00132 0.00007 0.00976
Na2 -0.00134 0.00000 -0.00370
Na3 -0.00092 -0.00001 0.00020
Na4 -0.00058 -0.00163 0.00077
Zn1 0.00245 0.00021 -0.00238
Zn2 0.00146 -0.00003 -0.00278
Zn3 0.00179 -0.00003 -0.00391
Zn4 -0.01755 -0.01670 0.02702
Zn5 -0.00430 -0.00073 0.06271
Zn6 0.02438 -0.00016 0.01256
Zn7 0.00325 -0.00002 0.00459
Zn8 0.00003 -0.00014 -0.00276
As1 -0.00643 0.02168 -0.14161
As2 0.00677 0.00042 0.01193
As3 -0.00099 0.00004 0.00256
As4 -0.00797 -0.00087 0.01107
Se1 -0.00168 -0.00020 0.00686
Se2 -0.00056 -0.00007 0.00131
Se3 0.00493 -0.00080 -0.00443
Se4 -0.00404 -0.00103 0.01021

As3 moved by -0.01454 0.00369 -0.00001; energy -73923.414793
Na1 -0.00020 -0.00019 -0.00070
Na2 -0.00572 0.00197 0.00026
Na3 0.00153 0.00001 0.00150
Na4 0.00039 0.00000 0.00051
Zn1 0.00186 0.00004 -0.00403
Zn2 -0.03096 0.02949 0.02570
Zn3 -0.00543 0.00111 0.01294
Zn4 0.00017 0.00002 0.00036
Zn5 -0.00308 -0.00007 -0.00026
Zn6 -0.00059 0.00036 -0.00258
Zn7 0.00294 -0.00013 -0.00148
Zn8 -0.05091 -0.00014 -0.02361
As1 0.00049 -0.00003 0.00042
As2 -0.00100 0.00134 0.00855
As3 0.11951 -0.03618 -0.01704
As4 -0.00295 0.00009 -0.00040
Se1 -0.02033 0.00126 -0.00222
Se2 -0.00324 0.00098 0.00672
Se3 -0.00208 0.00031 0.00170
Se4 -0.00040 -0.00025 -0.00633

As3 moved by 0.01454 -0.00369 0.00001; energy -73923.414796
Na1 0.00085 0.00020 0.00097
Na2 0.00543 -0.00221 -0.00066
Na3 -0.00180 -0.00001 -0.00157
Na4 -0.00014 0.00000 -0.00044
Zn1 -0.00306 0.00000 0.00511
Zn2 0.03222 -0.02761 -0.02604
Zn3 0.00378 -0.00107 -0.01387
Zn4 0.00130 0.00000 0.00063
Zn5 0.00324 0.00009 -0.00041
Zn6 0.00047 -0.00039 0.00325
Zn7 -0.00132 0.00010 0.00000
Zn8 0.04660 0.00001 0.02332
As1 -0.00163 0.00007 -0.00039
As2 0.00213 -0.00139 -0.00865
As3 -0.11777 0.03453 0.01819
As4 0.00383 -0.00009 0.00040
Se1 0.02131 -0.00119 0.00174
Se2 0.00209 -0.00097 -0.00623
Se3 0.00091 -0.00035 -0.00153
Se4 0.00158 0.00028 0.00618

As3 moved by -0.00221 0.00237 -0.01465; energy -73923.414706
Na1 -0.00070 -0.00012 -0.00989
Na2 0.00053 0.00134 -0.00097
Na3 0.00030 0.00000 -0.00024
Na4 0.00080 0.00000 0.00304
Zn1 -0.00193 0.00003 -0.00379
Zn2 0.01800 0.01795 -0.01715
Zn3 0.01660 0.00063 -0.06122
Zn4 0.00003 0.00002 0.00256
Zn5 -0.00120 -0.00004 0.00286
Zn6 -0.00026 0.00023 0.00410
Zn7 -0.00277 -0.00008 0.00255
Zn8 -0.03169 -0.00007 -0.01887
As1 -0.00078 -0.00001 -0.00243
As2 0.00453 0.00087 -0.01052
As3 -0.00023 -0.02224 0.13589
As4 -0.00049 0.00005 -0.00072
Se1 -0.00512 0.00079 0.00421
Se2 0.00887 0.00061 -0.01222
Se3 0.00082 0.00019 -0.00655
Se4 -0.00531 -0.00015 -0.01063

As3 moved by 0.00221 -0.00237 0.01465; energy -73923.414722
Na1 0.00155 0.00014 0.01093
Na2 -0.00133 -0.00134 0.00069
Na3 -0.00054 -0.00001 0.00014
Na4 -0.00055 0.00000 -0.00297
Zn1 0.00074 0.00001 0.00490
Zn2 -0.01692 -0.01866 0.01546
Zn3 -0.01673 -0.00077 0.05670
Zn4 0.00145 0.00000 -0.00157
Zn5 0.00130 0.00006 -0.00355
Zn6 0.00015 -0.00025 -0.00347
Zn7 0.00441 0.00007 -0.00404
Zn8 0.02880 0.00002 0.02011
As1 -0.00035 0.00005 0.00246
As2 -0.00333 -0.00088 0.01037
As3 -0.00059 0.02308 -0.13208
As4 0.00135 -0.00006 0.00071
Se1 0.00632 -0.00078 -0.00462
Se2 -0.01012 -0.00065 0.01277
Se3 -0.00201 -0.00024 0.00674
Se4 0.00641 0.00019 0.01029

Se1 moved by -0.01454 0.00369 -0.00001; energy -73923.415143
Na1 0.00223 0.00001 0.00237
Na2 -0.00235 0.00152 -0.00055
Na3 -0.00067 -0.00007 0.00033
Na4 0.00064 0.00002 0.00040
Zn1 -0.00545 0.00091 0.00523
Zn2 -0.00804 -0.00012 -0.00073
Zn3 0.00150 0.00002 -0.00589
Zn4 0.00098 0.00037 -0.00247
Zn5 0.00201 -0.00015 -0.00153
Zn6 -0.00135 0.00001 -0.00020
Zn7 -0.00293 -0.00004 -0.00112
Zn8 -0.03258 0.00907 0.01383
As1 -0.00199 0.00034 0.00247
As2 -0.00252 0.00009 0.00041
As3 -0.02114 0.00121 -0.00252
As4 -0.00222 0.00098 0.00983
Se1 0.07491 -0.01546 -0.02093
Se2 -0.00043 -0.00010 -0.00605
Se3 0.00051 -0.00004 0.00033
Se4 -0.00110 0.00142 0.00679

Se1 moved by 0.01454 -0.00369 0.00001; energy -73923.415153
Na1 -0.00155 -0.00001 -0.00208
Na2 0.00128 -0.00130 0.00032
Na3 0.00043 0.00006 -0.00041
Na4 -0.00039 -0.00001 -0.00033
Zn1 0.00432 -0.00093 -0.00416
Zn2 0.00989 0.00012 0.00008
Zn3 -0.00293 -0.00005 0.00493
Zn4 0.00051 -0.00034 0.00347
Zn5 -0.00186 0.00018 0.00086
Zn6 0.00122 -0.00003 0.00087
Zn7 0.00453 0.00002 -0.00037
Zn8 0.03152 -0.01026 -0.01309
As1 0.00084 -0.00030 -0.00244
As2 0.00362 -0.00013 -0.00047
As3 0.02050 -0.00124 0.00255
As4 0.00311 -0.00097 -0.00981
Se1 -0.07488 0.01651 0.02072
Se2 -0.00074 0.00010 0.00652
Se3 -0.00168 -0.00001 -0.00015
Se4 0.00226 -0.00141 -0.00700

Se1 moved by -0.00221 0.00237 -0.01465; energy -73923.415051
Na1 0.00034 0.00001 0.00004
Na2 0.00137 0.00090 -0.00202
Na3 -0.00078 -0.00005 -0.00546
Na4 0.00081 0.00001 0.00306
Zn1 0.00975 0.00065 -0.04342
Zn2 -0.00039 -0.00009 -0.00491
Zn3 -0.00199 0.00001 -0.00483
Zn4 -0.00001 0.00023 0.00481
Zn5 -0.00336 -0.00010 0.00355
Zn6 -0.00076 0.00000 0.00246
Zn7 0.00029 -0.00003 0.00279
Zn8 0.00077 0.00630 -0.00693
As1 0.00047 0.00023 -0.00689
As2 -0.00162 0.00005 -0.00078
As3 -0.00561 0.00079 0.00431
As4 0.00650 0.00061 -0.01192
Se1 -0.00864 -0.01038 0.09094
Se2 -0.00683 -0.00006 -0.00924
Se3 -0.00062 -0.00003 -0.00248
Se4 0.01032 0.00095 -0.01308

Se1 moved by 0.00221 -0.00237 0.01465; energy -73923.415033
Na1 0.00033 -0.00001 0.00028
Na2 -0.00195 -0.00090 0.00172
Na3 0.00038 0.00003 0.00481
Na4 -0.00055 -0.00001 -0.00299
Zn1 -0.01202 -0.00053 0.04771
Zn2 0.00182 0.00006 0.00389
Zn3 0.00054 -0.00003 0.00380
Zn4 0.00147 -0.00022 -0.00380
Zn5 0.00347 0.00012 -0.00420
Zn6 0.00063 -0.00002 -0.00179
Zn7 0.00136 0.00001 -0.00426
Zn8 -0.00244 -0.00608 0.00866
As1 -0.00159 -0.00019 0.00690
As2 0.00274 -0.00009 0.00075
As3 0.00471 -0.00078 -0.00435
As4 -0.00574 -0.00065 0.01205
Se1 0.01068 0.01010 -0.09447
Se2 0.00578 0.00006 0.00987
Se3 -0.00057 -0.00001 0.00264
Se4 -0.00904 -0.00086 0.01279

Se3 moved by -0.01454 0.00369 -0.00001; energy -73923.415220
Na1 0.00217 0.00000 0.00161
Na2 -0.00004 0.00001 0.00041
Na3 -0.00048 -0.00010 0.00006
Na4 -0.00465 0.00193 -0.00020
Zn1 -0.00349 0.00002 0.00036
Zn2 0.00086 0.00019 -0.00356
Zn3 0.00068 -0.00044 -0.00074
Zn4 -0.00298 -0.00012 0.00238
Zn5 0.00189 0.00002 -0.00465
Zn6 -0.03056 0.00867 0.01252
Zn7 -0.00236 0.00077 -0.00647
Zn8 -0.00174 0.00004 0.00119
As1 -0.02011 0.00124 -0.00257
As2 -0.00015 0.00161 0.00466
As3 -0.00192 0.00033 0.00163
As4 -0.00056 -0.00027 -0.00570
Se1 0.00167 -0.00001 -0.00042
Se2 -0.00228 0.00141 0.01007
Se3 0.06585 -0.01552 -0.00933
Se4 -0.00181 0.00023 -0.00125

Se3 moved by 0.01454 -0.00369 0.00001; energy -73923.415207
Na1 -0.00149 0.00000 -0.00130
Na2 -0.00064 -0.00001 -0.00070
Na3 0.00019 0.00010 -0.00017
Na4 0.00539 -0.00221 0.00021
Zn1 0.00230 0.00002 0.00072
Zn2 0.00032 -0.00023 0.00248
Zn3 -0.00217 0.00041 -0.00024
Zn4 0.00425 0.00012 -0.00151
Zn5 -0.00180 0.00000 0.00397
Zn6 0.02986 -0.00756 -0.01116
Zn7 0.00403 -0.00076 0.00527
Zn8 0.00012 -0.00001 0.00030
As1 0.01875 -0.00117 0.00258
As2 0.00130 -0.00163 -0.00467
As3 0.00107 -0.00033 -0.00162
As4 0.00143 0.00026 0.00565
Se1 -0.00052 0.00002 -0.00003
Se2 0.00109 -0.00142 -0.00965
Se3 -0.06649 0.01458 0.00876
Se4 0.00301 -0.00019 0.00110

Se3 moved by -0.00221 0.00237 -0.01465; energy -73923.414897
Na1 0.00073 0.00000 0.00007
Na2 0.00053 0.00001 0.00331
Na3 -0.00137 -0.00006 -0.00836
Na4 0.00107 0.00132 -0.00178
Zn1 -0.00229 0.00002 0.00448
Zn2 -0.00041 0.00012 0.00373
Zn3 -0.00274 -0.00028 0.00303
Zn4 0.00128 -0.00007 -0.00227
Zn5 -0.00201 0.00002 -0.00519
Zn6 0.00165 0.00508 -0.00979
Zn7 0.00042 0.00043 -0.06178
Zn8 -0.00180 0.00003 0.00332
As1 -0.00468 0.00079 0.00432
As2 0.00834 0.00100 -0.01067
As3 0.00098 0.00021 -0.00664
As4 -0.00608 -0.00018 -0.01046
Se1 0.00098 -0.00001 -0.00284
Se2 0.00617 0.00093 -0.01235
Se3 0.00015 -0.00952 0.11173
Se4 -0.00095 0.00015 -0.00186

Se3 moved by 0.00221 -0.00237 0.01465; energy -73923.414917
Na1 -0.00005 0.00000 0.00021
Na2 -0.00121 -0.00001 -0.00360
Na3 0.00129 0.00007 0.00906
Na4 -0.00093 -0.00133 0.00184
Zn1 0.00110 0.00002 -0.00341
Zn2 0.00161 -0.00015 -0.00481
Zn3 0.00126 0.00026 -0.00402
Zn4 0.00014 0.00009 0.00327
Zn5 0.00211 0.00000 0.00456
Zn6 -0.00178 -0.00531 0.01022
Zn7 0.00148 -0.00055 0.05584
Zn8 0.00019 -0.00001 -0.00182
As1 0.00359 -0.00075 -0.00425
As2 -0.00726 -0.00108 0.01073
As3 -0.00183 -0.00021 0.00665
As4 0.00682 0.00016 0.01028
Se1 0.00017 0.00002 0.00242
Se2 -0.00723 -0.00089 0.01262
Se3 -0.00162 0.00977 -0.10746
Se4 0.00215 -0.00011 0.00169
```

The force constants are Φ(iα, jβ) = −ΔF(jβ)/Δu(iα), with the forces at rest taken off. In the first cell the force on Na1 changes by -0.02758 eV/Å along its shift, so its spring that way is 0.02758/0.015 = 1.839 eV/Å² from this one sense. The two senses are averaged, and symmetry supplies the other atoms.

An exact Φ is symmetric, and each row sums to zero over the atoms, since moving the whole crystal costs nothing. The raw one is asymmetric by 0.00014 eV/Å² in root mean square and 0.0017 at most, and its sums miss zero by up to 9.3e-05. Both faults were taken out. That repair, weighted by the masses and applied to a mode's eigenvector, measures the mode's noise, which is taken as no less than the root-mean-square asymmetry divided by the mode's mean mass, weighted by the squared displacements. For the lowest mode its size is 7.12e-06 eV/Å²/amu, which is worth 521.47 × √7.12e-06 = 1.4 cm⁻¹. A mode whose frequency is under its own noise can't be told from zero.

Each site's own block of Φ gives the springs that hold it when all other atoms stand still, and the frequencies at which it would rattle alone:

| Site | Atoms | Principal springs (eV/Å²) | Lone frequencies (cm⁻¹) |
| --- | --- | --- | --- |
| Na1 | 2 | 1.36 1.61 2.27 | 127 138 164 |
| Na3 | 2 | 1.40 1.63 2.23 | 129 139 163 |
| Zn1 | 2 | 1.90 6.96 8.15 | 89 170 184 |
| Zn3 | 2 | 1.48 7.57 8.43 | 78 177 187 |
| Zn5 | 2 | 2.68 5.69 6.31 | 106 154 162 |
| Zn7 | 2 | 3.13 5.52 6.92 | 114 152 170 |
| As1 | 2 | 6.67 9.36 9.77 | 156 184 188 |
| As3 | 2 | 7.40 9.57 10.10 | 164 186 191 |
| Se1 | 2 | 4.25 4.33 7.44 | 121 122 160 |
| Se3 | 2 | 4.07 4.43 7.70 | 118 123 163 |

#### The modes

Dividing Φ by the square roots of the two masses gives the dynamical matrix, whose eigenvalues are the squared frequencies. Three are the crystal's rigid translations, which leaves 57 optical modes. The matrix was first split by the point group's representations, so that each mode has a label however close two frequencies lie. By symmetry the optical modes are 20Ag + 10Bg, allowed in Raman spectra alone; 9Au + 18Bu, allowed in infrared spectra alone.

For the highest mode the eigenvalue is 0.2380 eV/Å²/amu, and 521.47 × √0.2380 = 254.4 cm⁻¹. These are transverse frequencies, without the field of a long polar wave. The number of atoms that take part is the inverse of the sum of the squares of their shares of the kinetic energy.

| Mode | cm⁻¹ | THz | Symmetry | Allowed in | Atoms taking part | Kinetic energy and motion |
| --- | --- | --- | --- | --- | --- | --- |
| 1 | 44.8 | 1.34 | Ag | Raman | 14.0 | Zn 53%, As 22%, Se 18% |
| 2 | 45.2 | 1.35 | Bu | infrared | 15.6 | Zn 49%, As 24%, Se 21% |
| 3 | 48.2 | 1.45 | Bg | Raman | 16.5 | Zn 50%, As 25%, Se 20% |
| 4 | 50.5 | 1.51 | Au | infrared | 17.0 | Zn 50%, As 23%, Se 22% |
| 5 | 54.9 | 1.65 | Ag | Raman | 7.6 | Zn 83% |
| 6 | 55.4 | 1.66 | Bg | Raman | 13.8 | Zn 56%, Se 21%, As 19% |
| 7 | 58.6 | 1.76 | Bg | Raman | 13.9 | Zn 48%, Se 26%, As 26% |
| 8 | 59.4 | 1.78 | Ag | Raman | 15.4 | Zn 46%, As 27%, Se 25% |
| 9 | 60.1 | 1.80 | Bu | infrared | 7.3 | Zn 74%, Se 17% |
| 10 | 67.3 | 2.02 | Ag | Raman | 11.8 | Se 40%, Zn 36%, As 19% |
| 11 | 71.2 | 2.13 | Ag | Raman | 11.2 | Zn 68%, Se 19% |
| 12 | 75.7 | 2.27 | Au | infrared | 13.2 | Zn 54%, As 23%, Se 22% |
| 13 | 76.5 | 2.29 | Bg | Raman | 14.5 | Zn 54%, As 26%, Se 20% |
| 14 | 82.4 | 2.47 | Bu | infrared | 9.4 | Zn 76% |
| 15 | 83.3 | 2.50 | Au | infrared | 13.3 | Zn 58%, As 24%, Se 18% |
| 16 | 87.9 | 2.63 | Ag | Raman | 11.1 | Zn 48%, Se 27%, As 19% |
| 17 | 93.9 | 2.82 | Bu | infrared | 9.3 | Zn 48%, Se 35% |
| 18 | 98.6 | 2.96 | Bu | infrared | 14.5 | Zn 49%, Se 32%, As 17% |
| 19 | 114.6 | 3.43 | Ag | Raman | 11.1 | Zn 67%, As 16% |
| 20 | 125.2 | 3.75 | Bu | infrared | 15.2 | Zn 38%, Se 33%, As 22% |
| 21 | 125.8 | 3.77 | Au | infrared | 4.4 | Na 79%, Zn 17% |
| 22 | 125.8 | 3.77 | Bg | Raman | 4.0 | Na 68%, Zn 21% |
| 23 | 126.4 | 3.79 | Bg | Raman | 2.5 | Na 89% |
| 24 | 126.6 | 3.79 | Bu | infrared | 4.9 | Na 87% |
| 25 | 128.3 | 3.84 | Au | infrared | 3.4 | Na 89% |
| 26 | 133.1 | 3.99 | Ag | Raman | 6.2 | Na 77%, Se 15% |
| 27 | 136.3 | 4.09 | Ag | Raman | 11.6 | Zn 63%, Na 22% |
| 28 | 138.8 | 4.16 | Bu | infrared | 4.8 | Na 87% |
| 29 | 141.7 | 4.25 | Ag | Raman | 8.8 | Na 53%, Se 30% |
| 30 | 148.5 | 4.45 | Au | infrared | 5.5 | Se 52%, Zn 35%; stretches Zn–Se |
| 31 | 149.0 | 4.47 | Bu | infrared | 11.1 | Se 50%, Zn 21%, Na 16% |
| 32 | 151.0 | 4.53 | Bg | Raman | 6.1 | Se 48%, Zn 28%, Na 24%; stretches Zn–Se |
| 33 | 153.8 | 4.61 | Ag | Raman | 10.6 | Se 39%, Na 34%, As 17% |
| 34 | 156.0 | 4.68 | Au | infrared | 4.7 | Se 56%, Zn 39%; stretches Zn–Se |
| 35 | 156.6 | 4.70 | Ag | Raman | 6.3 | Na 67%, Se 22% |
| 36 | 156.8 | 4.70 | Bg | Raman | 5.0 | Se 53%, Zn 39%; stretches Zn–Se |
| 37 | 161.9 | 4.85 | Ag | Raman | 10.5 | Na 43%, Se 21%, As 21% |
| 38 | 163.7 | 4.91 | Bu | infrared | 14.8 | Zn 45%, Na 27%, Se 22% |
| 39 | 167.7 | 5.03 | Bu | infrared | 6.6 | Na 55%, Zn 31% |
| 40 | 179.6 | 5.38 | Ag | Raman | 8.6 | Na 48%, As 31%, Zn 16% |
| 41 | 179.7 | 5.39 | Bu | infrared | 7.0 | Na 57%, As 26% |
| 42 | 186.4 | 5.59 | Bu | infrared | 10.2 | Se 37%, Zn 26%, As 26%; stretches Zn–Se |
| 43 | 187.2 | 5.61 | Ag | Raman | 9.0 | Zn 40%, Se 39%, As 20%; stretches Zn–Se |
| 44 | 197.1 | 5.91 | Bu | infrared | 8.3 | Se 37%, Zn 32%, As 27%; stretches Zn–Se |
| 45 | 202.7 | 6.08 | Ag | Raman | 6.9 | Se 54%, Zn 38%; stretches Zn–Se |
| 46 | 206.3 | 6.19 | Bu | infrared | 11.8 | Zn 56%, As 24%; stretches Zn–As and Zn–Se |
| 47 | 208.0 | 6.23 | Ag | Raman | 14.1 | Zn 41%, As 36%; stretches Zn–As |
| 48 | 215.9 | 6.47 | Bu | infrared | 9.3 | Zn 51%, As 40%; stretches Zn–As |
| 49 | 218.6 | 6.55 | Ag | Raman | 9.5 | Zn 55%, As 40%; stretches Zn–As |
| 50 | 234.3 | 7.02 | Bu | infrared | 11.2 | Zn 52%, As 39%; stretches Zn–As |
| 51 | 235.5 | 7.06 | Ag | Raman | 7.4 | As 53%, Zn 43%; stretches Zn–As |
| 52 | 241.1 | 7.23 | Bu | infrared | 7.3 | Zn 47%, As 46%; stretches Zn–As |
| 53 | 246.8 | 7.40 | Bg | Raman | 4.1 | As 51%, Zn 48%; stretches Zn–As |
| 54 | 247.0 | 7.41 | Ag | Raman | 7.8 | Zn 52%, As 42%; stretches Zn–As |
| 55 | 248.3 | 7.44 | Au | infrared | 4.0 | As 53%, Zn 46%; stretches Zn–As |
| 56 | 254.1 | 7.62 | Au | infrared | 4.0 | As 51%, Zn 49%; stretches Zn–As |
| 57 | 254.4 | 7.63 | Bg | Raman | 4.1 | As 51%, Zn 49%; stretches Zn–As |

The eigenvectors of the lowest and highest modes follow, weighted by mass and of unit length, with one partner of any degenerate set:

| Atom | 45 cm⁻¹ (Ag) | 45 cm⁻¹ (Bu) | 48 cm⁻¹ (Bg) | 254 cm⁻¹ (Au) | 254 cm⁻¹ (Bg) |
| --- | --- | --- | --- | --- | --- |
| Na1 | -0.136 0.000 0.041 | 0.123 0.000 -0.051 | 0.000 -0.120 0.000 | 0.000 -0.026 0.000 | 0.000 0.055 0.000 |
| Na2 | 0.136 0.000 -0.041 | 0.123 0.000 -0.051 | 0.000 0.120 0.000 | 0.000 -0.026 0.000 | 0.000 -0.055 0.000 |
| Na3 | 0.116 0.000 -0.034 | -0.116 0.000 0.034 | 0.000 0.115 0.000 | 0.000 0.003 0.000 | 0.000 0.001 0.000 |
| Na4 | -0.116 0.000 0.034 | -0.116 0.000 0.034 | 0.000 -0.115 0.000 | 0.000 0.003 0.000 | 0.000 -0.001 0.000 |
| Zn1 | -0.190 0.000 -0.059 | 0.297 0.000 0.107 | 0.000 -0.255 0.000 | 0.000 -0.496 0.000 | 0.000 0.492 0.000 |
| Zn2 | 0.190 0.000 0.059 | 0.297 0.000 0.107 | 0.000 0.255 0.000 | 0.000 -0.496 0.000 | 0.000 -0.492 0.000 |
| Zn3 | 0.349 0.000 0.106 | -0.163 0.000 -0.093 | 0.000 0.243 0.000 | 0.000 -0.015 0.000 | 0.000 -0.008 0.000 |
| Zn4 | -0.349 0.000 -0.106 | -0.163 0.000 -0.093 | 0.000 -0.243 0.000 | 0.000 -0.015 0.000 | 0.000 0.008 0.000 |
| Zn5 | 0.126 0.000 0.100 | -0.268 0.000 -0.098 | 0.000 0.190 0.000 | 0.000 -0.004 0.000 | 0.000 0.006 0.000 |
| Zn6 | -0.126 0.000 -0.100 | -0.268 0.000 -0.098 | 0.000 -0.190 0.000 | 0.000 -0.004 0.000 | 0.000 -0.006 0.000 |
| Zn7 | -0.252 0.000 -0.071 | 0.154 0.000 0.073 | 0.000 -0.296 0.000 | 0.000 0.019 0.000 | 0.000 -0.026 0.000 |
| Zn8 | 0.252 0.000 0.071 | 0.154 0.000 0.073 | 0.000 0.296 0.000 | 0.000 0.019 0.000 | 0.000 0.026 0.000 |
| As1 | -0.192 0.000 0.051 | -0.249 0.000 -0.115 | 0.000 -0.233 0.000 | 0.000 -0.014 0.000 | 0.000 0.020 0.000 |
| As2 | 0.192 0.000 -0.051 | -0.249 0.000 -0.115 | 0.000 0.233 0.000 | 0.000 -0.014 0.000 | 0.000 -0.020 0.000 |
| As3 | 0.250 0.000 0.076 | 0.209 0.000 0.001 | 0.000 0.265 0.000 | 0.000 0.503 0.000 | 0.000 0.503 0.000 |
| As4 | -0.250 0.000 -0.076 | 0.209 0.000 0.001 | 0.000 -0.265 0.000 | 0.000 0.503 0.000 | 0.000 -0.503 0.000 |
| Se1 | 0.217 0.000 0.036 | 0.225 0.000 0.089 | 0.000 0.249 0.000 | 0.000 -0.016 0.000 | 0.000 -0.016 0.000 |
| Se2 | -0.217 0.000 -0.036 | 0.225 0.000 0.089 | 0.000 -0.249 0.000 | 0.000 -0.016 0.000 | 0.000 0.016 0.000 |
| Se3 | -0.187 0.000 -0.084 | -0.209 0.000 0.041 | 0.000 -0.196 0.000 | 0.000 0.003 0.000 | 0.000 -0.002 0.000 |
| Se4 | 0.187 0.000 0.084 | -0.209 0.000 0.041 | 0.000 0.196 0.000 | 0.000 0.003 0.000 | 0.000 0.002 0.000 |

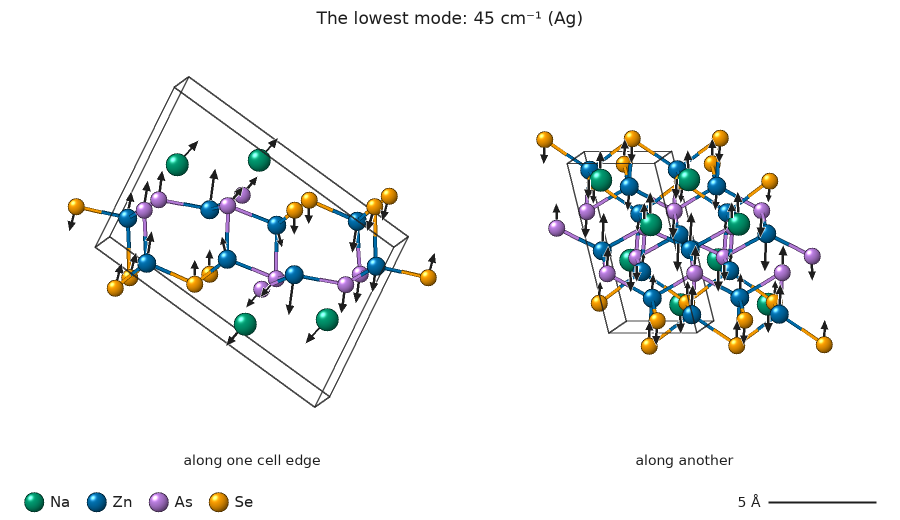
The lowest mode of ordering F1-1 (C2/m), at 45 cm⁻¹ (Ag). Its kinetic energy and motion: Zn 53%, As 22%, Se 18%. The arrows give the atoms' displacements, much enlarged and seen along two edges of the cell. Those under 15% of the largest are left out.

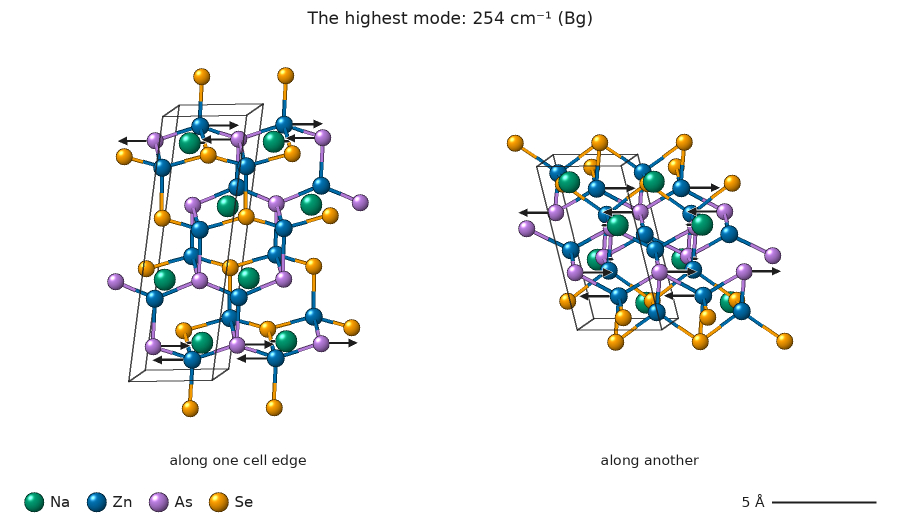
The highest mode of ordering F1-1 (C2/m), at 254 cm⁻¹ (Bg). Its kinetic energy and motion: As 51%, Zn 49%; stretches Zn–As. The arrows give the atoms' displacements, much enlarged and seen along two edges of the cell. Those under 15% of the largest are left out.

#### Convergence and error bars

To test the settings, a mode was frozen in, by 0.03 Å for the atom that moves most, in both senses. The table has its normal coordinate Q in Å √amu, and the returned forces projected on it, in eV/(Å √amu). The frequency is 521.47 times the root of (F₋ − F₊)/2Q.

| Mode | k-mesh | Cutoff (eV) | Q | F₊ | F₋ | cm⁻¹ |
| --- | --- | --- | --- | --- | --- | --- |
| 148 cm⁻¹ (Au) | 7×4×3 | 500 | 0.53327 | -0.043445 | 0.043445 | 148.84 |
| 148 cm⁻¹ (Au) | 11×6×4 | 500 | 0.53327 | -0.043492 | 0.043492 | 148.92 |
| 148 cm⁻¹ (Au) | 7×4×3 | 650 | 0.53327 | -0.043433 | 0.043433 | 148.82 |
| 254 cm⁻¹ (Bg) | 7×4×3 | 500 | 0.49264 | -0.117738 | 0.117743 | 254.93 |
| 254 cm⁻¹ (Bg) | 11×6×4 | 500 | 0.49264 | -0.117712 | 0.117713 | 254.90 |
| 254 cm⁻¹ (Bg) | 7×4×3 | 650 | 0.49264 | -0.117775 | 0.117780 | 254.97 |

So the mode at 148 cm⁻¹ (Au) moves by 0.08 for the finer mesh, 0.02 for the higher cutoff, 0.35 for freezing the mode in place of single atoms and 0.00 for the noise in the force constants, which add in quadrature to ±0.4 cm⁻¹.

So the mode at 254 cm⁻¹ (Bg) moves by 0.03 for the finer mesh, 0.04 for the higher cutoff, 0.52 for freezing the mode in place of single atoms and 0.00 for the noise in the force constants, which add in quadrature to ±0.6 cm⁻¹.

The error bars are numerical, and rounded up. They leave out the functional's own error, which is usually the larger, and all effects of temperature.

#### Against the learned potential

The search for structures calculated the same modes in its learned interatomic potential, which is neither PET-MAD nor PET-OMat, and returned the frequencies in the last column.

| Place | DFT (cm⁻¹) | Potential (cm⁻¹) |
| --- | --- | --- |
| 1 | 45 | 45 |
| 2 | 45 | 46 |
| 3 | 48 | 49 |
| 4 | 50 | 51 |
| 5 | 55 | 55 |
| 6 | 55 | 56 |
| 7 | 59 | 62 |
| 8 | 59 | 62 |
| 9 | 60 | 63 |
| 10 | 67 | 70 |
| 11 | 71 | 74 |
| 12 | 76 | 80 |
| 13 | 77 | 80 |
| 14 | 82 | 86 |
| 15 | 83 | 87 |
| 16 | 88 | 90 |
| 17 | 94 | 94 |
| 18 | 99 | 101 |
| 19 | 115 | 117 |
| 20 | 125 | 124 |
| 21 | 126 | 124 |
| 22 | 126 | 125 |
| 23 | 126 | 125 |
| 24 | 127 | 126 |
| 25 | 128 | 126 |
| 26 | 133 | 131 |
| 27 | 136 | 137 |
| 28 | 139 | 137 |
| 29 | 142 | 141 |
| 30 | 148 | 148 |
| 31 | 149 | 150 |
| 32 | 151 | 152 |
| 33 | 154 | 153 |
| 34 | 156 | 155 |
| 35 | 157 | 160 |
| 36 | 157 | 160 |
| 37 | 162 | 162 |
| 38 | 164 | 163 |
| 39 | 168 | 169 |
| 40 | 180 | 178 |
| 41 | 180 | 180 |
| 42 | 186 | 188 |
| 43 | 187 | 188 |
| 44 | 197 | 200 |
| 45 | 203 | 204 |
| 46 | 206 | 209 |
| 47 | 208 | 210 |
| 48 | 216 | 217 |
| 49 | 219 | 221 |
| 50 | 234 | 237 |
| 51 | 236 | 237 |
| 52 | 241 | 244 |
| 53 | 247 | 248 |
| 54 | 247 | 249 |
| 55 | 248 | 250 |
| 56 | 254 | 256 |
| 57 | 254 | 256 |

Paired in order of frequency, the learned potential's 57 optical modes differ from DFT's by 2 cm⁻¹ in root mean square, and by 4 at most. Above 100 cm⁻¹ the potential is 0.7% higher at the median. Its lowest is 45 cm⁻¹ and its highest 256. Each method is on its own relaxed cell.

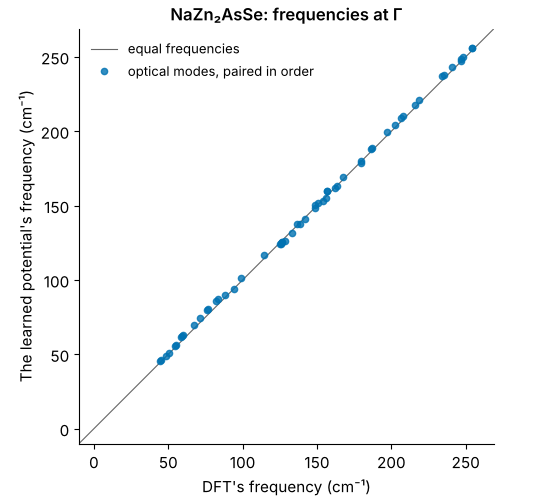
The optical frequencies at Γ of ordering F1-1 (C2/m), in the learned potential against DFT, paired in order of frequency and not by symmetry. An imaginary frequency is drawn as negative.


```
Our DFT code, r²SCAN+rVV10, a relaxation of the cell and the atoms: 10 atoms (P-3m1 at rest), 8×8×2 k-points, 500 eV, 5 s on one NVIDIA GB200 GPU
Our DFT code, r²SCAN+rVV10, the forces and stress at rest: 10 atoms (P-3m1 at rest), 8×8×2 k-points, 500 eV, 2 s on one NVIDIA GB200 GPU
Our DFT code, r²SCAN+rVV10, the forces of a displaced cell: 10 atoms (P-3m1 at rest), 8×8×2 k-points, 500 eV, 3 s (median of 10 runs) on one NVIDIA GB200 GPU
Our DFT code, r²SCAN+rVV10, the forces of a frozen mode: 10 atoms (P-3m1 at rest), 8×8×2 k-points, 500 eV, 3 s (median of 4 runs) on one NVIDIA GB200 GPU
Our DFT code, r²SCAN+rVV10, the forces of a frozen mode: 10 atoms (P-3m1 at rest), 12×12×3 k-points, 500 eV, 4 s (median of 4 runs) on one NVIDIA GB200 GPU
Our DFT code, r²SCAN+rVV10, the forces of a frozen mode: 10 atoms (P-3m1 at rest), 8×8×2 k-points, 650 eV, 4 s (median of 4 runs) on one NVIDIA GB200 GPU
Our DFT code, r²SCAN+rVV10, a relaxation of the cell and the atoms: 5 atoms (P3m1 at rest), 8×8×4 k-points, 500 eV, 54 s on 16 CPU threads
Our DFT code, r²SCAN+rVV10, the forces and stress at rest: 5 atoms (P3m1 at rest), 8×8×4 k-points, 500 eV, 29 s on 4 CPU threads
Our DFT code, r²SCAN+rVV10, the forces of a displaced cell: 5 atoms (P3m1 at rest), 8×8×4 k-points, 500 eV, 73 s (median of 10 runs) on 4 CPU threads
Our DFT code, r²SCAN+rVV10, the forces of a frozen mode: 5 atoms (P3m1 at rest), 8×8×4 k-points, 500 eV, 74 s (median of 4 runs) on 4 CPU threads
Our DFT code, r²SCAN+rVV10, the forces of a frozen mode: 5 atoms (P3m1 at rest), 12×12×6 k-points, 500 eV, 174 s (median of 4 runs) on 4 CPU threads
Our DFT code, r²SCAN+rVV10, the forces of a frozen mode: 5 atoms (P3m1 at rest), 8×8×4 k-points, 650 eV, 94 s (median of 4 runs) on 4 CPU threads
Our DFT code, r²SCAN+rVV10, a relaxation of the cell and the atoms: 20 atoms (C2/m at rest), 7×4×3 k-points, 500 eV, 11 s on one NVIDIA GB200 GPU
Our DFT code, r²SCAN+rVV10, the forces and stress at rest: 20 atoms (C2/m at rest), 7×4×3 k-points, 500 eV, 4 s on one NVIDIA GB200 GPU
Our DFT code, r²SCAN+rVV10, the forces of a displaced cell: 20 atoms (C2/m at rest), 7×4×3 k-points, 500 eV, 4 s (median of 40 runs) on one NVIDIA GB200 GPU
Our DFT code, r²SCAN+rVV10, the forces of a frozen mode: 20 atoms (C2/m at rest), 7×4×3 k-points, 500 eV, 4 s (median of 4 runs) on one NVIDIA GB200 GPU
Our DFT code, r²SCAN+rVV10, the forces of a frozen mode: 20 atoms (C2/m at rest), 11×6×4 k-points, 500 eV, 7 s (median of 4 runs) on one NVIDIA GB200 GPU
Our DFT code, r²SCAN+rVV10, the forces of a frozen mode: 20 atoms (C2/m at rest), 7×4×3 k-points, 650 eV, 5 s (median of 4 runs) on one NVIDIA GB200 GPU
```

### Limits

Only Γ was calculated, so these modes say nothing of distortions that enlarge the cell. They are harmonic, at 0 K.

## Permittivity and Born charges: polymorph F1 of NaZn2AsSe

Polymorph F1 of NaZn2AsSe has several orderings, and each that is calculated stands for those nearest to it. At 300 K, ordering S4 (P-3m1) stands for 60%, ordering S2 (P3m1) stands for 13% and ordering F1-1 (C2/m) stands for 12% of the polymorph. Orderings that stand for the other 15% weren't taken further.

### Ordering S4 (P-3m1)

#### The electrons' response

A steady field polarises the electrons while the nuclei stay where they are. Density-functional perturbation theory gives that response, local fields included, here in r²SCAN in our DFT code, starting from a mesh of 7×7×2 k-points. The cell is the one that was relaxed for the vibrations, in r²SCAN+rVV10, and the axes are its Cartesian ones. The gap in this run is 0.89 eV. Our DFT code warns that this mesh is coarse for a field, which can put ε∞ off by several percent.

It printed the following, with the sites numbered from 0 in the order Na1, Na2, Zn1, Zn2, Zn3, Zn4, As1, As2, Se1, Se2.

```
  ε∞ (high-frequency dielectric tensor):
        8.079101    -0.000000     0.000000
       -0.000000     8.079101    -0.000000
        0.000000    -0.000000     5.871080
  Born effective charges Z* (e; rows j = field, columns β = displacement):
    site 0:
         1.08662    0.00000    0.00000
         0.00000    1.08662    0.00000
         0.00000   -0.00000    1.61423
    site 1:
         1.13656    0.00000    0.00000
         0.00000    1.13656    0.00000
        -0.00000    0.00000    1.91284
    site 2:
         2.06937    0.00000   -0.00000
         0.00000    2.06937    0.00000
         0.00000   -0.00000    1.34436
    site 3:
         2.01323   -0.00000   -0.00000
         0.00000    2.01323    0.00000
        -0.00000   -0.00000    0.78872
    site 4:
         2.01323    0.00000   -0.00000
         0.00000    2.01323   -0.00000
        -0.00000   -0.00000    0.78872
    site 5:
         2.06937    0.00000   -0.00000
         0.00000    2.06937   -0.00000
        -0.00000    0.00000    1.34436
    site 6:
        -2.58015   -0.00000    0.00000
        -0.00000   -2.58015    0.00000
         0.00000   -0.00000   -1.76857
    site 7:
        -2.58015   -0.00000    0.00000
        -0.00000   -2.58015    0.00000
        -0.00000    0.00000   -1.76857
    site 8:
        -2.61404   -0.00000    0.00000
        -0.00000   -2.61404    0.00000
        -0.00000    0.00000   -2.12803
    site 9:
        -2.61404   -0.00000    0.00000
        -0.00000   -2.61404   -0.00000
         0.00000   -0.00000   -2.12803
  Z* charge neutrality: 2.999e-2 e pre-enforcement
  solved inside a basis spanned on kpoints, on 12×12×4 k-points, which do not settle them: ε∞ is read to err by 2.5e-1, Z* by 1.2e-1 e
```

From the change between its meshes, our DFT code puts the error of ε∞ at 0.25 and that of the charges at 0.12 e.

The principal values of the electronic permittivity ε∞ are 5.871, 8.079 and 8.079, with a mean of 7.343. Their square roots, 2.423, 2.842 and 2.842, are the refractive indices well below the gap and above the vibrations.

#### Born charges

A Born charge Z*(αβ) is the dipole along α that appears for each Å that the atom moves along β, which is also the force along β in a field along α. The charges have to sum to zero over the cell. Our DFT code's raw ones missed that by 0.03 e, which it took off itself. The printed tensors come to the following in e, for one atom of each site:

| Site | Atoms | Mean | Principal values of the symmetric part |
| --- | --- | --- | --- |
| Na1 | 1 | 1.262 | 1.09 1.09 1.61 |
| Na2 | 1 | 1.395 | 1.14 1.14 1.91 |
| Zn1 | 2 | 1.828 | 1.34 2.07 2.07 |
| Zn2 | 2 | 1.605 | 0.79 2.01 2.01 |
| As1 | 2 | -2.310 | -2.58 -2.58 -1.77 |
| Se1 | 2 | -2.452 | -2.61 -2.61 -2.13 |

The mean Born charges are +1.33 on Na (nominally +1), +1.72 on Zn (nominally +2), -2.31 on As (nominally -3) and -2.45 on Se (nominally -2). A Born charge differs from the ion's own charge because electrons shift along the bonds as their lengths change. The nominal charges are only those assumed for the formula, and needn't be the ions' own.

#### The lattice's part

In a slow field the ions move too, along the modes that were calculated for the vibrations at Γ. A mode with the mass-weighted eigenvector e has the dipole p(α) = Σ Z*(αβ) e(β)/√m, summed over the atoms, and adds 4π(e²/4πε₀) p(α) p(β)/(V ω²) to the permittivity, where e²/4πε₀ = 14.400 eV Å.

For the mode that adds most, at 148 cm⁻¹ (Eu), |p|² is 0.73490 e²/amu, summed over its partners, ω² is 0.08052 eV/Å²/amu and V is 211.01 Å³. So it adds 4π × 14.400 × 0.73490/(211.01 × 0.08052) = 7.827 to the trace, or 2.609 to the mean. All the real modes that carry a dipole follow.

| cm⁻¹ | Symmetry | Dipole p (e/√amu) | Δε xx | yy | zz | yz | xz | xy | Mean |
| --- | --- | --- | --- | --- | --- | --- | --- | --- | --- |
| 41.8 | Eu | -0.0022 -0.0024 0.0000; -0.0024 0.0022 0.0000 | 0.001 | 0.001 | 0.000 | 0.000 | 0.000 | 0.000 | 0.001 |
| 60.6 | A2u | 0.0000 0.0000 -0.2582 | 0.000 | 0.000 | 4.235 | 0.000 | 0.000 | 0.000 | 1.412 |
| 122.3 | Eu | -0.0084 -0.0415 0.0000; 0.0415 -0.0084 0.0000 | 0.028 | 0.028 | 0.000 | 0.000 | 0.000 | 0.000 | 0.019 |
| 137.5 | Eu | -0.1739 -0.1410 0.0000; 0.1410 -0.1739 0.0000 | 0.618 | 0.618 | 0.000 | 0.000 | 0.000 | 0.000 | 0.412 |
| 137.8 | A2u | 0.0000 0.0000 0.1626 | 0.000 | 0.000 | 0.325 | 0.000 | 0.000 | 0.000 | 0.108 |
| 148.0 | Eu | -0.0849 -0.6002 0.0000; -0.6002 0.0849 0.0000 | 3.913 | 3.913 | 0.000 | 0.000 | 0.000 | 0.000 | 2.609 |
| 167.8 | A2u | 0.0000 0.0000 0.6378 | 0.000 | 0.000 | 3.368 | 0.000 | 0.000 | 0.000 | 1.123 |
| 205.4 | A2u | 0.0000 0.0000 -0.0515 | 0.000 | 0.000 | 0.015 | 0.000 | 0.000 | 0.000 | 0.005 |
| 228.2 | A2u | 0.0000 0.0000 0.2060 | 0.000 | 0.000 | 0.190 | 0.000 | 0.000 | 0.000 | 0.063 |
| 263.2 | Eu | -0.1496 -0.5211 0.0000; -0.5211 0.1496 0.0000 | 0.989 | 0.989 | 0.000 | 0.000 | 0.000 | 0.000 | 0.660 |

With ε∞, the static permittivity is:

```
13.629   0.000   0.000
 0.000  13.629   0.000
 0.000   0.000  14.003
```

Its principal values are 13.63, 13.63 and 14.00, with a mean of 13.75, of which the lattice gives 47%. It is the value at fixed cell shape, harmonic and at 0 K.

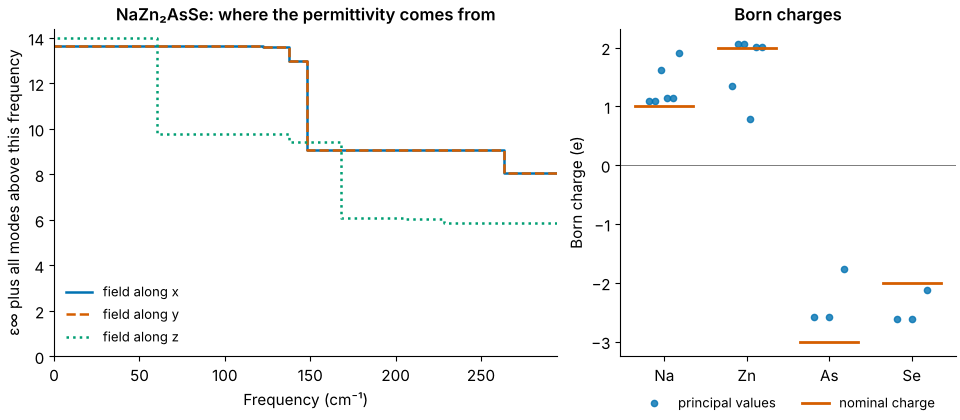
Left: the diagonal entries of the permittivity of ordering S4 (P-3m1), as ε∞ plus what each real polar mode adds, summed from the highest mode down, so that they reach the static values at zero frequency. Right: the three principal values of the Born charge of each site, by element.

#### Longitudinal modes

A long longitudinal wave of polarisation carries its own field, which stiffens it. For a wave along the unit vector q, the dynamical matrix gains 4π(e²/4πε₀) (q·p)(q·p)′/(V q·ε∞·q) between any two polar modes. The table has the polar modes' frequencies in cm⁻¹, in order, without that field and for waves along each axis. A row needn't be one mode throughout, since the field mixes them.

| No field | q along x | q along y | q along z |
| --- | --- | --- | --- |
| 41.8 | 41.8 | 41.8 | 41.8 |
| 41.8 | 41.8 | 41.8 | 41.8 |
| 60.6 | 60.6 | 60.6 | 71.6 |
| 122.3 | 122.3 | 122.3 | 122.3 |
| 122.3 | 122.4 | 122.4 | 122.3 |
| 137.5 | 137.5 | 137.5 | 137.5 |
| 137.5 | 137.8 | 137.8 | 137.5 |
| 137.8 | 138.5 | 138.5 | 139.2 |
| 148.0 | 148.0 | 148.0 | 148.0 |
| 148.0 | 167.8 | 167.8 | 148.0 |
| 167.8 | 177.4 | 177.4 | 203.8 |
| 205.4 | 205.4 | 205.4 | 209.3 |
| 228.2 | 228.2 | 228.2 | 238.4 |
| 263.2 | 263.2 | 263.2 | 263.2 |
| 263.2 | 282.8 | 282.8 | 263.2 |

The Lyddane–Sachs–Teller relation checks the bookkeeping: the product of the squared frequencies with the field, over that without it, has to equal ε(0)/ε∞ along q. Along x the product is 1.687, and 13.629/8.079 = 1.687. Along y the product is 1.687, and 13.629/8.079 = 1.687. Along z the product is 2.385, and 14.003/5.871 = 2.385.

Over all directions the highest polar vibration reaches 283 cm⁻¹, against 263 without the field.

#### Error bars

The response was calculated again on the same structure in HSE06, from a mesh of 6×6×2, to see how much rests on the functional. That run printed:

```
  ε∞ (high-frequency dielectric tensor):
        7.597533     0.000000     0.000000
       -0.000000     7.597533    -0.000000
        0.000000    -0.000000     5.805939
  Born effective charges Z* (e; rows j = field, columns β = displacement):
    site 0:
         1.10961    0.00000    0.00000
         0.00000    1.10961    0.00000
        -0.00000    0.00000    1.61979
    site 1:
         1.16126    0.00000    0.00000
         0.00000    1.16126    0.00000
         0.00000   -0.00000    1.93027
    site 2:
         2.05519    0.00000   -0.00000
         0.00000    2.05519    0.00000
        -0.00000   -0.00000    1.38299
    site 3:
         1.97566    0.00000   -0.00000
         0.00000    1.97566   -0.00000
        -0.00000   -0.00000    0.80597
    site 4:
         1.97566    0.00000   -0.00000
         0.00000    1.97566   -0.00000
        -0.00000    0.00000    0.80597
    site 5:
         2.05519    0.00000    0.00000
         0.00000    2.05519   -0.00000
        -0.00000    0.00000    1.38299
    site 6:
        -2.55513   -0.00000    0.00000
         0.00000   -2.55513    0.00000
         0.00000    0.00000   -1.79368
    site 7:
        -2.55513   -0.00000    0.00000
        -0.00000   -2.55513   -0.00000
         0.00000   -0.00000   -1.79368
    site 8:
        -2.61115   -0.00000    0.00000
        -0.00000   -2.61115   -0.00000
         0.00000    0.00000   -2.17030
    site 9:
        -2.61115   -0.00000    0.00000
        -0.00000   -2.61115    0.00000
         0.00000    0.00000   -2.17030
  Z* charge neutrality: 3.322e-2 e pre-enforcement
  solved inside a basis spanned on kpoints, on 12×12×4 k-points, which do not settle them: ε∞ is read to err by 1.7e-1, Z* by 1.7e-1 e
```

Its mean ε∞ is 7.0003, and its Born charges differ from the first run's by at most 0.043 e. Our DFT code puts this run's own error in ε∞ at 0.17.

The mean of ε∞ is 7.34 ± 0.25. Worked out again, it changes by 0.250 with ε∞ raised by the program's estimate of its error. With the field's response in HSE06 instead it is 7.00, which the error bar leaves out.

The mean static permittivity is 13.75 ± 0.66. Worked out again, it changes by 0.026 with every frequency raised by 0.19%, as the tests moved the first frozen mode, with its noise added in quadrature; by 0.602 with the Born charges raised by the program's estimate of their error; by 0.250 with ε∞ raised by the program's estimate of its error. In quadrature those give 0.652. With the field's response in HSE06 instead it is 13.49, which the error bar leaves out.

By our DFT code's own warning the response is unsettled on its k-mesh, so the true error from the mesh may be several times these bars.

The error bars are numerical, and rounded up. They leave out the functional's own error, which is usually the larger, and all effects of temperature.

### Ordering S2 (P3m1)

#### The electrons' response

A steady field polarises the electrons while the nuclei stay where they are. Density-functional perturbation theory gives that response, local fields included, here in r²SCAN in our DFT code, starting from a mesh of 7×7×4 k-points. The cell is the one that was relaxed for the vibrations, in r²SCAN+rVV10, and the axes are its Cartesian ones. The gap in this run is 0.87 eV.

It printed the following, with the sites numbered from 0 in the order Na1, Zn1, Zn2, As1, Se1.

```
  ε∞ (high-frequency dielectric tensor):
        8.084463    -0.000000    -0.000000
       -0.000000     8.084463    -0.000000
       -0.000000    -0.000000     5.861939
  Born effective charges Z* (e; rows j = field, columns β = displacement):
    site 0:
         1.11063    0.00000    0.00000
         0.00000    1.11063   -0.00000
         0.00000   -0.00000    1.76671
    site 1:
         2.07479    0.00000   -0.00000
         0.00000    2.07479   -0.00000
        -0.00000   -0.00000    1.31189
    site 2:
         2.01430    0.00000   -0.00000
        -0.00000    2.01430   -0.00000
        -0.00000   -0.00000    0.80057
    site 3:
        -2.58136   -0.00000    0.00000
        -0.00000   -2.58136    0.00000
         0.00000    0.00000   -1.76949
    site 4:
        -2.61836   -0.00000    0.00000
        -0.00000   -2.61836    0.00000
         0.00000    0.00000   -2.10968
  Z* charge neutrality: 3.921e-3 e pre-enforcement
  solved inside a basis spanned on kpoints, on 14×14×8 k-points, its susceptibility summed on 18×18×10: ε∞ is read to err by 4.0e-2, Z* by 2.1e-2 e
```

From the change between its meshes, our DFT code puts the error of ε∞ at 0.04 and that of the charges at 0.021 e.

The principal values of the electronic permittivity ε∞ are 5.862, 8.084 and 8.084, with a mean of 7.344. Their square roots, 2.421, 2.843 and 2.843, are the refractive indices well below the gap and above the vibrations.

#### Born charges

A Born charge Z*(αβ) is the dipole along α that appears for each Å that the atom moves along β, which is also the force along β in a field along α. The charges have to sum to zero over the cell. Our DFT code's raw ones missed that by 0.0039 e, which it took off itself. The printed tensors come to the following in e, for one atom of each site:

| Site | Atoms | Mean | Principal values of the symmetric part |
| --- | --- | --- | --- |
| Na1 | 1 | 1.329 | 1.11 1.11 1.77 |
| Zn1 | 1 | 1.820 | 1.31 2.07 2.07 |
| Zn2 | 1 | 1.610 | 0.80 2.01 2.01 |
| As1 | 1 | -2.311 | -2.58 -2.58 -1.77 |
| Se1 | 1 | -2.449 | -2.62 -2.62 -2.11 |

The mean Born charges are +1.33 on Na (nominally +1), +1.72 on Zn (nominally +2), -2.31 on As (nominally -3) and -2.45 on Se (nominally -2). A Born charge differs from the ion's own charge because electrons shift along the bonds as their lengths change. The nominal charges are only those assumed for the formula, and needn't be the ions' own.

#### The lattice's part

In a slow field the ions move too, along the modes that were calculated for the vibrations at Γ. A mode with the mass-weighted eigenvector e has the dipole p(α) = Σ Z*(αβ) e(β)/√m, summed over the atoms, and adds 4π(e²/4πε₀) p(α) p(β)/(V ω²) to the permittivity, where e²/4πε₀ = 14.400 eV Å.

For the mode that adds most, at 147 cm⁻¹ (E), |p|² is 0.40713 e²/amu, summed over its partners, ω² is 0.07958 eV/Å²/amu and V is 105.54 Å³. So it adds 4π × 14.400 × 0.40713/(105.54 × 0.07958) = 8.772 to the trace, or 2.924 to the mean. All the real modes that carry a dipole follow.

| cm⁻¹ | Symmetry | Dipole p (e/√amu) | Δε xx | yy | zz | yz | xz | xy | Mean |
| --- | --- | --- | --- | --- | --- | --- | --- | --- | --- |
| 58.1 | E | -0.0001 -0.0001 0.0000; -0.0001 0.0001 0.0000 | 0.000 | 0.000 | 0.000 | 0.000 | 0.000 | 0.000 | 0.000 |
| 63.5 | A1 | 0.0000 0.0000 -0.1882 | 0.000 | 0.000 | 4.096 | 0.000 | 0.000 | 0.000 | 1.365 |
| 128.5 | E | 0.0039 -0.0795 0.0000; 0.0795 0.0039 0.0000 | 0.179 | 0.179 | 0.000 | 0.000 | 0.000 | 0.000 | 0.119 |
| 147.1 | E | 0.1232 -0.4340 0.0000; -0.4340 -0.1232 0.0000 | 4.386 | 4.386 | 0.000 | 0.000 | 0.000 | 0.000 | 2.924 |
| 150.2 | A1 | 0.0000 0.0000 -0.2850 | 0.000 | 0.000 | 1.677 | 0.000 | 0.000 | 0.000 | 0.559 |
| 176.0 | A1 | 0.0000 0.0000 0.3544 | 0.000 | 0.000 | 1.890 | 0.000 | 0.000 | 0.000 | 0.630 |
| 221.0 | A1 | 0.0000 0.0000 -0.1668 | 0.000 | 0.000 | 0.266 | 0.000 | 0.000 | 0.000 | 0.089 |
| 263.2 | E | -0.3794 0.0589 0.0000; 0.0589 0.3794 0.0000 | 0.992 | 0.992 | 0.000 | 0.000 | 0.000 | 0.000 | 0.661 |

With ε∞, the static permittivity is:

```
13.641   0.000   0.000
 0.000  13.641   0.000
 0.000   0.000  13.791
```

Its principal values are 13.64, 13.64 and 13.79, with a mean of 13.69, of which the lattice gives 46%. It is the value at fixed cell shape, harmonic and at 0 K.

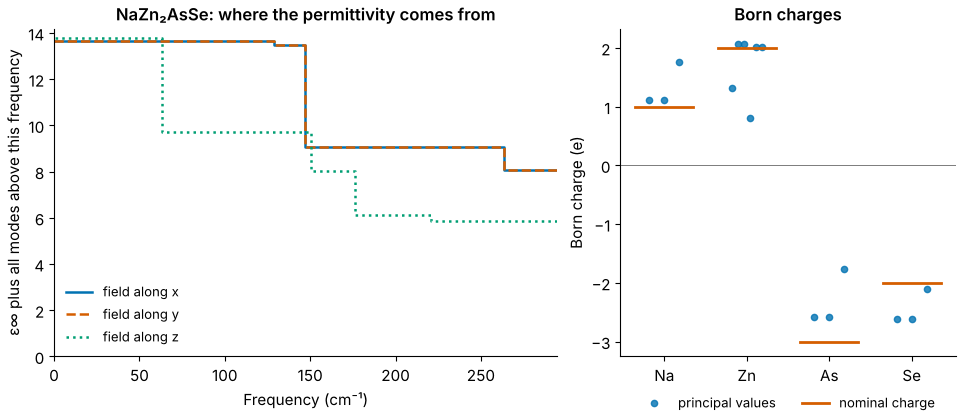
Left: the diagonal entries of the permittivity of ordering S2 (P3m1), as ε∞ plus what each real polar mode adds, summed from the highest mode down, so that they reach the static values at zero frequency. Right: the three principal values of the Born charge of each site, by element.

#### Longitudinal modes

A long longitudinal wave of polarisation carries its own field, which stiffens it. For a wave along the unit vector q, the dynamical matrix gains 4π(e²/4πε₀) (q·p)(q·p)′/(V q·ε∞·q) between any two polar modes. The table has the polar modes' frequencies in cm⁻¹, in order, without that field and for waves along each axis. A row needn't be one mode throughout, since the field mixes them.

| No field | q along x | q along y | q along z |
| --- | --- | --- | --- |
| 58.1 | 58.1 | 58.1 | 58.1 |
| 58.1 | 58.1 | 58.1 | 58.1 |
| 63.5 | 63.5 | 63.5 | 74.7 |
| 128.5 | 128.5 | 128.5 | 128.5 |
| 128.5 | 129.0 | 129.0 | 128.5 |
| 147.1 | 147.1 | 147.1 | 147.1 |
| 147.1 | 150.2 | 150.2 | 147.1 |
| 150.2 | 176.0 | 176.0 | 158.2 |
| 176.0 | 177.3 | 177.3 | 204.8 |
| 221.0 | 221.0 | 221.0 | 235.3 |
| 263.2 | 263.2 | 263.2 | 263.2 |
| 263.2 | 282.9 | 282.9 | 263.2 |

The Lyddane–Sachs–Teller relation checks the bookkeeping: the product of the squared frequencies with the field, over that without it, has to equal ε(0)/ε∞ along q. Along x the product is 1.687, and 13.641/8.084 = 1.687. Along y the product is 1.687, and 13.641/8.084 = 1.687. Along z the product is 2.353, and 13.791/5.862 = 2.353.

Over all directions the highest polar vibration reaches 283 cm⁻¹, against 263 without the field.

#### Error bars

The response was calculated again on the same structure in HSE06, from a mesh of 6×6×3, to see how much rests on the functional. That run printed:

```
  ε∞ (high-frequency dielectric tensor):
        7.584735    -0.000000    -0.000000
       -0.000000     7.584735    -0.000000
       -0.000000    -0.000000     5.778556
  Born effective charges Z* (e; rows j = field, columns β = displacement):
    site 0:
         1.13778    0.00000    0.00000
         0.00000    1.13778   -0.00000
         0.00000   -0.00000    1.78380
    site 1:
         2.07191    0.00000   -0.00000
         0.00000    2.07191   -0.00000
        -0.00000   -0.00000    1.35719
    site 2:
         1.99188    0.00000   -0.00000
         0.00000    1.99188   -0.00000
        -0.00000   -0.00000    0.82258
    site 3:
        -2.56675   -0.00000    0.00000
        -0.00000   -2.56675    0.00000
         0.00000    0.00000   -1.81043
    site 4:
        -2.63482   -0.00000    0.00000
        -0.00000   -2.63482    0.00000
         0.00000    0.00000   -2.15314
  Z* charge neutrality: 2.406e-2 e pre-enforcement
  solved inside a basis spanned on kpoints, on 10×10×6 k-points, which do not settle them: ε∞ is read to err by 1.7e-1, Z* by 1.4e-1 e
```

Its mean ε∞ is 6.9827, and its Born charges differ from the first run's by at most 0.046 e. Our DFT code puts this run's own error in ε∞ at 0.17.

The mean of ε∞ is 7.34 ± 0.04. Worked out again, it changes by 0.040 with ε∞ raised by the program's estimate of its error. With the field's response in HSE06 instead it is 6.98, which the error bar leaves out.

The mean static permittivity is 13.69 ± 0.12. Worked out again, it changes by 0.039 with every frequency raised by 0.30%, as the tests moved the first frozen mode, with its noise added in quadrature; by 0.102 with the Born charges raised by the program's estimate of their error; by 0.040 with ε∞ raised by the program's estimate of its error. In quadrature those give 0.116. With the field's response in HSE06 instead it is 13.47, which the error bar leaves out.

The error bars are numerical, and rounded up. They leave out the functional's own error, which is usually the larger, and all effects of temperature.

### Ordering F1-1 (C2/m)

#### The electrons' response

A steady field polarises the electrons while the nuclei stay where they are. Density-functional perturbation theory gives that response, local fields included, here in r²SCAN in our DFT code, starting from a mesh of 9×5×3 k-points. The cell is the one that was relaxed for the vibrations, in r²SCAN+rVV10, and the axes are its Cartesian ones. The gap in this run is 1.48 eV.

It printed the following, with the sites numbered from 0 in the order Na1, Na2, Na3, Na4, Zn1, Zn2, Zn3, Zn4, Zn5, Zn6, Zn7, Zn8, As1, As2, As3, As4, Se1, Se2, Se3, Se4.

```
  ε∞ (high-frequency dielectric tensor):
        6.301084    -0.000000    -0.845591
       -0.000000     8.229752    -0.000000
       -0.845591    -0.000000     7.710133
  Born effective charges Z* (e; rows j = field, columns β = displacement):
    site 0:
         1.62911    0.00000    0.28551
         0.00000    1.10710    0.00000
         0.31078    0.00000    1.31961
    site 1:
         1.62911    0.00000    0.28551
         0.00000    1.10710    0.00000
         0.31078    0.00000    1.31961
    site 2:
         1.71607    0.00000    0.25499
         0.00000    1.12512    0.00000
         0.22738    0.00000    1.16016
    site 3:
         1.71607    0.00000    0.25499
         0.00000    1.12512    0.00000
         0.22738    0.00000    1.16016
    site 4:
         1.33185   -0.00000   -0.41704
        -0.00000    2.12606   -0.00000
        -0.51593   -0.00000    1.87365
    site 5:
         1.33185   -0.00000   -0.41704
        -0.00000    2.12606   -0.00000
        -0.51593   -0.00000    1.87365
    site 6:
         0.94391   -0.00000   -0.50790
        -0.00000    2.06726   -0.00000
        -0.55664   -0.00000    1.77839
    site 7:
         0.94391   -0.00000   -0.50790
        -0.00000    2.06726   -0.00000
        -0.55664   -0.00000    1.77839
    site 8:
         1.33122   -0.00000   -0.36414
        -0.00000    1.89156   -0.00000
        -0.22302   -0.00000    1.94453
    site 9:
         1.33122   -0.00000   -0.36414
        -0.00000    1.89156   -0.00000
        -0.22302   -0.00000    1.94453
    site 10:
         1.46389   -0.00000   -0.31897
        -0.00000    2.06421   -0.00000
        -0.31954   -0.00000    1.92424
    site 11:
         1.46389   -0.00000   -0.31897
        -0.00000    2.06421   -0.00000
        -0.31954   -0.00000    1.92424
    site 12:
        -1.83203    0.00000    0.22484
         0.00000   -2.55367    0.00000
        -0.02512    0.00000   -2.48738
    site 13:
        -1.83203    0.00000    0.22484
         0.00000   -2.55367    0.00000
        -0.02512    0.00000   -2.48738
    site 14:
        -1.93567    0.00000    0.21331
         0.00000   -2.55973    0.00000
         0.30561    0.00000   -2.23083
    site 15:
        -1.93567    0.00000    0.21331
         0.00000   -2.55973    0.00000
         0.30561    0.00000   -2.23083
    site 16:
        -2.45558    0.00000    0.34174
         0.00000   -2.65249    0.00000
         0.54532    0.00000   -2.58385
    site 17:
        -2.45558    0.00000    0.34174
         0.00000   -2.65249    0.00000
         0.54532    0.00000   -2.58385
    site 18:
        -2.19278    0.00000    0.28768
         0.00000   -2.61542    0.00000
         0.25116    0.00000   -2.69852
    site 19:
        -2.19278    0.00000    0.28768
         0.00000   -2.61542    0.00000
         0.25116    0.00000   -2.69852
  Z* charge neutrality: 3.271e-2 e pre-enforcement
  solved inside a basis spanned on kpoints, on 18×10×6 k-points, taken by the longest dipole's decay: ε∞ is read to err by 5.4e-2, Z* by 1.2e-1 e
```

From the change between its meshes, our DFT code puts the error of ε∞ at 0.054 and that of the charges at 0.12 e.

The principal values of the electronic permittivity ε∞ are 5.905, 8.106 and 8.230, with a mean of 7.414. Their square roots, 2.430, 2.847 and 2.869, are the refractive indices well below the gap and above the vibrations.

#### Born charges

A Born charge Z*(αβ) is the dipole along α that appears for each Å that the atom moves along β, which is also the force along β in a field along α. The charges have to sum to zero over the cell. Our DFT code's raw ones missed that by 0.033 e, which it took off itself. The printed tensors come to the following in e, for one atom of each site:

| Site | Atoms | Mean | Principal values of the symmetric part |
| --- | --- | --- | --- |
| Na1 | 2 | 1.352 | 1.11 1.14 1.81 |
| Na3 | 2 | 1.334 | 1.07 1.13 1.81 |
| Zn1 | 2 | 1.777 | 1.06 2.13 2.14 |
| Zn3 | 2 | 1.597 | 0.68 2.04 2.07 |
| Zn5 | 2 | 1.722 | 1.21 1.89 2.06 |
| Zn7 | 2 | 1.817 | 1.30 2.06 2.09 |
| As1 | 2 | -2.291 | -2.55 -2.50 -1.82 |
| As3 | 2 | -2.242 | -2.56 -2.38 -1.78 |
| Se1 | 2 | -2.564 | -2.97 -2.65 -2.07 |
| Se3 | 2 | -2.502 | -2.82 -2.62 -2.08 |

The mean Born charges are +1.34 on Na (nominally +1), +1.73 on Zn (nominally +2), -2.27 on As (nominally -3) and -2.53 on Se (nominally -2). A Born charge differs from the ion's own charge because electrons shift along the bonds as their lengths change. The nominal charges are only those assumed for the formula, and needn't be the ions' own.

#### The lattice's part

In a slow field the ions move too, along the modes that were calculated for the vibrations at Γ. A mode with the mass-weighted eigenvector e has the dipole p(α) = Σ Z*(αβ) e(β)/√m, summed over the atoms, and adds 4π(e²/4πε₀) p(α) p(β)/(V ω²) to the permittivity, where e²/4πε₀ = 14.400 eV Å.

For the mode that adds most, at 148 cm⁻¹ (Au), |p|² is 0.52942 e²/amu, ω² is 0.08109 eV/Å²/amu and V is 419.52 Å³. So it adds 4π × 14.400 × 0.52942/(419.52 × 0.08109) = 2.816 to the trace, or 0.939 to the mean. All the real modes that carry a dipole follow.

| cm⁻¹ | Symmetry | Dipole p (e/√amu) | Δε xx | yy | zz | yz | xz | xy | Mean |
| --- | --- | --- | --- | --- | --- | --- | --- | --- | --- |
| 45.2 | Bu | 0.0225 0.0000 -0.0020 | 0.029 | 0.000 | 0.000 | 0.000 | -0.003 | 0.000 | 0.010 |
| 50.5 | Au | 0.0000 0.0088 0.0000 | 0.000 | 0.004 | 0.000 | 0.000 | 0.000 | 0.000 | 0.001 |
| 60.1 | Bu | 0.0950 0.0000 0.0230 | 0.293 | 0.000 | 0.017 | 0.000 | 0.071 | 0.000 | 0.103 |
| 75.7 | Au | 0.0000 0.0253 0.0000 | 0.000 | 0.013 | 0.000 | 0.000 | 0.000 | 0.000 | 0.004 |
| 82.4 | Bu | 0.2566 0.0000 0.1191 | 1.138 | 0.000 | 0.245 | 0.000 | 0.528 | 0.000 | 0.461 |
| 83.3 | Au | 0.0000 0.0101 0.0000 | 0.000 | 0.002 | 0.000 | 0.000 | 0.000 | 0.000 | 0.001 |
| 93.9 | Bu | 0.1680 0.0000 0.1478 | 0.375 | 0.000 | 0.290 | 0.000 | 0.330 | 0.000 | 0.222 |
| 98.6 | Bu | -0.0268 0.0000 -0.0034 | 0.009 | 0.000 | 0.000 | 0.000 | 0.001 | 0.000 | 0.003 |
| 125.2 | Bu | 0.1056 0.0000 0.1627 | 0.083 | 0.000 | 0.198 | 0.000 | 0.128 | 0.000 | 0.094 |
| 125.8 | Au | 0.0000 0.0138 0.0000 | 0.000 | 0.001 | 0.000 | 0.000 | 0.000 | 0.000 | 0.000 |
| 126.6 | Bu | 0.1138 0.0000 -0.3278 | 0.095 | 0.000 | 0.786 | 0.000 | -0.273 | 0.000 | 0.294 |
| 128.3 | Au | 0.0000 -0.2597 0.0000 | 0.000 | 0.481 | 0.000 | 0.000 | 0.000 | 0.000 | 0.160 |
| 138.8 | Bu | -0.3100 0.0000 0.0045 | 0.585 | 0.000 | 0.000 | 0.000 | -0.008 | 0.000 | 0.195 |
| 148.5 | Au | 0.0000 0.7276 0.0000 | 0.000 | 2.816 | 0.000 | 0.000 | 0.000 | 0.000 | 0.939 |
| 149.0 | Bu | 0.5457 0.0000 0.0682 | 1.574 | 0.000 | 0.025 | 0.000 | 0.197 | 0.000 | 0.533 |
| 156.0 | Au | 0.0000 0.4652 0.0000 | 0.000 | 1.043 | 0.000 | 0.000 | 0.000 | 0.000 | 0.348 |
| 163.7 | Bu | 0.2541 0.0000 -0.1316 | 0.283 | 0.000 | 0.076 | 0.000 | -0.146 | 0.000 | 0.119 |
| 167.7 | Bu | -0.3197 0.0000 -0.3122 | 0.426 | 0.000 | 0.406 | 0.000 | 0.416 | 0.000 | 0.277 |
| 179.7 | Bu | 0.5507 0.0000 0.0918 | 1.102 | 0.000 | 0.031 | 0.000 | 0.184 | 0.000 | 0.377 |
| 186.4 | Bu | -0.1850 0.0000 0.6178 | 0.116 | 0.000 | 1.289 | 0.000 | -0.386 | 0.000 | 0.468 |
| 197.1 | Bu | -0.2454 0.0000 0.4946 | 0.182 | 0.000 | 0.738 | 0.000 | -0.366 | 0.000 | 0.307 |
| 206.3 | Bu | -0.0510 0.0000 0.4490 | 0.007 | 0.000 | 0.555 | 0.000 | -0.063 | 0.000 | 0.188 |
| 215.9 | Bu | -0.2302 0.0000 0.1757 | 0.133 | 0.000 | 0.078 | 0.000 | -0.102 | 0.000 | 0.070 |
| 234.3 | Bu | -0.0640 0.0000 -0.3924 | 0.009 | 0.000 | 0.329 | 0.000 | 0.054 | 0.000 | 0.113 |
| 241.1 | Bu | 0.2160 0.0000 -0.2980 | 0.094 | 0.000 | 0.179 | 0.000 | -0.130 | 0.000 | 0.091 |
| 248.3 | Au | 0.0000 0.5536 0.0000 | 0.000 | 0.583 | 0.000 | 0.000 | 0.000 | 0.000 | 0.194 |
| 254.1 | Au | 0.0000 -0.5525 0.0000 | 0.000 | 0.554 | 0.000 | 0.000 | 0.000 | 0.000 | 0.185 |

With ε∞, the static permittivity is:

```
12.834   0.000  -0.415
 0.000  13.727   0.000
-0.415   0.000  12.953
```

Its principal values are 12.47, 13.31 and 13.73, with a mean of 13.17, of which the lattice gives 44%. It is the value at fixed cell shape, harmonic and at 0 K.

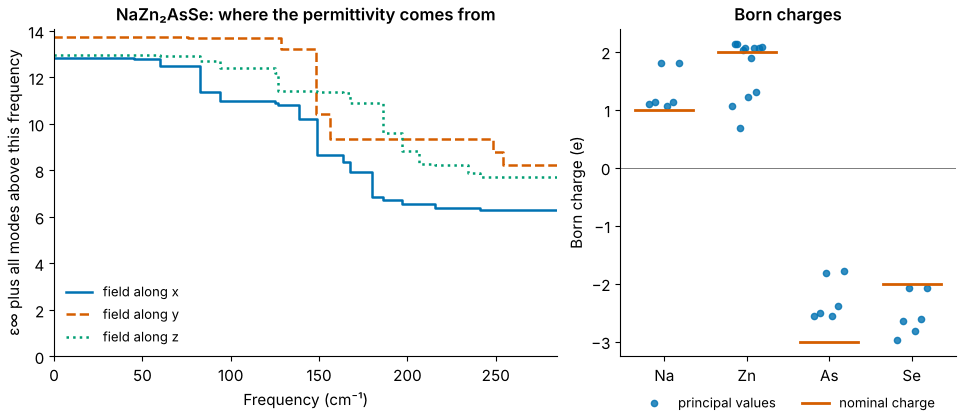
Left: the diagonal entries of the permittivity of ordering F1-1 (C2/m), as ε∞ plus what each real polar mode adds, summed from the highest mode down, so that they reach the static values at zero frequency. Right: the three principal values of the Born charge of each site, by element.

#### Longitudinal modes

A long longitudinal wave of polarisation carries its own field, which stiffens it. For a wave along the unit vector q, the dynamical matrix gains 4π(e²/4πε₀) (q·p)(q·p)′/(V q·ε∞·q) between any two polar modes. The table has the polar modes' frequencies in cm⁻¹, in order, without that field and for waves along each axis. A row needn't be one mode throughout, since the field mixes them.

| No field | q along x | q along y | q along z |
| --- | --- | --- | --- |
| 45.2 | 45.2 | 45.2 | 45.2 |
| 50.5 | 50.5 | 50.5 | 50.5 |
| 60.1 | 60.7 | 60.1 | 60.2 |
| 75.7 | 75.7 | 75.8 | 75.7 |
| 82.4 | 83.3 | 82.4 | 83.0 |
| 83.3 | 85.5 | 83.3 | 83.3 |
| 93.9 | 95.6 | 93.9 | 94.9 |
| 98.6 | 98.7 | 98.6 | 98.6 |
| 125.2 | 125.5 | 125.2 | 125.5 |
| 125.8 | 125.8 | 125.8 | 125.8 |
| 126.6 | 127.0 | 126.6 | 128.3 |
| 128.3 | 128.3 | 129.5 | 130.7 |
| 138.8 | 140.4 | 138.8 | 138.8 |
| 148.5 | 148.5 | 149.0 | 148.5 |
| 149.0 | 156.0 | 153.5 | 149.1 |
| 156.0 | 156.4 | 163.7 | 156.0 |
| 163.7 | 164.9 | 167.7 | 163.9 |
| 167.7 | 171.1 | 177.8 | 169.6 |
| 179.7 | 185.7 | 179.7 | 179.8 |
| 186.4 | 194.1 | 186.4 | 191.4 |
| 197.1 | 205.9 | 197.1 | 202.1 |
| 206.3 | 209.3 | 206.3 | 214.4 |
| 215.9 | 225.1 | 215.9 | 221.9 |
| 234.3 | 234.7 | 234.3 | 238.4 |
| 241.1 | 246.7 | 241.1 | 248.3 |
| 248.3 | 248.3 | 250.9 | 254.1 |
| 254.1 | 254.1 | 273.0 | 255.7 |

The Lyddane–Sachs–Teller relation checks the bookkeeping: the product of the squared frequencies with the field, over that without it, has to equal ε(0)/ε∞ along q. Along x the product is 2.037, and 12.834/6.301 = 2.037. Along y the product is 1.668, and 13.727/8.230 = 1.668. Along z the product is 1.680, and 12.953/7.710 = 1.680.

Over all directions the highest polar vibration reaches 273 cm⁻¹, against 254 without the field.

#### Error bars

The response was calculated again on the same structure in HSE06, from a mesh of 4×2×2, to see how much rests on the functional. That run printed:

```
  ε∞ (high-frequency dielectric tensor):
        5.913563    -0.000000    -0.729375
       -0.000000     7.024120    -0.000000
       -0.729375    -0.000000     7.306378
  Born effective charges Z* (e; rows j = field, columns β = displacement):
    site 0:
         1.64830    0.00000    0.28315
         0.00000    1.13031    0.00000
         0.30475    0.00000    1.33932
    site 1:
         1.64830    0.00000    0.28315
         0.00000    1.13031    0.00000
         0.30475    0.00000    1.33932
    site 2:
         1.73936    0.00000    0.25103
         0.00000    1.15401    0.00000
         0.22666    0.00000    1.18041
    site 3:
         1.73936    0.00000    0.25103
         0.00000    1.15401    0.00000
         0.22666    0.00000    1.18041
    site 4:
         1.35812   -0.00000   -0.40178
        -0.00000    2.10269   -0.00000
        -0.48897   -0.00000    1.86146
    site 5:
         1.35812   -0.00000   -0.40178
        -0.00000    2.10269   -0.00000
        -0.48897   -0.00000    1.86146
    site 6:
         0.96079   -0.00000   -0.49345
        -0.00000    2.05073   -0.00000
        -0.54311   -0.00000    1.78082
    site 7:
         0.96079   -0.00000   -0.49345
        -0.00000    2.05073   -0.00000
        -0.54311   -0.00000    1.78082
    site 8:
         1.35679   -0.00000   -0.35162
        -0.00000    1.90141   -0.00000
        -0.21721   -0.00000    1.95082
    site 9:
         1.35679   -0.00000   -0.35162
        -0.00000    1.90141   -0.00000
        -0.21721   -0.00000    1.95082
    site 10:
         1.48695   -0.00000   -0.31571
        -0.00000    2.06058   -0.00000
        -0.30632   -0.00000    1.92639
    site 11:
         1.48695   -0.00000   -0.31571
        -0.00000    2.06058   -0.00000
        -0.30632   -0.00000    1.92639
    site 12:
        -1.86051    0.00000    0.21059
         0.00000   -2.55546    0.00000
        -0.03098    0.00000   -2.51353
    site 13:
        -1.86051    0.00000    0.21059
         0.00000   -2.55546    0.00000
        -0.03098    0.00000   -2.51353
    site 14:
        -1.96295    0.00000    0.20996
         0.00000   -2.54865    0.00000
         0.29197    0.00000   -2.25437
    site 15:
        -1.96295    0.00000    0.20996
         0.00000   -2.54865    0.00000
         0.29197    0.00000   -2.25437
    site 16:
        -2.49508    0.00000    0.33127
         0.00000   -2.66219    0.00000
         0.51938    0.00000   -2.57531
    site 17:
        -2.49508    0.00000    0.33127
         0.00000   -2.66219    0.00000
         0.51938    0.00000   -2.57531
    site 18:
        -2.23177    0.00000    0.27657
         0.00000   -2.63343    0.00000
         0.24384    0.00000   -2.69601
    site 19:
        -2.23177    0.00000    0.27657
         0.00000   -2.63343    0.00000
         0.24384    0.00000   -2.69601
  Z* charge neutrality: 1.290e-4 e pre-enforcement
```

Its mean ε∞ is 6.7480, and its Born charges differ from the first run's by at most 0.040 e. Our DFT code warns that this run's mesh is coarse for a field.

The mean of ε∞ is 7.41 ± 0.06. Worked out again, it changes by 0.054 with ε∞ raised by the program's estimate of its error. With the field's response in HSE06 instead it is 6.75, which the error bar leaves out.

The mean static permittivity is 13.17 ± 0.53. Worked out again, it changes by 0.029 with every frequency raised by 0.24%, as the tests moved the first frozen mode, with its noise added in quadrature; by 0.523 with the Born charges raised by the program's estimate of their error; by 0.054 with ε∞ raised by the program's estimate of its error. In quadrature those give 0.527. With the field's response in HSE06 instead it is 12.63, which the error bar leaves out.

The error bars are numerical, and rounded up. They leave out the functional's own error, which is usually the larger, and all effects of temperature.

Weighted over these orderings, which stand for 85% of the polymorph, the mean of ε∞ is 7.35 ± 0.19, with a spread among them of 0.02, and that of the static permittivity is 13.7 ± 0.6, with a spread among them of 0.2.


```
Our DFT code, r²SCAN, ε∞ and the Born charges: 10 atoms (P-3m1 at rest), 7×7×2 k-points, 500 eV, 28 s on one NVIDIA GB200 GPU
Our DFT code, HSE06, ε∞ and the Born charges: 10 atoms (P-3m1 at rest), 6×6×2 k-points, 500 eV, 121 s on one NVIDIA GB200 GPU
Our DFT code, r²SCAN, ε∞ and the Born charges: 5 atoms (P3m1 at rest), 7×7×4 k-points, 500 eV, 4.1 min on 16 CPU threads
Our DFT code, HSE06, ε∞ and the Born charges: 5 atoms (P3m1 at rest), 6×6×3 k-points, 500 eV, 6.4 min on 16 CPU threads (Intel(R) Xeon(R) Processor)
Our DFT code, HSE06, ε∞ and the Born charges: 20 atoms (C2/m at rest), 4×2×2 k-points, 500 eV, 23.1 min on 16 CPU threads
Our DFT code, r²SCAN, ε∞ and the Born charges: 20 atoms (C2/m at rest), 9×5×3 k-points, 500 eV, 5.7 min on one NVIDIA GB200 GPU
```

### Limits

The static value is harmonic, at 0 K and fixed cell shape, and leaves out any conduction by ions or electrons. The gap in r²SCAN is 0.89 eV. Such functionals usually make gaps too narrow, which makes ε∞ too high. At a narrow gap ε∞ converges slowly with the k-points, and our DFT code's own estimate of that error, on which the error bars rest, can be too small.

## Piezoelectricity, polarisation and second harmonics: polymorph F1 of NaZn2AsSe

Polymorph F1 of NaZn2AsSe has several orderings, and each that is calculated stands for those nearest to it. At 300 K, ordering S4 (P-3m1) stands for 60%, ordering S2 (P3m1) stands for 13% and ordering F1-1 (C2/m) stands for 12% of the polymorph. Orderings that stand for the other 15% weren't taken further.

### Ordering S2 (P3m1)

#### Strained cells

The point group 3m has no inversion centre, so a strain can polarise the crystal. The relaxed cell was strained in each of the six ways, in both senses, with the atoms held at their fractional places. Each cell gave its polarisation as a Berry phase, its stress and its forces, in r²SCAN+rVV10 in our DFT code, on a mesh of 9×9×5 k-points. Shears are engineering strains, and a positive stress is a tension. The phases are along the cell's three vectors, in cycles, and only their changes mean anything. For each cell our DFT code printed the axis, the mesh, and the electronic, ionic and total phases, and returned the stress in GPa, as xx, yy, zz, yz, xz and xy, and the forces in eV/Å:

```
strain xx +1%
b1 9×9×5 0.66658869 21.66666666 22.33325535
b2 9×9×5 -0.66682263 15.33333333 14.66651070
b3 9×9×5 -0.32897583 27.82457582 27.49559999
stress 1.2736 0.3228 0.2404 0.0745 0.0000 0.0000
Na1 0.00000 -0.00315 -0.00462
Zn1 0.00000 0.01102 0.01668
Zn2 0.00000 -0.07196 -0.00885
As1 0.00000 0.07423 0.02276
Se1 0.00000 -0.01014 -0.02596

strain xx -1%
b1 9×9×5 0.66679309 21.66666666 22.33345976
b2 9×9×5 -0.66641382 15.33333333 14.66691951
b3 9×9×5 -0.32691700 27.82457582 27.49765882
stress -1.4004 -0.3645 -0.2564 -0.0887 0.0000 0.0000
Na1 0.00000 0.00331 0.00312
Zn1 0.00000 -0.01512 -0.01549
Zn2 0.00000 0.08104 0.01351
As1 0.00000 -0.08282 -0.02591
Se1 0.00000 0.01359 0.02477

strain yy +1%
b1 9×9×5 0.66673020 21.66666666 22.33339686
b2 9×9×5 -0.66653960 15.33333333 14.66679372
b3 9×9×5 -0.32897569 27.82457582 27.49560012
stress 0.3244 1.2721 0.2404 -0.0702 0.0000 0.0000
Na1 0.00000 0.00311 -0.00462
Zn1 0.00000 -0.00984 0.01669
Zn2 0.00000 0.06908 -0.00886
As1 0.00000 -0.07144 0.02277
Se1 0.00000 0.00909 -0.02597

strain yy -1%
b1 9×9×5 0.66652477 21.66666666 22.33319144
b2 9×9×5 -0.66695045 15.33333333 14.66638287
b3 9×9×5 -0.32691717 27.82457582 27.49765864
stress -0.3626 -1.4024 -0.2565 0.0933 0.0000 0.0000
Na1 0.00000 -0.00335 0.00312
Zn1 0.00000 0.01637 -0.01550
Zn2 0.00000 -0.08412 0.01352
As1 0.00000 0.08582 -0.02592
Se1 0.00000 -0.01471 0.02478

strain zz +1%
b1 9×9×5 0.66666667 21.66666667 22.33333333
b2 9×9×5 -0.66666667 15.33333333 14.66666667
b3 9×9×5 -0.32805094 27.82457582 27.49652487
stress 0.2315 0.2315 0.9189 0.0000 0.0000 0.0000
Na1 0.00000 0.00000 -0.00010
Zn1 0.00000 0.00000 -0.06532
Zn2 0.00000 0.00000 -0.00670
As1 0.00000 0.00000 0.12239
Se1 0.00000 0.00000 -0.05025

strain zz -1%
b1 9×9×5 0.66666667 21.66666667 22.33333333
b2 9×9×5 -0.66666667 15.33333333 14.66666667
b3 9×9×5 -0.32769764 27.82457582 27.49687818
stress -0.2655 -0.2655 -0.9974 0.0000 0.0000 0.0000
Na1 0.00000 0.00000 -0.00116
Zn1 0.00000 0.00000 0.08292
Zn2 0.00000 0.00000 0.00699
As1 0.00000 0.00000 -0.13727
Se1 0.00000 0.00000 0.04854

strain yz +2%
b1 9×9×5 0.66352421 21.66666666 22.33019087
b2 9×9×5 -0.67295158 15.33333333 14.66038174
b3 9×9×5 -0.32790759 27.82457582 27.49666823
stress 0.1508 -0.1846 -0.0187 0.4617 0.0000 0.0000
Na1 0.00000 0.00369 -0.00122
Zn1 0.00000 0.04362 0.00077
Zn2 0.00000 -0.06601 0.00168
As1 0.00000 0.06132 0.00075
Se1 0.00000 -0.04262 -0.00197

strain yz -2%
b1 9×9×5 0.66980477 21.66666666 22.33647143
b2 9×9×5 -0.66039046 15.33333333 14.67294287
b3 9×9×5 -0.32790756 27.82457582 27.49666825
stress -0.1751 0.1416 -0.0186 -0.4507 0.0000 0.0000
Na1 0.00000 -0.00416 -0.00122
Zn1 0.00000 -0.03998 0.00077
Zn2 0.00000 0.06533 0.00171
As1 0.00000 -0.06008 0.00072
Se1 0.00000 0.03889 -0.00197

strain xz +2%
b1 9×9×5 0.66122958 21.66666667 22.32789626
b2 9×9×5 -0.66666254 15.33333333 14.66667078
b3 9×9×5 -0.32790755 27.82457582 27.49666827
stress -0.0215 -0.0121 -0.0187 -0.0055 0.4562 0.1630
Na1 0.00392 0.00023 -0.00122
Zn1 0.04180 -0.00182 0.00077
Zn2 -0.06567 0.00034 0.00170
As1 0.06070 -0.00062 0.00073
Se1 -0.04075 0.00187 -0.00197

strain xz -2%
b1 9×9×5 0.67210785 21.66666667 22.33877453
b2 9×9×5 -0.66666254 15.33333333 14.66667078
b3 9×9×5 -0.32790755 27.82457582 27.49666827
stress -0.0215 -0.0121 -0.0187 -0.0055 -0.4562 -0.1630
Na1 -0.00392 0.00023 -0.00122
Zn1 -0.04180 -0.00182 0.00077
Zn2 0.06567 0.00034 0.00170
As1 -0.06070 -0.00062 0.00073
Se1 0.04075 0.00187 -0.00197

strain xy +2%
b1 9×9×5 0.66634089 21.66666667 22.33300756
b2 9×9×5 -0.66660674 15.33333333 14.66672659
b3 9×9×5 -0.32796310 27.82457582 27.49661272
stress -0.0487 -0.0417 -0.0066 -0.0088 0.1632 0.9930
Na1 -0.00646 0.00008 -0.00101
Zn1 0.02615 -0.00243 0.00000
Zn2 -0.15303 0.00595 0.00344
As1 0.15710 -0.00578 -0.00197
Se1 -0.02375 0.00217 -0.00045

strain xy -2%
b1 9×9×5 0.66705235 21.66666667 22.33371902
b2 9×9×5 -0.66660674 15.33333333 14.66672659
b3 9×9×5 -0.32796310 27.82457582 27.49661272
stress -0.0487 -0.0417 -0.0066 -0.0088 -0.1632 -0.9930
Na1 0.00646 0.00008 -0.00101
Zn1 -0.02615 -0.00243 0.00000
Zn2 0.15303 0.00595 0.00344
As1 -0.15710 -0.00578 -0.00197
Se1 0.02375 0.00217 -0.00045
```

A change of one cycle is a polarisation of one electron's charge times that vector over the volume. For the strain xz the phases change by -0.01088, 0.00000, 0.00000 over 4%. Multiplying by the unstrained vectors, dividing by 105.54 Å³ and by the strain, and taking 1 e/Å² as 16.022 C/m² gives -0.169, 0.000, 0.000 C/m² along x, y and z. Here and below a 3×6 matrix has the polarisation along x, y and z as rows and the strains xx, yy, zz, yz, xz and xy as columns. With the atoms held, and averaged over the symmetry, the piezoelectric tensor e in C/m² is:

```
 0.000   0.000   0.000   0.000  -0.169  -0.011
-0.011   0.011   0.000  -0.169   0.000   0.000
-0.114  -0.114  -0.020   0.000   0.000   0.000
```

Real atoms don't stay put. The strain's forces on them, Λ, shift them by Φ⁻¹Λ, where Φ is the force constants, and the Born charges turn those shifts into a polarisation. The shifts, in Å for a strain of 1, are the following for one atom of each site, along x, y and z:

| Site | xx | yy | zz | yz | xz | xy |
| --- | --- | --- | --- | --- | --- | --- |
| Na1 | 0.00 -0.17 -0.16 | 0.00 0.17 -0.16 | 0.00 0.00 -0.10 | 0.00 0.05 0.00 | 0.05 0.00 0.00 | -0.17 0.00 0.00 |
| Zn1 | 0.00 0.33 0.69 | 0.00 -0.33 0.69 | 0.00 0.00 -0.30 | 0.00 0.50 0.00 | 0.50 0.00 0.00 | 0.33 0.00 0.00 |
| Zn2 | 0.00 -0.46 -1.25 | 0.00 0.46 -1.25 | 0.00 0.00 -0.36 | 0.00 -0.34 0.00 | -0.34 0.00 0.00 | -0.46 0.00 0.00 |
| As1 | 0.00 0.40 0.73 | 0.00 -0.40 0.73 | 0.00 0.00 1.45 | 0.00 0.01 0.00 | 0.01 0.00 0.00 | 0.40 0.00 0.00 |
| Se1 | 0.00 -0.10 0.00 | 0.00 0.10 0.00 | 0.00 0.00 -0.69 | 0.00 -0.23 0.00 | -0.23 0.00 0.00 | -0.10 0.00 0.00 |

They add this to e, in C/m²:

```
 0.000   0.000   0.000   0.000   0.151  -0.183
-0.183   0.183   0.000   0.151   0.000   0.000
-0.254  -0.254  -0.297   0.000   0.000   0.000
```

So the whole tensor is:

```
 0.000   0.000   0.000   0.000  -0.018  -0.194
-0.194   0.194   0.000  -0.018   0.000   0.000
-0.367  -0.367  -0.316   0.000   0.000   0.000
```

Its largest entry has a size of 0.37 ± 0.01 C/m². Worked out again, it changes by 0.002 with every frequency raised by 0.30%, as the tests moved the first frozen mode, with its noise added in quadrature; by 0.002 with the Born charges raised by the program's estimate of their error. In quadrature those give 0.003. With the field's response in HSE06 instead it is 0.37 C/m², which the error bar leaves out.

The same shifts lower the elastic constants by ΛᵀΦ⁻¹Λ/V, from a mean of 121.1 GPa for C₁₁, C₂₂ and C₃₃ with the atoms held to 96.8. At zero field, in GPa, they are:

```
116.0   38.8   16.9    2.7    0.0    0.0
 38.8  116.0   16.9   -2.7    0.0    0.0
 16.9   16.9   58.2    0.0    0.0    0.0
  2.7   -2.7    0.0   18.7    0.0    0.0
  0.0    0.0    0.0    0.0   18.7    2.7
  0.0    0.0    0.0    0.0    2.7   38.6
```

The response to a stress is d = e C⁻¹, in pC/N:

```
 0.00   0.00   0.00   0.00  -0.26  -5.02
-2.51   2.51   0.00  -0.26   0.00   0.00
-1.90  -1.90  -4.33   0.00   0.00   0.00
```

Over all directions, the largest longitudinal coefficient, the charge on two faces for a force across them, is 4.3 ± 0.1 pC/N, along (0.00, 0.00, -1.00). Worked out again, it changes by 0.05 with every frequency raised by 0.30%, as the tests moved the first frozen mode, with its noise added in quadrature; by 0.04 with the Born charges raised by the program's estimate of their error. In quadrature those give 0.06. With the field's response in HSE06 instead it is 4.5 pC/N, which the error bar leaves out. The strained cells' mesh, cutoff and step weren't tested, and aren't in these error bars. In Kelvin's form, which doubles the shear constants, the lowest eigenvalue of the elastic constants is 36.8 GPa.

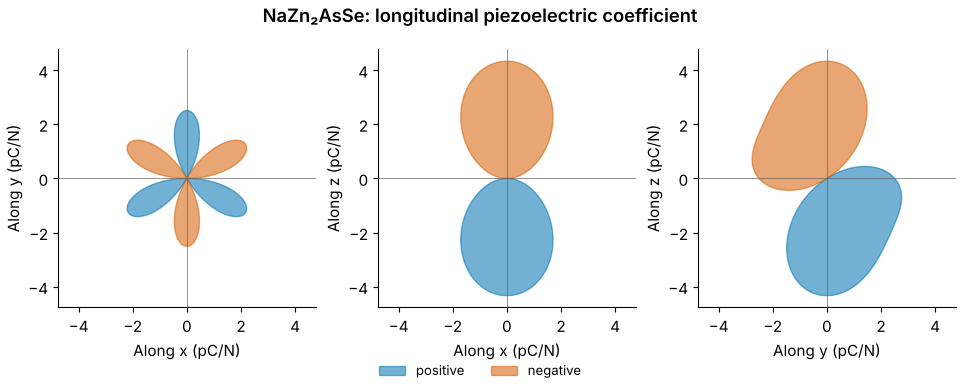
The longitudinal piezoelectric coefficient of ordering S2 (P3m1) in the three Cartesian planes. The distance from the centre is its size along that direction, and the colour its sign. A plane that looks empty has almost none.

#### Polarisation

The point group 3m is polar. A polarisation has a meaning only against a non-polar reference, and the nearest centrosymmetric arrangement that was found in this cell needs an atom to move by 2.03 Å, so none is given.

#### Second harmonics

Third-order perturbation theory in r²SCAN gives the electrons' static second-order susceptibility, half of which is the second-harmonic tensor. In pm/V, with the harmonic's polarisation as rows and the pump's pairs xx, yy, zz, yz, xz and xy as columns, it returned the susceptibility:

```
  0.0000    0.0000    0.0000    0.0000   -2.7809  -10.1755
-10.1755   10.1755    0.0000   -2.7809    0.0000    0.0000
 -2.7809   -2.7809  -33.9834    0.0000    0.0000    0.0000
```

Halved and averaged over the symmetry, that is:

```
  0.000    0.000    0.000    0.000   -1.390   -5.088
 -5.088    5.088    0.000   -1.390    0.000    0.000
 -1.390   -1.390  -16.992    0.000    0.000    0.000
```

The largest static second-harmonic coefficient is d₃₃ = -17.0 ± 0.6 pm/V, and the root mean square for a powder is 8.50. That error bar is the program's own bound. These are the limits at long wavelength. The indices' dispersion, which decides whether the phases can be matched, isn't included.

These values belong to single orderings and aren't averaged. A disordered crystal that holds each ordering and its inverse equally has no net piezoelectricity, polarisation or second harmonic.

The error bars are numerical, and rounded up. They leave out the functional's own error, which is usually the larger, and all effects of temperature.


```
Our DFT code, r²SCAN+rVV10, the stress and forces of a strained cell: 5 atoms (P3m1 at rest), 9×9×5 k-points, 500 eV, 109 s (median of 12 runs) on 4 CPU threads
```

### Limits

All values are at 0 K, for a single domain.

## Infrared spectrum and reflectivity: polymorph F1 of NaZn2AsSe

Polymorph F1 of NaZn2AsSe has several orderings, and each that is calculated stands for those nearest to it. At 300 K, ordering S4 (P-3m1) stands for 60%, ordering S2 (P3m1) stands for 13% and ordering F1-1 (C2/m) stands for 12% of the polymorph. Orderings that stand for the other 15% weren't taken further.

### Ordering S4 (P-3m1)

#### The lines

A vibration absorbs infrared light if it moves charge. Its dipole p is the sum over the atoms of the Born charge times the mass-weighted eigenvector over the root of the mass. The modes are from r²SCAN+rVV10 and the Born charges from r²SCAN, both in our DFT code. A line's strength, averaged over directions, is 974.88 |p|² in km/mol of cells, with p in e/√amu. For the strongest, at 148 cm⁻¹ (Eu), that is 974.88 × 0.73490 = 716.4 km/mol, or 358.2 for each of the cell's 2 formula units.

| cm⁻¹ | µm | Symmetry | Strength (km/mol per formula unit) | Share of all (%) | Share along x, y, z (%) | Kinetic energy and motion |
| --- | --- | --- | --- | --- | --- | --- |
| 41.8 | 239.3 | Eu (⊥ c) | 0.0102 | 0.0 | 50 50 0 | Zn 40%, Se 25%, As 24% |
| 60.6 | 165.1 | A2u (∥ c) | 32.5 | 3.4 | 0 0 100 | Zn 82% |
| 122.3 | 81.8 | Eu (⊥ c) | 1.75 | 0.2 | 50 50 0 | Na 80%, Zn 20% |
| 137.5 | 72.7 | Eu (⊥ c) | 48.9 | 5.1 | 50 50 0 | Na 91% |
| 137.8 | 72.6 | A2u (∥ c) | 12.9 | 1.3 | 0 0 100 | Se 48%, As 28%, Na 17% |
| 148.0 | 67.6 | Eu (⊥ c) | 358 | 37.3 | 50 50 0 | Se 49%, Zn 39%; stretches Zn–Se |
| 167.8 | 59.6 | A2u (∥ c) | 198 | 20.6 | 0 0 100 | Na 81% |
| 205.4 | 48.7 | A2u (∥ c) | 1.29 | 0.1 | 0 0 100 | Na 63%, Zn 26% |
| 228.2 | 43.8 | A2u (∥ c) | 20.7 | 2.2 | 0 0 100 | Zn 38%, As 32%, Na 30%; stretches Zn–As |
| 263.2 | 38.0 | Eu (⊥ c) | 287 | 29.8 | 50 50 0 | Zn 52%, As 48%; stretches Zn–As |

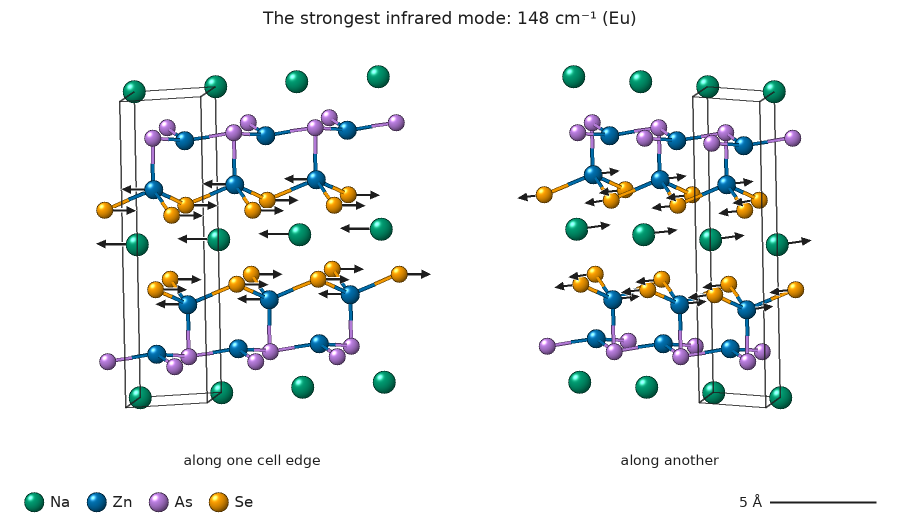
The strongest infrared mode of ordering S4 (P-3m1), at 148 cm⁻¹ (Eu). Its kinetic energy and motion: Se 49%, Zn 39%; stretches Zn–Se. One of its partners is drawn. The arrows give the atoms' displacements, much enlarged and seen along two edges of the cell. Those under 15% of the largest are left out.

#### The spectrum

A line's oscillator tensor is S(αβ) = 4π(e²/4πε₀) p(α) p(β)/V, with e²/4πε₀ = 14.400 eV Å and V = 211.01 Å³, times 521.47² to put it in cm⁻². With ε∞, from the permittivity's run, in the last row:

| cm⁻¹ | S xx | yy | zz | yz | xz | xy |
| --- | --- | --- | --- | --- | --- | --- |
| 41.8 | 2 | 2 | 0 | 0 | 0 | 0 |
| 60.6 | 0 | 0 | 15543 | 0 | 0 | 0 |
| 122.3 | 419 | 419 | 0 | 0 | 0 | 0 |
| 137.5 | 11687 | 11687 | 0 | 0 | 0 | 0 |
| 137.8 | 0 | 0 | 6164 | 0 | 0 | 0 |
| 148.0 | 85686 | 85686 | 0 | 0 | 0 | 0 |
| 167.8 | 0 | 0 | 94867 | 0 | 0 | 0 |
| 205.4 | 0 | 0 | 619 | 0 | 0 | 0 |
| 228.2 | 0 | 0 | 9896 | 0 | 0 | 0 |
| 263.2 | 68541 | 68541 | 0 | 0 | 0 | 0 |
| ε∞ | 8.079 | 8.079 | 5.871 | 0.000 | 0.000 | 0.000 |

Each line is a damped oscillator, which adds S/(ω₀² − ω² − iγω) to ε∞. A harmonic calculation gives no γ, so for drawing and tabulating the curves it is set to 3 cm⁻¹ plus 2% of ω₀, which is a setting and not a result. The peaks' heights rest on that, and their areas don't. With the complex index N = √ε, the reflectivity at normal incidence is |(N − 1)/(N + 1)|² and the absorption coefficient is 4πω Im N, with ω in cm⁻¹. Where a line is strong enough for its longitudinal frequency to lie well above it compared with the damping, the real part of the permittivity along its polarisation is negative over much of the range between the two, so light of that polarisation is strongly reflected there (a reststrahlen band), with a peak reflectivity that depends on the assumed damping.

| cm⁻¹ | ε xx (real, imaginary) | ε yy (real, imaginary) | ε zz (real, imaginary) | Reflectivity along x, y, z (%) | Mean absorption (cm⁻¹) |
| --- | --- | --- | --- | --- | --- |
| 4 | 13.63, 0.01 | 13.63, 0.01 | 14.02, 0.02 | 32.9 32.9 33.5 | 0.0770 |
| 8 | 13.64, 0.01 | 13.64, 0.01 | 14.09, 0.05 | 32.9 32.9 33.6 | 0.313 |
| 12 | 13.66, 0.02 | 13.66, 0.02 | 14.20, 0.07 | 33.0 33.0 33.7 | 0.722 |
| 16 | 13.69, 0.02 | 13.69, 0.02 | 14.36, 0.10 | 33.0 33.0 33.9 | 1.33 |
| 20 | 13.72, 0.03 | 13.72, 0.03 | 14.58, 0.14 | 33.0 33.0 34.2 | 2.19 |
| 24 | 13.76, 0.04 | 13.76, 0.04 | 14.87, 0.19 | 33.1 33.1 34.6 | 3.38 |
| 28 | 13.81, 0.04 | 13.81, 0.04 | 15.26, 0.25 | 33.2 33.2 35.1 | 5.01 |
| 32 | 13.87, 0.05 | 13.87, 0.05 | 15.78, 0.33 | 33.3 33.3 35.7 | 7.32 |
| 36 | 13.95, 0.06 | 13.95, 0.06 | 16.48, 0.45 | 33.4 33.4 36.6 | 10.7 |
| 40 | 14.03, 0.07 | 14.03, 0.07 | 17.47, 0.65 | 33.5 33.5 37.7 | 16.2 |
| 44 | 14.10, 0.08 | 14.10, 0.08 | 18.92, 0.99 | 33.6 33.6 39.2 | 24.9 |
| 48 | 14.21, 0.08 | 14.21, 0.08 | 21.26, 1.70 | 33.7 33.7 41.5 | 41.5 |
| 52 | 14.32, 0.09 | 14.32, 0.09 | 25.49, 3.53 | 33.9 33.9 45.1 | 81.2 |
| 56 | 14.46, 0.10 | 14.46, 0.10 | 34.62, 10.81 | 34.0 34.0 51.6 | 220 |
| 60 | 14.60, 0.12 | 14.60, 0.12 | 26.21, 57.17 | 34.2 34.2 65.4 | 1084 |
| 64 | 14.77, 0.13 | 14.77, 0.13 | -15.61, 16.57 | 34.5 34.5 72.5 | 1184 |
| 68 | 14.95, 0.15 | 14.95, 0.15 | -4.39, 4.58 | 34.7 34.7 57.6 | 671 |
| 72 | 15.16, 0.17 | 15.16, 0.17 | 0.80, 2.08 | 35.0 35.0 13.5 | 268 |
| 76 | 15.40, 0.19 | 15.40, 0.19 | 3.59, 1.21 | 35.3 35.3 11.0 | 116 |
| 80 | 15.67, 0.22 | 15.67, 0.22 | 5.34, 0.82 | 35.6 35.6 16.0 | 77.4 |
| 84 | 15.98, 0.25 | 15.98, 0.25 | 6.57, 0.61 | 36.0 36.0 19.4 | 64.0 |
| 88 | 16.34, 0.29 | 16.34, 0.29 | 7.52, 0.50 | 36.4 36.4 21.7 | 59.9 |
| 92 | 16.75, 0.34 | 16.75, 0.34 | 8.29, 0.44 | 36.9 36.9 23.5 | 60.8 |
| 96 | 17.24, 0.39 | 17.24, 0.39 | 8.96, 0.40 | 37.4 37.4 25.0 | 65.3 |
| 100 | 17.81, 0.47 | 17.81, 0.47 | 9.58, 0.39 | 38.1 38.1 26.2 | 73.2 |
| 104 | 18.50, 0.57 | 18.50, 0.57 | 10.17, 0.40 | 38.8 38.8 27.3 | 84.9 |
| 108 | 19.33, 0.70 | 19.33, 0.70 | 10.77, 0.43 | 39.6 39.6 28.4 | 102 |
| 112 | 20.38, 0.90 | 20.38, 0.90 | 11.40, 0.47 | 40.6 40.6 29.5 | 126 |
| 116 | 21.74, 1.21 | 21.74, 1.21 | 12.10, 0.54 | 41.9 41.9 30.7 | 163 |
| 120 | 23.50, 1.86 | 23.50, 1.86 | 12.90, 0.65 | 43.4 43.4 31.9 | 239 |
| 124 | 25.22, 2.58 | 25.22, 2.58 | 13.87, 0.85 | 44.8 44.8 33.3 | 326 |
| 128 | 28.65, 3.49 | 28.65, 3.49 | 15.16, 1.24 | 47.2 47.2 35.1 | 434 |
| 132 | 34.06, 6.52 | 34.06, 6.52 | 17.03, 2.30 | 50.5 50.5 37.5 | 769 |
| 136 | 39.35, 17.39 | 39.35, 17.39 | 18.41, 6.59 | 54.9 54.9 40.5 | 1975 |
| 140 | 35.17, 20.41 | 35.17, 20.41 | 12.49, 6.01 | 54.4 54.4 34.4 | 2430 |
| 144 | 51.85, 37.77 | 51.85, 37.77 | 15.01, 2.95 | 62.1 62.1 35.3 | 3221 |
| 148 | 4.97, 98.21 | 4.97, 98.21 | 18.25, 2.84 | 74.7 74.7 38.9 | 8677 |
| 152 | -38.56, 34.65 | -38.56, 34.65 | 22.10, 3.80 | 82.2 82.2 42.6 | 8817 |
| 156 | -23.20, 12.08 | -23.20, 12.08 | 27.60, 6.24 | 83.6 83.6 47.0 | 6878 |
| 160 | -13.80, 5.87 | -13.80, 5.87 | 36.61, 12.83 | 82.4 82.4 52.8 | 5787 |
| 164 | -8.29, 3.45 | -8.29, 3.45 | 49.49, 36.76 | 78.9 78.9 61.6 | 5731 |
| 168 | -4.74, 2.28 | -4.74, 2.28 | 0.24, 88.69 | 72.0 72.0 74.1 | 7826 |
| 172 | -2.26, 1.62 | -2.26, 1.62 | -36.78, 32.46 | 57.4 57.4 82.0 | 7008 |
| 176 | -0.43, 1.23 | -0.43, 1.23 | -23.83, 11.70 | 27.2 27.2 84.4 | 5073 |
| 180 | 0.98, 0.97 | 0.98, 0.97 | -15.45, 5.74 | 4.5 4.5 84.8 | 3685 |
| 184 | 2.11, 0.79 | 2.11, 0.79 | -10.44, 3.38 | 4.8 4.8 84.1 | 2935 |
| 188 | 3.04, 0.67 | 3.04, 0.67 | -7.18, 2.25 | 7.9 7.9 82.3 | 2435 |
| 192 | 3.83, 0.58 | 3.83, 0.58 | -4.88, 1.62 | 10.8 10.8 78.9 | 2038 |
| 196 | 4.52, 0.52 | 4.52, 0.52 | -3.15, 1.27 | 13.2 13.2 72.5 | 1685 |
| 200 | 5.13, 0.47 | 5.13, 0.47 | -1.77, 1.11 | 15.1 15.1 58.9 | 1338 |
| 204 | 5.69, 0.44 | 5.69, 0.44 | -0.73, 1.21 | 16.8 16.8 34.8 | 1043 |
| 208 | 6.21, 0.43 | 6.21, 0.43 | -0.12, 1.03 | 18.3 18.3 20.1 | 814 |
| 212 | 6.71, 0.43 | 6.71, 0.43 | 0.79, 0.86 | 19.7 19.7 4.6 | 533 |
| 216 | 7.21, 0.44 | 7.21, 0.44 | 1.74, 0.95 | 21.0 21.0 4.4 | 461 |
| 220 | 7.71, 0.46 | 7.71, 0.46 | 2.79, 1.38 | 22.2 22.2 9.0 | 522 |
| 224 | 8.23, 0.50 | 8.23, 0.50 | 3.88, 2.91 | 23.4 23.4 16.7 | 818 |
| 228 | 8.79, 0.57 | 8.79, 0.57 | 1.61, 5.99 | 24.6 24.6 29.1 | 1631 |
| 232 | 9.42, 0.67 | 9.42, 0.67 | -1.17, 3.05 | 25.9 25.9 35.2 | 1660 |
| 236 | 10.17, 0.83 | 10.17, 0.83 | -0.27, 1.28 | 27.4 27.4 23.2 | 1136 |
| 240 | 11.08, 1.08 | 11.08, 1.08 | 0.55, 0.71 | 29.1 29.1 5.4 | 744 |
| 244 | 12.26, 1.50 | 12.26, 1.50 | 1.14, 0.47 | 31.1 31.1 1.2 | 657 |
| 248 | 13.88, 2.27 | 13.88, 2.27 | 1.58, 0.35 | 33.7 33.7 1.7 | 773 |
| 252 | 16.26, 3.88 | 16.26, 3.88 | 1.92, 0.27 | 37.1 37.1 2.8 | 1112 |
| 256 | 19.75, 7.94 | 19.75, 7.94 | 2.21, 0.22 | 42.2 42.2 3.9 | 1961 |
| 260 | 21.42, 19.94 | 21.42, 19.94 | 2.45, 0.19 | 50.1 50.1 4.9 | 4379 |
| 264 | 0.17, 30.34 | 0.17, 30.34 | 2.66, 0.16 | 60.1 60.1 5.8 | 8646 |
| 268 | -9.18, 13.36 | -9.18, 13.36 | 2.84, 0.14 | 64.2 64.2 6.5 | 8048 |
| 272 | -5.63, 5.71 | -5.63, 5.71 | 3.00, 0.13 | 61.0 61.0 7.2 | 5996 |
| 276 | -2.66, 3.01 | -2.66, 3.01 | 3.15, 0.11 | 50.6 50.6 7.8 | 4262 |
| 280 | -0.69, 1.84 | -0.69, 1.84 | 3.28, 0.10 | 30.1 30.1 8.3 | 2739 |
| 284 | 0.65, 1.24 | 0.65, 1.24 | 3.40, 0.09 | 8.5 8.5 8.8 | 1485 |
| 288 | 1.62, 0.89 | 1.62, 0.89 | 3.51, 0.09 | 3.9 3.9 9.3 | 844 |
| 292 | 2.36, 0.67 | 2.36, 0.67 | 3.62, 0.08 | 5.3 5.3 9.7 | 557 |
| 296 | 2.93, 0.53 | 2.93, 0.53 | 3.71, 0.07 | 7.3 7.3 10.0 | 405 |
| 300 | 3.39, 0.43 | 3.39, 0.43 | 3.80, 0.07 | 9.0 9.0 10.4 | 313 |
| 304 | 3.77, 0.35 | 3.77, 0.35 | 3.88, 0.06 | 10.4 10.4 10.7 | 252 |
| 308 | 4.09, 0.30 | 4.09, 0.30 | 3.96, 0.06 | 11.5 11.5 11.0 | 208 |
| 312 | 4.37, 0.25 | 4.37, 0.25 | 4.03, 0.06 | 12.5 12.5 11.2 | 177 |
| 316 | 4.61, 0.22 | 4.61, 0.22 | 4.09, 0.05 | 13.3 13.3 11.5 | 152 |
| 320 | 4.81, 0.19 | 4.81, 0.19 | 4.16, 0.05 | 14.0 14.0 11.7 | 134 |
| 324 | 5.00, 0.17 | 5.00, 0.17 | 4.22, 0.05 | 14.6 14.6 11.9 | 118 |
| 328 | 5.16, 0.15 | 5.16, 0.15 | 4.27, 0.04 | 15.1 15.1 12.1 | 106 |

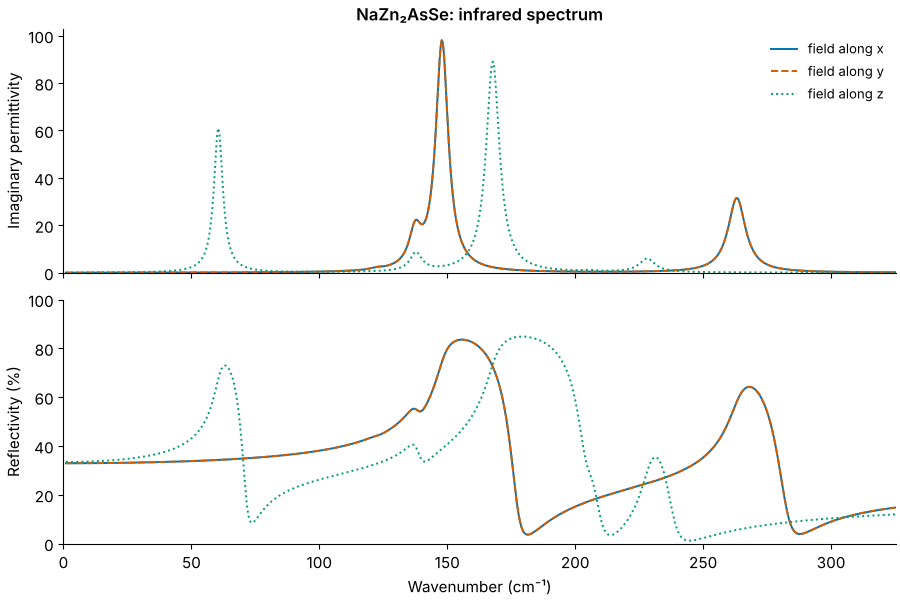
The imaginary permittivity (top) and the reflectivity at normal incidence (bottom) of ordering S4 (P-3m1), for light polarised along each Cartesian axis. Each line has an assumed width of 3 cm⁻¹ plus 2% of its frequency.

Without damping, the widest bands of negative permittivity are 148–177 cm⁻¹ along x and y; 168–204 cm⁻¹ along z.

#### Error bars

The whole strength is 961 ± 91 km/mol per formula unit. Worked out again, it changes by 90.3 with the Born charges raised by the program's estimate of their error. With the field's response in HSE06 instead it is 963 km/mol per formula unit, which the error bar leaves out.

The error bars are numerical, and rounded up. They leave out the functional's own error, which is usually the larger, and all effects of temperature.

### Ordering S2 (P3m1)

#### The lines

A vibration absorbs infrared light if it moves charge. Its dipole p is the sum over the atoms of the Born charge times the mass-weighted eigenvector over the root of the mass. The modes are from r²SCAN+rVV10 and the Born charges from r²SCAN, both in our DFT code. A line's strength, averaged over directions, is 974.88 |p|² in km/mol of cells, with p in e/√amu. For the strongest, at 147 cm⁻¹ (E), that is 974.88 × 0.40713 = 396.9 km/mol, and the cell holds one formula unit.

| cm⁻¹ | µm | Symmetry | Strength (km/mol per formula unit) | Share of all (%) | Share along x, y, z (%) | Kinetic energy and motion |
| --- | --- | --- | --- | --- | --- | --- |
| 58.1 | 172.0 | E (⊥ c) | 0 | 0.0 | 50 50 0 | Zn 48%, As 26%, Se 26% |
| 63.5 | 157.5 | A1 (∥ c) | 34.5 | 3.6 | 0 0 100 | Zn 84% |
| 128.5 | 77.8 | E (⊥ c) | 12.4 | 1.3 | 50 50 0 | Na 81%, Zn 16% |
| 147.1 | 68.0 | E (⊥ c) | 397 | 41.3 | 50 50 0 | Se 47%, Zn 42%; stretches Zn–Se |
| 150.2 | 66.6 | A1 (∥ c) | 79.2 | 8.2 | 0 0 100 | Se 62% |
| 176.0 | 56.8 | A1 (∥ c) | 122 | 12.8 | 0 0 100 | Na 71%, As 23% |
| 221.0 | 45.2 | A1 (∥ c) | 27.1 | 2.8 | 0 0 100 | Zn 61%, As 30%; stretches Zn–As |
| 263.2 | 38.0 | E (⊥ c) | 287 | 29.9 | 50 50 0 | Zn 52%, As 48%; stretches Zn–As |

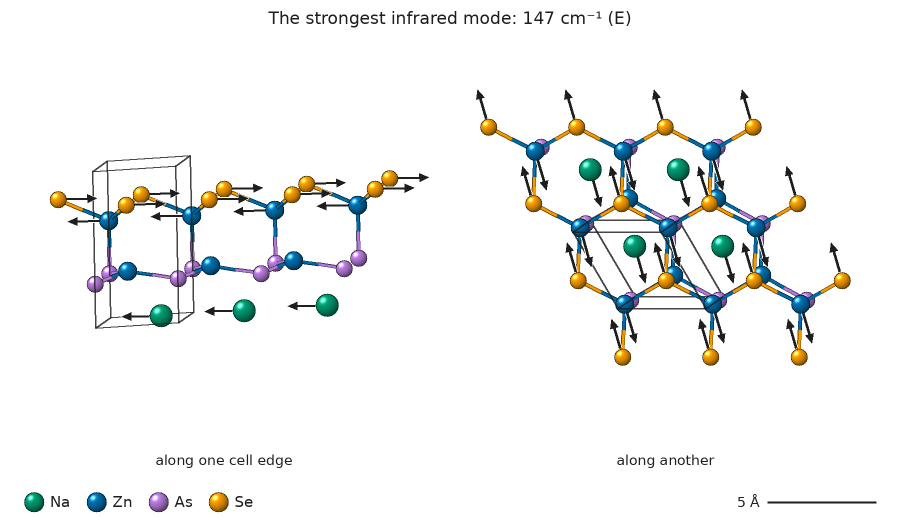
The strongest infrared mode of ordering S2 (P3m1), at 147 cm⁻¹ (E). Its kinetic energy and motion: Se 47%, Zn 42%; stretches Zn–Se. One of its partners is drawn. The arrows give the atoms' displacements, much enlarged and seen along two edges of the cell. Those under 15% of the largest are left out.

#### The spectrum

A line's oscillator tensor is S(αβ) = 4π(e²/4πε₀) p(α) p(β)/V, with e²/4πε₀ = 14.400 eV Å and V = 105.54 Å³, times 521.47² to put it in cm⁻². With ε∞, from the permittivity's run, in the last row:

| cm⁻¹ | S xx | yy | zz | yz | xz | xy |
| --- | --- | --- | --- | --- | --- | --- |
| 58.1 | 0 | 0 | 0 | 0 | 0 | 0 |
| 63.5 | 0 | 0 | 16515 | 0 | 0 | 0 |
| 128.5 | 2954 | 2954 | 0 | 0 | 0 | 0 |
| 147.1 | 94911 | 94911 | 0 | 0 | 0 | 0 |
| 150.2 | 0 | 0 | 37862 | 0 | 0 | 0 |
| 176.0 | 0 | 0 | 58560 | 0 | 0 | 0 |
| 221.0 | 0 | 0 | 12969 | 0 | 0 | 0 |
| 263.2 | 68726 | 68726 | 0 | 0 | 0 | 0 |
| ε∞ | 8.084 | 8.084 | 5.862 | 0.000 | 0.000 | 0.000 |

Each line is a damped oscillator, which adds S/(ω₀² − ω² − iγω) to ε∞. A harmonic calculation gives no γ, so for drawing and tabulating the curves it is set to 3 cm⁻¹ plus 2% of ω₀, which is a setting and not a result. The peaks' heights rest on that, and their areas don't. With the complex index N = √ε, the reflectivity at normal incidence is |(N − 1)/(N + 1)|² and the absorption coefficient is 4πω Im N, with ω in cm⁻¹. Where a line is strong enough for its longitudinal frequency to lie well above it compared with the damping, the real part of the permittivity along its polarisation is negative over much of the range between the two, so light of that polarisation is strongly reflected there (a reststrahlen band), with a peak reflectivity that depends on the assumed damping.

| cm⁻¹ | ε xx (real, imaginary) | ε yy (real, imaginary) | ε zz (real, imaginary) | Reflectivity along x, y, z (%) | Mean absorption (cm⁻¹) |
| --- | --- | --- | --- | --- | --- |
| 4 | 13.64, 0.01 | 13.64, 0.01 | 13.81, 0.02 | 32.9 32.9 33.2 | 0.0725 |
| 8 | 13.66, 0.01 | 13.66, 0.01 | 13.87, 0.04 | 33.0 33.0 33.2 | 0.294 |
| 12 | 13.67, 0.02 | 13.67, 0.02 | 13.96, 0.07 | 33.0 33.0 33.4 | 0.677 |
| 16 | 13.70, 0.02 | 13.70, 0.02 | 14.10, 0.09 | 33.0 33.0 33.6 | 1.24 |
| 20 | 13.73, 0.03 | 13.73, 0.03 | 14.30, 0.13 | 33.1 33.1 33.8 | 2.03 |
| 24 | 13.78, 0.03 | 13.78, 0.03 | 14.55, 0.16 | 33.1 33.1 34.2 | 3.10 |
| 28 | 13.83, 0.04 | 13.83, 0.04 | 14.89, 0.21 | 33.2 33.2 34.6 | 4.55 |
| 32 | 13.88, 0.05 | 13.88, 0.05 | 15.32, 0.28 | 33.3 33.3 35.2 | 6.53 |
| 36 | 13.95, 0.06 | 13.95, 0.06 | 15.90, 0.37 | 33.4 33.4 35.9 | 9.32 |
| 40 | 14.03, 0.06 | 14.03, 0.06 | 16.69, 0.51 | 33.5 33.5 36.8 | 13.4 |
| 44 | 14.12, 0.07 | 14.12, 0.07 | 17.81, 0.75 | 33.6 33.6 38.1 | 19.9 |
| 48 | 14.23, 0.08 | 14.23, 0.08 | 19.48, 1.17 | 33.7 33.7 39.8 | 31.0 |
| 52 | 14.34, 0.09 | 14.34, 0.09 | 22.22, 2.08 | 33.9 33.9 42.4 | 53.4 |
| 56 | 14.47, 0.10 | 14.47, 0.10 | 27.40, 4.66 | 34.1 34.1 46.5 | 110 |
| 60 | 14.62, 0.12 | 14.62, 0.12 | 38.57, 16.85 | 34.3 34.3 54.5 | 341 |
| 64 | 14.78, 0.13 | 14.78, 0.13 | -3.06, 57.36 | 34.5 34.5 69.7 | 1484 |
| 68 | 14.97, 0.15 | 14.97, 0.15 | -12.00, 11.11 | 34.7 34.7 70.9 | 1084 |
| 72 | 15.18, 0.17 | 15.18, 0.17 | -2.78, 3.67 | 35.0 35.0 49.1 | 592 |
| 76 | 15.42, 0.19 | 15.42, 0.19 | 1.59, 1.81 | 35.3 35.3 9.3 | 220 |
| 80 | 15.69, 0.22 | 15.69, 0.22 | 4.06, 1.11 | 35.6 35.6 12.3 | 110 |
| 84 | 16.00, 0.25 | 16.00, 0.25 | 5.67, 0.78 | 36.0 36.0 17.0 | 79.4 |
| 88 | 16.36, 0.29 | 16.36, 0.29 | 6.84, 0.60 | 36.4 36.4 20.1 | 68.8 |
| 92 | 16.77, 0.34 | 16.77, 0.34 | 7.76, 0.51 | 36.9 36.9 22.3 | 66.6 |
| 96 | 17.25, 0.39 | 17.25, 0.39 | 8.54, 0.46 | 37.5 37.5 24.1 | 69.5 |
| 100 | 17.83, 0.47 | 17.83, 0.47 | 9.24, 0.43 | 38.1 38.1 25.5 | 76.5 |
| 104 | 18.51, 0.57 | 18.51, 0.57 | 9.89, 0.43 | 38.8 38.8 26.8 | 87.6 |
| 108 | 19.35, 0.70 | 19.35, 0.70 | 10.54, 0.45 | 39.7 39.7 28.0 | 104 |
| 112 | 20.40, 0.89 | 20.40, 0.89 | 11.22, 0.49 | 40.7 40.7 29.2 | 127 |
| 116 | 21.75, 1.19 | 21.75, 1.19 | 11.95, 0.56 | 41.9 41.9 30.4 | 163 |
| 120 | 23.58, 1.70 | 23.58, 1.70 | 12.77, 0.66 | 43.4 43.4 31.7 | 222 |
| 124 | 26.19, 2.92 | 26.19, 2.92 | 13.75, 0.81 | 45.5 45.5 33.1 | 352 |
| 128 | 27.86, 6.57 | 27.86, 6.57 | 14.95, 1.05 | 47.2 47.2 34.8 | 736 |
| 132 | 29.20, 5.69 | 29.20, 5.69 | 16.53, 1.44 | 47.8 47.8 36.7 | 677 |
| 136 | 36.44, 7.81 | 36.44, 7.81 | 18.75, 2.18 | 51.8 51.8 39.2 | 876 |
| 140 | 48.45, 16.52 | 48.45, 16.52 | 22.15, 3.80 | 57.4 57.4 42.6 | 1609 |
| 144 | 64.20, 52.55 | 64.20, 52.55 | 27.88, 8.52 | 66.1 66.1 47.7 | 4177 |
| 148 | -20.68, 99.15 | -20.68, 99.15 | 32.27, 27.94 | 77.9 77.9 56.2 | 11097 |
| 152 | -37.83, 29.08 | -37.83, 29.08 | -5.22, 31.95 | 83.3 83.3 63.8 | 11089 |
| 156 | -22.25, 10.91 | -22.25, 10.91 | -2.55, 10.27 | 83.9 83.9 48.6 | 8012 |
| 160 | -13.33, 5.52 | -13.33, 5.52 | 4.79, 5.69 | 82.5 82.5 26.1 | 5765 |
| 164 | -8.04, 3.31 | -8.04, 3.31 | 10.83, 5.47 | 78.9 78.9 31.9 | 4528 |
| 168 | -4.59, 2.21 | -4.59, 2.21 | 17.68, 8.53 | 71.7 71.7 41.0 | 3791 |
| 172 | -2.17, 1.59 | -2.17, 1.59 | 26.11, 21.38 | 56.6 56.6 52.1 | 3653 |
| 176 | -0.37, 1.21 | -0.37, 1.21 | 1.57, 51.66 | 25.7 25.7 67.2 | 5022 |
| 180 | 1.02, 0.95 | 1.02, 0.95 | -22.23, 20.69 | 4.3 4.3 77.2 | 4521 |
| 184 | 2.14, 0.78 | 2.14, 0.78 | -14.49, 7.64 | 4.9 4.9 79.9 | 3433 |
| 188 | 3.07, 0.66 | 3.07, 0.66 | -9.09, 3.86 | 8.0 8.0 79.3 | 2720 |
| 192 | 3.85, 0.58 | 3.85, 0.58 | -5.72, 2.38 | 10.9 10.9 76.2 | 2198 |
| 196 | 4.54, 0.51 | 4.54, 0.51 | -3.42, 1.67 | 13.2 13.2 69.1 | 1759 |
| 200 | 5.15, 0.47 | 5.15, 0.47 | -1.69, 1.32 | 15.2 15.2 53.5 | 1333 |
| 204 | 5.71, 0.44 | 5.71, 0.44 | -0.26, 1.18 | 16.9 16.9 23.1 | 889 |
| 208 | 6.23, 0.43 | 6.23, 0.43 | 1.07, 1.24 | 18.4 18.4 6.2 | 613 |
| 212 | 6.73, 0.43 | 6.73, 0.43 | 2.48, 1.67 | 19.7 19.7 9.4 | 594 |
| 216 | 7.22, 0.44 | 7.22, 0.44 | 4.06, 3.26 | 21.0 21.0 18.1 | 831 |
| 220 | 7.72, 0.46 | 7.72, 0.46 | 2.69, 7.76 | 22.2 22.2 32.7 | 1684 |
| 224 | 8.24, 0.50 | 8.24, 0.50 | -2.71, 5.05 | 23.4 23.4 46.5 | 2091 |
| 228 | 8.80, 0.57 | 8.80, 0.57 | -1.74, 1.99 | 24.6 24.6 46.1 | 1596 |
| 232 | 9.44, 0.67 | 9.44, 0.67 | -0.56, 1.03 | 26.0 26.0 32.3 | 1116 |
| 236 | 10.18, 0.83 | 10.18, 0.83 | 0.27, 0.66 | 27.4 27.4 10.1 | 721 |
| 240 | 11.09, 1.07 | 11.09, 1.07 | 0.86, 0.47 | 29.1 29.1 1.6 | 569 |
| 244 | 12.27, 1.49 | 12.27, 1.49 | 1.32, 0.36 | 31.1 31.1 1.1 | 593 |
| 248 | 13.89, 2.26 | 13.89, 2.26 | 1.69, 0.29 | 33.7 33.7 2.0 | 743 |
| 252 | 16.26, 3.86 | 16.26, 3.86 | 1.99, 0.24 | 37.1 37.1 3.1 | 1092 |
| 256 | 19.74, 7.88 | 19.74, 7.88 | 2.26, 0.21 | 42.2 42.2 4.1 | 1938 |
| 260 | 21.53, 19.74 | 21.53, 19.74 | 2.48, 0.18 | 50.0 50.0 5.1 | 4330 |
| 264 | 0.53, 30.56 | 0.53, 30.56 | 2.68, 0.16 | 60.0 60.0 5.9 | 8624 |
| 268 | -9.24, 13.56 | -9.24, 13.56 | 2.86, 0.14 | 64.3 64.3 6.6 | 8087 |
| 272 | -5.70, 5.78 | -5.70, 5.78 | 3.02, 0.12 | 61.2 61.2 7.3 | 6032 |
| 276 | -2.71, 3.04 | -2.71, 3.04 | 3.16, 0.11 | 50.9 50.9 7.9 | 4294 |
| 280 | -0.73, 1.85 | -0.73, 1.85 | 3.29, 0.10 | 30.6 30.6 8.4 | 2768 |
| 284 | 0.63, 1.25 | 0.63, 1.25 | 3.41, 0.09 | 8.7 8.7 8.9 | 1505 |
| 288 | 1.60, 0.90 | 1.60, 0.90 | 3.52, 0.09 | 3.9 3.9 9.3 | 852 |
| 292 | 2.34, 0.68 | 2.34, 0.68 | 3.62, 0.08 | 5.3 5.3 9.7 | 562 |
| 296 | 2.92, 0.53 | 2.92, 0.53 | 3.72, 0.07 | 7.2 7.2 10.0 | 408 |
| 300 | 3.38, 0.43 | 3.38, 0.43 | 3.80, 0.07 | 8.9 8.9 10.4 | 314 |
| 304 | 3.77, 0.35 | 3.77, 0.35 | 3.88, 0.06 | 10.4 10.4 10.7 | 253 |
| 308 | 4.09, 0.30 | 4.09, 0.30 | 3.96, 0.06 | 11.5 11.5 11.0 | 209 |
| 312 | 4.36, 0.25 | 4.36, 0.25 | 4.03, 0.05 | 12.5 12.5 11.2 | 177 |
| 316 | 4.60, 0.22 | 4.60, 0.22 | 4.10, 0.05 | 13.3 13.3 11.5 | 153 |
| 320 | 4.81, 0.19 | 4.81, 0.19 | 4.16, 0.05 | 14.0 14.0 11.7 | 134 |
| 324 | 5.00, 0.17 | 5.00, 0.17 | 4.22, 0.05 | 14.6 14.6 11.9 | 119 |
| 328 | 5.16, 0.15 | 5.16, 0.15 | 4.27, 0.04 | 15.1 15.1 12.1 | 106 |

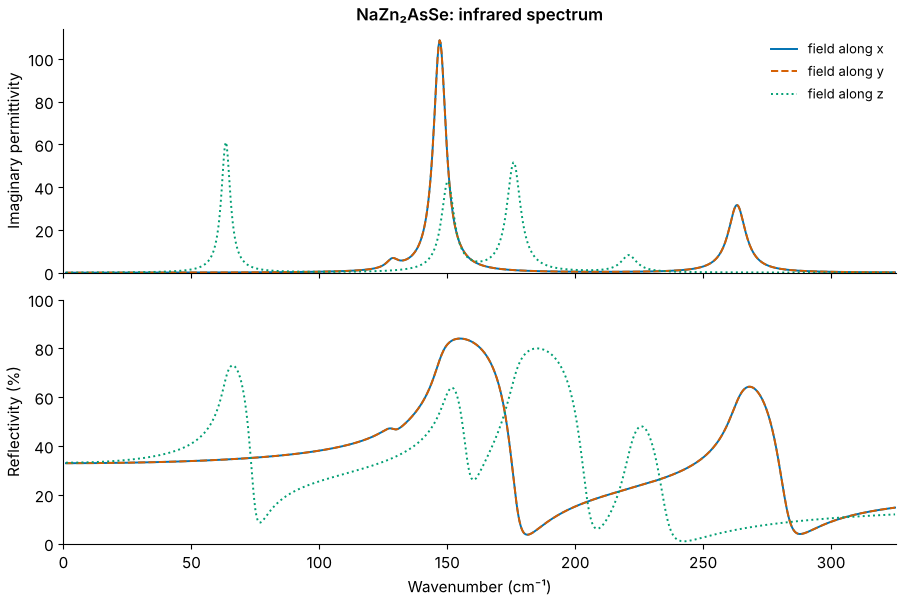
The imaginary permittivity (top) and the reflectivity at normal incidence (bottom) of ordering S2 (P3m1), for light polarised along each Cartesian axis. Each line has an assumed width of 3 cm⁻¹ plus 2% of its frequency.

Without damping, the widest bands of negative permittivity are 147–177 cm⁻¹ along x and y; 176–205 cm⁻¹ along z.

#### Error bars

The whole strength is 960 ± 16 km/mol per formula unit. Worked out again, it changes by 15.5 with the Born charges raised by the program's estimate of their error. With the field's response in HSE06 instead it is 971 km/mol per formula unit, which the error bar leaves out.

The error bars are numerical, and rounded up. They leave out the functional's own error, which is usually the larger, and all effects of temperature.

### Ordering F1-1 (C2/m)

#### The lines

A vibration absorbs infrared light if it moves charge. Its dipole p is the sum over the atoms of the Born charge times the mass-weighted eigenvector over the root of the mass. The modes are from r²SCAN+rVV10 and the Born charges from r²SCAN, both in our DFT code. A line's strength, averaged over directions, is 974.88 |p|² in km/mol of cells, with p in e/√amu. For the strongest, at 148 cm⁻¹ (Au), that is 974.88 × 0.52942 = 516.1 km/mol, or 129.0 for each of the cell's 4 formula units.

| cm⁻¹ | µm | Symmetry | Strength (km/mol per formula unit) | Share of all (%) | Share along x, y, z (%) | Kinetic energy and motion |
| --- | --- | --- | --- | --- | --- | --- |
| 45.2 | 221.3 | Bu (⊥ b) | 0.124 | 0.0 | 99 0 1 | Zn 49%, As 24%, Se 21% |
| 50.5 | 198.2 | Au (∥ b) | 0.0189 | 0.0 | 0 100 0 | Zn 50%, As 23%, Se 22% |
| 60.1 | 166.3 | Bu (⊥ b) | 2.33 | 0.2 | 94 0 6 | Zn 74%, Se 17% |
| 75.7 | 132.0 | Au (∥ b) | 0.156 | 0.0 | 0 100 0 | Zn 54%, As 23%, Se 22% |
| 82.4 | 121.4 | Bu (⊥ b) | 19.5 | 2.0 | 82 0 18 | Zn 76% |
| 83.3 | 120.1 | Au (∥ b) | 0.0250 | 0.0 | 0 100 0 | Zn 58%, As 24%, Se 18% |
| 93.9 | 106.4 | Bu (⊥ b) | 12.2 | 1.2 | 56 0 44 | Zn 48%, Se 35% |
| 98.6 | 101.4 | Bu (⊥ b) | 0.177 | 0.0 | 98 0 2 | Zn 49%, Se 32%, As 17% |
| 125.2 | 79.8 | Bu (⊥ b) | 9.17 | 0.9 | 30 0 70 | Zn 38%, Se 33%, As 22% |
| 125.8 | 79.5 | Au (∥ b) | 0.0461 | 0.0 | 0 100 0 | Na 79%, Zn 17% |
| 126.6 | 79.0 | Bu (⊥ b) | 29.3 | 3.0 | 11 0 89 | Na 87% |
| 128.3 | 78.0 | Au (∥ b) | 16.4 | 1.7 | 0 100 0 | Na 89% |
| 138.8 | 72.1 | Bu (⊥ b) | 23.4 | 2.4 | 100 0 0 | Na 87% |
| 148.5 | 67.3 | Au (∥ b) | 129 | 13.2 | 0 100 0 | Se 52%, Zn 35%; stretches Zn–Se |
| 149.0 | 67.1 | Bu (⊥ b) | 73.7 | 7.5 | 98 0 2 | Se 50%, Zn 21%, Na 16% |
| 156.0 | 64.1 | Au (∥ b) | 52.7 | 5.4 | 0 100 0 | Se 56%, Zn 39%; stretches Zn–Se |
| 163.7 | 61.1 | Bu (⊥ b) | 20.0 | 2.0 | 79 0 21 | Zn 45%, Na 27%, Se 22% |
| 167.7 | 59.6 | Bu (⊥ b) | 48.7 | 5.0 | 51 0 49 | Na 55%, Zn 31% |
| 179.7 | 55.7 | Bu (⊥ b) | 76.0 | 7.8 | 97 0 3 | Na 57%, As 26% |
| 186.4 | 53.6 | Bu (⊥ b) | 101 | 10.3 | 8 0 92 | Se 37%, Zn 26%, As 26%; stretches Zn–Se |
| 197.1 | 50.7 | Bu (⊥ b) | 74.3 | 7.6 | 20 0 80 | Se 37%, Zn 32%, As 27%; stretches Zn–Se |
| 206.3 | 48.5 | Bu (⊥ b) | 49.8 | 5.1 | 1 0 99 | Zn 56%, As 24%; stretches Zn–As and Zn–Se |
| 215.9 | 46.3 | Bu (⊥ b) | 20.4 | 2.1 | 63 0 37 | Zn 51%, As 40%; stretches Zn–As |
| 234.3 | 42.7 | Bu (⊥ b) | 38.5 | 3.9 | 3 0 97 | Zn 52%, As 39%; stretches Zn–As |
| 241.1 | 41.5 | Bu (⊥ b) | 33.0 | 3.4 | 34 0 66 | Zn 47%, As 46%; stretches Zn–As |
| 248.3 | 40.3 | Au (∥ b) | 74.7 | 7.6 | 0 100 0 | As 53%, Zn 46%; stretches Zn–As |
| 254.1 | 39.3 | Au (∥ b) | 74.4 | 7.6 | 0 100 0 | As 51%, Zn 49%; stretches Zn–As |

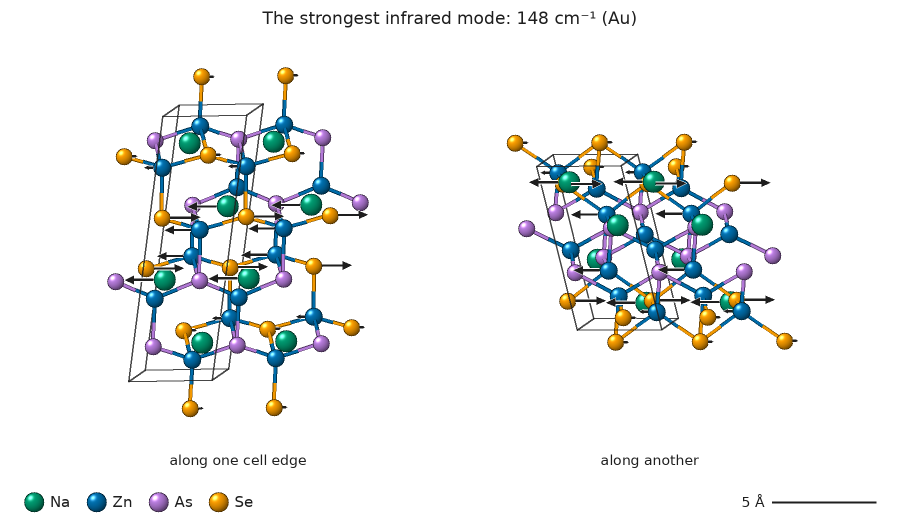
The strongest infrared mode of ordering F1-1 (C2/m), at 148 cm⁻¹ (Au). Its kinetic energy and motion: Se 52%, Zn 35%; stretches Zn–Se. The arrows give the atoms' displacements, much enlarged and seen along two edges of the cell. Those under 15% of the largest are left out.

#### The spectrum

A line's oscillator tensor is S(αβ) = 4π(e²/4πε₀) p(α) p(β)/V, with e²/4πε₀ = 14.400 eV Å and V = 419.52 Å³, times 521.47² to put it in cm⁻². With ε∞, from the permittivity's run, in the last row:

| cm⁻¹ | S xx | yy | zz | yz | xz | xy |
| --- | --- | --- | --- | --- | --- | --- |
| 45.2 | 59 | 0 | 0 | 0 | -5 | 0 |
| 50.5 | 0 | 9 | 0 | 0 | 0 | 0 |
| 60.1 | 1059 | 0 | 62 | 0 | 256 | 0 |
| 75.7 | 0 | 75 | 0 | 0 | 0 | 0 |
| 82.4 | 7722 | 0 | 1664 | 0 | 3584 | 0 |
| 83.3 | 0 | 12 | 0 | 0 | 0 | 0 |
| 93.9 | 3310 | 0 | 2562 | 0 | 2912 | 0 |
| 98.6 | 84 | 0 | 1 | 0 | 11 | 0 |
| 125.2 | 1309 | 0 | 3104 | 0 | 2015 | 0 |
| 125.8 | 0 | 22 | 0 | 0 | 0 | 0 |
| 126.6 | 1519 | 0 | 12601 | 0 | -4375 | 0 |
| 128.3 | 0 | 7909 | 0 | 0 | 0 | 0 |
| 138.8 | 11273 | 0 | 2 | 0 | -162 | 0 |
| 148.5 | 0 | 62097 | 0 | 0 | 0 | 0 |
| 149.0 | 34928 | 0 | 545 | 0 | 4365 | 0 |
| 156.0 | 0 | 25386 | 0 | 0 | 0 | 0 |
| 163.7 | 7572 | 0 | 2032 | 0 | -3922 | 0 |
| 167.7 | 11991 | 0 | 11433 | 0 | 11709 | 0 |
| 179.7 | 35574 | 0 | 989 | 0 | 5930 | 0 |
| 186.4 | 4016 | 0 | 44775 | 0 | -13410 | 0 |
| 197.1 | 7066 | 0 | 28693 | 0 | -14239 | 0 |
| 206.3 | 305 | 0 | 23645 | 0 | -2684 | 0 |
| 215.9 | 6215 | 0 | 3622 | 0 | -4745 | 0 |
| 234.3 | 481 | 0 | 18064 | 0 | 2946 | 0 |
| 241.1 | 5471 | 0 | 10414 | 0 | -7548 | 0 |
| 248.3 | 0 | 35942 | 0 | 0 | 0 | 0 |
| 254.1 | 0 | 35804 | 0 | 0 | 0 | 0 |
| ε∞ | 6.301 | 8.230 | 7.710 | 0.000 | -0.846 | 0.000 |

Each line is a damped oscillator, which adds S/(ω₀² − ω² − iγω) to ε∞. A harmonic calculation gives no γ, so for drawing and tabulating the curves it is set to 3 cm⁻¹ plus 2% of ω₀, which is a setting and not a result. The peaks' heights rest on that, and their areas don't. With the complex index N = √ε, the reflectivity at normal incidence is |(N − 1)/(N + 1)|² and the absorption coefficient is 4πω Im N, with ω in cm⁻¹. Where a line is strong enough for its longitudinal frequency to lie well above it compared with the damping, the real part of the permittivity along its polarisation is negative over much of the range between the two, so light of that polarisation is strongly reflected there (a reststrahlen band), with a peak reflectivity that depends on the assumed damping. The permittivity has off-diagonal entries, which mix the polarisations, so these curves from its diagonal are approximate.

| cm⁻¹ | ε xx (real, imaginary) | ε yy (real, imaginary) | ε zz (real, imaginary) | Reflectivity along x, y, z (%) | Mean absorption (cm⁻¹) |
| --- | --- | --- | --- | --- | --- |
| 4 | 12.84, 0.01 | 13.73, 0.01 | 12.96, 0.01 | 31.8 33.1 31.9 | 0.0487 |
| 8 | 12.87, 0.02 | 13.74, 0.01 | 12.97, 0.01 | 31.8 33.1 32.0 | 0.196 |
| 12 | 12.91, 0.03 | 13.76, 0.02 | 12.99, 0.02 | 31.9 33.1 32.0 | 0.448 |
| 16 | 12.96, 0.04 | 13.78, 0.02 | 13.01, 0.02 | 32.0 33.1 32.0 | 0.812 |
| 20 | 13.04, 0.06 | 13.82, 0.03 | 13.05, 0.03 | 32.1 33.2 32.1 | 1.30 |
| 24 | 13.14, 0.07 | 13.86, 0.03 | 13.09, 0.04 | 32.2 33.2 32.1 | 1.94 |
| 28 | 13.27, 0.09 | 13.91, 0.04 | 13.15, 0.04 | 32.4 33.3 32.2 | 2.76 |
| 32 | 13.43, 0.11 | 13.97, 0.05 | 13.21, 0.05 | 32.6 33.4 32.3 | 3.83 |
| 36 | 13.63, 0.14 | 14.03, 0.06 | 13.29, 0.06 | 32.9 33.5 32.4 | 5.28 |
| 40 | 13.90, 0.20 | 14.11, 0.06 | 13.38, 0.07 | 33.3 33.6 32.6 | 7.62 |
| 44 | 14.24, 0.46 | 14.20, 0.08 | 13.49, 0.08 | 33.8 33.7 32.7 | 15.2 |
| 48 | 14.34, 0.40 | 14.31, 0.10 | 13.62, 0.10 | 33.9 33.9 32.9 | 15.9 |
| 52 | 15.01, 0.50 | 14.38, 0.12 | 13.78, 0.12 | 34.8 34.0 33.1 | 21.0 |
| 56 | 16.08, 1.14 | 14.52, 0.11 | 13.99, 0.18 | 36.2 34.1 33.4 | 42.4 |
| 60 | 15.07, 4.53 | 14.67, 0.12 | 14.11, 0.40 | 36.1 34.3 33.6 | 162 |
| 64 | 13.75, 1.41 | 14.84, 0.14 | 14.25, 0.25 | 33.2 34.6 33.8 | 64.8 |
| 68 | 15.35, 0.97 | 15.04, 0.16 | 14.63, 0.28 | 35.3 34.8 34.3 | 51.7 |
| 72 | 17.09, 1.32 | 15.28, 0.22 | 15.13, 0.40 | 37.4 35.1 34.9 | 72.2 |
| 76 | 19.82, 2.74 | 15.38, 0.40 | 15.91, 0.76 | 40.4 35.3 35.9 | 144 |
| 80 | 23.96, 10.45 | 15.59, 0.27 | 17.07, 2.48 | 46.1 35.5 37.6 | 461 |
| 84 | 5.09, 14.01 | 15.89, 0.28 | 13.41, 3.38 | 43.1 35.9 33.5 | 953 |
| 88 | 8.74, 4.22 | 16.25, 0.29 | 14.87, 1.65 | 27.6 36.3 34.8 | 348 |
| 92 | 12.57, 5.88 | 16.66, 0.33 | 16.45, 3.95 | 34.3 36.8 37.4 | 514 |
| 96 | 7.17, 5.13 | 17.13, 0.38 | 11.60, 3.65 | 26.9 37.3 31.3 | 596 |
| 100 | 9.27, 1.84 | 17.69, 0.46 | 13.03, 1.22 | 26.1 37.9 32.2 | 220 |
| 104 | 11.13, 1.10 | 18.36, 0.56 | 14.35, 0.84 | 29.2 38.6 34.0 | 149 |
| 108 | 12.57, 0.94 | 19.19, 0.70 | 15.51, 0.86 | 31.4 39.5 35.5 | 146 |
| 112 | 13.91, 0.97 | 20.26, 0.92 | 16.84, 1.12 | 33.4 40.5 37.0 | 173 |
| 116 | 15.37, 1.19 | 21.70, 1.30 | 18.68, 1.82 | 35.3 41.9 39.1 | 244 |
| 120 | 17.20, 1.82 | 23.78, 2.11 | 21.72, 4.00 | 37.6 43.6 42.3 | 434 |
| 124 | 19.05, 4.18 | 26.95, 4.67 | 24.42, 13.82 | 40.0 46.2 47.9 | 1180 |
| 128 | 17.62, 4.73 | 24.66, 12.83 | 4.55, 16.69 | 38.9 47.5 46.9 | 2325 |
| 132 | 21.21, 4.48 | 21.27, 6.58 | 5.83, 4.72 | 42.0 42.7 24.4 | 1163 |
| 136 | 26.10, 10.11 | 27.28, 5.70 | 9.26, 2.17 | 47.2 46.7 26.3 | 1065 |
| 140 | 18.08, 16.54 | 35.38, 9.31 | 11.46, 1.47 | 46.9 51.6 29.8 | 1633 |
| 144 | 23.79, 14.64 | 47.86, 23.65 | 13.17, 1.35 | 48.0 58.5 32.4 | 1983 |
| 148 | 20.58, 38.08 | 29.01, 72.07 | 14.55, 1.75 | 59.3 68.7 34.4 | 5289 |
| 152 | -7.57, 21.23 | -11.89, 39.16 | 15.63, 1.69 | 62.3 69.2 35.7 | 5878 |
| 156 | 0.77, 8.89 | -13.98, 36.25 | 17.61, 2.03 | 38.5 69.9 38.0 | 4835 |
| 160 | 8.55, 8.67 | -19.60, 14.34 | 20.20, 3.51 | 34.4 78.4 40.9 | 4302 |
| 164 | 9.75, 15.17 | -11.48, 6.02 | 21.96, 7.85 | 43.7 78.0 43.8 | 4366 |
| 168 | 4.25, 17.23 | -6.30, 3.35 | 16.78, 13.14 | 47.7 72.6 43.8 | 4711 |
| 172 | 5.47, 10.68 | -2.98, 2.17 | 15.34, 6.76 | 37.5 59.6 37.8 | 3226 |
| 176 | 13.08, 16.41 | -0.68, 1.55 | 20.65, 6.20 | 45.4 30.8 42.1 | 2765 |
| 180 | -2.21, 32.08 | 1.04, 1.18 | 26.71, 10.64 | 62.2 5.9 47.7 | 4277 |
| 184 | -11.67, 14.47 | 2.38, 0.95 | 30.77, 26.56 | 68.1 6.2 55.4 | 4944 |
| 188 | -8.71, 8.08 | 3.47, 0.79 | 2.98, 32.75 | 67.3 9.7 60.0 | 5738 |
| 192 | -4.53, 5.12 | 4.39, 0.69 | 5.40, 17.46 | 57.0 12.9 47.4 | 4090 |
| 196 | -2.63, 6.81 | 5.20, 0.63 | 7.94, 25.12 | 46.2 15.4 53.5 | 4433 |
| 200 | -4.63, 4.60 | 5.93, 0.59 | -3.15, 18.71 | 58.9 17.6 56.0 | 4865 |
| 204 | -2.56, 2.50 | 6.62, 0.57 | 1.48, 17.37 | 52.5 19.5 50.0 | 4006 |
| 208 | -0.73, 2.11 | 7.29, 0.58 | -7.95, 16.70 | 30.2 21.2 61.9 | 4322 |
| 212 | 0.89, 2.83 | 7.95, 0.61 | -5.98, 7.78 | 17.6 22.8 59.2 | 3495 |
| 216 | -0.30, 4.66 | 8.66, 0.67 | -3.13, 5.98 | 31.5 24.4 48.5 | 3541 |
| 220 | -1.29, 2.34 | 9.42, 0.78 | -1.04, 3.77 | 37.7 26.0 34.5 | 2865 |
| 224 | -0.11, 1.26 | 10.31, 0.95 | 1.93, 3.21 | 19.7 27.7 16.9 | 1808 |
| 228 | 0.94, 0.99 | 11.39, 1.23 | 4.89, 4.36 | 4.8 29.6 22.4 | 1485 |
| 232 | 1.83, 1.15 | 12.78, 1.72 | 6.38, 9.20 | 5.6 31.9 34.6 | 2135 |
| 236 | 2.46, 1.70 | 14.70, 2.67 | -0.26, 11.07 | 9.4 34.9 44.4 | 3205 |
| 240 | 2.16, 3.11 | 17.53, 4.84 | -1.76, 8.81 | 16.3 38.8 44.8 | 3812 |
| 244 | 0.42, 2.14 | 21.02, 10.90 | -4.00, 5.30 | 16.5 44.6 53.8 | 4494 |
| 248 | 0.90, 0.94 | 15.43, 23.46 | -2.40, 2.43 | 4.6 51.4 51.2 | 4849 |
| 252 | 1.50, 0.54 | 4.30, 23.50 | -0.86, 1.39 | 2.1 53.7 35.8 | 4713 |
| 256 | 1.94, 0.37 | -7.78, 18.22 | 0.24, 0.94 | 3.1 61.9 11.8 | 4772 |
| 260 | 2.29, 0.28 | -7.27, 7.54 | 1.06, 0.69 | 4.3 63.9 2.5 | 3694 |
| 264 | 2.57, 0.23 | -3.94, 3.66 | 1.69, 0.54 | 5.5 58.0 2.6 | 2690 |
| 268 | 2.81, 0.19 | -1.63, 2.13 | 2.21, 0.43 | 6.4 43.4 4.2 | 1875 |
| 272 | 3.02, 0.16 | -0.06, 1.40 | 2.63, 0.36 | 7.3 18.9 5.9 | 1155 |
| 276 | 3.20, 0.14 | 1.06, 0.99 | 3.00, 0.31 | 8.0 4.5 7.3 | 663 |
| 280 | 3.36, 0.13 | 1.90, 0.75 | 3.31, 0.27 | 8.7 4.0 8.5 | 439 |
| 284 | 3.50, 0.12 | 2.55, 0.58 | 3.59, 0.23 | 9.2 5.9 9.6 | 325 |
| 288 | 3.64, 0.10 | 3.07, 0.47 | 3.83, 0.21 | 9.7 7.7 10.5 | 257 |
| 292 | 3.76, 0.10 | 3.50, 0.39 | 4.05, 0.18 | 10.2 9.3 11.3 | 212 |
| 296 | 3.87, 0.09 | 3.86, 0.32 | 4.24, 0.17 | 10.6 10.7 12.0 | 180 |
| 300 | 3.97, 0.08 | 4.17, 0.28 | 4.42, 0.15 | 11.0 11.8 12.6 | 155 |
| 304 | 4.06, 0.07 | 4.43, 0.24 | 4.58, 0.14 | 11.3 12.7 13.2 | 137 |
| 308 | 4.15, 0.07 | 4.66, 0.21 | 4.72, 0.12 | 11.7 13.5 13.7 | 121 |
| 312 | 4.23, 0.06 | 4.87, 0.19 | 4.86, 0.11 | 12.0 14.2 14.1 | 109 |
| 316 | 4.31, 0.06 | 5.05, 0.16 | 4.98, 0.11 | 12.2 14.8 14.5 | 99.0 |
| 320 | 4.38, 0.06 | 5.22, 0.15 | 5.10, 0.10 | 12.5 15.3 14.9 | 90.4 |
| 324 | 4.45, 0.05 | 5.37, 0.13 | 5.20, 0.09 | 12.7 15.8 15.2 | 83.1 |
| 328 | 4.51, 0.05 | 5.50, 0.12 | 5.30, 0.08 | 12.9 16.2 15.6 | 76.7 |

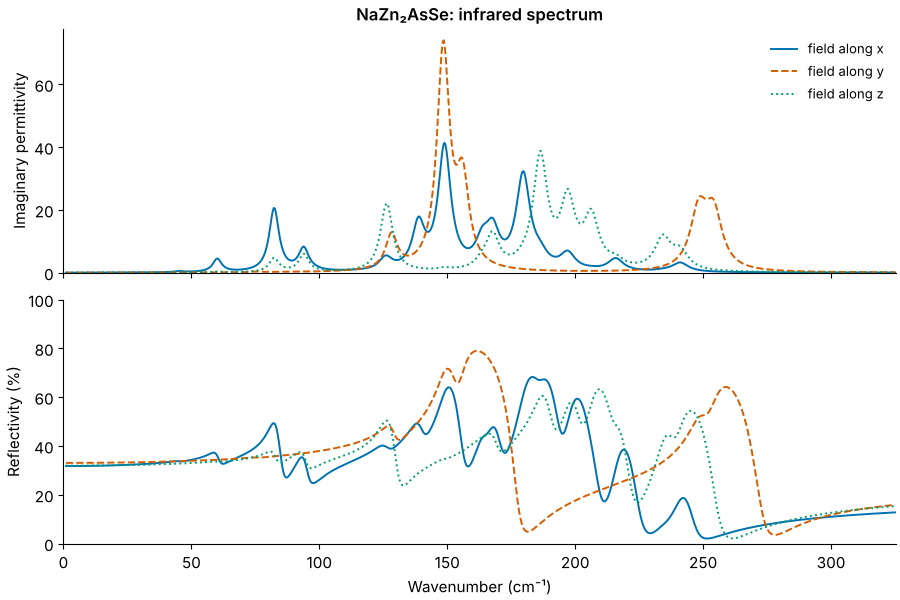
The imaginary permittivity (top) and the reflectivity at normal incidence (bottom) of ordering F1-1 (C2/m), for light polarised along each Cartesian axis. Each line has an assumed width of 3 cm⁻¹ plus 2% of its frequency.

Without damping, the widest bands of negative permittivity are 197–206 cm⁻¹ along x; 156–178 cm⁻¹ along y; 241–255 cm⁻¹ along z.

#### Error bars

The whole strength is 980 ± 90 km/mol per formula unit. Worked out again, it changes by 89.1 with the Born charges raised by the program's estimate of their error. With the field's response in HSE06 instead it is 992 km/mol per formula unit, which the error bar leaves out.

The error bars are numerical, and rounded up. They leave out the functional's own error, which is usually the larger, and all effects of temperature.

### The polymorph's average

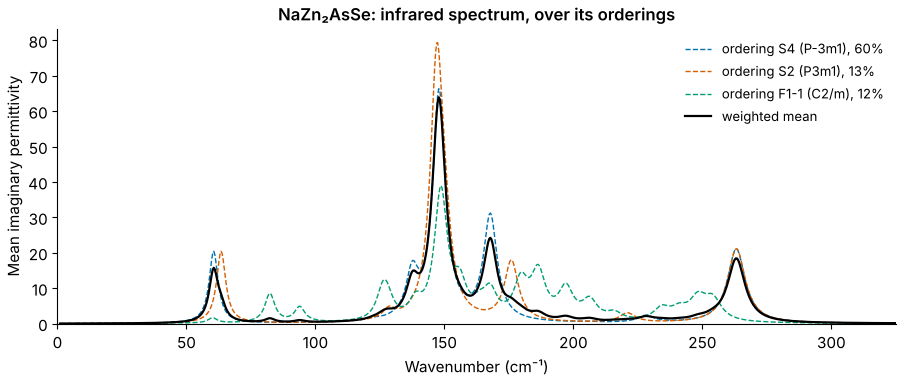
The infrared spectrum of each ordering that was calculated, with the share of the polymorph that it stands for at 300 K, and their mean, weighted by those shares alone. Real disorder would also widen the lines.

### Limits

Widths are assumed. Overtones, combinations, free carriers and the shifts that a powder's grains cause are left out.

## Phonon polaritons: polymorph F1 of NaZn2AsSe

### Ordering S4 (P-3m1)

It stands for 60% of the polymorph at 300 K. Its modes are its own, so what follows isn't averaged with other orderings.

The modes are from r²SCAN+rVV10, and the response to a field from r²SCAN, in our DFT code.

Light and a polar vibration of the same frequency mix into a phonon polariton. Its wave vector is k = 2πν√ε(ν), where ε(ν) is ε∞ plus each mode's S/(ν₀² − ν²). The strengths S follow from the Born charges and the modes, and are printed in the log of the infrared spectrum.

With ε∞ of 8.079, 8.079 and 5.871 along x, y and z, and without damping, these give the following. A dash marks a negative permittivity, at which no wave travels.

| cm⁻¹ | ε xx | ε yy | ε zz | k/2π along x, y, z's fields (cm⁻¹) |
| --- | --- | --- | --- | --- |
| 5.4 | 13.64 | 13.64 | 14.04 | 20 20 20 |
| 10.4 | 13.65 | 13.65 | 14.15 | 38 38 39 |
| 15.4 | 13.68 | 13.68 | 14.33 | 57 57 58 |
| 20.4 | 13.73 | 13.73 | 14.60 | 76 76 78 |
| 25.4 | 13.78 | 13.78 | 15.00 | 94 94 98 |
| 30.4 | 13.85 | 13.85 | 15.56 | 113 113 120 |
| 35.4 | 13.93 | 13.93 | 16.38 | 132 132 143 |
| 40.4 | 14.05 | 14.05 | 17.64 | 151 151 170 |
| 45.4 | 14.14 | 14.14 | 19.74 | 171 171 202 |
| 50.4 | 14.28 | 14.28 | 23.92 | 190 190 246 |
| 55.4 | 14.44 | 14.44 | 36.12 | 210 210 333 |
| 60.4 | 14.62 | 14.62 | 716.58 | 231 231 1617 |
| 65.4 | 14.83 | 14.83 | -15.12 | 252 252 – |
| 70.4 | 15.08 | 15.08 | -1.46 | 273 273 – |
| 75.4 | 15.37 | 15.37 | 3.07 | 296 296 132 |
| 80.4 | 15.71 | 15.71 | 5.41 | 319 319 187 |
| 85.4 | 16.11 | 16.11 | 6.89 | 343 343 224 |
| 90.4 | 16.59 | 16.59 | 7.98 | 368 368 255 |
| 95.4 | 17.18 | 17.18 | 8.86 | 395 395 284 |
| 100.4 | 17.90 | 17.90 | 9.64 | 425 425 312 |
| 105.4 | 18.81 | 18.81 | 10.39 | 457 457 340 |
| 110.4 | 20.00 | 20.00 | 11.16 | 494 494 369 |
| 115.4 | 21.64 | 21.64 | 12.01 | 537 537 400 |
| 120.4 | 24.47 | 24.47 | 13.03 | 596 596 435 |
| 125.4 | 26.37 | 26.37 | 14.39 | 644 644 476 |
| 130.4 | 32.83 | 32.83 | 16.63 | 747 747 532 |
| 135.4 | 53.55 | 53.55 | 24.26 | 991 991 667 |
| 140.4 | 34.01 | 34.01 | 8.00 | 819 819 397 |
| 145.4 | 117.71 | 117.71 | 15.98 | 1578 1578 581 |
| 150.4 | -111.98 | -111.98 | 20.83 | – – 686 |
| 155.4 | -30.71 | -30.71 | 27.92 | – – 821 |
| 160.4 | -14.46 | -14.46 | 43.58 | – – 1059 |
| 165.4 | -7.39 | -7.39 | 122.19 | – – 1828 |
| 170.4 | -3.40 | -3.40 | -103.92 | – – – |
| 175.4 | -0.81 | -0.81 | -31.21 | – – – |
| 180.4 | 1.02 | 1.02 | -16.22 | 182 182 – |
| 185.4 | 2.40 | 2.40 | -9.68 | 287 287 – |
| 190.4 | 3.49 | 3.49 | -5.96 | 356 356 – |
| 195.4 | 4.40 | 4.40 | -3.51 | 410 410 – |
| 200.4 | 5.18 | 5.18 | -1.62 | 456 456 – |
| 205.4 | 5.87 | 5.87 | -32.57 | 498 498 – |
| 210.4 | 6.52 | 6.52 | 0.33 | 537 537 120 |
| 215.4 | 7.14 | 7.14 | 1.68 | 576 576 279 |
| 220.4 | 7.77 | 7.77 | 3.41 | 614 614 407 |
| 225.4 | 8.45 | 8.45 | 8.93 | 655 655 674 |
| 230.4 | 9.21 | 9.21 | -8.21 | 699 699 – |
| 235.4 | 10.14 | 10.14 | -1.08 | 750 750 – |
| 240.4 | 11.35 | 11.35 | 0.45 | 810 810 162 |
| 245.4 | 13.12 | 13.12 | 1.24 | 889 889 273 |
| 250.4 | 16.13 | 16.13 | 1.76 | 1006 1006 332 |
| 255.4 | 22.79 | 22.79 | 2.15 | 1219 1219 374 |
| 260.4 | 52.78 | 52.78 | 2.46 | 1892 1892 408 |
| 265.4 | -52.76 | -52.76 | 2.71 | – – 437 |
| 270.4 | -11.65 | -11.65 | 2.93 | – – 463 |
| 275.4 | -4.15 | -4.15 | 3.12 | – – 487 |
| 280.4 | -0.96 | -0.96 | 3.29 | – – 509 |
| 285.4 | 0.82 | 0.82 | 3.44 | 258 258 529 |
| 290.4 | 1.97 | 1.97 | 3.57 | 408 408 549 |
| 295.4 | 2.78 | 2.78 | 3.69 | 493 493 568 |
| 300.4 | 3.39 | 3.39 | 3.80 | 553 553 586 |
| 305.4 | 3.86 | 3.86 | 3.91 | 600 600 604 |
| 310.4 | 4.24 | 4.24 | 4.00 | 639 639 621 |
| 315.4 | 4.56 | 4.56 | 4.08 | 673 673 637 |
| 320.4 | 4.82 | 4.82 | 4.16 | 703 703 654 |
| 325.4 | 5.05 | 5.05 | 4.23 | 731 731 670 |
| 330.4 | 5.25 | 5.25 | 4.30 | 757 757 685 |
| 335.4 | 5.42 | 5.42 | 4.36 | 781 781 701 |
| 340.4 | 5.57 | 5.57 | 4.42 | 804 804 716 |
| 345.4 | 5.71 | 5.71 | 4.48 | 825 825 731 |
| 350.4 | 5.83 | 5.83 | 4.53 | 846 846 746 |

Where some of the whole tensor's principal values are negative and others positive the crystal is hyperbolic, and guides light on cones. These are the ranges over which the number of negative values stays the same, leaving out those narrower than 3 cm⁻¹:

| From (cm⁻¹) | To (cm⁻¹) | Signs |
| --- | --- | --- |
| 61 | 72 | one principal value negative |
| 148 | 168 | two negative |
| 168 | 177 | all three negative |
| 177 | 204 | one principal value negative |
| 205 | 209 | one principal value negative |
| 228 | 238 | one principal value negative |
| 263 | 283 | two negative |

A flat face binds a surface polariton near where ε rises through −1, and a small sphere resonates where it rises through −2. Taking each axis as if it were isotropic, and leaving out crossings that lie within 1 cm⁻¹ of a mode with strength along that axis:

| Axis | ε = −1 (cm⁻¹) | ε = −2 (cm⁻¹) |
| --- | --- | --- |
| x | 139, 175, 280 | 173, 278 |
| y | 139, 175, 280 | 173, 278 |
| z | 71, 139, 202, 207, 236 | 70, 139, 199, 234 |

With a break of under 0.5 cm⁻¹ taken as none, the widest band in which ε is under −1 is 148.0–175.0 cm⁻¹ along x, 148.0–175.0 cm⁻¹ along y and 167.8–202.0 cm⁻¹ along z. Such a band can end within 1 cm⁻¹ of a mode, and so at a crossing that the table leaves out.

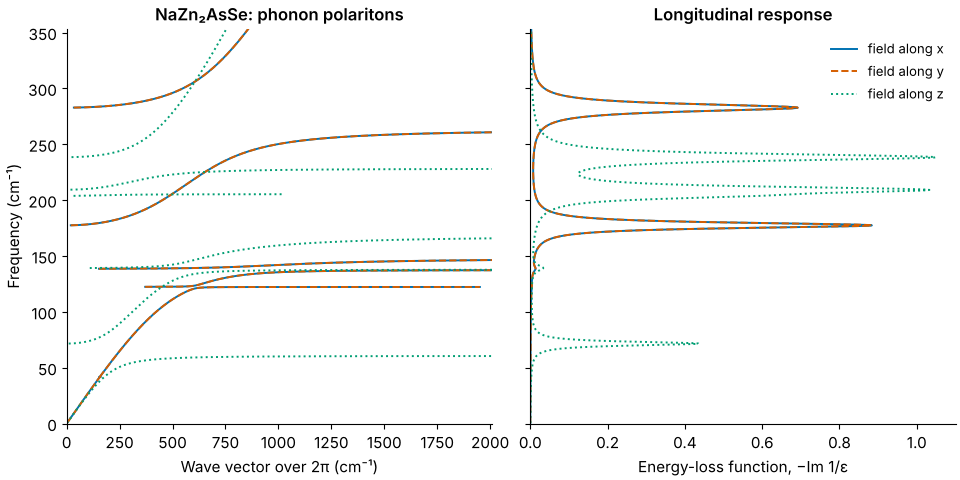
Left: the dispersion of light in ordering S4 (P-3m1), without damping, for a field along each Cartesian axis. No wave travels where a curve is missing. Right: the energy-loss function with the assumed widths, which peaks at the longitudinal frequencies.

The widest ranges over which it is hyperbolic without a break, on a grid with steps of 0.06 cm⁻¹, are 177–204, 148–168 and 263–283 cm⁻¹.

### Ordering S2 (P3m1)

It stands for 13% of the polymorph at 300 K. Its modes are its own, so what follows isn't averaged with other orderings.

The modes are from r²SCAN+rVV10, and the response to a field from r²SCAN, in our DFT code.

Light and a polar vibration of the same frequency mix into a phonon polariton. Its wave vector is k = 2πν√ε(ν), where ε(ν) is ε∞ plus each mode's S/(ν₀² − ν²). The strengths S follow from the Born charges and the modes, and are printed in the log of the infrared spectrum.

With ε∞ of 8.084, 8.084 and 5.862 along x, y and z, and without damping, these give the following. A dash marks a negative permittivity, at which no wave travels.

| cm⁻¹ | ε xx | ε yy | ε zz | k/2π along x, y, z's fields (cm⁻¹) |
| --- | --- | --- | --- | --- |
| 5.4 | 13.65 | 13.65 | 13.83 | 20 20 20 |
| 10.4 | 13.67 | 13.67 | 13.92 | 38 38 39 |
| 15.4 | 13.70 | 13.70 | 14.08 | 57 57 58 |
| 20.4 | 13.74 | 13.74 | 14.32 | 76 76 77 |
| 25.4 | 13.79 | 13.79 | 14.66 | 94 94 97 |
| 30.4 | 13.86 | 13.86 | 15.14 | 113 113 118 |
| 35.4 | 13.94 | 13.94 | 15.82 | 132 132 141 |
| 40.4 | 14.04 | 14.04 | 16.82 | 151 151 166 |
| 45.4 | 14.16 | 14.16 | 18.39 | 171 171 195 |
| 50.4 | 14.29 | 14.29 | 21.16 | 191 191 232 |
| 55.4 | 14.45 | 14.45 | 27.34 | 211 211 290 |
| 60.4 | 14.64 | 14.64 | 53.33 | 231 231 441 |
| 65.4 | 14.85 | 14.85 | -56.91 | 252 252 – |
| 70.4 | 15.10 | 15.10 | -7.31 | 274 274 – |
| 75.4 | 15.39 | 15.39 | 0.73 | 296 296 64 |
| 80.4 | 15.73 | 15.73 | 4.12 | 319 319 163 |
| 85.4 | 16.13 | 16.13 | 6.06 | 343 343 210 |
| 90.4 | 16.61 | 16.61 | 7.39 | 368 368 246 |
| 95.4 | 17.19 | 17.19 | 8.42 | 396 396 277 |
| 100.4 | 17.91 | 17.91 | 9.30 | 425 425 306 |
| 105.4 | 18.82 | 18.82 | 10.12 | 457 457 335 |
| 110.4 | 20.01 | 20.01 | 10.95 | 494 494 365 |
| 115.4 | 21.64 | 21.64 | 11.86 | 537 537 397 |
| 120.4 | 24.08 | 24.08 | 12.90 | 591 591 432 |
| 125.4 | 29.11 | 29.11 | 14.21 | 677 677 473 |
| 130.4 | 23.71 | 23.71 | 15.99 | 635 635 521 |
| 135.4 | 36.50 | 36.50 | 18.70 | 818 818 585 |
| 140.4 | 57.76 | 57.76 | 23.69 | 1067 1067 683 |
| 145.4 | 198.97 | 198.97 | 37.77 | 2051 2051 894 |
| 150.4 | -87.80 | -87.80 | -780.82 | – – – |
| 155.4 | -28.61 | -28.61 | -9.87 | – – – |
| 160.4 | -13.88 | -13.88 | 4.82 | – – 352 |
| 165.4 | -7.15 | -7.15 | 14.02 | – – 619 |
| 170.4 | -3.28 | -3.28 | 30.18 | – – 936 |
| 175.4 | -0.74 | -0.74 | 278.20 | – – 2926 |
| 180.4 | 1.07 | 1.07 | -35.08 | 186 186 – |
| 185.4 | 2.43 | 2.43 | -14.24 | 289 289 – |
| 190.4 | 3.52 | 3.52 | -7.49 | 357 357 – |
| 195.4 | 4.42 | 4.42 | -3.96 | 411 411 – |
| 200.4 | 5.19 | 5.19 | -1.63 | 457 457 – |
| 205.4 | 5.89 | 5.89 | 0.23 | 498 498 98 |
| 210.4 | 6.53 | 6.53 | 2.14 | 538 538 308 |
| 215.4 | 7.15 | 7.15 | 5.39 | 576 576 500 |
| 220.4 | 7.78 | 7.78 | 49.67 | 615 615 1553 |
| 225.4 | 8.46 | 8.46 | -5.39 | 656 656 – |
| 230.4 | 9.22 | 9.22 | -1.42 | 700 700 – |
| 235.4 | 10.15 | 10.15 | 0.02 | 750 750 31 |
| 240.4 | 11.36 | 11.36 | 0.85 | 810 810 221 |
| 245.4 | 13.13 | 13.13 | 1.42 | 889 889 292 |
| 250.4 | 16.12 | 16.12 | 1.86 | 1005 1005 341 |
| 255.4 | 22.73 | 22.73 | 2.20 | 1218 1218 379 |
| 260.4 | 52.03 | 52.03 | 2.49 | 1878 1878 411 |
| 265.4 | -54.37 | -54.37 | 2.74 | – – 439 |
| 270.4 | -11.82 | -11.82 | 2.95 | – – 464 |
| 275.4 | -4.22 | -4.22 | 3.14 | – – 488 |
| 280.4 | -1.00 | -1.00 | 3.30 | – – 509 |
| 285.4 | 0.80 | 0.80 | 3.45 | 255 255 530 |
| 290.4 | 1.95 | 1.95 | 3.58 | 406 406 549 |
| 295.4 | 2.77 | 2.77 | 3.70 | 492 492 568 |
| 300.4 | 3.38 | 3.38 | 3.81 | 552 552 586 |
| 305.4 | 3.85 | 3.85 | 3.91 | 600 600 604 |
| 310.4 | 4.24 | 4.24 | 4.00 | 639 639 621 |
| 315.4 | 4.55 | 4.55 | 4.09 | 673 673 638 |
| 320.4 | 4.82 | 4.82 | 4.16 | 703 703 654 |
| 325.4 | 5.05 | 5.05 | 4.24 | 731 731 670 |
| 330.4 | 5.24 | 5.24 | 4.30 | 757 757 685 |
| 335.4 | 5.42 | 5.42 | 4.37 | 781 781 701 |
| 340.4 | 5.57 | 5.57 | 4.43 | 804 804 716 |
| 345.4 | 5.71 | 5.71 | 4.48 | 825 825 731 |
| 350.4 | 5.83 | 5.83 | 4.53 | 846 846 746 |

Where some of the whole tensor's principal values are negative and others positive the crystal is hyperbolic, and guides light on cones. These are the ranges over which the number of negative values stays the same, leaving out those narrower than 3 cm⁻¹:

| From (cm⁻¹) | To (cm⁻¹) | Signs |
| --- | --- | --- |
| 64 | 75 | one principal value negative |
| 147 | 150 | two negative |
| 150 | 158 | all three negative |
| 158 | 176 | two negative |
| 177 | 205 | one principal value negative |
| 221 | 235 | one principal value negative |
| 263 | 283 | two negative |

A flat face binds a surface polariton near where ε rises through −1, and a small sphere resonates where it rises through −2. Taking each axis as if it were isotropic, and leaving out crossings that lie within 1 cm⁻¹ of a mode with strength along that axis:

| Axis | ε = −1 (cm⁻¹) | ε = −2 (cm⁻¹) |
| --- | --- | --- |
| x | 175, 280 | 173, 278 |
| y | 175, 280 | 173, 278 |
| z | 74, 158, 202, 232 | 73, 157, 199, 229 |

With a break of under 0.5 cm⁻¹ taken as none, the widest band in which ε is under −1 is 147.1–174.8 cm⁻¹ along x, 147.1–174.8 cm⁻¹ along y and 176.0–202.0 cm⁻¹ along z. Such a band can end within 1 cm⁻¹ of a mode, and so at a crossing that the table leaves out.

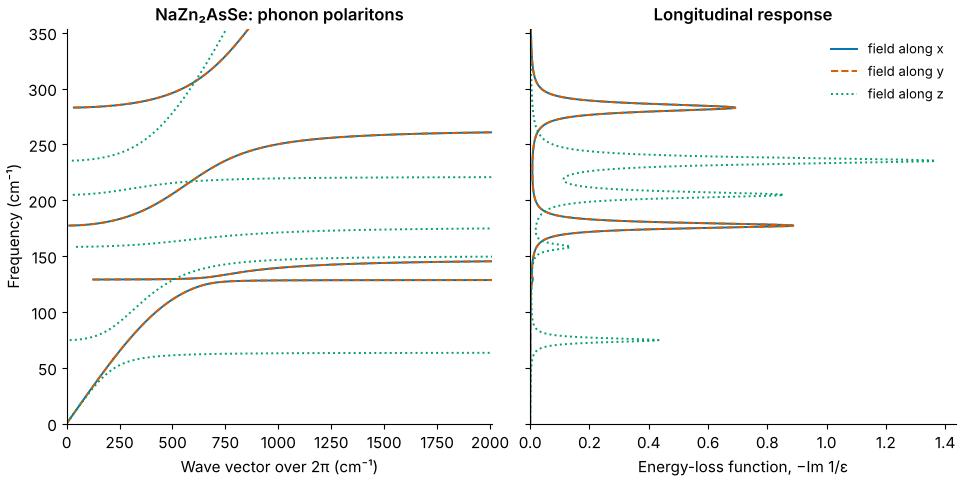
Left: the dispersion of light in ordering S2 (P3m1), without damping, for a field along each Cartesian axis. No wave travels where a curve is missing. Right: the energy-loss function with the assumed widths, which peaks at the longitudinal frequencies.

The widest ranges over which it is hyperbolic without a break, on a grid with steps of 0.06 cm⁻¹, are 177–205, 263–283 and 158–176 cm⁻¹.

### Ordering F1-1 (C2/m)

It stands for 12% of the polymorph at 300 K. Its modes are its own, so what follows isn't averaged with other orderings.

The modes are from r²SCAN+rVV10, and the response to a field from r²SCAN, in our DFT code.

Light and a polar vibration of the same frequency mix into a phonon polariton. Its wave vector is k = 2πν√ε(ν), where ε(ν) is ε∞ plus each mode's S/(ν₀² − ν²). The strengths S follow from the Born charges and the modes, and are printed in the log of the infrared spectrum.

With ε∞ of 6.301, 8.230 and 7.710 along x, y and z, and without damping, these give the following. A dash marks a negative permittivity, at which no wave travels. Only the diagonal is used, which is approximate in a crystal of this low symmetry.

| cm⁻¹ | ε xx | ε yy | ε zz | k/2π along x, y, z's fields (cm⁻¹) |
| --- | --- | --- | --- | --- |
| 5.4 | 12.85 | 13.73 | 12.96 | 19 20 19 |
| 10.4 | 12.89 | 13.75 | 12.98 | 37 39 37 |
| 15.4 | 12.95 | 13.78 | 13.01 | 55 57 56 |
| 20.4 | 13.05 | 13.82 | 13.05 | 74 76 74 |
| 25.4 | 13.18 | 13.87 | 13.11 | 92 95 92 |
| 30.4 | 13.36 | 13.94 | 13.19 | 111 114 110 |
| 35.4 | 13.60 | 14.02 | 13.28 | 131 133 129 |
| 40.4 | 13.96 | 14.12 | 13.39 | 151 152 148 |
| 45.4 | 11.21 | 14.24 | 13.51 | 152 171 167 |
| 50.4 | 14.74 | 15.85 | 13.71 | 193 201 187 |
| 55.4 | 16.19 | 14.50 | 13.97 | 223 211 207 |
| 60.4 | -19.11 | 14.69 | 12.14 | – 231 210 |
| 65.4 | 14.15 | 14.91 | 14.38 | 246 253 248 |
| 70.4 | 16.44 | 15.20 | 14.94 | 285 274 272 |
| 75.4 | 19.95 | 16.87 | 15.91 | 337 310 301 |
| 80.4 | 37.72 | 15.62 | 20.10 | 494 318 360 |
| 85.4 | -0.36 | 16.00 | 12.52 | – 342 302 |
| 90.4 | 12.64 | 16.50 | 17.20 | 321 367 375 |
| 95.4 | -1.60 | 17.07 | 4.92 | – 394 212 |
| 100.4 | 8.94 | 17.77 | 12.93 | 300 423 361 |
| 105.4 | 11.59 | 18.67 | 14.75 | 359 455 405 |
| 110.4 | 13.39 | 19.87 | 16.36 | 404 492 447 |
| 115.4 | 15.23 | 21.61 | 18.68 | 450 536 499 |
| 120.4 | 17.92 | 24.56 | 24.06 | 510 597 591 |
| 125.4 | -9.73 | 33.66 | -22.08 | – 728 – |
| 130.4 | 19.33 | 11.29 | -0.94 | 573 438 – |
| 135.4 | 30.90 | 26.55 | 8.27 | 753 698 389 |
| 140.4 | 0.06 | 39.49 | 11.52 | 35 882 477 |
| 145.4 | 39.60 | 84.48 | 13.93 | 915 1336 543 |
| 150.4 | -70.30 | -85.52 | 14.11 | – – 565 |
| 155.4 | -3.31 | 109.37 | 17.52 | – 1625 650 |
| 160.4 | 12.74 | -25.94 | 22.18 | 573 – 755 |
| 165.4 | 8.15 | -10.62 | 28.54 | 472 – 884 |
| 170.4 | -4.51 | -4.60 | 6.67 | – – 440 |
| 175.4 | 19.95 | -1.19 | 20.34 | 783 – 791 |
| 180.4 | -137.89 | 1.07 | 28.45 | – 187 962 |
| 185.4 | -4.71 | 2.72 | 135.55 | – 306 2159 |
| 190.4 | -7.68 | 4.00 | -8.27 | – 381 – |
| 195.4 | 5.51 | 5.06 | 42.23 | 459 440 1270 |
| 200.4 | -7.48 | 6.00 | -12.44 | – 491 – |
| 205.4 | -1.41 | 6.86 | 55.45 | – 538 1529 |
| 210.4 | 0.90 | 7.70 | -13.86 | 199 584 – |
| 215.4 | 30.74 | 8.58 | 13.57 | 1194 631 794 |
| 220.4 | -2.47 | 9.57 | -1.62 | – 682 – |
| 225.4 | 0.11 | 10.78 | 3.42 | 74 740 417 |
| 230.4 | 1.67 | 12.43 | 11.40 | 298 812 778 |
| 235.4 | 2.13 | 15.00 | -30.12 | 344 912 – |
| 240.4 | 18.66 | 20.09 | 28.07 | 1038 1077 1274 |
| 245.4 | -0.70 | 38.80 | -6.22 | – 1529 – |
| 250.4 | 1.08 | -9.92 | -1.92 | 260 – – |
| 255.4 | 1.81 | -60.13 | -0.09 | 344 – – |
| 260.4 | 2.29 | -10.85 | 1.03 | 394 – 265 |
| 265.4 | 2.64 | -3.97 | 1.83 | 431 – 359 |
| 270.4 | 2.92 | -0.99 | 2.44 | 462 – 422 |
| 275.4 | 3.16 | 0.73 | 2.92 | 490 236 471 |
| 280.4 | 3.37 | 1.86 | 3.32 | 514 383 511 |
| 285.4 | 3.55 | 2.68 | 3.66 | 537 467 546 |
| 290.4 | 3.70 | 3.29 | 3.95 | 559 527 577 |
| 295.4 | 3.85 | 3.78 | 4.20 | 579 574 606 |
| 300.4 | 3.98 | 4.17 | 4.43 | 599 614 632 |
| 305.4 | 4.09 | 4.50 | 4.62 | 618 648 657 |
| 310.4 | 4.20 | 4.78 | 4.80 | 636 678 680 |
| 315.4 | 4.30 | 5.02 | 4.96 | 654 706 702 |
| 320.4 | 4.39 | 5.22 | 5.10 | 671 732 724 |
| 325.4 | 4.47 | 5.41 | 5.23 | 688 757 745 |
| 330.4 | 4.55 | 5.57 | 5.35 | 705 780 765 |
| 335.4 | 4.62 | 5.72 | 5.47 | 721 802 784 |
| 340.4 | 4.69 | 5.85 | 5.57 | 737 823 803 |

Where some of the whole tensor's principal values are negative and others positive the crystal is hyperbolic, and guides light on cones. These are the ranges over which the number of negative values stays the same, leaving out those narrower than 3 cm⁻¹:

| From (cm⁻¹) | To (cm⁻¹) | Signs |
| --- | --- | --- |
| 82 | 86 | one principal value negative |
| 94 | 97 | one principal value negative |
| 149 | 153 | two negative |
| 157 | 164 | one principal value negative |
| 168 | 173 | two negative |
| 173 | 178 | one principal value negative |
| 180 | 186 | one principal value negative |
| 186 | 191 | two negative |
| 191 | 197 | one principal value negative |
| 197 | 201 | two negative |
| 201 | 206 | one principal value negative |
| 209 | 216 | one principal value negative |
| 218 | 226 | one principal value negative |
| 234 | 241 | one principal value negative |
| 243 | 248 | one principal value negative |
| 251 | 254 | one principal value negative |
| 257 | 273 | one principal value negative |

A flat face binds a surface polariton near where ε rises through −1, and a small sphere resonates where it rises through −2. Taking each axis as if it were isotropic, and leaving out crossings that lie within 1 cm⁻¹ of a mode with strength along that axis:

| Axis | ε = −1 (cm⁻¹) | ε = −2 (cm⁻¹) |
| --- | --- | --- |
| x | 85, 95, 140, 156, 165, 171, 194, 208, 223, 245 | 85, 95, 140, 156, 165, 171, 193, 205, 221, 244 |
| y | 129, 153, 176, 251, 270 | 129, 153, 174, 251, 268 |
| z | 130, 169, 191, 202, 214, 221, 238, 253 | 130, 169, 191, 202, 214, 220, 238, 250 |

With a break of under 0.5 cm⁻¹ taken as none, the widest band in which ε is under −1 is 197.1–205.6 cm⁻¹ along x, 156.0–175.7 cm⁻¹ along y and 241.1–252.6 cm⁻¹ along z. Such a band can end within 1 cm⁻¹ of a mode, and so at a crossing that the table leaves out.

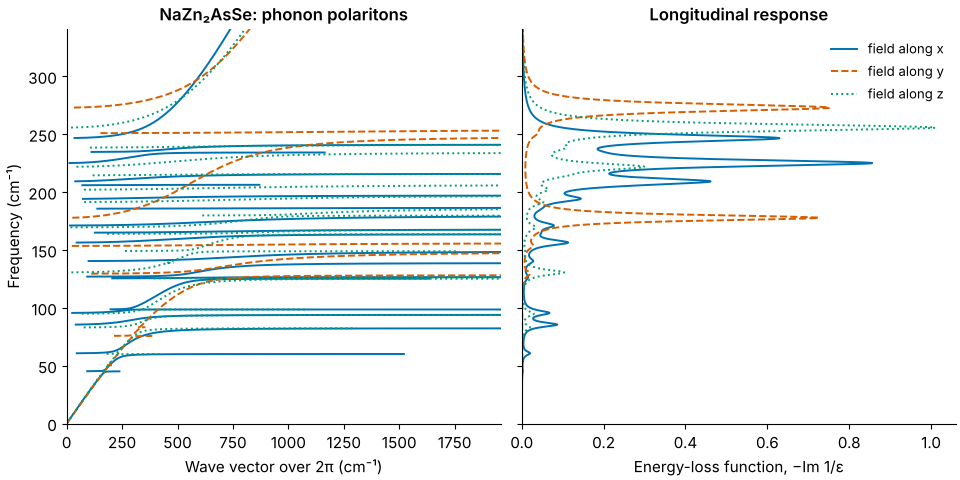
Left: the dispersion of light in ordering F1-1 (C2/m), without damping, for a field along each Cartesian axis. No wave travels where a curve is missing. Right: the energy-loss function with the assumed widths, which peaks at the longitudinal frequencies.

The widest ranges over which it is hyperbolic without a break, on a grid with steps of 0.06 cm⁻¹, are 180–226, 234–273 and 149–178 cm⁻¹.

## Raman spectrum: polymorph F1 of NaZn2AsSe

Polymorph F1 of NaZn2AsSe has several orderings, and each that is calculated stands for those nearest to it. At 300 K, ordering S4 (P-3m1) stands for 60%, ordering S2 (P3m1) stands for 13% and ordering F1-1 (C2/m) stands for 12% of the polymorph. Orderings that stand for the other 15% weren't taken further.

### Ordering S4 (P-3m1)

#### The Raman tensors

A vibration scatters light if it changes the polarisability. The modes are from r²SCAN+rVV10. Each allowed mode was frozen in, by 0.03 Å for the atom that moves most and in both senses, and ε∞ was calculated for both in r²SCAN, in our DFT code, on a mesh of 7×7×2 k-points. That was only the starting mesh: at a gap of 0.85 eV our DFT code was left to choose the final one, which needn't settle ε∞ itself, and a finer start needn't end on a finer mesh. The slope of the polarisability is V/4π times that of ε∞, and was averaged over the symmetry. This took the place of third-order perturbation theory, whose bound on its own error was 112% of the largest entry, and so over the 25% that is accepted.

Our DFT code returned these values of ε∞, as xx, yy, zz, yz, xz and xy, with the normal coordinate Q in Å √amu:

| cm⁻¹ | Symmetry | Q | At +Q | At −Q |
| --- | --- | --- | --- | --- |
| 39.0 | Eg | 0.6803 | 8.038648 8.115419 5.870496 0.000055 0.000638 0.064427 | 8.039742 8.115708 5.870931 0.000117 0.000677 0.066321 |
| 39.0 | Eg | 0.6803 | 8.039334 8.114047 5.870731 -0.000350 0.000132 0.064604 | 8.038794 8.116913 5.870841 -0.000317 0.000072 0.066082 |
| 57.0 | A1g | 0.4874 | 8.081763 8.081763 5.868826 0.000000 0.000000 0.000000 | 8.075844 8.075844 5.876665 0.000000 0.000000 0.000000 |
| 58.6 | Eg | 0.6907 | 8.041935 8.117635 5.873968 0.007965 -0.014290 0.065513 | 8.045134 8.119214 5.873412 -0.008564 0.015692 0.063350 |
| 58.6 | Eg | 0.6907 | 8.043655 8.116095 5.873657 -0.014487 -0.007959 0.066767 | 8.039632 8.120213 5.873653 0.014559 0.008064 0.064167 |
| 76.9 | A1g | 0.4896 | 8.081192 8.081192 5.884068 0.000000 0.000000 0.000000 | 8.078036 8.078036 5.864365 0.000000 0.000000 0.000000 |
| 145.2 | Eg | 0.4793 | 8.059125 8.090732 5.870230 -0.001291 -0.000842 0.057597 | 8.018010 8.136379 5.870403 -0.001549 -0.000525 0.073759 |
| 145.2 | Eg | 0.4793 | 8.029512 8.121029 5.870457 0.001229 0.001187 0.042941 | 8.045343 8.108471 5.870491 0.000942 0.001517 0.086514 |
| 158.4 | A1g | 0.4706 | 8.096641 8.096641 5.944656 0.000000 0.000000 0.000000 | 8.064046 8.064046 5.811323 0.000000 0.000000 0.000000 |
| 233.1 | A1g | 0.4525 | 8.039174 8.039174 5.809749 0.000000 0.000000 0.000000 | 8.125536 8.125536 5.952923 0.000000 0.000000 0.000000 |
| 263.0 | Eg | 0.4739 | 8.097888 8.058711 5.871801 -0.007163 -0.000033 0.060904 | 7.994106 8.206979 5.871344 0.005876 0.000808 0.072030 |
| 263.0 | Eg | 0.4739 | 8.065697 8.164412 5.870776 0.000737 -0.006108 0.144807 | 8.047973 8.089561 5.872067 0.000035 0.007053 -0.007870 |

The mean of a mode's two senses misses the relaxed cell's ε∞ by up to 0.068, mostly because these runs sample the k-points differently. What the two senses share cancels in their difference.

So the Raman tensors, in Å²/√amu, are as follows, with one for each partner of a degenerate mode.

| cm⁻¹ | Symmetry | xx | yy | zz | yz | xz | xy |
| --- | --- | --- | --- | --- | --- | --- | --- |
| 39.0 | Eg | -0.011 | 0.011 | 0.000 | 0.000 | 0.000 | -0.022 |
| 39.0 | Eg | 0.022 | -0.022 | 0.000 | 0.000 | 0.000 | -0.011 |
| 57.0 | A1g | 0.102 | 0.102 | -0.135 | 0.000 | 0.000 | 0.000 |
| 58.6 | Eg | -0.021 | 0.021 | 0.000 | 0.199 | -0.358 | 0.038 |
| 58.6 | Eg | 0.038 | -0.038 | 0.000 | -0.358 | -0.199 | 0.021 |
| 76.9 | A1g | 0.054 | 0.054 | 0.338 | 0.000 | 0.000 | 0.000 |
| 145.2 | Eg | 0.762 | -0.762 | 0.000 | 0.005 | -0.002 | -0.264 |
| 145.2 | Eg | -0.264 | 0.264 | 0.000 | -0.002 | -0.005 | -0.762 |
| 158.4 | A1g | 0.581 | 0.581 | 2.379 | 0.000 | 0.000 | 0.000 |
| 233.1 | A1g | -1.602 | -1.602 | -2.656 | 0.000 | 0.000 | 0.000 |
| 263.0 | Eg | 2.469 | -2.469 | 0.000 | -0.232 | -0.014 | 0.147 |
| 263.0 | Eg | -0.147 | 0.147 | 0.000 | 0.014 | -0.232 | 2.469 |

#### The lines of a powder

A powder sees only a tensor's mean a and its anisotropy γ, summed in squares over any partners. The activity, here for each primitive cell, is 45a² + 7γ², and the depolarisation ratio is 3γ²/(45a² + 4γ²), which is 0.75 unless the mode keeps the whole symmetry. For the strongest line, at 263 cm⁻¹ (Eg), a² = 0.0000 and γ² = 37.0364 Å⁴/amu, so 45a² + 7γ² = 259.25. A line's area is the activity times (ν₀ − ν)⁴ (n + 1)/ν, where ν₀ is the laser's 18,797 cm⁻¹ and n is the mode's occupation, here 0.395 at 300 K. As the share of the light that is sent straight back, this line's is 449 × 10⁻⁹ per cm and steradian.

| cm⁻¹ | Symmetry | a² | γ² | Activity (Å⁴/amu) | Depolarisation | Area (strongest = 100) | Kinetic energy and motion |
| --- | --- | --- | --- | --- | --- | --- | --- |
| 39.0 | Eg | 0 | 0.0038 | 0.0263 | 0.75 | 0.3 | Zn 48%, Se 26%, As 25% |
| 57.0 | A1g | 0.0005 | 0.0562 | 0.417 | 0.68 | 2.3 | Zn 64%, Se 19%, As 17% |
| 58.6 | Eg | 0 | 1.02 | 7.13 | 0.75 | 37.7 | Zn 48%, As 27%, Se 25% |
| 76.9 | A1g | 0.0221 | 0.0805 | 1.56 | 0.18 | 5.0 | Zn 74%, As 15% |
| 145.2 | Eg | 0 | 3.91 | 27.3 | 0.75 | 28.0 | Zn 51%, Se 49%; stretches Zn–Se |
| 158.4 | A1g | 1.39 | 3.23 | 85.3 | 0.13 | 75.3 | Se 64%, As 32% |
| 233.1 | A1g | 3.82 | 1.11 | 180 | 0.02 | 83.8 | Zn 58%, As 36%; stretches Zn–As |
| 263.0 | Eg | 0 | 37.0 | 259 | 0.75 | 100.0 | Zn 52%, As 48%; stretches Zn–As |

The Raman tensors are static ones, which hold for a laser well below the crystal's electronic transitions. On its k-mesh, r²SCAN+rVV10 gives 0.85 eV for both the gap and the smallest direct gap. The r²SCAN run for the field gives a gap of 0.89 eV on its own mesh. HSE06 gives 1.25 eV, on the mesh of its run in a field. The laser's 2.33 eV is above every gap calculated here, so the crystal is likely to absorb the light and scatter it resonantly.

These gaps are only a guide to where absorption starts, since semilocal functionals tend to make gaps too small, a k-mesh can miss the band edges, and excitons are left out. The modes' frequencies and symmetries don't depend on the laser, but the strengths are those of scattering far from resonance, and a spectrum measured with this laser may have different ones.

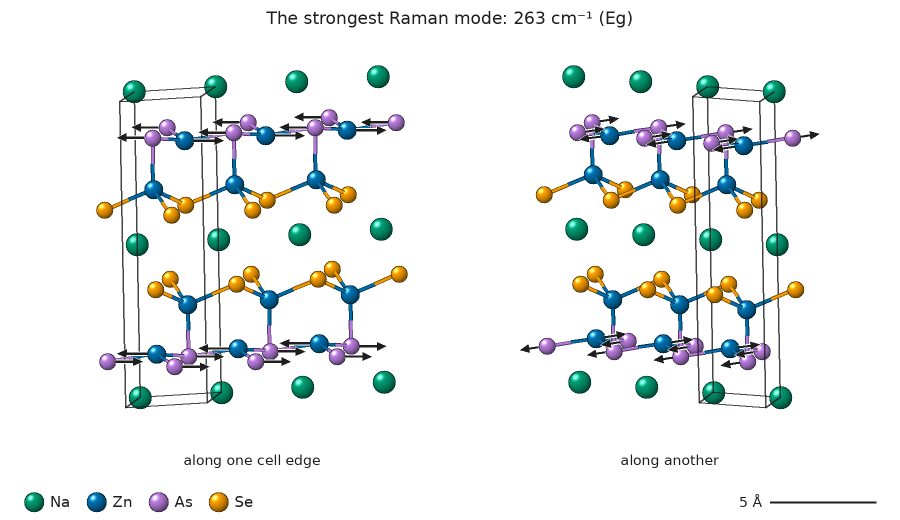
The strongest Raman mode of ordering S4 (P-3m1), at 263 cm⁻¹ (Eg). Its kinetic energy and motion: Zn 52%, As 48%; stretches Zn–As. One of its partners is drawn. The arrows give the atoms' displacements, much enlarged and seen along two edges of the cell. Those under 15% of the largest are left out.

With each line a Lorentzian of 6 cm⁻¹, an assumed width, the spectrum's peaks are as follows, in % of the tallest.

| cm⁻¹ | Height |
| --- | --- |
| 58 | 39.4 |
| 77 | 6.2 |
| 145 | 31.6 |
| 158 | 76.1 |
| 233 | 84.0 |
| 263 | 100.0 |

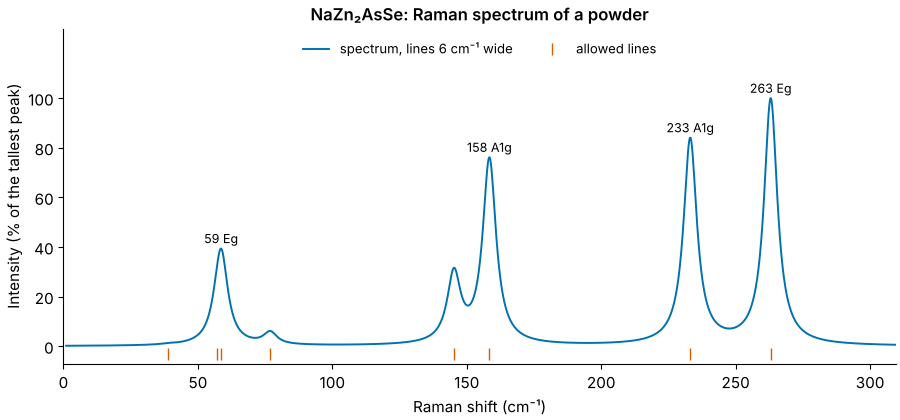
The Stokes Raman spectrum of a powder of ordering S4 (P-3m1), for a laser at 532 nm and 300 K, with resonance left out, with an assumed width of 6 cm⁻¹. The ticks mark every real line that symmetry allows.

#### Error bars

Strong modes were repeated from a mesh of 10×10×3, which returned:

| cm⁻¹ | Symmetry | Q | At +Q | At −Q |
| --- | --- | --- | --- | --- |
| 263.0 | Eg | 0.4739 | 8.127156 8.137954 5.870093 0.000687 -0.006983 0.085129 | 8.133697 8.120933 5.869806 0.000067 0.006311 -0.077225 |
| 145.2 | Eg | 0.4793 | 8.134364 8.093592 5.869077 -0.001382 -0.001010 -0.003454 | 8.089259 8.138090 5.869470 -0.001533 -0.001199 0.011972 |

Of its k-points, the first of these modes' main run printed:

```
solved inside a basis spanned on kpoints, on 12×12×4 k-points, which do not settle them: ε∞ is read to err by 3.2e-1, Z* by 1.6e-1 e
```

Of its k-points, its repeat printed:

```
solved inside a basis spanned on kpoints, on 20×20×6 k-points, taken by the longest dipole's decay: ε∞ is read to err by 4.5e-2, Z* by 1.4e-1 e
```

For the mode at 263 cm⁻¹ (Eg), the tensor above, which is averaged over the symmetry, has a summed square of 12.35 Å⁴/amu. Times (8πQ/V)², with V = 211.01 Å³, that is 0.03933 for the change in ε∞. The repeat gives 0.0534, which differs by 36%, rounded up. For the mode at 145 cm⁻¹ (Eg), the tensor above, which is averaged over the symmetry, has a summed square of 1.302 Å⁴/amu. Times (8πQ/V)², with V = 211.01 Å³, that is 0.004241 for the change in ε∞. The repeat gives 0.004491, which differs by 6%, rounded up. So the strengths aren't converged with the k-points, and may be off by more than this. The order of the strongest lines isn't certain.

The error bars are numerical, and rounded up. They leave out the functional's own error, which is usually the larger, and all effects of temperature.

### Ordering S2 (P3m1)

#### The Raman tensors

A vibration scatters light if it changes the polarisability. The modes are from r²SCAN+rVV10. Third-order perturbation theory in r²SCAN, in our DFT code, gives how a shift of each atom changes the cell's polarisability. It bounds its own error by the change between its k-meshes and by a sum rule.

It returned these slopes of the polarisability in Å², for a shift of each atom along each axis, and 0.476 Å² as the bound on any one's error. They were then made to sum to zero over the atoms, and averaged over the symmetry.

| Atom | Shift | xx | yy | zz | yz | xz | xy |
| --- | --- | --- | --- | --- | --- | --- | --- |
| Na1 | x | 0.0000 | 0.0000 | 0.0000 | 0.0000 | 0.2392 | 0.0076 |
| Na1 | y | 0.0076 | -0.0076 | 0.0000 | 0.2392 | 0.0000 | 0.0000 |
| Na1 | z | -0.8553 | -0.8553 | -0.5456 | 0.0000 | 0.0000 | 0.0000 |
| Zn1 | x | 0.0000 | 0.0000 | 0.0000 | 0.0000 | 1.0895 | 3.2913 |
| Zn1 | y | 3.2913 | -3.2913 | 0.0000 | 1.0895 | 0.0000 | 0.0000 |
| Zn1 | z | 6.7107 | 6.7107 | 8.5620 | 0.0000 | 0.0000 | 0.0000 |
| Zn2 | x | 0.0000 | 0.0000 | 0.0000 | 0.0000 | -0.2440 | 11.2723 |
| Zn2 | y | 11.2723 | -11.2723 | 0.0000 | -0.2440 | 0.0000 | 0.0000 |
| Zn2 | z | 1.3162 | 1.3162 | -1.7286 | 0.0000 | 0.0000 | 0.0000 |
| As1 | x | 0.0000 | 0.0000 | 0.0000 | 0.0000 | -2.1331 | -11.6416 |
| As1 | y | -11.6416 | 11.6416 | 0.0000 | -2.1331 | 0.0000 | 0.0000 |
| As1 | z | -7.3315 | -7.3315 | -15.7878 | 0.0000 | 0.0000 | 0.0000 |
| Se1 | x | 0.0000 | 0.0000 | 0.0000 | 0.0000 | 1.0484 | -2.9296 |
| Se1 | y | -2.9296 | 2.9296 | 0.0000 | 1.0484 | 0.0000 | 0.0000 |
| Se1 | z | 0.1599 | 0.1599 | 9.5000 | 0.0000 | 0.0000 | 0.0000 |

Summing over the atoms with a mode's eigenvector, over the roots of the masses, gives its Raman tensor, in Å²/√amu. A degenerate mode has one for each partner.

| cm⁻¹ | Symmetry | xx | yy | zz | yz | xz | xy |
| --- | --- | --- | --- | --- | --- | --- | --- |
| 58.1 | E | 0.036 | -0.036 | 0.000 | 0.239 | 0.115 | 0.017 |
| 58.1 | E | -0.017 | 0.017 | 0.000 | -0.115 | 0.239 | 0.036 |
| 63.5 | A1 | -0.108 | -0.108 | 0.314 | 0.000 | 0.000 | 0.000 |
| 128.5 | E | 0.235 | -0.235 | 0.000 | -0.047 | 0.002 | -0.012 |
| 128.5 | E | -0.012 | 0.012 | 0.000 | 0.002 | 0.047 | -0.235 |
| 147.1 | E | -0.489 | 0.489 | 0.000 | -0.035 | 0.010 | 0.139 |
| 147.1 | E | -0.139 | 0.139 | 0.000 | -0.010 | -0.035 | -0.489 |
| 150.2 | A1 | 0.160 | 0.160 | 1.249 | 0.000 | 0.000 | 0.000 |
| 176.0 | A1 | 0.237 | 0.237 | 1.000 | 0.000 | 0.000 | 0.000 |
| 221.0 | A1 | -1.171 | -1.171 | -1.729 | 0.000 | 0.000 | 0.000 |
| 263.2 | E | 0.296 | -0.296 | 0.000 | 0.023 | -0.148 | -1.904 |
| 263.2 | E | 1.904 | -1.904 | 0.000 | 0.148 | 0.023 | 0.296 |

#### The lines of a powder

A powder sees only a tensor's mean a and its anisotropy γ, summed in squares over any partners. The activity, here for each primitive cell, is 45a² + 7γ², and the depolarisation ratio is 3γ²/(45a² + 4γ²), which is 0.75 unless the mode keeps the whole symmetry. For the strongest line, at 263 cm⁻¹ (E), a² = 0.0000 and γ² = 22.3993 Å⁴/amu, so 45a² + 7γ² = 156.80. A line's area is the activity times (ν₀ − ν)⁴ (n + 1)/ν, where ν₀ is the laser's 18,797 cm⁻¹ and n is the mode's occupation, here 0.395 at 300 K. These modes include polar ones. Light that is sent straight back makes a wave along its own path, whose field mixes those modes and moves some of their scattering to other frequencies. So the waves were found for 300 directions, and each one's scattering was shared among the modes that it is made of, with a weight of 1/(1 + (Δ/15 cm⁻¹)⁴) for its distance Δ from each. That usually lowers a polar line's activity, and mixing can raise it. The depolarisation ratios are those of the plain tensors. For this line the activity that is seen becomes 123.86. As the share of the light that is sent straight back, this line's is 428 × 10⁻⁹ per cm and steradian.

| cm⁻¹ | Symmetry | a² | γ² | Activity (Å⁴/amu) | Activity seen | Depolarisation | Area (strongest = 100) | Kinetic energy and motion |
| --- | --- | --- | --- | --- | --- | --- | --- | --- |
| 58.1 | E | 0 | 0.432 | 3.02 | 3.02 | 0.75 | 34.0 | Zn 48%, As 26%, Se 26% |
| 63.5 | A1 | 0.0011 | 0.178 | 1.30 | 1.29 | 0.70 | 12.3 | Zn 84% |
| 128.5 | E | 0 | 0.347 | 2.43 | 2.93 | 0.75 | 7.8 | Na 81%, Zn 16% |
| 147.1 | E | 0 | 1.56 | 10.9 | 9.79 | 0.75 | 20.5 | Se 47%, Zn 42%; stretches Zn–Se |
| 150.2 | A1 | 0.274 | 1.19 | 20.6 | 18.5 | 0.21 | 37.5 | Se 62% |
| 176.0 | A1 | 0.241 | 0.582 | 14.9 | 7.70 | 0.13 | 11.9 | Na 71%, As 23% |
| 221.0 | A1 | 1.84 | 0.312 | 85.1 | 79.3 | 0.01 | 84.4 | Zn 61%, As 30%; stretches Zn–As |
| 263.2 | E | 0 | 22.4 | 157 | 124 | 0.75 | 100.0 | Zn 52%, As 48%; stretches Zn–As |

The Raman tensors are static ones, which hold for a laser well below the crystal's electronic transitions. On its k-mesh, r²SCAN+rVV10 gives 0.83 eV for both the gap and the smallest direct gap. The r²SCAN run for the field gives a gap of 0.87 eV on its own mesh. HSE06 gives 1.25 eV, on the mesh of its run in a field. The laser's 2.33 eV is above every gap calculated here, so the crystal is likely to absorb the light and scatter it resonantly.

These gaps are only a guide to where absorption starts, since semilocal functionals tend to make gaps too small, a k-mesh can miss the band edges, and excitons are left out. The modes' frequencies and symmetries don't depend on the laser, but the strengths are those of scattering far from resonance, and a spectrum measured with this laser may have different ones.

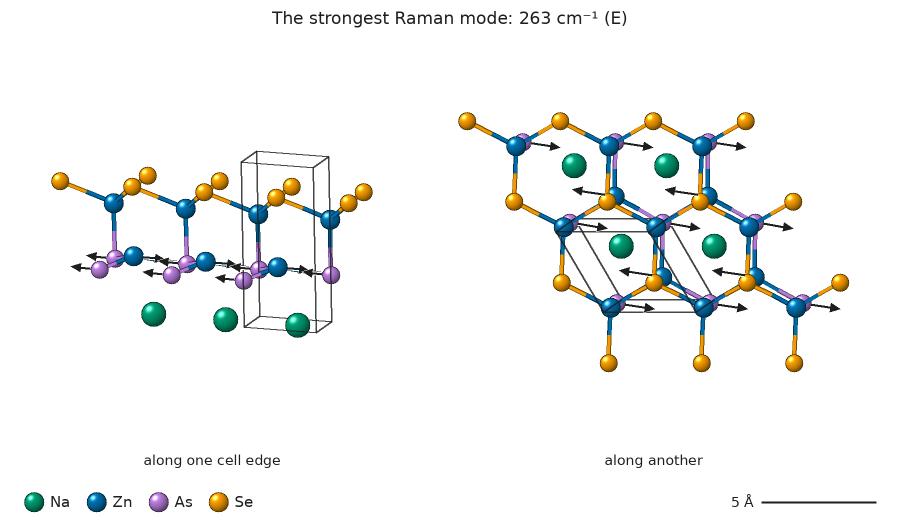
The strongest Raman mode of ordering S2 (P3m1), at 263 cm⁻¹ (E). Its kinetic energy and motion: Zn 52%, As 48%; stretches Zn–As. One of its partners is drawn. The arrows give the atoms' displacements, much enlarged and seen along two edges of the cell. Those under 15% of the largest are left out.

With each line a Lorentzian of 6 cm⁻¹, an assumed width, the spectrum's peaks are as follows, in % of the tallest.

| cm⁻¹ | Height |
| --- | --- |
| 58 | 37.0 |
| 128 | 9.2 |
| 150 | 48.4 |
| 176 | 13.1 |
| 221 | 84.7 |
| 263 | 100.0 |

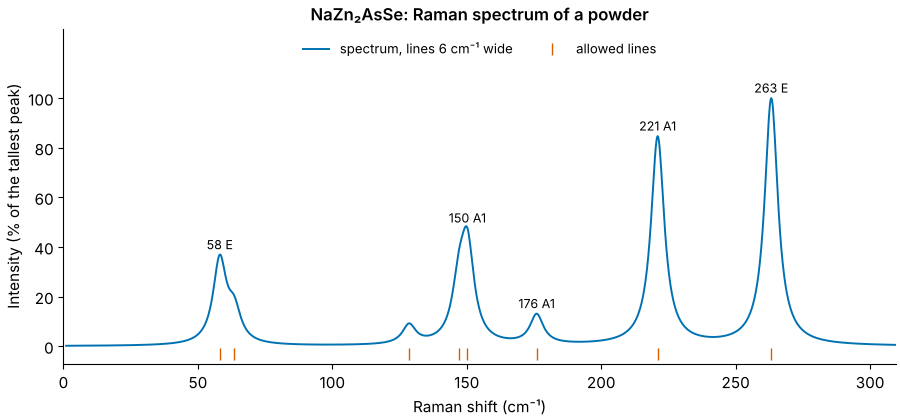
The Stokes Raman spectrum of a powder of ordering S2 (P3m1), for a laser at 532 nm and 300 K, with resonance left out, with an assumed width of 6 cm⁻¹. The ticks mark every real line that symmetry allows.

#### Error bars

The program's bound of 0.476 Å² is 3% of the largest slope, 15.8 Å². An area goes as a slope's square, so the strongest lines' areas are within about 7%, and weak lines' less well.

The error bars are numerical, and rounded up. They leave out the functional's own error, which is usually the larger, and all effects of temperature.

### Ordering F1-1 (C2/m)

#### The Raman tensors

A vibration scatters light if it changes the polarisability. The modes are from r²SCAN+rVV10. Each allowed mode was frozen in, by 0.03 Å for the atom that moves most and in both senses, and ε∞ was calculated for both in r²SCAN, in our DFT code, on a mesh of 6×3×2 k-points. That was only the starting mesh: at a gap of 1.44 eV our DFT code was left to choose the final one, which needn't settle ε∞ itself, and a finer start needn't end on a finer mesh. The slope of the polarisability is V/4π times that of ε∞, and was averaged over the symmetry. This took the place of third-order perturbation theory, whose bound on its own error was 434% of the largest entry, and so over the 25% that is accepted.

Our DFT code returned these values of ε∞, as xx, yy, zz, yz, xz and xy, with the normal coordinate Q in Å √amu:

| cm⁻¹ | Symmetry | Q | At +Q | At −Q |
| --- | --- | --- | --- | --- |
| 44.8 | Ag | 0.6644 | 6.307840 8.068628 7.715990 0.000000 -0.845181 0.000000 | 6.296646 8.059368 7.707353 0.000000 -0.846728 0.000000 |
| 48.2 | Bg | 0.8192 | 6.302028 8.065101 7.713166 0.001458 -0.847238 0.003689 | 6.302016 8.065005 7.712972 -0.000192 -0.847171 -0.002375 |
| 54.9 | Ag | 0.5757 | 6.299061 8.063018 7.711675 0.000000 -0.850120 0.000000 | 6.305288 8.064923 7.711338 0.000000 -0.842386 0.000000 |
| 55.4 | Bg | 0.6888 | 6.302129 8.065278 7.713377 0.000564 -0.847307 -0.002441 | 6.301986 8.065274 7.713252 0.000787 -0.847230 0.003766 |
| 58.6 | Bg | 0.8046 | 6.303192 8.066271 7.711350 -0.006293 -0.846198 -0.014588 | 6.302869 8.066216 7.711234 0.007464 -0.846165 0.015959 |
| 59.4 | Ag | 0.9048 | 6.290708 8.065101 7.725291 0.000000 -0.834612 0.000000 | 6.316474 8.064148 7.701964 0.000000 -0.857781 0.000000 |
| 67.3 | Ag | 0.7026 | 6.298777 8.066507 7.717783 0.000000 -0.841977 0.000000 | 6.305227 8.062367 7.707137 0.000000 -0.849089 0.000000 |
| 71.2 | Ag | 0.6198 | 6.306875 8.069076 7.718426 0.000000 -0.843244 0.000000 | 6.295837 8.059070 7.704372 0.000000 -0.848949 0.000000 |
| 76.5 | Bg | 0.7907 | 6.303489 8.066971 7.713270 -0.003559 -0.846886 0.007118 | 6.303286 8.066831 7.713335 0.004844 -0.846982 -0.005740 |
| 87.9 | Ag | 0.6961 | 6.307387 8.069251 7.716669 0.000000 -0.854175 0.000000 | 6.299335 8.061254 7.709721 0.000000 -0.839671 0.000000 |
| 114.6 | Ag | 0.6227 | 6.302405 8.075971 7.707059 0.000000 -0.845452 0.000000 | 6.302530 8.053202 7.719173 0.000000 -0.848000 0.000000 |
| 125.8 | Bg | 0.2469 | 6.301109 8.063377 7.710711 -0.004016 -0.846291 0.003347 | 6.301072 8.063479 7.710581 0.005304 -0.846251 -0.001961 |
| 126.4 | Bg | 0.2155 | 6.301076 8.063503 7.710717 0.003120 -0.846267 -0.000436 | 6.301101 8.063543 7.710598 -0.001798 -0.846257 0.001846 |
| 133.1 | Ag | 0.3046 | 6.297708 8.061699 7.711034 0.000000 -0.847110 0.000000 | 6.304570 8.064822 7.709962 0.000000 -0.845643 0.000000 |
| 136.3 | Ag | 0.5005 | 6.301959 8.067723 7.708025 0.000000 -0.845387 0.000000 | 6.301600 8.060238 7.715037 0.000000 -0.848000 0.000000 |
| 141.7 | Ag | 0.3406 | 6.294202 8.058246 7.701661 0.000000 -0.850729 0.000000 | 6.308967 8.069045 7.719239 0.000000 -0.841653 0.000000 |
| 151.0 | Bg | 0.4201 | 6.300244 8.062488 7.710761 -0.009603 -0.846089 0.008928 | 6.300244 8.062532 7.710731 0.010867 -0.846008 -0.007571 |
| 153.8 | Ag | 0.3951 | 6.322737 8.061856 7.718902 0.000000 -0.837884 0.000000 | 6.281443 8.064819 7.702428 0.000000 -0.854150 0.000000 |
| 156.6 | Ag | 0.2853 | 6.306652 8.062216 7.706761 0.000000 -0.847792 0.000000 | 6.295803 8.064129 7.714275 0.000000 -0.844936 0.000000 |
| 156.8 | Bg | 0.5312 | 6.299970 8.062050 7.710426 -0.008876 -0.845459 0.005877 | 6.300028 8.062022 7.710415 0.010200 -0.845596 -0.004520 |
| 161.9 | Ag | 0.3513 | 6.293482 8.069187 7.712286 0.000000 -0.854892 0.000000 | 6.309859 8.057464 7.709172 0.000000 -0.837501 0.000000 |
| 179.6 | Ag | 0.3574 | 6.312545 8.060024 7.696709 0.000000 -0.843789 0.000000 | 6.290455 8.066401 7.725633 0.000000 -0.849252 0.000000 |
| 187.2 | Ag | 0.6248 | 6.349596 8.096402 7.740601 0.000000 -0.824202 0.000000 | 6.254904 8.032603 7.682866 0.000000 -0.868279 0.000000 |
| 202.7 | Ag | 0.5541 | 6.316193 8.086490 7.746545 0.000000 -0.856593 0.000000 | 6.288652 8.043929 7.681097 0.000000 -0.839586 0.000000 |
| 208.0 | Ag | 0.7324 | 6.258192 8.035693 7.686644 0.000000 -0.860968 0.000000 | 6.354274 8.102992 7.747577 0.000000 -0.836714 0.000000 |
| 218.6 | Ag | 0.6187 | 6.310026 8.069643 7.710912 0.000000 -0.835120 0.000000 | 6.298493 8.060779 7.717117 0.000000 -0.859770 0.000000 |
| 235.5 | Ag | 0.5541 | 6.336736 8.125076 7.774253 0.000000 -0.857698 0.000000 | 6.272117 8.012016 7.661158 0.000000 -0.840755 0.000000 |
| 246.8 | Bg | 0.4969 | 6.301234 8.068502 7.712481 -0.018689 -0.847296 0.014946 | 6.301281 8.068522 7.712653 0.019970 -0.847284 -0.013583 |
| 247.0 | Ag | 0.5447 | 6.309014 8.037363 7.737235 0.000000 -0.856388 0.000000 | 6.302533 8.103671 7.708609 0.000000 -0.844299 0.000000 |
| 254.4 | Bg | 0.4926 | 6.301797 8.068600 7.712646 -0.018102 -0.847264 0.015218 | 6.301519 8.068392 7.712844 0.019445 -0.847085 -0.013829 |

The mean of a mode's two senses misses the relaxed cell's ε∞ by up to 0.168, mostly because these runs sample the k-points differently. What the two senses share cancels in their difference.

So the Raman tensors, in Å²/√amu, are as follows, with one for each partner of a degenerate mode.

| cm⁻¹ | Symmetry | xx | yy | zz | yz | xz | xy |
| --- | --- | --- | --- | --- | --- | --- | --- |
| 44.8 | Ag | 0.281 | 0.233 | 0.217 | 0.000 | 0.039 | 0.000 |
| 48.2 | Bg | 0.000 | 0.000 | 0.000 | 0.034 | 0.000 | 0.124 |
| 54.9 | Ag | -0.181 | -0.055 | 0.010 | 0.000 | -0.224 | 0.000 |
| 55.4 | Bg | 0.000 | 0.000 | 0.000 | -0.005 | 0.000 | -0.150 |
| 58.6 | Bg | 0.000 | 0.000 | 0.000 | -0.285 | 0.000 | -0.634 |
| 59.4 | Ag | -0.475 | 0.018 | 0.430 | 0.000 | 0.427 | 0.000 |
| 67.3 | Ag | -0.153 | 0.098 | 0.253 | 0.000 | 0.169 | 0.000 |
| 71.2 | Ag | 0.297 | 0.269 | 0.378 | 0.000 | 0.154 | 0.000 |
| 76.5 | Bg | 0.000 | 0.000 | 0.000 | -0.177 | 0.000 | 0.271 |
| 87.9 | Ag | 0.193 | 0.192 | 0.167 | 0.000 | -0.348 | 0.000 |
| 114.6 | Ag | -0.003 | 0.610 | -0.325 | 0.000 | 0.068 | 0.000 |
| 125.8 | Bg | 0.000 | 0.000 | 0.000 | -0.630 | 0.000 | 0.359 |
| 126.4 | Bg | 0.000 | 0.000 | 0.000 | 0.381 | 0.000 | -0.177 |
| 133.1 | Ag | -0.376 | -0.171 | 0.059 | 0.000 | -0.080 | 0.000 |
| 136.3 | Ag | 0.012 | 0.250 | -0.234 | 0.000 | 0.087 | 0.000 |
| 141.7 | Ag | -0.724 | -0.529 | -0.861 | 0.000 | -0.445 | 0.000 |
| 151.0 | Bg | 0.000 | 0.000 | 0.000 | -0.813 | 0.000 | 0.656 |
| 153.8 | Ag | 1.745 | -0.125 | 0.696 | 0.000 | 0.687 | 0.000 |
| 156.6 | Ag | 0.635 | -0.112 | -0.440 | 0.000 | -0.167 | 0.000 |
| 156.8 | Bg | 0.000 | 0.000 | 0.000 | -0.599 | 0.000 | 0.327 |
| 161.9 | Ag | -0.778 | 0.557 | 0.148 | 0.000 | -0.826 | 0.000 |
| 179.6 | Ag | 1.032 | -0.298 | -1.351 | 0.000 | 0.255 | 0.000 |
| 187.2 | Ag | 2.530 | 1.704 | 1.542 | 0.000 | 1.177 | 0.000 |
| 202.7 | Ag | 0.830 | 1.282 | 1.972 | 0.000 | -0.512 | 0.000 |
| 208.0 | Ag | -2.190 | -1.534 | -1.389 | 0.000 | -0.553 | 0.000 |
| 218.6 | Ag | 0.311 | 0.239 | -0.167 | 0.000 | 0.665 | 0.000 |
| 235.5 | Ag | 1.947 | 3.406 | 3.407 | 0.000 | -0.510 | 0.000 |
| 246.8 | Bg | 0.000 | 0.000 | 0.000 | -1.299 | 0.000 | 0.958 |
| 247.0 | Ag | 0.199 | -2.032 | 0.877 | 0.000 | -0.370 | 0.000 |
| 254.4 | Bg | 0.000 | 0.000 | 0.000 | -1.272 | 0.000 | 0.984 |

#### The lines of a powder

A powder sees only a tensor's mean a and its anisotropy γ, summed in squares over any partners. The activity, here for each primitive cell, is 45a² + 7γ², and the depolarisation ratio is 3γ²/(45a² + 4γ²), which is 0.75 unless the mode keeps the whole symmetry. For the strongest line, at 236 cm⁻¹ (Ag), a² = 8.5244 and γ² = 2.9122 Å⁴/amu, so 45a² + 7γ² = 403.98. A line's area is the activity times (ν₀ − ν)⁴ (n + 1)/ν, where ν₀ is the laser's 18,797 cm⁻¹ and n is the mode's occupation, here 0.478 at 300 K. As the share of the light that is sent straight back, this line's is 419 × 10⁻⁹ per cm and steradian.

| cm⁻¹ | Symmetry | a² | γ² | Activity (Å⁴/amu) | Depolarisation | Area (strongest = 100) | Kinetic energy and motion |
| --- | --- | --- | --- | --- | --- | --- | --- |
| 44.8 | Ag | 0.0594 | 0.0079 | 2.73 | 0.01 | 12.9 | Zn 53%, As 22%, Se 18% |
| 48.2 | Bg | 0 | 0.0492 | 0.344 | 0.75 | 1.4 | Zn 50%, As 25%, Se 20% |
| 54.9 | Ag | 0.0057 | 0.179 | 1.51 | 0.55 | 4.9 | Zn 83% |
| 55.4 | Bg | 0 | 0.0680 | 0.476 | 0.75 | 1.5 | Zn 56%, Se 21%, As 19% |
| 58.6 | Bg | 0 | 1.45 | 10.1 | 0.75 | 28.9 | Zn 48%, Se 26%, As 26% |
| 59.4 | Ag | 0.0001 | 1.16 | 8.16 | 0.75 | 22.7 | Zn 46%, As 27%, Se 25% |
| 67.3 | Ag | 0.0044 | 0.212 | 1.68 | 0.61 | 3.7 | Se 40%, Zn 36%, As 19% |
| 71.2 | Ag | 0.0993 | 0.0804 | 5.03 | 0.05 | 10.0 | Zn 68%, Se 19% |
| 76.5 | Bg | 0 | 0.315 | 2.21 | 0.75 | 3.8 | Zn 54%, As 26%, Se 20% |
| 87.9 | Ag | 0.0338 | 0.364 | 4.07 | 0.37 | 5.5 | Zn 48%, Se 27%, As 19% |
| 114.6 | Ag | 0.0089 | 0.691 | 5.24 | 0.66 | 4.4 | Zn 67%, As 16% |
| 125.8 | Bg | 0 | 1.58 | 11.0 | 0.75 | 7.8 | Na 68%, Zn 21% |
| 126.4 | Bg | 0 | 0.529 | 3.70 | 0.75 | 2.6 | Na 89% |
| 133.1 | Ag | 0.0265 | 0.161 | 2.32 | 0.26 | 1.5 | Na 77%, Se 15% |
| 136.3 | Ag | 0.0001 | 0.198 | 1.39 | 0.75 | 0.9 | Zn 63%, Na 22% |
| 141.7 | Ag | 0.497 | 0.677 | 27.1 | 0.08 | 15.6 | Na 53%, Se 30% |
| 151.0 | Bg | 0 | 3.27 | 22.9 | 0.75 | 11.8 | Se 48%, Zn 28%, Na 24%; stretches Zn–Se |
| 153.8 | Ag | 0.596 | 4.05 | 55.2 | 0.28 | 27.6 | Se 39%, Na 34%, As 17% |
| 156.6 | Ag | 0.0008 | 0.993 | 6.99 | 0.74 | 3.4 | Na 67%, Se 22% |
| 156.8 | Bg | 0 | 1.40 | 9.79 | 0.75 | 4.7 | Se 53%, Zn 39%; stretches Zn–Se |
| 161.9 | Ag | 0.0006 | 3.45 | 24.2 | 0.75 | 11.1 | Na 43%, Se 21%, As 21% |
| 179.6 | Ag | 0.0423 | 4.47 | 33.2 | 0.68 | 12.8 | Na 48%, As 31%, Zn 16% |
| 187.2 | Ag | 3.71 | 5.00 | 202 | 0.08 | 72.5 | Zn 40%, Se 39%, As 20%; stretches Zn–Se |
| 202.7 | Ag | 1.85 | 1.78 | 95.8 | 0.06 | 30.2 | Se 54%, Zn 38%; stretches Zn–Se |
| 208.0 | Ag | 2.90 | 1.46 | 141 | 0.03 | 42.6 | Zn 41%, As 36%; stretches Zn–As |
| 218.6 | Ag | 0.0163 | 1.53 | 11.4 | 0.67 | 3.2 | Zn 55%, As 40%; stretches Zn–As |
| 235.5 | Ag | 8.52 | 2.91 | 404 | 0.02 | 100.0 | As 53%, Zn 43%; stretches Zn–As |
| 246.8 | Bg | 0 | 7.81 | 54.7 | 0.75 | 12.6 | As 51%, Zn 48%; stretches Zn–As |
| 247.0 | Ag | 0.102 | 7.36 | 56.1 | 0.65 | 12.9 | Zn 52%, As 42%; stretches Zn–As |
| 254.4 | Bg | 0 | 7.76 | 54.3 | 0.75 | 11.9 | As 51%, Zn 49%; stretches Zn–As |

The Raman tensors are static ones, which hold for a laser well below the crystal's electronic transitions. On its k-mesh, r²SCAN+rVV10 gives a gap of 1.44 eV and a smallest direct gap of 1.45 eV. The r²SCAN run for the field gives a gap of 1.48 eV on its own mesh. HSE06 gives 1.82 eV, on the mesh of its run in a field. The laser's 2.33 eV is above every gap calculated here, so the crystal is likely to absorb the light and scatter it resonantly.

These gaps are only a guide to where absorption starts, since semilocal functionals tend to make gaps too small, a k-mesh can miss the band edges, and excitons are left out. The modes' frequencies and symmetries don't depend on the laser, but the strengths are those of scattering far from resonance, and a spectrum measured with this laser may have different ones.

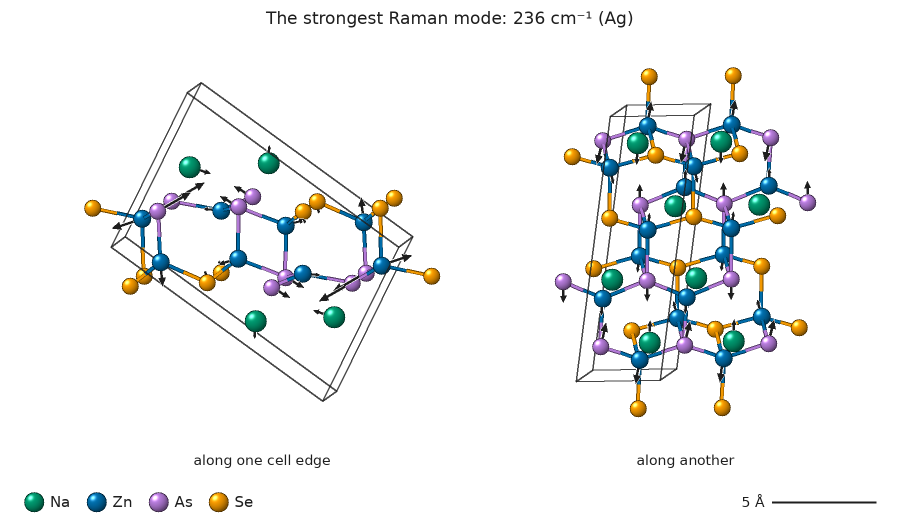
The strongest Raman mode of ordering F1-1 (C2/m), at 236 cm⁻¹ (Ag). Its kinetic energy and motion: As 53%, Zn 43%; stretches Zn–As. The arrows give the atoms' displacements, much enlarged and seen along two edges of the cell. Those under 15% of the largest are left out.

With each line a Lorentzian of 6 cm⁻¹, an assumed width, the spectrum's peaks are as follows, in % of the tallest.

| cm⁻¹ | Height |
| --- | --- |
| 45 | 16.3 |
| 59 | 53.4 |
| 71 | 15.7 |
| 88 | 7.0 |
| 115 | 6.1 |
| 126 | 12.4 |
| 142 | 19.9 |
| 154 | 40.5 |
| 161 | 19.6 |
| 187 | 74.9 |
| 203 | 44.3 |
| 208 | 52.2 |
| 236 | 100.0 |
| 247 | 33.2 |
| 254 | 18.1 |

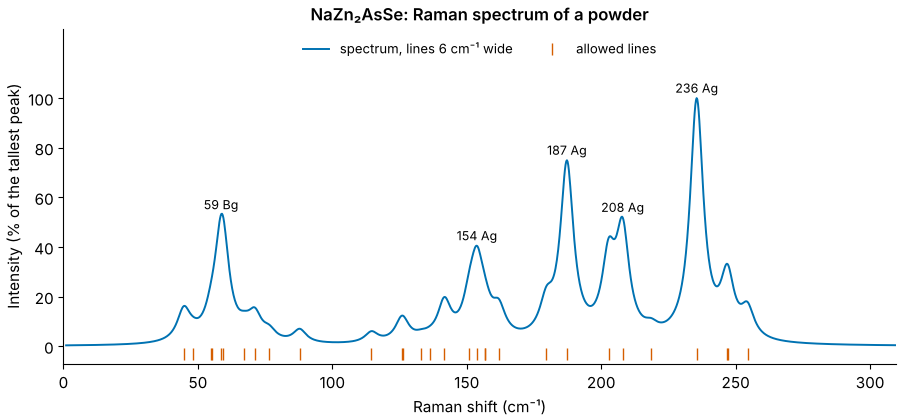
The Stokes Raman spectrum of a powder of ordering F1-1 (C2/m), for a laser at 532 nm and 300 K, with resonance left out, with an assumed width of 6 cm⁻¹. The ticks mark every real line that symmetry allows.

#### Error bars

Strong modes were repeated from a mesh of 9×5×3, which returned:

| cm⁻¹ | Symmetry | Q | At +Q | At −Q |
| --- | --- | --- | --- | --- |
| 235.5 | Ag | 0.5541 | 6.336103 8.308568 7.773141 0.000000 -0.856800 0.000000 | 6.272292 8.157780 7.661510 0.000000 -0.840363 0.000000 |
| 246.8 | Bg | 0.4969 | 6.300978 8.226861 7.712322 -0.021719 -0.846818 0.015433 | 6.300944 8.227166 7.712152 0.021792 -0.846734 -0.015176 |

Of its k-points, the first of these modes' main run printed:

```
solved inside a basis spanned on kpoints, on 10×6×4 k-points, which do not settle them: ε∞ is read to err by 4.1e-1, Z* by 2.0e-1 e
```

Of its k-points, its repeat printed:

```
solved inside a basis spanned on kpoints, on 16×8×6 k-points, which do not settle them: ε∞ is read to err by 7.7e-2, Z* by 1.2e-1 e
```

For the mode at 236 cm⁻¹ (Ag), the tensor above, which is averaged over the symmetry, has a summed square of 27.51 Å⁴/amu. Times (8πQ/V)², with V = 419.52 Å³, that is 0.03032 for the change in ε∞. The repeat gives 0.03981, which differs by 32%, rounded up. For the mode at 247 cm⁻¹ (Bg), the tensor above, which is averaged over the symmetry, has a summed square of 5.209 Å⁴/amu. Times (8πQ/V)², with V = 419.52 Å³, that is 0.004617 for the change in ε∞. The repeat gives 0.00566, which differs by 23%, rounded up. So the strengths aren't converged with the k-points, and may be off by more than this. The order of the strongest lines isn't certain.

The error bars are numerical, and rounded up. They leave out the functional's own error, which is usually the larger, and all effects of temperature.

### The polymorph's average

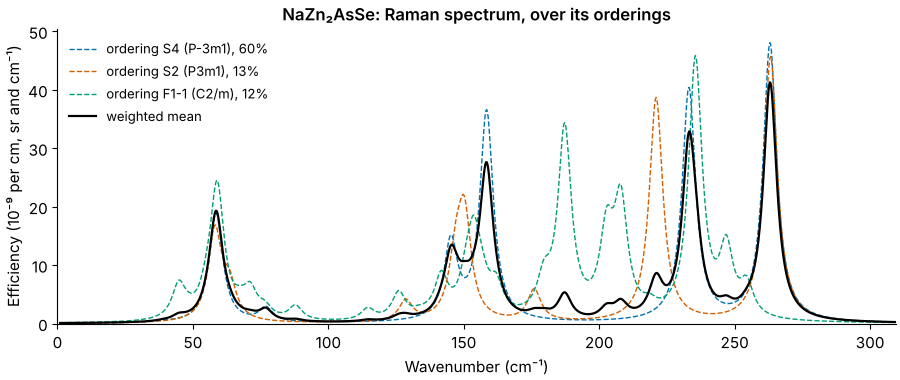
The Raman spectrum of each ordering that was calculated, with the share of the polymorph that it stands for at 300 K, and their mean, weighted by those shares alone. Real disorder would also widen the lines.


```
Our DFT code, r²SCAN, the Raman tensors by third-order perturbation theory: 10 atoms (P-3m1 at rest), 7×7×2 k-points, 500 eV, 140 s on one NVIDIA GB200 GPU
Our DFT code, r²SCAN, ε∞ of a frozen mode: 10 atoms (P-3m1 at rest), 7×7×2 k-points, 500 eV, 44 s (median of 24 runs) on one NVIDIA GB200 GPU
Our DFT code, r²SCAN, ε∞ of a frozen mode, from a finer mesh: 10 atoms (P-3m1 at rest), 10×10×3 k-points, 500 eV, 156 s (median of 4 runs) on one NVIDIA GB200 GPU
Our DFT code, r²SCAN, the Raman tensors by third-order perturbation theory: 5 atoms (P3m1 at rest), 7×7×3 k-points, 500 eV, 41.1 min on 16 CPU threads
Our DFT code, r²SCAN, the Raman tensors by third-order perturbation theory: 20 atoms (C2/m at rest), 6×3×2 k-points, 500 eV, 7.1 min on one NVIDIA GB200 GPU
Our DFT code, r²SCAN, ε∞ of a frozen mode: 20 atoms (C2/m at rest), 6×3×2 k-points, 500 eV, 83 s (median of 60 runs) on one NVIDIA GB200 GPU
Our DFT code, r²SCAN, ε∞ of a frozen mode, from a finer mesh: 20 atoms (C2/m at rest), 9×5×3 k-points, 500 eV, 4.1 min (median of 4 runs) on one NVIDIA GB200 GPU
```

### Limits

The polarisability is the static one. Widths are assumed, and overtones and longitudinal lines are left out.

Further known sources of error: the mesh of k-points or wave vectors.

## The vibrations under pressure: polymorph F1 of NaZn2AsSe

### Ordering S4 (P-3m1)

It stands for 60% of the polymorph at 300 K. Its modes are its own, so what follows isn't averaged with other orderings.

The modes are from r²SCAN+rVV10, in our DFT code.

Pressure shortens bonds and usually raises their frequencies, and a mode that falls instead may point to a coming distortion. The elastic constants and the atoms' shifts under strain, from strained cells, gave the cell and the atoms for a small pressure of each sign. Each of those cells then had its force constants calculated as the relaxed one had, by displacements of 0.015 Å in r²SCAN+rVV10, in our DFT code.

### The squeezed cell

Its vectors, as rows in Å, are:

```
 4.0841   0.0000   0.0000
-2.0420   3.5369   0.0000
 0.0000   0.0000  14.4333
```

It returned this stress in GPa, positive in tension:

```
-0.5213   0.0000   0.0000
 0.0000  -0.5213   0.0000
 0.0000   0.0000  -0.5248
```

So its pressure is +0.5214 GPa from the relaxed cell's 0.0010, at a volume -1.20% from it. The largest force left on an atom is 0.5 meV/Å. Its displaced cells returned these forces in eV/Å, with the shifts in Å:

```
at rest
Na1 0.00000 0.00000 0.00000
Na2 0.00000 0.00000 0.00000
Zn1 0.00000 0.00000 0.00050
Zn2 0.00000 0.00000 -0.00023
Zn3 0.00000 0.00000 0.00023
Zn4 0.00000 0.00000 -0.00050
As1 0.00000 0.00000 0.00004
As2 0.00000 0.00000 -0.00004
Se1 0.00000 0.00000 -0.00052
Se2 0.00000 0.00000 0.00052

Na1 moved by 0.00408 0.00000 0.01443
Na1 -0.00646 0.00000 -0.04592
Na2 0.00000 0.00000 0.00625
Zn1 -0.00001 0.00000 0.00564
Zn2 0.00086 0.00000 0.00921
Zn3 0.00092 0.00000 0.00985
Zn4 -0.00001 0.00000 0.00466
As1 0.00231 0.00001 0.01204
As2 0.00252 -0.00001 0.01227
Se1 -0.00007 0.00000 -0.00753
Se2 -0.00007 0.00000 -0.00647

Na2 moved by 0.00408 0.00000 0.01443
Na1 0.00000 0.00000 0.00625
Na2 -0.00547 0.00000 -0.04111
Zn1 0.00049 0.00000 0.01228
Zn2 -0.00002 0.00000 0.00267
Zn3 -0.00002 0.00000 0.00312
Zn4 0.00048 0.00000 0.01118
As1 -0.00005 0.00000 -0.00670
As2 -0.00005 0.00000 -0.00682
Se1 0.00244 -0.00001 0.00922
Se2 0.00220 0.00001 0.00992

Zn1 moved by 0.00408 0.00000 0.01443
Na1 -0.00001 0.00000 0.00516
Na2 0.00048 0.00000 0.01168
Zn1 -0.01158 -0.00007 -0.11841
Zn2 0.00105 0.00000 -0.00854
Zn3 0.00001 0.00000 0.00269
Zn4 0.00000 0.00000 0.00320
As1 -0.00004 0.00000 0.07487
As2 0.00003 0.00000 -0.00504
Se1 0.00999 0.00007 0.03989
Se2 0.00006 0.00000 -0.00550

Zn1 moved by -0.00408 0.00000 -0.01443
Na1 0.00001 0.00000 -0.00514
Na2 -0.00049 0.00000 -0.01178
Zn1 0.01266 -0.00008 0.11482
Zn2 -0.00098 0.00000 0.00803
Zn3 -0.00001 0.00000 -0.00224
Zn4 0.00000 0.00000 -0.00424
As1 -0.00018 0.00000 -0.07042
As2 -0.00003 0.00000 0.00499
Se1 -0.01091 0.00008 -0.04064
Se2 -0.00006 0.00000 0.00661

Zn2 moved by 0.00408 0.00000 0.01443
Na1 0.00092 0.00000 0.00954
Na2 -0.00002 0.00000 0.00290
Zn1 0.00097 0.00000 -0.00765
Zn2 -0.03767 0.00021 -0.01700
Zn3 0.00001 0.00000 0.00166
Zn4 0.00001 0.00000 0.00197
As1 0.03587 -0.00021 0.00744
As2 0.00001 0.00000 -0.00290
Se1 -0.00013 0.00000 0.00735
Se2 0.00002 0.00000 -0.00330

Zn2 moved by -0.00408 0.00000 -0.01443
Na1 -0.00086 0.00000 -0.00951
Na2 0.00002 0.00000 -0.00289
Zn1 -0.00105 0.00000 0.00892
Zn2 0.03686 0.00020 0.01720
Zn3 -0.00001 0.00000 -0.00119
Zn4 -0.00001 0.00000 -0.00296
As1 -0.03504 -0.00021 -0.00795
As2 -0.00001 0.00000 0.00280
Se1 0.00013 0.00000 -0.00877
Se2 -0.00002 0.00000 0.00436

As1 moved by 0.00408 0.00000 0.01443
Na1 0.00253 -0.00001 0.01228
Na2 -0.00005 0.00000 -0.00676
Zn1 0.00018 0.00000 0.07100
Zn2 0.03503 0.00021 0.00783
Zn3 0.00001 0.00000 -0.00262
Zn4 0.00003 0.00000 -0.00551
As1 -0.03889 -0.00020 -0.10886
As2 0.00000 0.00000 0.00764
Se1 0.00114 0.00000 0.01657
Se2 0.00002 0.00000 0.00844

As1 moved by -0.00408 0.00000 -0.01443
Na1 -0.00231 -0.00001 -0.01204
Na2 0.00005 0.00000 0.00676
Zn1 0.00004 0.00000 -0.07429
Zn2 -0.03587 0.00021 -0.00756
Zn3 -0.00001 0.00000 0.00308
Zn4 -0.00003 0.00000 0.00453
As1 0.03934 -0.00021 0.11252
As2 0.00000 0.00000 -0.00771
Se1 -0.00118 0.00000 -0.01789
Se2 -0.00002 0.00000 -0.00739

Se1 moved by 0.00408 0.00000 0.01443
Na1 -0.00007 0.00000 -0.00700
Na2 0.00221 0.00001 0.00942
Zn1 0.01091 -0.00008 0.04060
Zn2 -0.00015 0.00000 0.00801
Zn3 0.00002 0.00000 -0.00359
Zn4 0.00006 0.00000 -0.00655
As1 0.00116 0.00000 0.01739
As2 0.00002 0.00000 0.00785
Se1 -0.01438 0.00007 -0.07760
Se2 0.00021 0.00000 0.01148

Se1 moved by -0.00408 0.00000 -0.01443
Na1 0.00007 0.00000 0.00701
Na2 -0.00244 0.00001 -0.00973
Zn1 -0.01000 -0.00007 -0.03992
Zn2 0.00012 0.00000 -0.00811
Zn3 -0.00002 0.00000 0.00406
Zn4 -0.00007 0.00000 0.00556
As1 -0.00116 0.00000 -0.01707
As2 -0.00002 0.00000 -0.00798
Se1 0.01374 0.00006 0.07666
Se2 -0.00022 0.00000 -0.01049
```

### The stretched cell

Its vectors, as rows in Å, are:

```
 4.1039   0.0000   0.0000
-2.0519   3.5540   0.0000
 0.0000   0.0000  14.6417
```

It returned this stress in GPa, positive in tension:

```
0.4950  0.0000  0.0000
0.0000  0.4950  0.0000
0.0000  0.0000  0.4911
```

So its pressure is -0.4947 GPa from the relaxed cell's 0.0010, at a volume +1.20% from it. The largest force left on an atom is 0.6 meV/Å. Its displaced cells returned these forces in eV/Å, with the shifts in Å:

```
at rest
Na1 0.00000 0.00000 0.00000
Na2 0.00000 0.00000 0.00000
Zn1 0.00000 0.00000 0.00030
Zn2 0.00000 0.00000 -0.00026
Zn3 0.00000 0.00000 0.00026
Zn4 0.00000 0.00000 -0.00030
As1 0.00000 0.00000 0.00037
As2 0.00000 0.00000 -0.00037
Se1 0.00000 0.00000 -0.00064
Se2 0.00000 0.00000 0.00064

Na1 moved by 0.00405 0.00000 0.01444
Na1 -0.00553 0.00000 -0.04221
Na2 0.00000 0.00000 0.00645
Zn1 -0.00002 0.00000 0.00533
Zn2 0.00082 0.00000 0.00865
Zn3 0.00087 0.00000 0.00933
Zn4 -0.00001 0.00000 0.00475
As1 0.00191 0.00001 0.01113
As2 0.00209 -0.00001 0.01070
Se1 -0.00007 0.00000 -0.00771
Se2 -0.00007 0.00000 -0.00643

Na2 moved by 0.00405 0.00000 0.01444
Na1 0.00000 0.00000 0.00645
Na2 -0.00454 0.00000 -0.03753
Zn1 0.00048 0.00000 0.01188
Zn2 -0.00002 0.00000 0.00252
Zn3 -0.00002 0.00000 0.00302
Zn4 0.00047 0.00000 0.01119
As1 -0.00006 0.00000 -0.00656
As2 -0.00006 0.00000 -0.00733
Se1 0.00197 -0.00001 0.00772
Se2 0.00176 0.00001 0.00866

Zn1 moved by 0.00405 0.00000 0.01444
Na1 -0.00002 0.00000 0.00505
Na2 0.00047 0.00000 0.01149
Zn1 -0.01086 -0.00007 -0.11411
Zn2 0.00093 0.00000 -0.00829
Zn3 0.00001 0.00000 0.00255
Zn4 0.00000 0.00000 0.00341
As1 0.00008 0.00000 0.07140
As2 0.00003 0.00000 -0.00540
Se1 0.00929 0.00007 0.03928
Se2 0.00006 0.00000 -0.00539

Zn1 moved by -0.00405 0.00000 -0.01444
Na1 0.00002 0.00000 -0.00503
Na2 -0.00048 0.00000 -0.01158
Zn1 0.01189 -0.00007 0.11030
Zn2 -0.00088 0.00000 0.00773
Zn3 -0.00001 0.00000 -0.00206
Zn4 0.00000 0.00000 -0.00404
As1 -0.00029 0.00000 -0.06646
As2 -0.00003 0.00000 0.00469
Se1 -0.01016 0.00007 -0.04027
Se2 -0.00006 0.00000 0.00672

Zn2 moved by 0.00405 0.00000 0.01444
Na1 0.00088 0.00000 0.00899
Na2 -0.00002 0.00000 0.00277
Zn1 0.00087 0.00000 -0.00758
Zn2 -0.03631 0.00020 -0.01582
Zn3 0.00001 0.00000 0.00150
Zn4 0.00001 0.00000 0.00200
As1 0.03462 -0.00020 0.00787
As2 0.00001 0.00000 -0.00313
Se1 -0.00009 0.00000 0.00630
Se2 0.00002 0.00000 -0.00291

Zn2 moved by -0.00405 0.00000 -0.01444
Na1 -0.00082 0.00000 -0.00898
Na2 0.00002 0.00000 -0.00277
Zn1 -0.00094 0.00000 0.00844
Zn2 0.03557 0.00019 0.01587
Zn3 -0.00001 0.00000 -0.00099
Zn4 -0.00001 0.00000 -0.00261
As1 -0.03387 -0.00020 -0.00765
As2 -0.00001 0.00000 0.00238
Se1 0.00010 0.00000 -0.00789
Se2 -0.00002 0.00000 0.00420

As1 moved by 0.00405 0.00000 0.01444
Na1 0.00209 -0.00001 0.01103
Na2 -0.00006 0.00000 -0.00695
Zn1 0.00029 0.00000 0.06717
Zn2 0.03387 0.00020 0.00784
Zn3 0.00001 0.00000 -0.00250
Zn4 0.00003 0.00000 -0.00534
As1 -0.03737 -0.00019 -0.10269
As2 0.00000 0.00000 0.00704
Se1 0.00112 0.00000 0.01593
Se2 0.00002 0.00000 0.00847

As1 moved by -0.00405 0.00000 -0.01444
Na1 -0.00191 -0.00001 -0.01080
Na2 0.00006 0.00000 0.00694
Zn1 -0.00008 0.00000 -0.07069
Zn2 -0.03463 0.00020 -0.00769
Zn3 -0.00001 0.00000 0.00301
Zn4 -0.00003 0.00000 0.00475
As1 0.03778 -0.00020 0.10691
As2 0.00000 0.00000 -0.00777
Se1 -0.00116 0.00000 -0.01747
Se2 -0.00002 0.00000 -0.00719

Se1 moved by 0.00405 0.00000 0.01444
Na1 -0.00007 0.00000 -0.00706
Na2 0.00177 0.00001 0.00805
Zn1 0.01016 -0.00007 0.03992
Zn2 -0.00011 0.00000 0.00700
Zn3 0.00002 0.00000 -0.00330
Zn4 0.00006 0.00000 -0.00635
As1 0.00114 0.00000 0.01718
As2 0.00002 0.00000 0.00744
Se1 -0.01316 0.00007 -0.07392
Se2 0.00019 0.00000 0.01107

Se1 moved by -0.00405 0.00000 -0.01444
Na1 0.00007 0.00000 0.00708
Na2 -0.00197 0.00001 -0.00834
Zn1 -0.00929 -0.00007 -0.03963
Zn2 0.00008 0.00000 -0.00719
Zn3 -0.00002 0.00000 0.00381
Zn4 -0.00006 0.00000 0.00576
As1 -0.00113 0.00000 -0.01621
As2 -0.00002 0.00000 -0.00822
Se1 0.01253 0.00006 0.07278
Se2 -0.00019 0.00000 -0.00985
```

### The modes' shifts

Each relaxed mode's eigenvector was applied to the two cells' dynamical matrices, which gives its frequency in each to first order and keeps the modes paired. The bulk modulus from the two cells is 1.0161/0.02400 = 42.3 GPa. For the highest mode the slope is (265.03 − 261.33)/1.0161 = 3.64 cm⁻¹ per GPa, and its Grüneisen parameter, the modulus times the slope over the frequency, is 42.3 × 3.64/263.2 = 0.59. An error bar is half the difference between the slopes from squeezing and from stretching, so it holds both the noise and the curvature.

| cm⁻¹ | Symmetry | Squeezed | Stretched | Slope (cm⁻¹ per GPa) | Grüneisen parameter | Kinetic energy and motion |
| --- | --- | --- | --- | --- | --- | --- |
| 38.99 | Eg | 40.47 | 37.54 | 2.88 ± 0.04 | 3.13 | Zn 48%, Se 26%, As 25% |
| 41.79 | Eu | 41.73 | 41.85 | -0.12 ± 0.01 | -0.12 | Zn 40%, Se 25%, As 24% |
| 56.96 | A1g | 58.39 | 55.58 | 2.77 ± 0.03 | 2.06 | Zn 64%, Se 19%, As 17% |
| 58.64 | Eg | 59.43 | 57.89 | 1.52 ± 0.01 | 1.10 | Zn 48%, As 27%, Se 25% |
| 60.58 | A2u | 62.30 | 59.07 | 3.18 ± 0.13 | 2.22 | Zn 82% |
| 76.91 | A1g | 78.54 | 75.43 | 3.06 ± 0.07 | 1.69 | Zn 74%, As 15% |
| 122.29 | Eu | 126.78 | 117.92 | 8.72 ± 0.11 | 3.02 | Na 80%, Zn 20% |
| 137.52 | Eu | 142.51 | 132.68 | 9.68 ± 0.11 | 2.98 | Na 91% |
| 137.78 | A2u | 139.15 | 136.45 | 2.65 ± 0.04 | 0.81 | Se 48%, As 28%, Na 17% |
| 145.23 | Eg | 147.63 | 142.86 | 4.69 ± 0.11 | 1.37 | Zn 51%, Se 49%; stretches Zn–Se |
| 147.97 | Eu | 151.37 | 144.64 | 6.62 ± 0.12 | 1.89 | Se 49%, Zn 39%; stretches Zn–Se |
| 158.42 | A1g | 160.32 | 156.59 | 3.67 ± 0.04 | 0.98 | Se 64%, As 32% |
| 167.83 | A2u | 172.84 | 162.82 | 9.86 ± 0.26 | 2.49 | Na 81% |
| 205.35 | A2u | 208.48 | 202.27 | 6.11 ± 0.13 | 1.26 | Na 63%, Zn 26% |
| 228.18 | A2u | 231.27 | 225.13 | 6.04 ± 0.13 | 1.12 | Zn 38%, As 32%, Na 30%; stretches Zn–As |
| 233.11 | A1g | 235.63 | 230.62 | 4.93 ± 0.10 | 0.90 | Zn 58%, As 36%; stretches Zn–As |
| 263.04 | Eg | 264.84 | 261.21 | 3.58 ± 0.14 | 0.58 | Zn 52%, As 48%; stretches Zn–As |
| 263.20 | Eu | 265.03 | 261.33 | 3.64 ± 0.14 | 0.59 | Zn 52%, As 48%; stretches Zn–As |

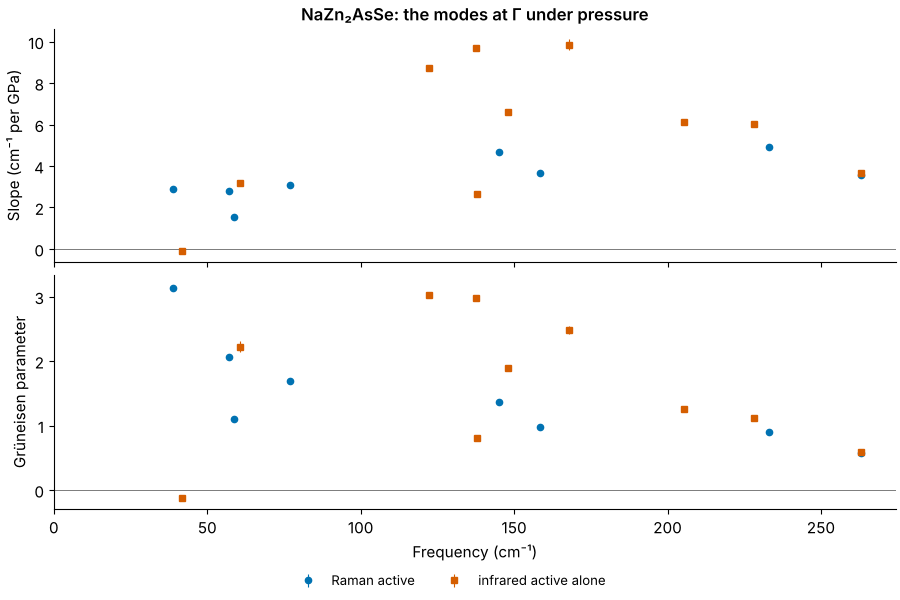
The slope with pressure (top) and the Grüneisen parameter (bottom) of each mode at Γ of ordering S4 (P-3m1). An error bar is half the difference between the slopes from squeezing and from stretching.

The error bars are numerical, and rounded up. They leave out the functional's own error, which is usually the larger, and all effects of temperature.

### Ordering S2 (P3m1)

It stands for 13% of the polymorph at 300 K. Its modes are its own, so what follows isn't averaged with other orderings.

The modes are from r²SCAN+rVV10, in our DFT code.

Pressure shortens bonds and usually raises their frequencies, and a mode that falls instead may point to a coming distortion. The elastic constants and the atoms' shifts under strain, from strained cells, gave the cell and the atoms for a small pressure of each sign. Each of those cells then had its force constants calculated as the relaxed one had, by displacements of 0.015 Å in r²SCAN+rVV10, in our DFT code.

### The squeezed cell

Its vectors, as rows in Å, are:

```
 4.0836   0.0000   0.0000
-2.0418   3.5365   0.0000
 0.0000   0.0000   7.2206
```

It returned this stress in GPa, positive in tension:

```
-0.5167   0.0000   0.0000
 0.0000  -0.5167   0.0000
 0.0000   0.0000  -0.5100
```

So its pressure is +0.5099 GPa from the relaxed cell's 0.0046, at a volume -1.20% from it. The largest force left on an atom is 1.3 meV/Å. Its displaced cells returned these forces in eV/Å, with the shifts in Å:

```
at rest
Na1 0.00000 0.00000 -0.00106
Zn1 0.00000 0.00000 0.00125
Zn2 0.00000 0.00000 0.00079
As1 0.00000 0.00000 0.00036
Se1 0.00000 0.00000 -0.00133

Na1 moved by 0.00738 0.00000 0.01306
Na1 -0.01073 0.00001 -0.03465
Zn1 0.00084 0.00000 0.01646
Zn2 0.00160 -0.00001 0.01212
As1 0.00442 0.00004 0.00537
Se1 0.00387 -0.00004 0.00071

Na1 moved by -0.00738 0.00000 -0.01306
Na1 0.01069 0.00002 0.03244
Zn1 -0.00084 0.00000 -0.01406
Zn2 -0.00151 -0.00001 -0.01035
As1 -0.00408 0.00004 -0.00429
Se1 -0.00426 -0.00004 -0.00374

Zn1 moved by 0.00738 0.00000 0.01306
Na1 0.00085 0.00000 0.01423
Zn1 -0.02281 -0.00025 -0.09916
Zn2 0.00180 0.00001 -0.00480
As1 0.00033 -0.00001 0.06012
Se1 0.01983 0.00025 0.02961

Zn1 moved by -0.00738 0.00000 -0.01306
Na1 -0.00083 0.00000 -0.01629
Zn1 0.02103 -0.00023 0.10513
Zn2 -0.00190 0.00001 0.00638
As1 0.00002 -0.00001 -0.06299
Se1 -0.01832 0.00023 -0.03222

Zn2 moved by 0.00738 0.00000 0.01306
Na1 0.00150 0.00001 0.01017
Zn1 0.00192 -0.00001 -0.00444
Zn2 -0.06649 0.00066 -0.01381
As1 0.06319 -0.00067 0.00485
Se1 -0.00012 0.00001 0.00325

Zn2 moved by -0.00738 0.00000 -0.01306
Na1 -0.00161 0.00001 -0.01230
Zn1 -0.00178 -0.00001 0.00674
Zn2 0.06785 0.00067 0.01512
As1 -0.06457 -0.00068 -0.00393
Se1 0.00011 0.00001 -0.00560

As1 moved by 0.00738 0.00000 0.01306
Na1 0.00407 -0.00004 0.00364
Zn1 -0.00002 0.00001 0.06457
Zn2 0.06458 0.00069 0.00503
As1 -0.07086 -0.00067 -0.09586
Se1 0.00222 0.00001 0.02263

As1 moved by -0.00738 0.00000 -0.01306
Na1 -0.00443 -0.00004 -0.00603
Zn1 -0.00032 0.00001 -0.05855
Zn2 -0.06318 0.00068 -0.00375
As1 0.07008 -0.00066 0.09347
Se1 -0.00215 0.00001 -0.02514

Se1 moved by 0.00738 0.00000 0.01306
Na1 0.00426 0.00005 0.00135
Zn1 0.01833 -0.00024 0.03211
Zn2 -0.00009 0.00000 0.00507
As1 0.00218 -0.00001 0.02416
Se1 -0.02467 0.00020 -0.06267

Se1 moved by -0.00738 0.00000 -0.01306
Na1 -0.00387 0.00004 -0.00312
Zn1 -0.01982 -0.00025 -0.02973
Zn2 0.00014 0.00000 -0.00378
As1 -0.00219 -0.00001 -0.02360
Se1 0.02574 0.00022 0.06024
```

### The stretched cell

Its vectors, as rows in Å, are:

```
 4.1035   0.0000   0.0000
-2.0518   3.5538   0.0000
 0.0000   0.0000   7.3243
```

It returned this stress in GPa, positive in tension:

```
0.4783  0.0000  0.0000
0.0000  0.4783  0.0000
0.0000  0.0000  0.4844
```

So its pressure is -0.4849 GPa from the relaxed cell's 0.0046, at a volume +1.20% from it. The largest force left on an atom is 1.5 meV/Å. Its displaced cells returned these forces in eV/Å, with the shifts in Å:

```
at rest
Na1 0.00000 0.00000 -0.00105
Zn1 0.00000 0.00000 0.00146
Zn2 0.00000 0.00000 0.00087
As1 0.00000 0.00000 -0.00001
Se1 0.00000 0.00000 -0.00126

Na1 moved by 0.00733 0.00000 0.01309
Na1 -0.00911 0.00001 -0.03132
Zn1 0.00081 0.00000 0.01651
Zn2 0.00154 -0.00001 0.01146
As1 0.00353 0.00003 0.00357
Se1 0.00323 -0.00004 -0.00021

Na1 moved by -0.00733 0.00000 -0.01309
Na1 0.00909 0.00002 0.02913
Zn1 -0.00082 0.00000 -0.01368
Zn2 -0.00146 -0.00001 -0.00953
As1 -0.00324 0.00003 -0.00326
Se1 -0.00358 -0.00004 -0.00267

Zn1 moved by 0.00733 0.00000 0.01309
Na1 0.00083 0.00000 0.01407
Zn1 -0.02124 -0.00023 -0.09582
Zn2 0.00155 0.00001 -0.00434
As1 0.00056 -0.00001 0.05686
Se1 0.01830 0.00023 0.02924

Zn1 moved by -0.00733 0.00000 -0.01309
Na1 -0.00081 0.00000 -0.01612
Zn1 0.01955 -0.00022 0.10213
Zn2 -0.00165 0.00001 0.00609
As1 -0.00023 -0.00001 -0.06037
Se1 -0.01686 0.00022 -0.03172

Zn2 moved by 0.00733 0.00000 0.01309
Na1 0.00145 0.00001 0.00945
Zn1 0.00166 -0.00001 -0.00385
Zn2 -0.06483 0.00064 -0.01216
As1 0.06178 -0.00065 0.00426
Se1 -0.00006 0.00001 0.00231

Zn2 moved by -0.00733 0.00000 -0.01309
Na1 -0.00155 0.00001 -0.01154
Zn1 -0.00154 0.00000 0.00658
Zn2 0.06603 0.00065 0.01372
As1 -0.06299 -0.00066 -0.00413
Se1 0.00005 0.00001 -0.00461

As1 moved by 0.00733 0.00000 0.01309
Na1 0.00323 -0.00003 0.00225
Zn1 0.00024 0.00001 0.06179
Zn2 0.06301 0.00067 0.00495
As1 -0.06866 -0.00066 -0.09078
Se1 0.00218 0.00001 0.02180

As1 moved by -0.00733 0.00000 -0.01309
Na1 -0.00353 -0.00004 -0.00458
Zn1 -0.00056 0.00001 -0.05544
Zn2 -0.06177 0.00066 -0.00345
As1 0.06797 -0.00064 0.08769
Se1 -0.00212 0.00001 -0.02420

Se1 moved by 0.00733 0.00000 0.01309
Na1 0.00358 0.00004 0.00035
Zn1 0.01687 -0.00022 0.03188
Zn2 -0.00004 0.00000 0.00421
As1 0.00214 -0.00001 0.02291
Se1 -0.02255 0.00019 -0.05932

Se1 moved by -0.00733 0.00000 -0.01309
Na1 -0.00324 0.00004 -0.00212
Zn1 -0.01829 -0.00024 -0.02907
Zn2 0.00008 0.00000 -0.00271
As1 -0.00215 -0.00001 -0.02309
Se1 0.02360 0.00021 0.05699
```

### The modes' shifts

Each relaxed mode's eigenvector was applied to the two cells' dynamical matrices, which gives its frequency in each to first order and keeps the modes paired. The bulk modulus from the two cells is 0.9948/0.02400 = 41.5 GPa. For the highest mode the slope is (264.48 − 261.93)/0.9948 = 2.57 cm⁻¹ per GPa, and its Grüneisen parameter, the modulus times the slope over the frequency, is 41.5 × 2.57/263.2 = 0.40. An error bar is half the difference between the slopes from squeezing and from stretching, so it holds both the noise and the curvature.

| cm⁻¹ | Symmetry | Squeezed | Stretched | Slope (cm⁻¹ per GPa) | Grüneisen parameter | Kinetic energy and motion |
| --- | --- | --- | --- | --- | --- | --- |
| 58.13 | E | 58.87 | 57.44 | 1.44 ± 0.01 | 1.03 | Zn 48%, As 26%, Se 26% |
| 63.50 | A1 | 65.91 | 61.47 | 4.47 ± 0.28 | 2.92 | Zn 84% |
| 128.55 | E | 133.03 | 124.21 | 8.87 ± 0.09 | 2.86 | Na 81%, Zn 16% |
| 147.11 | E | 150.38 | 143.87 | 6.55 ± 0.13 | 1.85 | Se 47%, Zn 42%; stretches Zn–Se |
| 150.24 | A1 | 152.52 | 148.02 | 4.52 ± 0.06 | 1.25 | Se 62% |
| 176.00 | A1 | 180.56 | 171.47 | 9.14 ± 0.20 | 2.15 | Na 71%, As 23% |
| 221.00 | A1 | 223.28 | 218.76 | 4.54 ± 0.08 | 0.85 | Zn 61%, As 30%; stretches Zn–As |
| 263.25 | E | 264.48 | 261.93 | 2.57 ± 0.16 | 0.40 | Zn 52%, As 48%; stretches Zn–As |

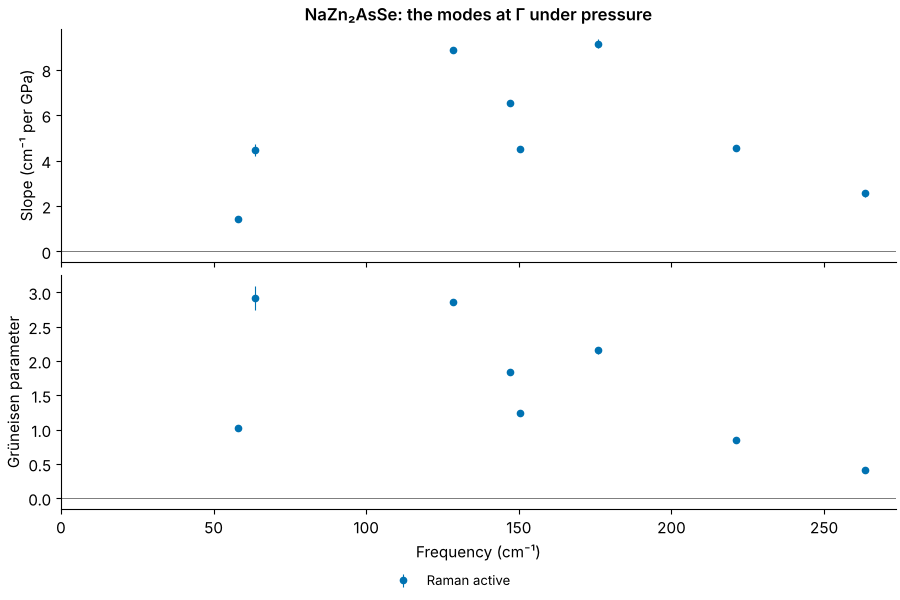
The slope with pressure (top) and the Grüneisen parameter (bottom) of each mode at Γ of ordering S2 (P3m1). An error bar is half the difference between the slopes from squeezing and from stretching.

The error bars are numerical, and rounded up. They leave out the functional's own error, which is usually the larger, and all effects of temperature.

### Ordering F1-1 (C2/m)

It stands for 12% of the polymorph at 300 K. Its modes are its own, so what follows isn't averaged with other orderings.

The modes are from r²SCAN+rVV10, in our DFT code.

Pressure shortens bonds and usually raises their frequencies, and a mode that falls instead may point to a coming distortion. The elastic constants and the atoms' shifts under strain, from strained cells, gave the cell and the atoms for a small pressure of each sign. Each of those cells then had its force constants calculated as the relaxed one had, by displacements of 0.015 Å in r²SCAN+rVV10, in our DFT code.

### The squeezed cell

Its vectors, as rows in Å, are:

```
  0.0000   -4.0903    0.0000
 -8.0205    2.0452    0.0108
 -1.8760    2.0452  -12.6321
```

It returned this stress in GPa, positive in tension:

```
-0.5177   0.0000   0.0005
 0.0000  -0.5163   0.0001
 0.0005   0.0001  -0.5183
```

So its pressure is +0.5191 GPa from the relaxed cell's -0.0017, at a volume -1.20% from it. The largest force left on an atom is 1.1 meV/Å. Its displaced cells returned these forces in eV/Å, with the shifts in Å:

```
at rest
Na1 0.00023 0.00000 0.00015
Na2 -0.00023 0.00000 -0.00015
Na3 0.00002 0.00000 -0.00022
Na4 -0.00002 0.00000 0.00022
Zn1 -0.00068 0.00002 0.00044
Zn2 0.00068 -0.00002 -0.00044
Zn3 -0.00086 -0.00001 -0.00053
Zn4 0.00086 0.00001 0.00053
Zn5 0.00012 0.00001 -0.00032
Zn6 -0.00012 -0.00001 0.00032
Zn7 0.00079 -0.00001 -0.00076
Zn8 -0.00079 0.00001 0.00076
As1 0.00019 0.00002 0.00009
As2 -0.00019 -0.00002 -0.00009
As3 -0.00084 0.00000 -0.00049
As4 0.00084 0.00000 0.00049
Se1 0.00072 0.00001 0.00009
Se2 -0.00072 -0.00001 -0.00009
Se3 -0.00070 -0.00003 0.00001
Se4 0.00070 0.00003 -0.00001

Na1 moved by -0.01453 0.00371 0.00002
Na1 0.02921 -0.00541 0.00498
Na2 0.00049 0.00008 0.00131
Na3 0.00052 0.00000 -0.00005
Na4 0.00065 0.00013 0.00209
Zn1 -0.00943 -0.00013 0.00202
Zn2 -0.00089 0.00056 -0.00540
Zn3 -0.00117 0.00006 -0.00173
Zn4 -0.00083 0.00086 -0.00448
Zn5 -0.00089 0.00009 -0.00174
Zn6 -0.00117 0.00006 -0.00059
Zn7 -0.00864 0.00005 0.00041
Zn8 -0.00200 0.00009 -0.00013
As1 -0.00055 -0.00012 -0.00103
As2 0.00006 -0.00002 0.00086
As3 -0.00128 -0.00022 -0.00158
As4 -0.00532 0.00218 0.00238
Se1 0.00260 0.00002 -0.00018
Se2 -0.00350 0.00170 0.00196
Se3 0.00114 -0.00002 0.00012
Se4 0.00099 0.00004 0.00079

Na1 moved by 0.01453 -0.00371 -0.00002
Na1 -0.02882 0.00545 -0.00463
Na2 -0.00096 -0.00008 -0.00162
Na3 -0.00049 0.00000 -0.00040
Na4 -0.00068 -0.00012 -0.00163
Zn1 0.00820 0.00018 -0.00116
Zn2 0.00228 -0.00058 0.00446
Zn3 -0.00055 -0.00009 0.00067
Zn4 0.00253 -0.00087 0.00560
Zn5 0.00112 -0.00007 0.00111
Zn6 0.00093 -0.00009 0.00123
Zn7 0.01015 -0.00008 -0.00194
Zn8 0.00043 -0.00007 0.00165
As1 0.00090 0.00016 0.00115
As2 -0.00043 -0.00002 -0.00102
As3 -0.00038 0.00022 0.00065
As4 0.00742 -0.00244 -0.00146
Se1 -0.00116 -0.00001 0.00036
Se2 0.00163 -0.00150 -0.00208
Se3 -0.00253 -0.00003 -0.00011
Se4 0.00040 0.00001 -0.00083

Na1 moved by -0.00218 0.00237 -0.01465
Na1 0.00946 -0.00347 0.03221
Na2 0.00136 0.00006 -0.00126
Na3 0.00021 0.00000 -0.00058
Na4 0.00174 0.00008 -0.00127
Zn1 0.00032 -0.00008 0.00106
Zn2 -0.00520 0.00036 -0.00113
Zn3 0.00014 0.00004 -0.00325
Zn4 -0.00548 0.00055 -0.00055
Zn5 0.00025 0.00006 -0.00338
Zn6 -0.00282 0.00004 -0.00215
Zn7 0.00057 0.00003 -0.00004
Zn8 -0.00352 0.00006 -0.00147
As1 -0.00026 -0.00006 -0.01069
As2 0.00046 -0.00002 0.00352
As3 -0.00203 -0.00014 -0.01233
As4 0.00053 0.00147 0.00001
Se1 0.00328 0.00001 -0.00041
Se2 -0.00139 0.00102 -0.00147
Se3 0.00107 -0.00003 -0.00027
Se4 0.00130 0.00003 0.00347

Na1 moved by 0.00218 -0.00237 0.01465
Na1 -0.00901 0.00348 -0.03192
Na2 -0.00181 -0.00005 0.00093
Na3 -0.00018 0.00000 0.00014
Na4 -0.00180 -0.00008 0.00174
Zn1 -0.00169 0.00012 -0.00012
Zn2 0.00648 -0.00037 0.00023
Zn3 -0.00186 -0.00006 0.00218
Zn4 0.00730 -0.00056 0.00164
Zn5 0.00000 -0.00004 0.00274
Zn6 0.00259 -0.00006 0.00282
Zn7 0.00103 -0.00005 -0.00153
Zn8 0.00194 -0.00004 0.00297
As1 0.00079 0.00012 0.01164
As2 -0.00082 -0.00002 -0.00367
As3 0.00019 0.00013 0.01056
As4 0.00102 -0.00148 0.00099
Se1 -0.00181 0.00000 0.00059
Se2 0.00003 -0.00103 0.00129
Se3 -0.00249 -0.00003 0.00030
Se4 0.00009 0.00002 -0.00352

Na3 moved by -0.01453 0.00371 0.00002
Na1 0.00074 0.00000 0.00027
Na2 0.00044 0.00013 0.00150
Na3 0.03443 -0.00563 0.00043
Na4 0.00049 0.00016 0.00236
Zn1 -0.00109 0.00008 -0.00107
Zn2 0.00003 0.00001 -0.00117
Zn3 -0.01013 -0.00021 0.00252
Zn4 0.00067 0.00004 -0.00008
Zn5 -0.00961 0.00007 0.00105
Zn6 -0.00211 0.00019 -0.00379
Zn7 -0.00028 0.00007 -0.00215
Zn8 -0.00278 0.00017 -0.00375
As1 0.00189 0.00003 0.00062
As2 -0.00881 0.00293 0.00199
As3 0.00083 0.00001 -0.00033
As4 0.00110 0.00000 0.00112
Se1 0.00019 -0.00007 -0.00056
Se2 -0.00021 0.00001 0.00051
Se3 -0.00097 -0.00015 -0.00132
Se4 -0.00483 0.00218 0.00183

Na3 moved by 0.01453 -0.00371 -0.00002
Na1 -0.00027 0.00000 0.00004
Na2 -0.00090 -0.00012 -0.00181
Na3 -0.03431 0.00563 -0.00097
Na4 -0.00053 -0.00016 -0.00192
Zn1 -0.00027 -0.00004 0.00195
Zn2 0.00132 -0.00005 0.00028
Zn3 0.00821 0.00016 -0.00353
Zn4 0.00105 -0.00001 0.00114
Zn5 0.00993 -0.00002 -0.00167
Zn6 0.00188 -0.00020 0.00439
Zn7 0.00185 -0.00008 0.00063
Zn8 0.00119 -0.00016 0.00531
As1 -0.00152 0.00001 -0.00045
As2 0.00794 -0.00268 -0.00209
As3 -0.00249 -0.00001 -0.00067
As4 0.00057 -0.00001 -0.00014
Se1 0.00124 0.00009 0.00072
Se2 -0.00123 -0.00002 -0.00068
Se3 -0.00040 0.00009 0.00139
Se4 0.00674 -0.00242 -0.00191

Na3 moved by -0.00218 0.00237 -0.01465
Na1 0.00048 0.00000 -0.00022
Na2 0.00173 0.00008 -0.00168
Na3 0.00592 -0.00360 0.02527
Na4 0.00223 0.00011 -0.00145
Zn1 0.00019 0.00006 -0.00323
Zn2 -0.00180 0.00000 -0.00276
Zn3 0.00073 -0.00013 -0.00016
Zn4 -0.00108 0.00003 -0.00155
Zn5 -0.00010 0.00004 0.00042
Zn6 -0.00538 0.00012 0.00103
Zn7 0.00087 0.00004 -0.00474
Zn8 -0.00571 0.00011 0.00124
As1 0.00149 0.00003 -0.00022
As2 -0.00137 0.00177 -0.00034
As3 0.00097 0.00001 -0.00090
As4 0.00134 0.00000 0.00352
Se1 0.00090 -0.00004 -0.00572
Se2 -0.00027 0.00000 0.00298
Se3 -0.00083 -0.00011 -0.01012
Se4 -0.00032 0.00149 -0.00136

Na3 moved by 0.00218 -0.00237 0.01465
Na1 -0.00001 0.00000 0.00052
Na2 -0.00222 -0.00008 0.00139
Na3 -0.00586 0.00360 -0.02549
Na4 -0.00224 -0.00010 0.00188
Zn1 -0.00155 -0.00002 0.00412
Zn2 0.00317 -0.00004 0.00189
Zn3 -0.00243 0.00011 -0.00096
Zn4 0.00279 0.00000 0.00260
Zn5 0.00031 -0.00002 -0.00099
Zn6 0.00508 -0.00013 -0.00038
Zn7 0.00070 -0.00006 0.00323
Zn8 0.00418 -0.00010 0.00026
As1 -0.00110 0.00001 0.00038
As2 0.00111 -0.00181 0.00017
As3 -0.00266 0.00000 -0.00008
As4 0.00032 -0.00001 -0.00255
Se1 0.00068 0.00006 0.00651
Se2 -0.00117 -0.00002 -0.00315
Se3 -0.00072 0.00004 0.00932
Se4 0.00162 -0.00145 0.00132

Zn1 moved by -0.01453 0.00371 0.00002
Na1 -0.00862 -0.00016 0.00249
Na2 -0.00181 0.00059 -0.00574
Na3 -0.00038 0.00005 0.00071
Na4 -0.00066 0.00003 -0.00213
Zn1 0.05125 -0.03165 -0.03434
Zn2 -0.00612 -0.00019 0.00607
Zn3 -0.00008 -0.00001 0.00014
Zn4 -0.00279 -0.00060 0.00586
Zn5 0.00142 -0.00015 0.00132
Zn6 0.00066 0.00000 0.00170
Zn7 0.01472 0.00179 -0.00573
Zn8 -0.00231 -0.00046 0.00308
As1 0.00225 -0.00029 -0.00322
As2 -0.00086 -0.00001 -0.00082
As3 0.00165 0.00002 -0.00220
As4 -0.03153 0.03005 0.02334
Se1 -0.00398 0.00091 0.01183
Se2 -0.01018 -0.00015 -0.00009
Se3 -0.00358 -0.00003 -0.00124
Se4 0.00096 0.00024 -0.00103

Zn1 moved by 0.01453 -0.00371 -0.00002
Na1 0.00901 0.00015 -0.00212
Na2 0.00136 -0.00055 0.00539
Na3 0.00043 -0.00006 -0.00115
Na4 0.00064 -0.00003 0.00260
Zn1 -0.05300 0.02976 0.03421
Zn2 0.00755 0.00016 -0.00706
Zn3 -0.00164 -0.00001 -0.00122
Zn4 0.00447 0.00063 -0.00483
Zn5 -0.00121 0.00018 -0.00196
Zn6 -0.00092 -0.00003 -0.00107
Zn7 -0.01330 -0.00191 0.00421
Zn8 0.00067 0.00047 -0.00160
As1 -0.00188 0.00033 0.00342
As2 0.00050 -0.00003 0.00066
As3 -0.00329 -0.00001 0.00126
As4 0.03316 -0.02812 -0.02166
Se1 0.00529 -0.00086 -0.01158
Se2 0.00951 0.00015 0.00028
Se3 0.00220 -0.00002 0.00124
Se4 0.00046 -0.00018 0.00099

Zn1 moved by -0.00218 0.00237 -0.01465
Na1 0.00053 -0.00010 0.00085
Na2 -0.00547 0.00038 -0.00096
Na3 -0.00156 0.00004 -0.00353
Na4 -0.00084 0.00002 -0.00235
Zn1 -0.02792 -0.01920 0.07694
Zn2 0.00627 -0.00013 0.01039
Zn3 -0.00024 -0.00001 -0.00039
Zn4 0.00254 -0.00039 -0.00200
Zn5 0.00217 -0.00009 -0.00252
Zn6 0.00132 0.00000 -0.00177
Zn7 -0.00256 0.00114 -0.01276
Zn8 0.00831 -0.00029 -0.00235
As1 0.00083 -0.00018 0.00241
As2 0.00041 -0.00001 0.00194
As3 -0.00508 0.00001 -0.00439
As4 0.02245 0.01824 -0.01635
Se1 0.00536 0.00053 -0.04697
Se2 -0.00293 -0.00009 -0.00454
Se3 -0.00131 -0.00003 0.00381
Se4 -0.00228 0.00016 0.00452

Zn1 moved by 0.00218 -0.00237 0.01465
Na1 -0.00004 0.00010 -0.00054
Na2 0.00494 -0.00035 0.00060
Na3 0.00161 -0.00004 0.00310
Na4 0.00082 -0.00002 0.00279
Zn1 0.02538 0.02009 -0.07231
Zn2 -0.00495 0.00009 -0.01126
Zn3 -0.00147 -0.00001 -0.00069
Zn4 -0.00090 0.00040 0.00309
Zn5 -0.00196 0.00011 0.00189
Zn6 -0.00157 -0.00002 0.00241
Zn7 0.00424 -0.00124 0.01132
Zn8 -0.00989 0.00030 0.00381
As1 -0.00045 0.00022 -0.00222
As2 -0.00077 -0.00003 -0.00210
As3 0.00340 -0.00001 0.00342
As4 -0.02089 -0.01897 0.01668
Se1 -0.00292 -0.00060 0.04390
Se2 0.00180 0.00010 0.00449
Se3 -0.00008 -0.00002 -0.00381
Se4 0.00370 -0.00011 -0.00457

Zn3 moved by -0.01453 0.00371 0.00002
Na1 -0.00008 0.00007 0.00119
Na2 -0.00193 0.00084 -0.00622
Na3 -0.00909 -0.00018 0.00266
Na4 -0.00021 0.00003 -0.00168
Zn1 0.00010 0.00002 0.00095
Zn2 -0.00293 -0.00063 0.00183
Zn3 0.04507 -0.02758 -0.04344
Zn4 0.00044 0.00003 0.00181
Zn5 0.01052 0.00114 -0.00481
Zn6 -0.00212 -0.00054 0.00628
Zn7 0.00181 -0.00018 0.00049
Zn8 -0.00894 -0.00025 0.00799
As1 -0.00253 0.00004 -0.00195
As2 -0.02496 0.02631 0.02205
As3 -0.00500 0.00104 0.01674
As4 0.00023 0.00001 -0.00012
Se1 0.00295 0.00004 -0.00157
Se2 -0.00057 0.00035 -0.00079
Se3 0.00075 -0.00045 -0.00224
Se4 -0.00351 -0.00011 0.00083

Zn3 moved by 0.01453 -0.00371 -0.00002
Na1 0.00053 -0.00007 -0.00089
Na2 0.00144 -0.00089 0.00596
Na3 0.00925 0.00019 -0.00320
Na4 0.00016 -0.00002 0.00210
Zn1 -0.00146 0.00002 -0.00003
Zn2 0.00434 0.00060 -0.00267
Zn3 -0.04682 0.02924 0.04286
Zn4 0.00129 0.00000 -0.00074
Zn5 -0.01013 -0.00105 0.00417
Zn6 0.00193 0.00051 -0.00560
Zn7 -0.00020 0.00016 -0.00200
Zn8 0.00723 0.00025 -0.00629
As1 0.00289 -0.00001 0.00215
As2 0.02446 -0.02800 -0.02282
As3 0.00357 -0.00108 -0.01771
As4 0.00143 -0.00002 0.00109
Se1 -0.00152 -0.00003 0.00170
Se2 -0.00091 -0.00036 0.00064
Se3 -0.00213 0.00039 0.00223
Se4 0.00465 0.00017 -0.00096

Zn3 moved by -0.00218 0.00237 -0.01465
Na1 -0.00104 0.00005 -0.00224
Na2 -0.00553 0.00054 -0.00137
Na3 0.00168 -0.00012 0.00017
Na4 -0.00067 0.00002 -0.00205
Zn1 0.00012 0.00002 0.00058
Zn2 0.00554 -0.00041 -0.00340
Zn3 -0.03691 -0.01871 0.09200
Zn4 0.00208 0.00002 -0.00127
Zn5 -0.00488 0.00074 -0.01069
Zn6 0.00202 -0.00033 -0.00243
Zn7 0.00266 -0.00011 -0.00304
Zn8 0.00678 -0.00015 0.01151
As1 -0.00027 0.00004 0.00327
As2 0.02349 0.01781 -0.02629
As3 0.01130 0.00073 -0.05827
As4 0.00060 0.00000 0.00249
Se1 -0.00440 0.00003 -0.00367
Se2 -0.00369 0.00022 0.00457
Se3 -0.00071 -0.00029 0.00319
Se4 0.00181 -0.00006 -0.00304

Zn3 moved by 0.00218 -0.00237 0.01465
Na1 0.00148 -0.00005 0.00252
Na2 0.00514 -0.00057 0.00114
Na3 -0.00168 0.00012 -0.00060
Na4 0.00062 -0.00001 0.00248
Zn1 -0.00148 0.00002 0.00034
Zn2 -0.00415 0.00038 0.00261
Zn3 0.03609 0.01765 -0.09730
Zn4 -0.00036 0.00000 0.00232
Zn5 0.00504 -0.00067 0.01000
Zn6 -0.00220 0.00033 0.00300
Zn7 -0.00105 0.00010 0.00151
Zn8 -0.00831 0.00017 -0.01001
As1 0.00065 0.00000 -0.00308
As2 -0.02352 -0.01695 0.02670
As3 -0.01425 -0.00062 0.06094
As4 0.00105 -0.00001 -0.00151
Se1 0.00587 -0.00002 0.00383
Se2 0.00220 -0.00024 -0.00469
Se3 -0.00069 0.00025 -0.00316
Se4 -0.00046 0.00011 0.00296

Zn5 moved by -0.01453 0.00371 0.00002
Na1 -0.00077 0.00008 0.00043
Na2 -0.00127 0.00008 -0.00268
Na3 -0.00979 0.00004 0.00105
Na4 -0.00201 0.00020 -0.00469
Zn1 0.00063 -0.00014 0.00229
Zn2 0.00147 0.00000 0.00086
Zn3 0.00942 0.00106 -0.00696
Zn4 -0.00118 -0.00051 0.00291
Zn5 0.08570 -0.01089 -0.00547
Zn6 -0.01050 -0.00043 0.01385
Zn7 0.00272 0.00000 0.00036
Zn8 -0.00017 -0.00020 0.01140
As1 -0.00046 0.00123 0.00449
As2 -0.04152 0.00026 -0.01747
As3 -0.00396 -0.00008 -0.00126
As4 0.00028 0.00037 0.00039
Se1 0.00267 -0.00016 -0.00356
Se2 -0.00201 0.00002 -0.00059
Se3 0.00116 -0.00002 -0.00231
Se4 -0.03040 0.00910 0.00694

Zn5 moved by 0.01453 -0.00371 -0.00002
Na1 0.00124 -0.00008 -0.00013
Na2 0.00082 -0.00008 0.00236
Na3 0.00976 -0.00005 -0.00144
Na4 0.00198 -0.00018 0.00510
Zn1 -0.00200 0.00018 -0.00142
Zn2 -0.00011 -0.00003 -0.00177
Zn3 -0.01124 -0.00113 0.00592
Zn4 0.00288 0.00053 -0.00188
Zn5 -0.08752 0.00970 0.00260
Zn6 0.01060 0.00044 -0.01351
Zn7 -0.00114 -0.00002 -0.00191
Zn8 -0.00144 0.00022 -0.00988
As1 0.00072 -0.00119 -0.00385
As2 0.04376 -0.00019 0.01874
As3 0.00231 0.00009 0.00027
As4 0.00140 -0.00038 0.00060
Se1 -0.00121 0.00017 0.00377
Se2 0.00058 -0.00003 0.00043
Se3 -0.00257 -0.00004 0.00236
Se4 0.03119 -0.00793 -0.00636

Zn5 moved by -0.00218 0.00237 -0.01465
Na1 -0.00135 0.00005 -0.00265
Na2 -0.00131 0.00005 -0.00288
Na3 -0.00007 0.00003 0.00047
Na4 -0.00445 0.00013 0.00079
Zn1 0.00116 -0.00009 -0.00173
Zn2 0.00219 -0.00001 -0.00254
Zn3 -0.00382 0.00067 -0.01113
Zn4 0.00653 -0.00032 -0.00278
Zn5 0.00836 -0.00640 0.09364
Zn6 0.01210 -0.00030 0.01028
Zn7 0.00253 0.00000 0.00021
Zn8 0.00244 -0.00013 -0.00246
As1 -0.00107 0.00075 -0.06394
As2 -0.02211 0.00015 -0.01278
As3 -0.00125 -0.00005 0.00260
As4 -0.00213 0.00024 0.00467
Se1 -0.00017 -0.00010 0.00354
Se2 -0.00142 0.00001 0.00206
Se3 -0.00481 -0.00002 -0.00451
Se4 0.00865 0.00535 -0.01088

Zn5 moved by 0.00218 -0.00237 0.01465
Na1 0.00183 -0.00005 0.00297
Na2 0.00086 -0.00005 0.00257
Na3 0.00012 -0.00003 -0.00090
Na4 0.00439 -0.00012 -0.00038
Zn1 -0.00254 0.00012 0.00262
Zn2 -0.00083 -0.00003 0.00166
Zn3 0.00217 -0.00074 0.01014
Zn4 -0.00483 0.00034 0.00371
Zn5 -0.00965 0.00676 -0.09000
Zn6 -0.01234 0.00026 -0.00957
Zn7 -0.00096 -0.00002 -0.00178
Zn8 -0.00407 0.00014 0.00404
As1 0.00189 -0.00080 0.05994
As2 0.02264 -0.00014 0.01275
As3 -0.00041 0.00006 -0.00358
As4 0.00383 -0.00024 -0.00370
Se1 0.00163 0.00011 -0.00337
Se2 -0.00002 -0.00002 -0.00223
Se3 0.00338 -0.00003 0.00457
Se4 -0.00709 -0.00553 0.01052

Zn7 moved by -0.01453 0.00371 0.00002
Na1 -0.00914 0.00006 0.00130
Na2 -0.00146 0.00008 -0.00267
Na3 -0.00105 0.00007 0.00002
Na4 -0.00200 0.00016 -0.00437
Zn1 0.01339 0.00191 -0.00500
Zn2 -0.00078 -0.00049 0.00881
Zn3 0.00015 -0.00018 0.00117
Zn4 -0.00731 -0.00025 0.00927
Zn5 0.00205 0.00003 0.00113
Zn6 0.00053 -0.00022 0.00347
Zn7 0.09239 -0.01137 0.01075
Zn8 0.00104 0.00003 0.00218
As1 0.00206 0.00004 -0.00260
As2 -0.00064 0.00021 -0.00084
As3 0.00127 -0.00011 -0.00440
As4 -0.05045 -0.00020 -0.02374
Se1 -0.00298 -0.00002 0.00011
Se2 -0.03321 0.00948 0.00641
Se3 -0.00364 0.00070 -0.00015
Se4 -0.00024 0.00005 -0.00086

Zn7 moved by 0.01453 -0.00371 -0.00002
Na1 0.00965 -0.00006 -0.00104
Na2 0.00097 -0.00008 0.00237
Na3 0.00108 -0.00008 -0.00047
Na4 0.00197 -0.00017 0.00485
Zn1 -0.01463 -0.00179 0.00587
Zn2 0.00218 0.00045 -0.00969
Zn3 -0.00186 0.00015 -0.00222
Zn4 0.00886 0.00025 -0.00808
Zn5 -0.00181 0.00000 -0.00175
Zn6 -0.00073 0.00020 -0.00281
Zn7 -0.08869 0.01263 -0.00945
Zn8 -0.00260 -0.00001 -0.00065
As1 -0.00171 0.00000 0.00276
As2 0.00026 -0.00025 0.00066
As3 -0.00296 0.00012 0.00339
As4 0.04936 0.00005 0.02293
Se1 0.00439 0.00004 0.00009
Se2 0.03238 -0.01071 -0.00722
Se3 0.00227 -0.00075 -0.00035
Se4 0.00163 0.00000 0.00082

Zn7 moved by -0.00218 0.00237 -0.01465
Na1 0.00000 0.00004 0.00089
Na2 -0.00132 0.00005 -0.00262
Na3 -0.00156 0.00005 -0.00397
Na4 -0.00486 0.00011 0.00071
Zn1 -0.00365 0.00125 -0.01171
Zn2 0.00284 -0.00031 -0.00250
Zn3 0.00055 -0.00012 -0.00274
Zn4 0.00690 -0.00015 0.01150
Zn5 0.00155 0.00002 0.00074
Zn6 0.01068 -0.00015 -0.00402
Zn7 0.02551 -0.00785 0.09300
Zn8 0.00092 0.00002 -0.00150
As1 -0.00371 0.00003 -0.00504
As2 -0.00290 0.00012 0.00371
As3 -0.00129 -0.00007 0.00229
As4 -0.03153 -0.00013 -0.01924
Se1 -0.00023 -0.00001 0.00369
Se2 0.00833 0.00656 -0.00860
Se3 -0.00723 0.00049 -0.05697
Se4 0.00101 0.00004 0.00236

Zn7 moved by 0.00218 -0.00237 0.01465
Na1 0.00045 -0.00004 -0.00060
Na2 0.00084 -0.00005 0.00231
Na3 0.00158 -0.00005 0.00350
Na4 0.00486 -0.00011 -0.00024
Zn1 0.00221 -0.00113 0.01250
Zn2 -0.00143 0.00029 0.00159
Zn3 -0.00226 0.00010 0.00168
Zn4 -0.00510 0.00017 -0.01048
Zn5 -0.00132 0.00000 -0.00134
Zn6 -0.01094 0.00012 0.00473
Zn7 -0.02219 0.00750 -0.09890
Zn8 -0.00248 0.00000 0.00302
As1 0.00409 0.00001 0.00518
As2 0.00251 -0.00017 -0.00388
As3 -0.00039 0.00008 -0.00329
As4 0.03189 0.00003 0.01992
Se1 0.00166 0.00003 -0.00351
Se2 -0.00994 -0.00634 0.00872
Se3 0.00560 -0.00044 0.06150
Se4 0.00038 0.00001 -0.00240

As1 moved by -0.01453 0.00371 0.00002
Na1 -0.00046 -0.00015 -0.00023
Na2 0.00001 0.00000 0.00044
Na3 0.00173 0.00001 0.00081
Na4 -0.00863 0.00296 0.00028
Zn1 0.00138 -0.00029 0.00076
Zn2 0.00000 -0.00001 0.00023
Zn3 -0.00357 0.00001 -0.00058
Zn4 -0.02399 0.02632 0.02722
Zn5 -0.00047 0.00121 -0.00183
Zn6 -0.04146 0.00028 -0.01483
Zn7 0.00268 0.00001 -0.00491
Zn8 -0.00124 0.00024 -0.00187
As1 0.10109 -0.03451 -0.00953
As2 -0.00146 -0.00069 -0.00609
As3 0.00022 -0.00004 -0.00086
As4 -0.00080 0.00136 0.00467
Se1 -0.00071 0.00033 0.00132
Se2 -0.00387 0.00011 -0.00184
Se3 -0.02037 0.00116 -0.00117
Se4 -0.00007 0.00168 0.00799

As1 moved by 0.01453 -0.00371 -0.00002
Na1 0.00098 0.00014 0.00056
Na2 -0.00047 0.00000 -0.00074
Na3 -0.00168 -0.00001 -0.00126
Na4 0.00812 -0.00265 0.00026
Zn1 -0.00275 0.00033 0.00011
Zn2 0.00136 -0.00003 -0.00113
Zn3 0.00184 -0.00004 -0.00047
Zn4 0.02541 -0.02799 -0.02683
Zn5 0.00072 -0.00121 0.00077
Zn6 0.04381 -0.00017 0.01690
Zn7 -0.00109 -0.00003 0.00338
Zn8 -0.00035 -0.00022 0.00337
As1 -0.10274 0.03589 0.00924
As2 0.00108 0.00067 0.00591
As3 -0.00187 0.00005 -0.00013
As4 0.00248 -0.00139 -0.00373
Se1 0.00215 -0.00032 -0.00114
Se2 0.00241 -0.00012 0.00166
Se3 0.01912 -0.00127 0.00121
Se4 0.00147 -0.00161 -0.00795

As1 moved by -0.00218 0.00237 -0.01465
Na1 -0.00108 -0.00010 -0.01129
Na2 0.00076 0.00000 0.00339
Na3 0.00081 0.00001 -0.00044
Na4 0.00085 0.00180 -0.00034
Zn1 -0.00371 -0.00018 0.00330
Zn2 -0.00017 -0.00001 0.00179
Zn3 -0.00332 0.00000 0.00296
Zn4 0.01991 0.01782 -0.02502
Zn5 0.00392 0.00084 -0.06100
Zn6 -0.02432 0.00016 -0.01208
Zn7 -0.00163 0.00000 -0.00611
Zn8 -0.00161 0.00015 0.00428
As1 0.00581 -0.02301 0.14038
As2 -0.00639 -0.00044 -0.01192
As3 -0.00030 -0.00003 -0.00303
As4 0.00933 0.00089 -0.01081
Se1 0.00295 0.00022 -0.00701
Se2 -0.00086 0.00007 -0.00123
Se3 -0.00627 0.00075 0.00452
Se4 0.00533 0.00106 -0.01032

As1 moved by 0.00218 -0.00237 0.01465
Na1 0.00136 0.00008 0.01082
Na2 -0.00122 0.00000 -0.00369
Na3 -0.00078 -0.00001 0.00001
Na4 -0.00076 -0.00179 0.00078
Zn1 0.00236 0.00021 -0.00243
Zn2 0.00152 -0.00003 -0.00268
Zn3 0.00162 -0.00003 -0.00399
Zn4 -0.01785 -0.01693 0.02659
Zn5 -0.00417 -0.00070 0.06451
Zn6 0.02495 -0.00013 0.01279
Zn7 0.00323 -0.00002 0.00455
Zn8 0.00001 -0.00014 -0.00275
As1 -0.00614 0.02203 -0.14433
As2 0.00612 0.00042 0.01192
As3 -0.00136 0.00003 0.00203
As4 -0.00760 -0.00087 0.01170
Se1 -0.00150 -0.00020 0.00719
Se2 -0.00061 -0.00008 0.00105
Se3 0.00482 -0.00081 -0.00452
Se4 -0.00401 -0.00104 0.01044

As3 moved by -0.01453 0.00371 0.00002
Na1 -0.00023 -0.00021 -0.00088
Na2 -0.00640 0.00218 0.00050
Na3 0.00167 0.00001 0.00133
Na4 0.00025 0.00000 0.00068
Zn1 0.00177 0.00004 -0.00412
Zn2 -0.03163 0.03005 0.02627
Zn3 -0.00524 0.00108 0.01288
Zn4 0.00026 0.00003 0.00040
Zn5 -0.00300 -0.00007 -0.00027
Zn6 -0.00068 0.00036 -0.00256
Zn7 0.00291 -0.00013 -0.00152
Zn8 -0.05206 -0.00019 -0.02419
As1 0.00123 -0.00003 0.00046
As2 -0.00182 0.00135 0.00853
As3 0.12194 -0.03688 -0.01740
As4 -0.00259 0.00009 0.00003
Se1 -0.02042 0.00127 -0.00196
Se2 -0.00346 0.00099 0.00648
Se3 -0.00220 0.00031 0.00163
Se4 -0.00031 -0.00025 -0.00629

As3 moved by 0.01453 -0.00371 -0.00002
Na1 0.00066 0.00022 0.00116
Na2 0.00634 -0.00244 -0.00091
Na3 -0.00166 -0.00001 -0.00178
Na4 -0.00028 0.00000 -0.00025
Zn1 -0.00316 0.00000 0.00501
Zn2 0.03306 -0.02812 -0.02639
Zn3 0.00334 -0.00104 -0.01387
Zn4 0.00146 0.00000 0.00067
Zn5 0.00327 0.00010 -0.00037
Zn6 0.00045 -0.00039 0.00320
Zn7 -0.00133 0.00010 0.00001
Zn8 0.04775 0.00006 0.02389
As1 -0.00087 0.00007 -0.00029
As2 0.00144 -0.00140 -0.00877
As3 -0.12098 0.03521 0.01755
As4 0.00427 -0.00010 0.00097
Se1 0.02168 -0.00120 0.00210
Se2 0.00202 -0.00098 -0.00660
Se3 0.00081 -0.00036 -0.00161
Se4 0.00171 0.00029 0.00628

As3 moved by -0.00218 0.00237 -0.01465
Na1 -0.00089 -0.00013 -0.01088
Na2 0.00068 0.00148 -0.00082
Na3 0.00044 0.00001 -0.00044
Na4 0.00065 0.00000 0.00323
Zn1 -0.00207 0.00003 -0.00387
Zn2 0.01844 0.01825 -0.01670
Zn3 0.01646 0.00060 -0.06252
Zn4 0.00016 0.00002 0.00260
Zn5 -0.00114 -0.00004 0.00288
Zn6 -0.00029 0.00023 0.00407
Zn7 -0.00280 -0.00008 0.00250
Zn8 -0.03243 -0.00011 -0.01905
As1 -0.00003 -0.00001 -0.00233
As2 0.00382 0.00087 -0.01074
As3 -0.00009 -0.02263 0.13780
As4 -0.00015 0.00006 -0.00028
Se1 -0.00498 0.00080 0.00451
Se2 0.00877 0.00061 -0.01266
Se3 0.00070 0.00019 -0.00666
Se4 -0.00528 -0.00015 -0.01067

As3 moved by 0.00218 -0.00237 0.01465
Na1 0.00153 0.00015 0.01198
Na2 -0.00127 -0.00147 0.00053
Na3 -0.00040 -0.00001 -0.00003
Na4 -0.00069 0.00000 -0.00279
Zn1 0.00069 0.00001 0.00479
Zn2 -0.01718 -0.01896 0.01519
Zn3 -0.01684 -0.00075 0.05784
Zn4 0.00156 0.00000 -0.00154
Zn5 0.00134 0.00007 -0.00354
Zn6 0.00008 -0.00025 -0.00347
Zn7 0.00440 0.00007 -0.00401
Zn8 0.02957 0.00005 0.02033
As1 0.00040 0.00005 0.00251
As2 -0.00412 -0.00088 0.01044
As3 -0.00154 0.02348 -0.13496
As4 0.00182 -0.00007 0.00127
Se1 0.00647 -0.00078 -0.00430
Se2 -0.01030 -0.00065 0.01259
Se3 -0.00210 -0.00024 0.00670
Se4 0.00659 0.00019 0.01047

Se1 moved by -0.01453 0.00371 0.00002
Na1 0.00211 0.00001 0.00240
Na2 -0.00301 0.00172 -0.00044
Na3 -0.00049 -0.00008 -0.00002
Na4 0.00049 0.00002 0.00059
Zn1 -0.00530 0.00088 0.00528
Zn2 -0.00881 -0.00015 -0.00110
Zn3 0.00139 0.00002 -0.00594
Zn4 0.00103 0.00037 -0.00242
Zn5 0.00207 -0.00015 -0.00151
Zn6 -0.00141 0.00001 -0.00018
Zn7 -0.00290 -0.00004 -0.00115
Zn8 -0.03329 0.00949 0.01433
As1 -0.00125 0.00035 0.00251
As2 -0.00334 0.00010 0.00024
As3 -0.02178 0.00122 -0.00304
As4 -0.00189 0.00099 0.01039
Se1 0.07767 -0.01605 -0.02076
Se2 -0.00061 -0.00010 -0.00639
Se3 0.00038 -0.00004 0.00023
Se4 -0.00105 0.00145 0.00698

Se1 moved by 0.01453 -0.00371 -0.00002
Na1 -0.00165 -0.00001 -0.00210
Na2 0.00213 -0.00148 0.00020
Na3 0.00055 0.00007 -0.00042
Na4 -0.00053 -0.00001 -0.00014
Zn1 0.00399 -0.00089 -0.00441
Zn2 0.01088 0.00015 0.00067
Zn3 -0.00306 -0.00005 0.00490
Zn4 0.00070 -0.00034 0.00349
Zn5 -0.00182 0.00018 0.00086
Zn6 0.00118 -0.00003 0.00082
Zn7 0.00447 0.00002 -0.00036
Zn8 0.03227 -0.01071 -0.01357
As1 0.00161 -0.00031 -0.00235
As2 0.00293 -0.00014 -0.00044
As3 0.02033 -0.00125 0.00208
As4 0.00359 -0.00098 -0.00937
Se1 -0.07739 0.01712 0.02115
Se2 -0.00084 0.00010 0.00623
Se3 -0.00177 -0.00001 -0.00019
Se4 0.00242 -0.00142 -0.00704

Se1 moved by -0.00218 0.00237 -0.01465
Na1 0.00024 0.00001 0.00004
Na2 0.00147 0.00102 -0.00188
Na3 -0.00079 -0.00006 -0.00652
Na4 0.00066 0.00001 0.00325
Zn1 0.00983 0.00063 -0.04439
Zn2 -0.00084 -0.00011 -0.00503
Zn3 -0.00217 0.00001 -0.00487
Zn4 0.00016 0.00024 0.00484
Zn5 -0.00329 -0.00010 0.00351
Zn6 -0.00082 0.00000 0.00247
Zn7 0.00027 -0.00003 0.00280
Zn8 0.00113 0.00657 -0.00671
As1 0.00121 0.00023 -0.00685
As2 -0.00243 0.00006 -0.00091
As3 -0.00605 0.00079 0.00381
As4 0.00695 0.00061 -0.01156
Se1 -0.00823 -0.01074 0.09338
Se2 -0.00703 -0.00007 -0.00970
Se3 -0.00074 -0.00004 -0.00254
Se4 0.01049 0.00096 -0.01313

Se1 moved by 0.00218 -0.00237 0.01465
Na1 0.00022 -0.00001 0.00029
Na2 -0.00183 -0.00102 0.00157
Na3 0.00067 0.00004 0.00546
Na4 -0.00069 -0.00001 -0.00281
Zn1 -0.01228 -0.00050 0.04854
Zn2 0.00248 0.00008 0.00421
Zn3 0.00047 -0.00003 0.00377
Zn4 0.00154 -0.00022 -0.00376
Zn5 0.00351 0.00012 -0.00414
Zn6 0.00059 -0.00003 -0.00183
Zn7 0.00134 0.00001 -0.00429
Zn8 -0.00277 -0.00634 0.00847
As1 -0.00083 -0.00019 0.00700
As2 0.00204 -0.00009 0.00074
As3 0.00433 -0.00079 -0.00484
As4 -0.00538 -0.00065 0.01269
Se1 0.01056 0.01046 -0.09632
Se2 0.00569 0.00006 0.00972
Se3 -0.00066 -0.00001 0.00255
Se4 -0.00899 -0.00087 0.01298

Se3 moved by -0.01453 0.00371 0.00002
Na1 0.00207 0.00000 0.00166
Na2 0.00006 0.00001 0.00040
Na3 -0.00028 -0.00012 -0.00024
Na4 -0.00555 0.00215 0.00009
Zn1 -0.00357 0.00002 0.00025
Zn2 0.00092 0.00019 -0.00345
Zn3 0.00058 -0.00044 -0.00076
Zn4 -0.00333 -0.00014 0.00220
Zn5 0.00196 0.00002 -0.00466
Zn6 -0.03119 0.00908 0.01307
Zn7 -0.00214 0.00073 -0.00645
Zn8 -0.00172 0.00004 0.00120
As1 -0.01968 0.00125 -0.00250
As2 -0.00095 0.00163 0.00469
As3 -0.00233 0.00034 0.00113
As4 -0.00017 -0.00027 -0.00525
Se1 0.00180 -0.00001 -0.00011
Se2 -0.00247 0.00142 0.00983
Se3 0.06777 -0.01615 -0.00988
Se4 -0.00177 0.00024 -0.00123

Se3 moved by 0.01453 -0.00371 -0.00002
Na1 -0.00160 0.00000 -0.00133
Na2 -0.00053 -0.00001 -0.00070
Na3 0.00028 0.00012 -0.00025
Na4 0.00602 -0.00245 0.00029
Zn1 0.00220 0.00002 0.00062
Zn2 0.00043 -0.00023 0.00256
Zn3 -0.00231 0.00041 -0.00030
Zn4 0.00482 0.00014 -0.00127
Zn5 -0.00177 0.00000 0.00401
Zn6 0.03038 -0.00794 -0.01173
Zn7 0.00377 -0.00072 0.00524
Zn8 0.00014 -0.00002 0.00031
As1 0.01982 -0.00118 0.00265
As2 0.00059 -0.00165 -0.00484
As3 0.00067 -0.00033 -0.00211
As4 0.00185 0.00026 0.00620
Se1 -0.00036 0.00002 0.00028
Se2 0.00100 -0.00145 -0.01004
Se3 -0.06861 0.01519 0.00916
Se4 0.00319 -0.00019 0.00124

Se3 moved by -0.00218 0.00237 -0.01465
Na1 0.00063 0.00000 0.00007
Na2 0.00063 0.00001 0.00330
Na3 -0.00132 -0.00007 -0.00933
Na4 0.00094 0.00146 -0.00142
Zn1 -0.00236 0.00002 0.00440
Zn2 -0.00029 0.00012 0.00381
Zn3 -0.00290 -0.00028 0.00295
Zn4 0.00112 -0.00008 -0.00234
Zn5 -0.00197 0.00002 -0.00514
Zn6 0.00196 0.00532 -0.00964
Zn7 0.00052 0.00040 -0.06314
Zn8 -0.00177 0.00003 0.00334
As1 -0.00394 0.00080 0.00442
As2 0.00769 0.00101 -0.01090
As3 0.00056 0.00022 -0.00717
As4 -0.00572 -0.00018 -0.01008
Se1 0.00109 -0.00001 -0.00251
Se2 0.00612 0.00094 -0.01279
Se3 -0.00008 -0.00989 0.11402
Se4 -0.00091 0.00016 -0.00185

Se3 moved by 0.00218 -0.00237 0.01465
Na1 -0.00016 0.00000 0.00022
Na2 -0.00110 -0.00001 -0.00361
Na3 0.00153 0.00008 0.00970
Na4 -0.00110 -0.00147 0.00186
Zn1 0.00099 0.00002 -0.00353
Zn2 0.00167 -0.00015 -0.00469
Zn3 0.00117 0.00026 -0.00401
Zn4 0.00054 0.00010 0.00341
Zn5 0.00219 0.00001 0.00454
Zn6 -0.00219 -0.00556 0.01004
Zn7 0.00135 -0.00052 0.05710
Zn8 0.00020 -0.00001 -0.00182
As1 0.00436 -0.00076 -0.00420
As2 -0.00812 -0.00109 0.01082
As3 -0.00223 -0.00021 0.00618
As4 0.00728 0.00016 0.01089
Se1 0.00035 0.00002 0.00270
Se2 -0.00746 -0.00090 0.01244
Se3 -0.00161 0.01015 -0.10987
Se4 0.00233 -0.00011 0.00183
```

### The stretched cell

Its vectors, as rows in Å, are:

```
  0.0000   -4.1107    0.0000
 -8.1201    2.0554   -0.0178
 -1.9445    2.0554  -12.7238
```

It returned this stress in GPa, positive in tension:

```
0.4936  0.0000  0.0006
0.0000  0.4952  0.0000
0.0006  0.0000  0.4922
```

So its pressure is -0.4920 GPa from the relaxed cell's -0.0017, at a volume +1.20% from it. The largest force left on an atom is 1.2 meV/Å. Its displaced cells returned these forces in eV/Å, with the shifts in Å:

```
at rest
Na1 0.00024 0.00000 0.00016
Na2 -0.00024 0.00000 -0.00016
Na3 0.00000 0.00000 -0.00021
Na4 0.00000 0.00000 0.00021
Zn1 -0.00074 0.00002 0.00052
Zn2 0.00074 -0.00002 -0.00052
Zn3 -0.00086 -0.00001 -0.00065
Zn4 0.00086 0.00001 0.00065
Zn5 0.00007 0.00001 -0.00026
Zn6 -0.00007 -0.00001 0.00026
Zn7 0.00084 -0.00001 -0.00083
Zn8 -0.00084 0.00001 0.00083
As1 0.00005 0.00002 -0.00011
As2 -0.00005 -0.00002 0.00011
As3 -0.00075 0.00000 -0.00029
As4 0.00075 0.00000 0.00029
Se1 0.00067 0.00000 -0.00003
Se2 -0.00067 0.00000 0.00003
Se3 -0.00066 -0.00002 0.00012
Se4 0.00066 0.00002 -0.00012

Na1 moved by -0.01454 0.00368 -0.00003
Na1 0.02569 -0.00463 0.00473
Na2 0.00047 0.00009 0.00130
Na3 0.00049 0.00000 -0.00003
Na4 0.00066 0.00012 0.00204
Zn1 -0.00917 -0.00011 0.00209
Zn2 -0.00081 0.00052 -0.00531
Zn3 -0.00108 0.00006 -0.00186
Zn4 -0.00073 0.00081 -0.00419
Zn5 -0.00089 0.00009 -0.00173
Zn6 -0.00112 0.00006 -0.00062
Zn7 -0.00837 0.00006 0.00030
Zn8 -0.00207 0.00009 -0.00002
As1 -0.00081 -0.00009 -0.00094
As2 0.00021 -0.00002 0.00110
As3 -0.00134 -0.00018 -0.00123
As4 -0.00386 0.00178 0.00189
Se1 0.00257 0.00001 -0.00031
Se2 -0.00198 0.00132 0.00187
Se3 0.00117 -0.00002 0.00021
Se4 0.00096 0.00003 0.00071

Na1 moved by 0.01454 -0.00368 0.00003
Na1 -0.02528 0.00466 -0.00438
Na2 -0.00096 -0.00009 -0.00162
Na3 -0.00049 0.00000 -0.00038
Na4 -0.00066 -0.00012 -0.00162
Zn1 0.00782 0.00016 -0.00107
Zn2 0.00231 -0.00054 0.00422
Zn3 -0.00064 -0.00008 0.00056
Zn4 0.00243 -0.00083 0.00554
Zn5 0.00104 -0.00007 0.00121
Zn6 0.00097 -0.00009 0.00114
Zn7 0.00998 -0.00009 -0.00196
Zn8 0.00039 -0.00007 0.00167
As1 0.00089 0.00013 0.00068
As2 -0.00030 -0.00002 -0.00086
As3 -0.00015 0.00018 0.00068
As4 0.00577 -0.00199 -0.00136
Se1 -0.00123 -0.00001 0.00027
Se2 0.00024 -0.00114 -0.00178
Se3 -0.00248 -0.00002 0.00001
Se4 0.00036 0.00001 -0.00095

Na1 moved by -0.00224 0.00237 -0.01464
Na1 0.00868 -0.00298 0.02836
Na2 0.00135 0.00006 -0.00132
Na3 0.00019 0.00000 -0.00055
Na4 0.00173 0.00008 -0.00130
Zn1 0.00015 -0.00007 0.00116
Zn2 -0.00496 0.00034 -0.00103
Zn3 0.00026 0.00003 -0.00337
Zn4 -0.00524 0.00052 -0.00027
Zn5 0.00025 0.00006 -0.00340
Zn6 -0.00281 0.00004 -0.00218
Zn7 0.00061 0.00004 -0.00012
Zn8 -0.00362 0.00006 -0.00136
As1 0.00003 -0.00004 -0.00887
As2 0.00060 -0.00002 0.00375
As3 -0.00156 -0.00012 -0.01013
As4 0.00020 0.00121 -0.00047
Se1 0.00320 0.00001 -0.00052
Se2 -0.00135 0.00079 -0.00161
Se3 0.00103 -0.00002 -0.00015
Se4 0.00125 0.00003 0.00337

Na1 moved by 0.00224 -0.00237 0.01464
Na1 -0.00822 0.00299 -0.02806
Na2 -0.00181 -0.00005 0.00098
Na3 -0.00019 0.00000 0.00014
Na4 -0.00175 -0.00008 0.00173
Zn1 -0.00164 0.00010 -0.00007
Zn2 0.00636 -0.00035 -0.00002
Zn3 -0.00199 -0.00006 0.00207
Zn4 0.00706 -0.00053 0.00159
Zn5 -0.00009 -0.00004 0.00287
Zn6 0.00267 -0.00006 0.00273
Zn7 0.00110 -0.00006 -0.00159
Zn8 0.00193 -0.00004 0.00299
As1 0.00021 0.00009 0.00932
As2 -0.00068 -0.00002 -0.00351
As3 -0.00010 0.00011 0.00886
As4 0.00121 -0.00121 0.00107
Se1 -0.00182 0.00000 0.00046
Se2 0.00007 -0.00079 0.00166
Se3 -0.00238 -0.00002 0.00039
Se4 0.00006 0.00002 -0.00362

Na3 moved by -0.01454 0.00368 -0.00003
Na1 0.00073 0.00000 0.00027
Na2 0.00042 0.00012 0.00147
Na3 0.03058 -0.00475 0.00033
Na4 0.00049 0.00016 0.00234
Zn1 -0.00110 0.00007 -0.00100
Zn2 0.00007 0.00001 -0.00122
Zn3 -0.00966 -0.00018 0.00246
Zn4 0.00070 0.00003 0.00008
Zn5 -0.00949 0.00008 0.00105
Zn6 -0.00202 0.00017 -0.00375
Zn7 -0.00021 0.00006 -0.00223
Zn8 -0.00280 0.00016 -0.00360
As1 0.00173 0.00003 0.00042
As2 -0.00689 0.00241 0.00190
As3 0.00092 0.00001 -0.00014
As4 0.00101 0.00000 0.00093
Se1 0.00010 -0.00004 -0.00039
Se2 -0.00016 0.00001 0.00063
Se3 -0.00104 -0.00011 -0.00105
Se4 -0.00339 0.00176 0.00150

Na3 moved by 0.01454 -0.00368 0.00003
Na1 -0.00025 0.00000 0.00005
Na2 -0.00090 -0.00012 -0.00178
Na3 -0.03049 0.00475 -0.00083
Na4 -0.00050 -0.00016 -0.00194
Zn1 -0.00038 -0.00004 0.00204
Zn2 0.00140 -0.00005 0.00019
Zn3 0.00776 0.00014 -0.00371
Zn4 0.00102 -0.00001 0.00121
Zn5 0.00971 -0.00004 -0.00156
Zn6 0.00189 -0.00018 0.00423
Zn7 0.00188 -0.00008 0.00058
Zn8 0.00111 -0.00014 0.00529
As1 -0.00164 0.00001 -0.00064
As2 0.00634 -0.00220 -0.00161
As3 -0.00242 -0.00001 -0.00045
As4 0.00049 0.00000 -0.00035
Se1 0.00124 0.00005 0.00032
Se2 -0.00119 -0.00002 -0.00057
Se3 -0.00026 0.00006 0.00131
Se4 0.00519 -0.00197 -0.00178

Na3 moved by -0.00224 0.00237 -0.01464
Na1 0.00049 0.00000 -0.00019
Na2 0.00169 0.00008 -0.00170
Na3 0.00525 -0.00304 0.02253
Na4 0.00225 0.00011 -0.00148
Zn1 0.00019 0.00005 -0.00316
Zn2 -0.00171 0.00000 -0.00282
Zn3 0.00062 -0.00011 -0.00027
Zn4 -0.00099 0.00002 -0.00138
Zn5 -0.00018 0.00005 0.00047
Zn6 -0.00522 0.00010 0.00109
Zn7 0.00094 0.00004 -0.00487
Zn8 -0.00563 0.00010 0.00138
As1 0.00131 0.00002 -0.00042
As2 -0.00141 0.00146 -0.00047
As3 0.00102 0.00001 -0.00067
As4 0.00128 0.00000 0.00331
Se1 0.00119 -0.00002 -0.00423
Se2 -0.00023 0.00001 0.00308
Se3 -0.00055 -0.00008 -0.00841
Se4 -0.00034 0.00121 -0.00179

Na3 moved by 0.00224 -0.00237 0.01464
Na1 -0.00001 0.00000 0.00051
Na2 -0.00220 -0.00008 0.00140
Na3 -0.00522 0.00305 -0.02271
Na4 -0.00222 -0.00010 0.00187
Zn1 -0.00167 -0.00002 0.00420
Zn2 0.00320 -0.00004 0.00179
Zn3 -0.00232 0.00009 -0.00108
Zn4 0.00269 0.00000 0.00266
Zn5 0.00030 -0.00003 -0.00094
Zn6 0.00501 -0.00012 -0.00055
Zn7 0.00074 -0.00006 0.00322
Zn8 0.00400 -0.00009 0.00025
As1 -0.00121 0.00001 0.00018
As2 0.00141 -0.00149 0.00069
As3 -0.00255 0.00000 0.00010
As4 0.00023 0.00000 -0.00273
Se1 0.00027 0.00004 0.00472
Se2 -0.00112 -0.00001 -0.00302
Se3 -0.00092 0.00002 0.00790
Se4 0.00158 -0.00118 0.00154

Zn1 moved by -0.01454 0.00368 -0.00003
Na1 -0.00829 -0.00014 0.00238
Na2 -0.00179 0.00055 -0.00557
Na3 -0.00036 0.00005 0.00077
Na4 -0.00065 0.00003 -0.00213
Zn1 0.04819 -0.03042 -0.03377
Zn2 -0.00580 -0.00017 0.00577
Zn3 -0.00015 -0.00001 0.00004
Zn4 -0.00290 -0.00063 0.00582
Zn5 0.00134 -0.00015 0.00143
Zn6 0.00071 0.00000 0.00163
Zn7 0.01463 0.00162 -0.00554
Zn8 -0.00235 -0.00048 0.00308
As1 0.00208 -0.00029 -0.00342
As2 -0.00071 0.00000 -0.00066
As3 0.00171 0.00002 -0.00193
As4 -0.03010 0.02893 0.02229
Se1 -0.00451 0.00098 0.01132
Se2 -0.00846 -0.00010 0.00084
Se3 -0.00355 -0.00002 -0.00115
Se4 0.00096 0.00023 -0.00120

Zn1 moved by 0.01454 -0.00368 0.00003
Na1 0.00870 0.00013 -0.00200
Na2 0.00133 -0.00052 0.00521
Na3 0.00037 -0.00006 -0.00117
Na4 0.00067 -0.00003 0.00256
Zn1 -0.05001 0.02863 0.03389
Zn2 0.00734 0.00015 -0.00690
Zn3 -0.00157 -0.00001 -0.00136
Zn4 0.00458 0.00066 -0.00455
Zn5 -0.00122 0.00018 -0.00195
Zn6 -0.00087 -0.00003 -0.00112
Zn7 -0.01310 -0.00173 0.00388
Zn8 0.00060 0.00049 -0.00147
As1 -0.00200 0.00033 0.00323
As2 0.00062 -0.00003 0.00090
As3 -0.00319 -0.00002 0.00139
As4 0.03159 -0.02710 -0.02105
Se1 0.00574 -0.00093 -0.01131
Se2 0.00779 0.00009 -0.00048
Se3 0.00224 -0.00002 0.00136
Se4 0.00038 -0.00018 0.00095

Zn1 moved by -0.00224 0.00237 -0.01464
Na1 0.00054 -0.00008 0.00087
Na2 -0.00531 0.00035 -0.00078
Na3 -0.00157 0.00003 -0.00350
Na4 -0.00080 0.00002 -0.00235
Zn1 -0.02797 -0.01853 0.07483
Zn2 0.00606 -0.00012 0.01025
Zn3 -0.00027 -0.00001 -0.00052
Zn4 0.00229 -0.00041 -0.00181
Zn5 0.00216 -0.00010 -0.00250
Zn6 0.00132 0.00000 -0.00180
Zn7 -0.00226 0.00103 -0.01248
Zn8 0.00829 -0.00031 -0.00225
As1 0.00070 -0.00019 0.00229
As2 0.00054 -0.00001 0.00212
As3 -0.00498 0.00002 -0.00419
As4 0.02156 0.01764 -0.01725
Se1 0.00505 0.00058 -0.04523
Se2 -0.00173 -0.00006 -0.00400
Se3 -0.00129 -0.00002 0.00387
Se4 -0.00234 0.00016 0.00445

Zn1 moved by 0.00224 -0.00237 0.01464
Na1 -0.00003 0.00008 -0.00055
Na2 0.00477 -0.00033 0.00042
Na3 0.00159 -0.00004 0.00310
Na4 0.00081 -0.00002 0.00276
Zn1 0.02539 0.01940 -0.07016
Zn2 -0.00462 0.00008 -0.01127
Zn3 -0.00145 -0.00001 -0.00080
Zn4 -0.00065 0.00042 0.00314
Zn5 -0.00203 0.00012 0.00198
Zn6 -0.00148 -0.00002 0.00233
Zn7 0.00403 -0.00112 0.01090
Zn8 -0.00998 0.00032 0.00384
As1 -0.00060 0.00022 -0.00250
As2 -0.00063 -0.00003 -0.00189
As3 0.00346 -0.00001 0.00362
As4 -0.02018 -0.01835 0.01721
Se1 -0.00272 -0.00064 0.04204
Se2 0.00066 0.00007 0.00418
Se3 -0.00003 -0.00002 -0.00365
Se4 0.00369 -0.00011 -0.00471

Zn3 moved by -0.01454 0.00368 -0.00003
Na1 0.00001 0.00007 0.00130
Na2 -0.00183 0.00080 -0.00600
Na3 -0.00865 -0.00016 0.00255
Na4 -0.00016 0.00002 -0.00162
Zn1 -0.00002 0.00002 0.00101
Zn2 -0.00297 -0.00066 0.00153
Zn3 0.04305 -0.02669 -0.04243
Zn4 0.00034 0.00002 0.00189
Zn5 0.01014 0.00101 -0.00453
Zn6 -0.00220 -0.00057 0.00609
Zn7 0.00177 -0.00018 0.00041
Zn8 -0.00862 -0.00022 0.00754
As1 -0.00263 0.00005 -0.00224
As2 -0.02344 0.02552 0.02126
As3 -0.00556 0.00110 0.01688
As4 0.00022 0.00001 -0.00034
Se1 0.00286 0.00004 -0.00160
Se2 -0.00039 0.00035 -0.00078
Se3 0.00075 -0.00045 -0.00205
Se4 -0.00265 -0.00009 0.00114

Zn3 moved by 0.01454 -0.00368 0.00003
Na1 0.00046 -0.00007 -0.00099
Na2 0.00132 -0.00084 0.00573
Na3 0.00876 0.00017 -0.00304
Na4 0.00015 -0.00002 0.00200
Zn1 -0.00145 0.00002 0.00006
Zn2 0.00450 0.00063 -0.00252
Zn3 -0.04483 0.02826 0.04150
Zn4 0.00139 0.00000 -0.00059
Zn5 -0.00984 -0.00093 0.00401
Zn6 0.00210 0.00054 -0.00551
Zn7 -0.00006 0.00016 -0.00206
Zn8 0.00683 0.00023 -0.00573
As1 0.00272 -0.00002 0.00205
As2 0.02319 -0.02711 -0.02158
As3 0.00428 -0.00114 -0.01740
As4 0.00127 -0.00001 0.00091
Se1 -0.00152 -0.00004 0.00150
Se2 -0.00099 -0.00036 0.00086
Se3 -0.00206 0.00039 0.00225
Se4 0.00378 0.00014 -0.00145

Zn3 moved by -0.00224 0.00237 -0.01464
Na1 -0.00102 0.00004 -0.00221
Na2 -0.00534 0.00051 -0.00121
Na3 0.00175 -0.00011 0.00016
Na4 -0.00060 0.00001 -0.00201
Zn1 0.00008 0.00002 0.00064
Zn2 0.00540 -0.00043 -0.00343
Zn3 -0.03615 -0.01817 0.08964
Zn4 0.00203 0.00002 -0.00111
Zn5 -0.00486 0.00065 -0.01037
Zn6 0.00183 -0.00036 -0.00234
Zn7 0.00271 -0.00012 -0.00315
Zn8 0.00639 -0.00013 0.01148
As1 -0.00043 0.00004 0.00297
As2 0.02267 0.01734 -0.02704
As3 0.01150 0.00077 -0.05571
As4 0.00052 0.00001 0.00227
Se1 -0.00441 0.00003 -0.00375
Se2 -0.00367 0.00022 0.00470
Se3 -0.00073 -0.00029 0.00341
Se4 0.00231 -0.00005 -0.00294

Zn3 moved by 0.00224 -0.00237 0.01464
Na1 0.00147 -0.00005 0.00251
Na2 0.00494 -0.00054 0.00096
Na3 -0.00178 0.00010 -0.00056
Na4 0.00058 -0.00001 0.00241
Zn1 -0.00155 0.00002 0.00043
Zn2 -0.00389 0.00040 0.00249
Zn3 0.03528 0.01713 -0.09497
Zn4 -0.00031 0.00000 0.00239
Zn5 0.00494 -0.00059 0.00979
Zn6 -0.00191 0.00036 0.00279
Zn7 -0.00100 0.00010 0.00148
Zn8 -0.00803 0.00016 -0.00985
As1 0.00053 0.00000 -0.00317
As2 -0.02240 -0.01647 0.02780
As3 -0.01430 -0.00067 0.05861
As4 0.00097 -0.00001 -0.00169
Se1 0.00579 -0.00002 0.00368
Se2 0.00227 -0.00023 -0.00459
Se3 -0.00059 0.00025 -0.00317
Se4 -0.00101 0.00009 0.00266

Zn5 moved by -0.01454 0.00368 -0.00003
Na1 -0.00072 0.00008 0.00047
Na2 -0.00128 0.00007 -0.00273
Na3 -0.00963 0.00005 0.00106
Na4 -0.00196 0.00018 -0.00459
Zn1 0.00053 -0.00015 0.00239
Zn2 0.00152 0.00000 0.00074
Zn3 0.00909 0.00094 -0.00705
Zn4 -0.00129 -0.00055 0.00281
Zn5 0.08237 -0.01010 -0.00510
Zn6 -0.00969 -0.00039 0.01333
Zn7 0.00276 0.00000 0.00029
Zn8 -0.00016 -0.00021 0.01158
As1 -0.00089 0.00130 0.00426
As2 -0.03954 0.00035 -0.01624
As3 -0.00393 -0.00008 -0.00106
As4 0.00025 0.00037 0.00016
Se1 0.00261 -0.00016 -0.00370
Se2 -0.00195 0.00002 -0.00045
Se3 0.00115 -0.00001 -0.00219
Se4 -0.02926 0.00827 0.00604

Zn5 moved by 0.01454 -0.00368 0.00003
Na1 0.00121 -0.00008 -0.00016
Na2 0.00081 -0.00007 0.00240
Na3 0.00957 -0.00006 -0.00141
Na4 0.00195 -0.00016 0.00497
Zn1 -0.00202 0.00018 -0.00137
Zn2 -0.00005 -0.00003 -0.00179
Zn3 -0.01090 -0.00100 0.00578
Zn4 0.00299 0.00057 -0.00154
Zn5 -0.08420 0.00898 0.00242
Zn6 0.00984 0.00039 -0.01307
Zn7 -0.00108 -0.00002 -0.00197
Zn8 -0.00155 0.00023 -0.00993
As1 0.00087 -0.00127 -0.00405
As2 0.04200 -0.00029 0.01787
As3 0.00244 0.00008 0.00047
As4 0.00126 -0.00038 0.00044
Se1 -0.00125 0.00017 0.00368
Se2 0.00061 -0.00002 0.00052
Se3 -0.00248 -0.00004 0.00245
Se4 0.02999 -0.00717 -0.00569

Zn5 moved by -0.00224 0.00237 -0.01464
Na1 -0.00137 0.00005 -0.00269
Na2 -0.00127 0.00005 -0.00287
Na3 -0.00016 0.00004 0.00050
Na4 -0.00433 0.00012 0.00089
Zn1 0.00116 -0.00009 -0.00169
Zn2 0.00225 -0.00001 -0.00260
Zn3 -0.00357 0.00059 -0.01103
Zn4 0.00636 -0.00035 -0.00253
Zn5 0.00815 -0.00596 0.08917
Zn6 0.01169 -0.00027 0.01042
Zn7 0.00263 0.00000 0.00024
Zn8 0.00236 -0.00014 -0.00230
As1 -0.00102 0.00080 -0.06058
As2 -0.02062 0.00022 -0.01213
As3 -0.00115 -0.00005 0.00277
As4 -0.00229 0.00024 0.00451
Se1 -0.00024 -0.00011 0.00352
Se2 -0.00143 0.00001 0.00215
Se3 -0.00470 -0.00001 -0.00447
Se4 0.00757 0.00487 -0.01127

Zn5 moved by 0.00224 -0.00237 0.01464
Na1 0.00187 -0.00005 0.00303
Na2 0.00081 -0.00005 0.00256
Na3 0.00017 -0.00004 -0.00089
Na4 0.00431 -0.00011 -0.00051
Zn1 -0.00265 0.00012 0.00273
Zn2 -0.00078 -0.00003 0.00157
Zn3 0.00191 -0.00065 0.00979
Zn4 -0.00467 0.00037 0.00371
Zn5 -0.00949 0.00628 -0.08563
Zn6 -0.01184 0.00023 -0.00982
Zn7 -0.00095 -0.00002 -0.00194
Zn8 -0.00409 0.00015 0.00401
As1 0.00157 -0.00085 0.05638
As2 0.02141 -0.00020 0.01250
As3 -0.00035 0.00005 -0.00335
As4 0.00382 -0.00024 -0.00395
Se1 0.00161 0.00011 -0.00357
Se2 0.00009 -0.00002 -0.00208
Se3 0.00335 -0.00003 0.00474
Se4 -0.00609 -0.00504 0.01073

Zn7 moved by -0.01454 0.00368 -0.00003
Na1 -0.00891 0.00007 0.00129
Na2 -0.00147 0.00008 -0.00273
Na3 -0.00105 0.00007 0.00005
Na4 -0.00196 0.00015 -0.00426
Zn1 0.01319 0.00173 -0.00475
Zn2 -0.00073 -0.00050 0.00878
Zn3 0.00006 -0.00018 0.00106
Zn4 -0.00694 -0.00022 0.00907
Zn5 0.00199 0.00003 0.00124
Zn6 0.00065 -0.00023 0.00336
Zn7 0.08880 -0.01052 0.01059
Zn8 0.00102 0.00002 0.00221
As1 0.00186 0.00004 -0.00282
As2 -0.00049 0.00021 -0.00069
As3 0.00138 -0.00012 -0.00418
As4 -0.04821 -0.00010 -0.02265
Se1 -0.00311 -0.00002 0.00004
Se2 -0.03171 0.00867 0.00576
Se3 -0.00409 0.00078 -0.00037
Se4 -0.00026 0.00005 -0.00097

Zn7 moved by 0.01454 -0.00368 0.00003
Na1 0.00944 -0.00007 -0.00103
Na2 0.00098 -0.00008 0.00242
Na3 0.00104 -0.00007 -0.00045
Na4 0.00196 -0.00015 0.00470
Zn1 -0.01454 -0.00163 0.00578
Zn2 0.00225 0.00046 -0.00981
Zn3 -0.00177 0.00016 -0.00234
Zn4 0.00851 0.00023 -0.00766
Zn5 -0.00184 0.00000 -0.00174
Zn6 -0.00077 0.00022 -0.00282
Zn7 -0.08504 0.01171 -0.00951
Zn8 -0.00268 -0.00001 -0.00054
As1 -0.00179 0.00000 0.00259
As2 0.00039 -0.00024 0.00091
As3 -0.00290 0.00012 0.00357
As4 0.04704 -0.00004 0.02150
Se1 0.00443 0.00003 -0.00007
Se2 0.03094 -0.00981 -0.00631
Se3 0.00279 -0.00082 0.00010
Se4 0.00158 0.00000 0.00072

Zn7 moved by -0.00224 0.00237 -0.01464
Na1 -0.00005 0.00005 0.00089
Na2 -0.00128 0.00005 -0.00260
Na3 -0.00157 0.00004 -0.00401
Na4 -0.00476 0.00009 0.00077
Zn1 -0.00336 0.00113 -0.01130
Zn2 0.00283 -0.00032 -0.00249
Zn3 0.00053 -0.00012 -0.00289
Zn4 0.00637 -0.00013 0.01156
Zn5 0.00150 0.00002 0.00090
Zn6 0.01086 -0.00015 -0.00404
Zn7 0.02497 -0.00730 0.08996
Zn8 0.00084 0.00002 -0.00142
As1 -0.00381 0.00003 -0.00529
As2 -0.00277 0.00012 0.00389
As3 -0.00116 -0.00007 0.00254
As4 -0.03023 -0.00006 -0.01904
Se1 -0.00028 -0.00002 0.00355
Se2 0.00751 0.00604 -0.00889
Se3 -0.00710 0.00054 -0.05435
Se4 0.00096 0.00004 0.00224

Zn7 moved by 0.00224 -0.00237 0.01464
Na1 0.00051 -0.00005 -0.00059
Na2 0.00078 -0.00005 0.00228
Na3 0.00156 -0.00005 0.00358
Na4 0.00479 -0.00010 -0.00034
Zn1 0.00181 -0.00103 0.01226
Zn2 -0.00130 0.00030 0.00144
Zn3 -0.00224 0.00010 0.00159
Zn4 -0.00457 0.00016 -0.01030
Zn5 -0.00136 0.00000 -0.00139
Zn6 -0.01103 0.00013 0.00464
Zn7 -0.02159 0.00697 -0.09585
Zn8 -0.00251 0.00000 0.00308
As1 0.00391 0.00000 0.00504
As2 0.00267 -0.00016 -0.00367
As3 -0.00036 0.00008 -0.00314
As4 0.03044 -0.00002 0.01930
Se1 0.00161 0.00002 -0.00360
Se2 -0.00902 -0.00582 0.00923
Se3 0.00555 -0.00049 0.05895
Se4 0.00035 0.00001 -0.00249

As1 moved by -0.01454 0.00368 -0.00003
Na1 -0.00059 -0.00011 0.00019
Na2 0.00001 0.00000 0.00045
Na3 0.00169 0.00001 0.00079
Na4 -0.00683 0.00244 -0.00014
Zn1 0.00129 -0.00030 0.00085
Zn2 0.00007 0.00000 0.00017
Zn3 -0.00355 0.00002 -0.00071
Zn4 -0.02263 0.02553 0.02622
Zn5 -0.00078 0.00128 -0.00175
Zn6 -0.03959 0.00037 -0.01372
Zn7 0.00268 0.00001 -0.00496
Zn8 -0.00128 0.00023 -0.00181
As1 0.09522 -0.03330 -0.00968
As2 -0.00118 -0.00069 -0.00575
As3 0.00033 -0.00005 -0.00067
As4 -0.00072 0.00135 0.00433
Se1 -0.00072 0.00032 0.00120
Se2 -0.00369 0.00010 -0.00163
Se3 -0.01972 0.00114 -0.00103
Se4 -0.00002 0.00163 0.00764

As1 moved by 0.01454 -0.00368 0.00003
Na1 0.00111 0.00010 0.00014
Na2 -0.00049 0.00000 -0.00076
Na3 -0.00167 -0.00001 -0.00120
Na4 0.00639 -0.00217 0.00063
Zn1 -0.00278 0.00033 0.00017
Zn2 0.00141 -0.00003 -0.00121
Zn3 0.00182 -0.00004 -0.00058
Zn4 0.02402 -0.02710 -0.02554
Zn5 0.00095 -0.00129 0.00083
Zn6 0.04196 -0.00027 0.01563
Zn7 -0.00098 -0.00003 0.00329
Zn8 -0.00041 -0.00021 0.00345
As1 -0.09709 0.03462 0.00899
As2 0.00108 0.00067 0.00597
As3 -0.00182 0.00005 0.00008
As4 0.00225 -0.00137 -0.00380
Se1 0.00206 -0.00032 -0.00125
Se2 0.00233 -0.00011 0.00168
Se3 0.01853 -0.00124 0.00128
Se4 0.00134 -0.00157 -0.00781

As1 moved by -0.00224 0.00237 -0.01464
Na1 -0.00078 -0.00008 -0.00914
Na2 0.00078 0.00000 0.00342
Na3 0.00079 0.00001 -0.00042
Na4 0.00081 0.00148 -0.00071
Zn1 -0.00377 -0.00019 0.00347
Zn2 -0.00016 -0.00001 0.00171
Zn3 -0.00343 0.00001 0.00275
Zn4 0.01907 0.01735 -0.02585
Zn5 0.00401 0.00089 -0.05761
Zn6 -0.02305 0.00022 -0.01165
Zn7 -0.00158 0.00001 -0.00623
Zn8 -0.00173 0.00015 0.00433
As1 0.00479 -0.02230 0.13480
As2 -0.00605 -0.00044 -0.01160
As3 -0.00014 -0.00003 -0.00289
As4 0.00919 0.00089 -0.01075
Se1 0.00297 0.00021 -0.00708
Se2 -0.00061 0.00007 -0.00103
Se3 -0.00624 0.00074 0.00459
Se4 0.00514 0.00103 -0.01011

As1 moved by 0.00224 -0.00237 0.01464
Na1 0.00108 0.00006 0.00879
Na2 -0.00126 0.00000 -0.00373
Na3 -0.00079 -0.00001 0.00003
Na4 -0.00069 -0.00148 0.00111
Zn1 0.00231 0.00022 -0.00245
Zn2 0.00163 -0.00003 -0.00275
Zn3 0.00173 -0.00003 -0.00403
Zn4 -0.01700 -0.01647 0.02762
Zn5 -0.00436 -0.00076 0.06103
Zn6 0.02376 -0.00019 0.01225
Zn7 0.00328 -0.00002 0.00454
Zn8 0.00003 -0.00014 -0.00267
As1 -0.00538 0.02133 -0.13903
As2 0.00605 0.00043 0.01200
As3 -0.00136 0.00004 0.00229
As4 -0.00762 -0.00086 0.01124
Se1 -0.00162 -0.00020 0.00703
Se2 -0.00076 -0.00007 0.00108
Se3 0.00486 -0.00079 -0.00438
Se4 -0.00389 -0.00102 0.01002

As3 moved by -0.01454 0.00368 -0.00003
Na1 -0.00037 -0.00018 -0.00050
Na2 -0.00486 0.00177 0.00003
Na3 0.00166 0.00001 0.00131
Na4 0.00026 0.00000 0.00069
Zn1 0.00171 0.00004 -0.00406
Zn2 -0.03007 0.02893 0.02525
Zn3 -0.00585 0.00114 0.01279
Zn4 0.00033 0.00002 0.00051
Zn5 -0.00310 -0.00007 -0.00017
Zn6 -0.00057 0.00036 -0.00268
Zn7 0.00298 -0.00013 -0.00154
Zn8 -0.04979 -0.00010 -0.02296
As1 0.00111 -0.00003 0.00032
As2 -0.00155 0.00134 0.00862
As3 0.11642 -0.03549 -0.01747
As4 -0.00259 0.00008 -0.00005
Se1 -0.02000 0.00125 -0.00198
Se2 -0.00326 0.00097 0.00646
Se3 -0.00214 0.00030 0.00173
Se4 -0.00032 -0.00025 -0.00633

As3 moved by 0.01454 -0.00368 0.00003
Na1 0.00082 0.00018 0.00080
Na2 0.00476 -0.00200 -0.00044
Na3 -0.00168 -0.00001 -0.00172
Na4 -0.00026 0.00000 -0.00029
Zn1 -0.00321 0.00000 0.00509
Zn2 0.03164 -0.02710 -0.02556
Zn3 0.00397 -0.00110 -0.01405
Zn4 0.00139 0.00000 0.00079
Zn5 0.00327 0.00009 -0.00036
Zn6 0.00043 -0.00039 0.00322
Zn7 -0.00129 0.00011 -0.00010
Zn8 0.04545 -0.00003 0.02285
As1 -0.00103 0.00007 -0.00055
As2 0.00144 -0.00139 -0.00847
As3 -0.11538 0.03387 0.01801
As4 0.00412 -0.00009 0.00064
Se1 0.02117 -0.00118 0.00188
Se2 0.00192 -0.00096 -0.00636
Se3 0.00083 -0.00035 -0.00150
Se4 0.00164 0.00028 0.00612

As3 moved by -0.00224 0.00237 -0.01464
Na1 -0.00071 -0.00011 -0.00894
Na2 0.00060 0.00121 -0.00113
Na3 0.00042 0.00000 -0.00039
Na4 0.00067 0.00000 0.00320
Zn1 -0.00203 0.00003 -0.00382
Zn2 0.01779 0.01764 -0.01747
Zn3 0.01646 0.00065 -0.06010
Zn4 0.00014 0.00002 0.00270
Zn5 -0.00121 -0.00004 0.00292
Zn6 -0.00029 0.00023 0.00404
Zn7 -0.00273 -0.00008 0.00250
Zn8 -0.03098 -0.00005 -0.01860
As1 -0.00016 -0.00001 -0.00257
As2 0.00388 0.00087 -0.01026
As3 -0.00108 -0.02185 0.13320
As4 -0.00011 0.00005 -0.00038
Se1 -0.00501 0.00079 0.00441
Se2 0.00874 0.00060 -0.01229
Se3 0.00076 0.00019 -0.00648
Se4 -0.00516 -0.00015 -0.01054

As3 moved by 0.00224 -0.00237 0.01464
Na1 0.00136 0.00012 0.00996
Na2 -0.00120 -0.00121 0.00083
Na3 -0.00041 -0.00001 -0.00004
Na4 -0.00068 0.00000 -0.00279
Zn1 0.00054 0.00000 0.00489
Zn2 -0.01643 -0.01835 0.01584
Zn3 -0.01683 -0.00079 0.05536
Zn4 0.00158 0.00000 -0.00141
Zn5 0.00132 0.00006 -0.00347
Zn6 0.00017 -0.00025 -0.00355
Zn7 0.00443 0.00007 -0.00415
Zn8 0.02803 -0.00001 0.01999
As1 0.00025 0.00005 0.00236
As2 -0.00390 -0.00088 0.01036
As3 -0.00040 0.02269 -0.13004
As4 0.00162 -0.00006 0.00096
Se1 0.00641 -0.00077 -0.00443
Se2 -0.01017 -0.00064 0.01245
Se3 -0.00209 -0.00023 0.00673
Se4 0.00641 0.00019 0.01015

Se1 moved by -0.01454 0.00368 -0.00003
Na1 0.00213 0.00001 0.00236
Na2 -0.00153 0.00133 -0.00067
Na3 -0.00057 -0.00005 0.00033
Na4 0.00051 0.00002 0.00057
Zn1 -0.00583 0.00094 0.00505
Zn2 -0.00706 -0.00009 -0.00027
Zn3 0.00136 0.00003 -0.00604
Zn4 0.00117 0.00037 -0.00233
Zn5 0.00200 -0.00015 -0.00147
Zn6 -0.00135 0.00001 -0.00029
Zn7 -0.00293 -0.00004 -0.00118
Zn8 -0.03191 0.00867 0.01344
As1 -0.00135 0.00034 0.00236
As2 -0.00307 0.00009 0.00063
As3 -0.02123 0.00120 -0.00280
As4 -0.00182 0.00097 0.01007
Se1 0.07249 -0.01490 -0.02058
Se2 -0.00049 -0.00010 -0.00622
Se3 0.00045 -0.00004 0.00039
Se4 -0.00098 0.00140 0.00665

Se1 moved by 0.01454 -0.00368 0.00003
Na1 -0.00165 -0.00001 -0.00205
Na2 0.00068 -0.00113 0.00041
Na3 0.00058 0.00004 -0.00074
Na4 -0.00052 -0.00001 -0.00017
Zn1 0.00439 -0.00096 -0.00402
Zn2 0.00917 0.00010 -0.00036
Zn3 -0.00303 -0.00005 0.00477
Zn4 0.00056 -0.00034 0.00364
Zn5 -0.00184 0.00018 0.00095
Zn6 0.00121 -0.00003 0.00082
Zn7 0.00461 0.00002 -0.00046
Zn8 0.03077 -0.00982 -0.01252
As1 0.00143 -0.00030 -0.00260
As2 0.00295 -0.00012 -0.00043
As3 0.01994 -0.00123 0.00223
As4 0.00336 -0.00096 -0.00945
Se1 -0.07223 0.01593 0.02077
Se2 -0.00087 0.00010 0.00629
Se3 -0.00177 -0.00001 -0.00015
Se4 0.00228 -0.00139 -0.00692

Se1 moved by -0.00224 0.00237 -0.01464
Na1 0.00023 0.00001 0.00006
Na2 0.00148 0.00079 -0.00216
Na3 -0.00051 -0.00004 -0.00481
Na4 0.00068 0.00001 0.00322
Zn1 0.00944 0.00067 -0.04258
Zn2 0.00028 -0.00007 -0.00467
Zn3 -0.00206 0.00001 -0.00498
Zn4 0.00006 0.00023 0.00497
Zn5 -0.00337 -0.00010 0.00367
Zn6 -0.00076 0.00000 0.00237
Zn7 0.00032 -0.00003 0.00270
Zn8 0.00040 0.00604 -0.00705
As1 0.00109 0.00022 -0.00698
As2 -0.00218 0.00005 -0.00060
As3 -0.00590 0.00078 0.00401
As4 0.00679 0.00060 -0.01149
Se1 -0.00877 -0.01003 0.08907
Se2 -0.00687 -0.00006 -0.00928
Se3 -0.00068 -0.00003 -0.00247
Se4 0.01033 0.00094 -0.01299

Se1 moved by 0.00224 -0.00237 0.01464
Na1 0.00024 -0.00001 0.00028
Na2 -0.00186 -0.00079 0.00184
Na3 0.00037 0.00002 0.00387
Na4 -0.00068 -0.00001 -0.00281
Zn1 -0.01200 -0.00055 0.04677
Zn2 0.00143 0.00005 0.00370
Zn3 0.00037 -0.00004 0.00364
Zn4 0.00164 -0.00022 -0.00366
Zn5 0.00349 0.00012 -0.00418
Zn6 0.00061 -0.00002 -0.00184
Zn7 0.00139 0.00001 -0.00433
Zn8 -0.00214 -0.00582 0.00892
As1 -0.00098 -0.00019 0.00674
As2 0.00207 -0.00009 0.00083
As3 0.00434 -0.00078 -0.00464
As4 -0.00538 -0.00064 0.01221
Se1 0.01102 0.00976 -0.09219
Se2 0.00563 0.00006 0.00952
Se3 -0.00065 -0.00001 0.00268
Se4 -0.00892 -0.00085 0.01264

Se3 moved by -0.01454 0.00368 -0.00003
Na1 0.00206 0.00000 0.00158
Na2 0.00006 0.00001 0.00040
Na3 -0.00041 -0.00008 0.00001
Na4 -0.00405 0.00173 -0.00013
Zn1 -0.00364 0.00001 0.00034
Zn2 0.00103 0.00019 -0.00355
Zn3 0.00054 -0.00043 -0.00092
Zn4 -0.00244 -0.00011 0.00273
Zn5 0.00187 0.00002 -0.00456
Zn6 -0.02999 0.00826 0.01190
Zn7 -0.00256 0.00081 -0.00657
Zn8 -0.00177 0.00003 0.00127
As1 -0.01918 0.00123 -0.00271
As2 -0.00072 0.00159 0.00469
As3 -0.00223 0.00033 0.00134
As4 -0.00022 -0.00027 -0.00534
Se1 0.00179 -0.00001 -0.00022
Se2 -0.00233 0.00139 0.00979
Se3 0.06385 -0.01492 -0.00883
Se4 -0.00168 0.00022 -0.00122

Se3 moved by 0.01454 -0.00368 0.00003
Na1 -0.00158 0.00000 -0.00124
Na2 -0.00054 -0.00001 -0.00071
Na3 0.00038 0.00009 -0.00045
Na4 0.00452 -0.00199 0.00048
Zn1 0.00215 0.00002 0.00069
Zn2 0.00044 -0.00023 0.00251
Zn3 -0.00226 0.00041 -0.00037
Zn4 0.00398 0.00011 -0.00153
Zn5 -0.00177 0.00000 0.00402
Zn6 0.02927 -0.00718 -0.01069
Zn7 0.00429 -0.00080 0.00520
Zn8 0.00008 -0.00002 0.00038
As1 0.01906 -0.00116 0.00246
As2 0.00064 -0.00161 -0.00445
As3 0.00074 -0.00032 -0.00192
As4 0.00174 0.00025 0.00589
Se1 -0.00044 0.00002 0.00016
Se2 0.00094 -0.00140 -0.00977
Se3 -0.06465 0.01400 0.00832
Se4 0.00302 -0.00018 0.00102

Se3 moved by -0.00224 0.00237 -0.01464
Na1 0.00062 0.00000 0.00008
Na2 0.00063 0.00001 0.00329
Na3 -0.00115 -0.00005 -0.00777
Na4 0.00094 0.00119 -0.00177
Zn1 -0.00246 0.00002 0.00443
Zn2 -0.00030 0.00012 0.00376
Zn3 -0.00282 -0.00028 0.00293
Zn4 0.00166 -0.00006 -0.00202
Zn5 -0.00198 0.00002 -0.00515
Zn6 0.00129 0.00485 -0.01001
Zn7 0.00035 0.00045 -0.06053
Zn8 -0.00184 0.00002 0.00339
As1 -0.00404 0.00079 0.00417
As2 0.00762 0.00099 -0.01040
As3 0.00066 0.00021 -0.00690
As4 -0.00569 -0.00018 -0.01005
Se1 0.00112 -0.00001 -0.00266
Se2 0.00599 0.00092 -0.01242
Se3 0.00021 -0.00916 0.10944
Se4 -0.00081 0.00015 -0.00183

Se3 moved by 0.00224 -0.00237 0.01464
Na1 -0.00014 0.00000 0.00022
Na2 -0.00112 -0.00001 -0.00361
Na3 0.00132 0.00006 0.00810
Na4 -0.00105 -0.00120 0.00216
Zn1 0.00097 0.00002 -0.00341
Zn2 0.00179 -0.00015 -0.00480
Zn3 0.00110 0.00026 -0.00423
Zn4 0.00002 0.00008 0.00332
Zn5 0.00210 0.00000 0.00467
Zn6 -0.00144 -0.00506 0.01032
Zn7 0.00162 -0.00057 0.05450
Zn8 0.00016 -0.00001 -0.00174
As1 0.00418 -0.00075 -0.00436
As2 -0.00777 -0.00106 0.01071
As3 -0.00217 -0.00021 0.00631
As4 0.00709 0.00016 0.01046
Se1 0.00022 0.00001 0.00263
Se2 -0.00724 -0.00088 0.01230
Se3 -0.00182 0.00940 -0.10515
Se4 0.00216 -0.00011 0.00160
```

### The modes' shifts

Each relaxed mode's eigenvector was applied to the two cells' dynamical matrices, which gives its frequency in each to first order and keeps the modes paired. The bulk modulus from the two cells is 1.0111/0.02400 = 42.1 GPa. For the highest mode the slope is (256.50 − 252.32)/1.0111 = 4.14 cm⁻¹ per GPa, and its Grüneisen parameter, the modulus times the slope over the frequency, is 42.1 × 4.14/254.4 = 0.68. An error bar is half the difference between the slopes from squeezing and from stretching, so it holds both the noise and the curvature.

| cm⁻¹ | Symmetry | Squeezed | Stretched | Slope (cm⁻¹ per GPa) | Grüneisen parameter | Kinetic energy and motion |
| --- | --- | --- | --- | --- | --- | --- |
| 44.78 | Ag | 44.69 | 44.91 | -0.22 ± 0.05 | -0.21 | Zn 53%, As 22%, Se 18% |
| 45.18 | Bu | 45.20 | 45.19 | 0.00 ± 0.03 | 0.00 | Zn 49%, As 24%, Se 21% |
| 48.21 | Bg | 48.21 | 48.22 | -0.01 ± 0.01 | -0.01 | Zn 50%, As 25%, Se 20% |
| 50.46 | Au | 50.43 | 50.49 | -0.06 ± 0.01 | -0.05 | Zn 50%, As 23%, Se 22% |
| 54.88 | Ag | 55.43 | 54.51 | 0.92 ± 0.17 | 0.70 | Zn 83% |
| 55.39 | Bg | 55.17 | 55.61 | -0.43 ± 0.02 | -0.33 | Zn 56%, Se 21%, As 19% |
| 58.61 | Bg | 59.46 | 57.81 | 1.63 ± 0.01 | 1.17 | Zn 48%, Se 26%, As 26% |
| 59.40 | Ag | 59.99 | 58.88 | 1.10 ± 0.03 | 0.78 | Zn 46%, As 27%, Se 25% |
| 60.14 | Bu | 61.32 | 59.20 | 2.09 ± 0.18 | 1.47 | Zn 74%, Se 17% |
| 67.34 | Ag | 68.44 | 66.34 | 2.08 ± 0.05 | 1.30 | Se 40%, Zn 36%, As 19% |
| 71.18 | Ag | 73.35 | 69.17 | 4.13 ± 0.05 | 2.45 | Zn 68%, Se 19% |
| 75.73 | Au | 76.49 | 75.02 | 1.45 ± 0.01 | 0.81 | Zn 54%, As 23%, Se 22% |
| 76.54 | Bg | 77.24 | 75.89 | 1.34 ± 0.01 | 0.74 | Zn 54%, As 26%, Se 20% |
| 82.37 | Bu | 83.91 | 80.98 | 2.90 ± 0.06 | 1.48 | Zn 76% |
| 83.27 | Au | 83.86 | 82.72 | 1.13 ± 0.01 | 0.57 | Zn 58%, As 24%, Se 18% |
| 87.87 | Ag | 88.24 | 87.54 | 0.69 ± 0.02 | 0.33 | Zn 48%, Se 27%, As 19% |
| 93.94 | Bu | 95.41 | 92.52 | 2.86 ± 0.04 | 1.28 | Zn 48%, Se 35% |
| 98.63 | Bu | 98.98 | 98.32 | 0.65 ± 0.03 | 0.28 | Zn 49%, Se 32%, As 17% |
| 114.56 | Ag | 115.83 | 113.32 | 2.48 ± 0.04 | 0.91 | Zn 67%, As 16% |
| 125.24 | Bu | 127.27 | 123.27 | 3.96 ± 0.06 | 1.33 | Zn 38%, Se 33%, As 22% |
| 125.79 | Au | 130.21 | 121.51 | 8.61 ± 0.11 | 2.88 | Na 79%, Zn 17% |
| 125.83 | Bg | 129.66 | 122.11 | 7.47 ± 0.09 | 2.50 | Na 68%, Zn 21% |
| 126.43 | Bg | 130.68 | 122.32 | 8.27 ± 0.09 | 2.75 | Na 89% |
| 126.58 | Bu | 131.38 | 121.91 | 9.36 ± 0.13 | 3.12 | Na 87% |
| 128.25 | Au | 132.98 | 123.67 | 9.21 ± 0.11 | 3.03 | Na 89% |
| 133.10 | Ag | 137.09 | 129.19 | 7.82 ± 0.13 | 2.48 | Na 77%, Se 15% |
| 136.33 | Ag | 138.09 | 134.62 | 3.43 ± 0.05 | 1.06 | Zn 63%, Na 22% |
| 138.78 | Bu | 143.26 | 134.44 | 8.73 ± 0.11 | 2.65 | Na 87% |
| 141.67 | Ag | 144.79 | 138.61 | 6.12 ± 0.10 | 1.82 | Na 53%, Se 30% |
| 148.49 | Au | 152.09 | 144.95 | 7.06 ± 0.14 | 2.00 | Se 52%, Zn 35%; stretches Zn–Se |
| 148.96 | Bu | 151.47 | 146.49 | 4.92 ± 0.09 | 1.39 | Se 50%, Zn 21%, Na 16% |
| 151.01 | Bg | 155.10 | 146.99 | 8.02 ± 0.15 | 2.24 | Se 48%, Zn 28%, Na 24%; stretches Zn–Se |
| 153.78 | Ag | 156.79 | 150.82 | 5.91 ± 0.11 | 1.62 | Se 39%, Na 34%, As 17% |
| 156.03 | Au | 159.27 | 152.82 | 6.38 ± 0.14 | 1.72 | Se 56%, Zn 39%; stretches Zn–Se |
| 156.65 | Ag | 161.03 | 152.34 | 8.60 ± 0.16 | 2.31 | Na 67%, Se 22% |
| 156.81 | Bg | 160.19 | 153.48 | 6.64 ± 0.13 | 1.78 | Se 53%, Zn 39%; stretches Zn–Se |
| 161.94 | Ag | 165.26 | 158.69 | 6.50 ± 0.12 | 1.69 | Na 43%, Se 21%, As 21% |
| 163.68 | Bu | 166.82 | 160.60 | 6.15 ± 0.13 | 1.58 | Zn 45%, Na 27%, Se 22% |
| 167.74 | Bu | 171.47 | 164.06 | 7.34 ± 0.16 | 1.84 | Na 55%, Zn 31% |
| 179.59 | Ag | 183.67 | 175.58 | 7.99 ± 0.16 | 1.87 | Na 48%, As 31%, Zn 16% |
| 179.69 | Bu | 184.05 | 175.36 | 8.59 ± 0.20 | 2.01 | Na 57%, As 26% |
| 186.40 | Bu | 188.64 | 184.18 | 4.40 ± 0.10 | 1.00 | Se 37%, Zn 26%, As 26%; stretches Zn–Se |
| 187.25 | Ag | 189.70 | 184.82 | 4.82 ± 0.11 | 1.08 | Zn 40%, Se 39%, As 20%; stretches Zn–Se |
| 197.12 | Bu | 199.19 | 195.08 | 4.07 ± 0.09 | 0.87 | Se 37%, Zn 32%, As 27%; stretches Zn–Se |
| 202.75 | Ag | 205.29 | 200.24 | 4.99 ± 0.11 | 1.04 | Se 54%, Zn 38%; stretches Zn–Se |
| 206.34 | Bu | 208.12 | 204.57 | 3.51 ± 0.09 | 0.72 | Zn 56%, As 24%; stretches Zn–As and Zn–Se |
| 207.97 | Ag | 210.49 | 205.51 | 4.92 ± 0.08 | 1.00 | Zn 41%, As 36%; stretches Zn–As |
| 215.86 | Bu | 218.42 | 213.33 | 5.03 ± 0.12 | 0.98 | Zn 51%, As 40%; stretches Zn–As |
| 218.59 | Ag | 221.28 | 215.94 | 5.29 ± 0.11 | 1.02 | Zn 55%, As 40%; stretches Zn–As |
| 234.29 | Bu | 236.28 | 232.30 | 3.93 ± 0.10 | 0.71 | Zn 52%, As 39%; stretches Zn–As |
| 235.51 | Ag | 237.47 | 233.57 | 3.85 ± 0.09 | 0.69 | As 53%, Zn 43%; stretches Zn–As |
| 241.06 | Bu | 242.82 | 239.28 | 3.50 ± 0.11 | 0.61 | Zn 47%, As 46%; stretches Zn–As |
| 246.79 | Bg | 248.52 | 245.01 | 3.48 ± 0.14 | 0.59 | As 51%, Zn 48%; stretches Zn–As |
| 247.04 | Ag | 248.64 | 245.43 | 3.18 ± 0.11 | 0.54 | Zn 52%, As 42%; stretches Zn–As |
| 248.32 | Au | 250.01 | 246.60 | 3.37 ± 0.14 | 0.57 | As 53%, Zn 46%; stretches Zn–As |
| 254.15 | Au | 256.17 | 252.12 | 4.01 ± 0.12 | 0.66 | As 51%, Zn 49%; stretches Zn–As |
| 254.41 | Bg | 256.50 | 252.32 | 4.14 ± 0.12 | 0.68 | As 51%, Zn 49%; stretches Zn–As |

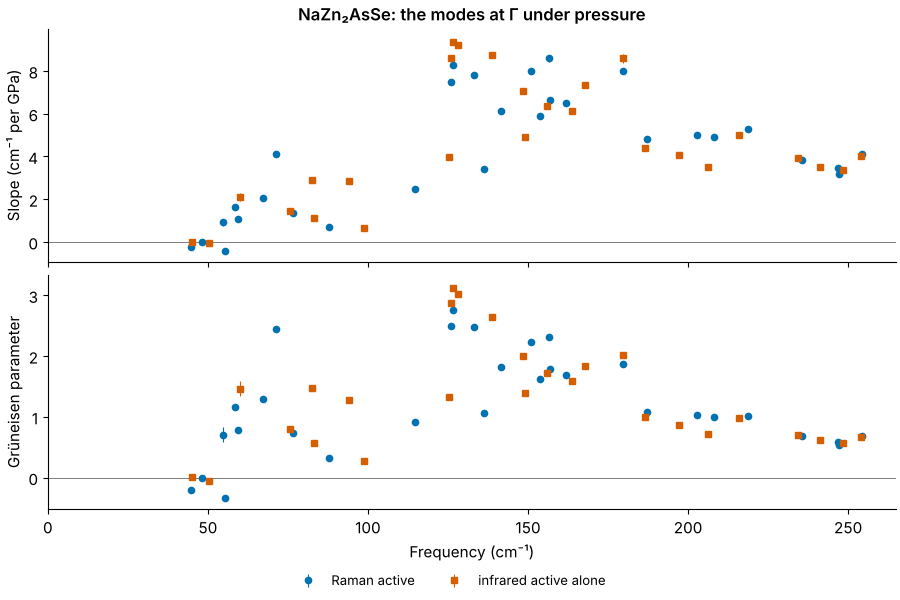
The slope with pressure (top) and the Grüneisen parameter (bottom) of each mode at Γ of ordering F1-1 (C2/m). An error bar is half the difference between the slopes from squeezing and from stretching.

The error bars are numerical, and rounded up. They leave out the functional's own error, which is usually the larger, and all effects of temperature.


```
Our DFT code, r²SCAN+rVV10, the forces in the squeezed cell: 10 atoms (P-3m1 at rest), 8×8×2 k-points, 500 eV, 3 s (median of 11 runs) on one NVIDIA GB200 GPU
Our DFT code, r²SCAN+rVV10, the forces in the stretched cell: 10 atoms (P-3m1 at rest), 8×8×2 k-points, 500 eV, 3 s (median of 11 runs) on one NVIDIA GB200 GPU
```

## Thermal expansion and heat capacity of polymorph F1

The phonons here are calculated in the learned interatomic potential that was used for the structure search.

A harmonic crystal doesn't expand. A real one does because its frequencies change with strain, so that straining it can lower the phonons' free energy at the cost of some elastic energy. Two routes are taken. The first expands to first order about the static structure, which gives every direction. The second finds the least of the free energy over several volumes, which also gives the bulk modulus against temperature, but it keeps the static shape of the cell at each volume. Neither includes the change of frequency that the phonons' own amplitudes bring.

Polymorph F1 is an ensemble of orderings. The values are for ordering S4 (P-3m1, 10 atoms), ordering S2 (P3m1, 5 atoms), ordering F1-1 (C2/m, 20 atoms), ordering F1-18 (P1, 40 atoms), ordering F1-61 (P1, 40 atoms) and ordering S19 (Cm, 15 atoms), which stand for 60%, 13%, 12%, 8%, 4% and 3% of its weight at 300 K, each for itself and for any uncalculated orderings that are assigned to it. Its values are their averages with those weights, scaled to add up to one, at every temperature, and a spread is their weighted standard deviation. Each is a periodic ordering, so disorder within a crystal isn't included.

### Ordering S4

The ordering (P-3m1, 10 atoms) was taken from DFT and relaxed again in the learned potential, since phonons need a structure at rest in the forces that are used. Its volume went from 21.060 to 21.284 Å³ per atom, a change of 1.1%, and the furthest that an atom moved within the cell was 0.021 Å. The conventional cell is then a = 4.109, b = 4.109 and c = 14.556 Å, with α = 90.0°, β = 90.0° and γ = 120.0°.

The force constants come from moving each of the 10 atoms of the primitive cell by ±0.02 Å along three axes, in a supercell of 210 atoms whose shortest repeat is 18.2 Å. On a mesh of 18×18×4 wave vectors, which avoids Γ, the frequencies reach 8.36 THz and average 4.28 THz. The lowest is 0.25 THz, so none is imaginary.

The mesh's modes are spread as follows, per atom of the crystal. Each mode is divided among the elements by their shares of its kinetic energy.

| Frequency (THz) | All | Na | Zn | As | Se |
| --- | --- | --- | --- | --- | --- |
| 0.00 to 0.28 | 0.0003 | 0.0000 | 0.0001 | 0.0001 | 0.0001 |
| 0.28 to 0.56 | 0.0034 | 0.0002 | 0.0014 | 0.0008 | 0.0009 |
| 0.56 to 0.84 | 0.0073 | 0.0005 | 0.0031 | 0.0017 | 0.0019 |
| 0.84 to 1.11 | 0.0182 | 0.0012 | 0.0084 | 0.0041 | 0.0045 |
| 1.11 to 1.39 | 0.1147 | 0.0056 | 0.0840 | 0.0116 | 0.0135 |
| 1.39 to 1.67 | 0.1585 | 0.0050 | 0.1093 | 0.0166 | 0.0276 |
| 1.67 to 1.95 | 0.1519 | 0.0054 | 0.0708 | 0.0385 | 0.0371 |
| 1.95 to 2.23 | 0.1410 | 0.0047 | 0.0676 | 0.0376 | 0.0312 |
| 2.23 to 2.51 | 0.1330 | 0.0032 | 0.0733 | 0.0312 | 0.0253 |
| 2.51 to 2.79 | 0.1088 | 0.0062 | 0.0596 | 0.0179 | 0.0250 |
| 2.79 to 3.06 | 0.1390 | 0.0101 | 0.0674 | 0.0211 | 0.0404 |
| 3.06 to 3.34 | 0.0571 | 0.0021 | 0.0325 | 0.0125 | 0.0100 |
| 3.34 to 3.62 | 0.0938 | 0.0651 | 0.0190 | 0.0045 | 0.0052 |
| 3.62 to 3.90 | 0.0645 | 0.0361 | 0.0118 | 0.0067 | 0.0098 |
| 3.90 to 4.18 | 0.2330 | 0.1551 | 0.0253 | 0.0149 | 0.0378 |
| 4.18 to 4.46 | 0.2150 | 0.0817 | 0.0530 | 0.0118 | 0.0685 |
| 4.46 to 4.74 | 0.2542 | 0.0803 | 0.0603 | 0.0124 | 0.1011 |
| 4.74 to 5.01 | 0.1458 | 0.0404 | 0.0429 | 0.0100 | 0.0526 |
| 5.01 to 5.29 | 0.1769 | 0.0467 | 0.0660 | 0.0235 | 0.0406 |
| 5.29 to 5.57 | 0.1164 | 0.0222 | 0.0422 | 0.0157 | 0.0362 |
| 5.57 to 5.85 | 0.0630 | 0.0106 | 0.0222 | 0.0098 | 0.0205 |
| 5.85 to 6.13 | 0.0073 | 0.0029 | 0.0020 | 0.0018 | 0.0005 |
| 6.13 to 6.41 | 0.1074 | 0.0043 | 0.0461 | 0.0541 | 0.0028 |
| 6.41 to 6.68 | 0.0775 | 0.0049 | 0.0345 | 0.0333 | 0.0048 |
| 6.68 to 6.96 | 0.0227 | 0.0010 | 0.0131 | 0.0080 | 0.0006 |
| 6.96 to 7.24 | 0.0298 | 0.0005 | 0.0160 | 0.0130 | 0.0002 |
| 7.24 to 7.52 | 0.0431 | 0.0008 | 0.0218 | 0.0202 | 0.0003 |
| 7.52 to 7.80 | 0.0466 | 0.0006 | 0.0230 | 0.0228 | 0.0002 |
| 7.80 to 8.08 | 0.1383 | 0.0008 | 0.0652 | 0.0721 | 0.0002 |
| 8.08 to 8.36 | 0.1318 | 0.0014 | 0.0579 | 0.0719 | 0.0005 |

#### Heat capacity and entropy

With x = hν/kT, a mode adds k·x²eˣ/(eˣ − 1)² to the heat capacity, k[x/(eˣ − 1) − ln(1 − e⁻ˣ)] to the entropy, and hν/2 + kT ln(1 − e⁻ˣ) to the free energy. These are averaged over the mesh, and given per atom. The mean square frequency is 22.31 THz², which corresponds to a Debye temperature of (h/k)·√(5⟨ν²⟩/3) = 293 K.

| T (K) | Free energy (meV) | Energy (meV) | Entropy (k) | Cv (k) | Cv (J/(g K)) |
| --- | --- | --- | --- | --- | --- |
| 0 | 26.57 | 26.57 | 0.0000 | 0.0000 | 0.0000 |
| 30 | 26.41 | 27.00 | 0.2246 | 0.5161 | 0.0697 |
| 40 | 26.14 | 27.57 | 0.4146 | 0.8200 | 0.1108 |
| 50 | 25.69 | 28.41 | 0.6295 | 1.1138 | 0.1505 |
| 75 | 23.72 | 31.49 | 1.2016 | 1.7116 | 0.2313 |
| 100 | 20.53 | 35.63 | 1.7522 | 2.1058 | 0.2846 |
| 125 | 16.21 | 40.46 | 2.2512 | 2.3577 | 0.3186 |
| 150 | 10.87 | 45.73 | 2.6966 | 2.5221 | 0.3408 |
| 200 | −2.43 | 57.05 | 3.4512 | 2.7106 | 0.3663 |
| 250 | −18.67 | 68.96 | 4.0676 | 2.8079 | 0.3794 |
| 300 | −37.34 | 81.19 | 4.5849 | 2.8639 | 0.3870 |
| 350 | −58.08 | 93.61 | 5.0292 | 2.8988 | 0.3917 |
| 400 | −80.60 | 106.15 | 5.4179 | 2.9218 | 0.3948 |
| 450 | −104.70 | 118.78 | 5.7630 | 2.9379 | 0.3970 |
| 500 | −130.21 | 131.46 | 6.0732 | 2.9495 | 0.3986 |
| 600 | −184.94 | 156.95 | 6.6124 | 2.9647 | 0.4006 |
| 700 | −243.94 | 182.54 | 7.0702 | 2.9740 | 0.4019 |
| 800 | −306.62 | 208.20 | 7.4677 | 2.9801 | 0.4027 |
| 900 | −372.51 | 233.90 | 7.8190 | 2.9842 | 0.4033 |
| 1000 | −441.27 | 259.63 | 8.1336 | 2.9872 | 0.4037 |

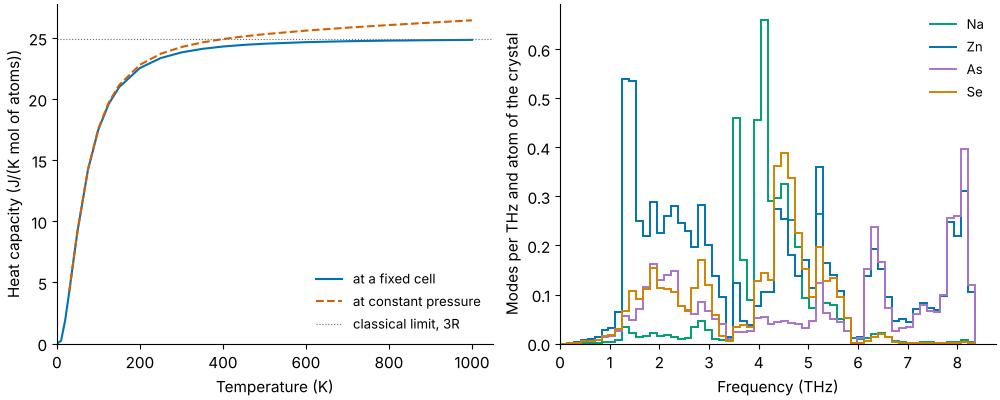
The lattice's heat capacity in ordering S4 (left), and the density of the phonons from which it comes, divided among the elements by their shares of each mode's kinetic energy (right).

#### Stiffness

The cell was strained by ±0.6% in each of the six Voigt directions, with shears as engineering strains, and its atoms were relaxed each time. x, y and z are the Cartesian axes in which the conventional cell's unit vectors are a = (1.000, 0.000, 0.000), b = (−0.500, 0.866, 0.000), c = (0.000, 0.000, 1.000). Stresses are in GPa, and positive in tension.

| Strain | xx | yy | zz | yz | xz | xy | Energy (meV/atom) | Largest shift (Å) |
| --- | --- | --- | --- | --- | --- | --- | --- | --- |
| +xx | 0.683 | 0.230 | 0.102 | −0.010 | 0.000 | 0.000 | 0.274 | 0.005 |
| −xx | −0.705 | −0.237 | −0.105 | 0.012 | 0.000 | 0.000 | 0.280 | 0.006 |
| +yy | 0.229 | 0.685 | 0.102 | 0.010 | 0.000 | 0.000 | 0.274 | 0.005 |
| −yy | −0.239 | −0.703 | −0.105 | −0.013 | 0.000 | 0.000 | 0.279 | 0.006 |
| +zz | 0.101 | 0.101 | 0.332 | 0.000 | 0.000 | 0.000 | 0.133 | 0.007 |
| −zz | −0.107 | −0.107 | −0.343 | 0.000 | 0.000 | 0.000 | 0.136 | 0.007 |
| +yz | −0.011 | 0.011 | −0.002 | 0.113 | 0.000 | 0.000 | 0.045 | 0.003 |
| −yz | 0.011 | −0.011 | −0.002 | −0.113 | 0.000 | 0.000 | 0.045 | 0.003 |
| +xz | 0.000 | 0.000 | −0.002 | 0.000 | 0.113 | −0.011 | 0.045 | 0.003 |
| −xz | 0.000 | 0.000 | −0.002 | 0.000 | −0.113 | 0.011 | 0.045 | 0.003 |
| +xy | 0.000 | −0.002 | 0.000 | 0.000 | −0.011 | 0.230 | 0.092 | 0.003 |
| −xy | 0.000 | −0.002 | 0.000 | 0.000 | 0.011 | −0.230 | 0.092 | 0.003 |

Each column of the stiffness is the difference between two such stresses over 0.012. So C₁₁ = (0.683 − (−0.705))/0.012 = 115.7 GPa. Making the matrix symmetric and giving it the relaxed structure's symmetry changes no entry by more than 0.1 GPa.

| C (GPa) | xx | yy | zz | yz | xz | xy |
| --- | --- | --- | --- | --- | --- | --- |
| xx | 115.7 | 39.0 | 17.3 | −1.9 | 0.0 | 0.0 |
| yy | 39.0 | 115.7 | 17.3 | 1.9 | 0.0 | 0.0 |
| zz | 17.3 | 17.3 | 56.3 | 0.0 | 0.0 | 0.0 |
| yz | −1.9 | 1.9 | 0.0 | 18.8 | 0.0 | 0.0 |
| xz | 0.0 | 0.0 | 0.0 | 0.0 | 18.8 | −1.9 |
| xy | 0.0 | 0.0 | 0.0 | 0.0 | −1.9 | 38.4 |

Its least eigenvalue is 18.6 GPa, so it resists every strain. Its inverse is the compliance S, and one over the sum of S's upper left nine entries is the static bulk modulus under even pressure, 40.9 GPa.

#### Grüneisen parameters

The force constants were calculated again in each of the twelve strained cells. A mode with eigenvector e and angular frequency ω then has γᵢ = −⟨e|∂D/∂εᵢ|e⟩/(2ω²) = −∂ln ω/∂εᵢ, where D is the dynamical matrix, and its volume parameter is the mean of γ along x, y and z. The optical modes at Γ are these. Each tensor is given the relaxed structure's symmetry, since a supercell can have less. Modes within 0.005 THz share their mean. No separate long-range electric term is added to the phonons, so the splitting of longitudinal from transverse optical modes is missing at Γ and rough near it.

| Mode | THz | Mostly | γ xx | γ yy | γ zz | γ volume |
| --- | --- | --- | --- | --- | --- | --- |
| 4 | 1.14 | Zn 48% | 1.58 | 1.58 | 4.54 | 2.57 |
| 5 | 1.14 | Zn 48% | 1.58 | 1.58 | 4.54 | 2.57 |
| 6 | 1.36 | Zn 39% | 0.03 | 0.03 | 0.55 | 0.20 |
| 7 | 1.36 | Zn 39% | 0.03 | 0.03 | 0.55 | 0.20 |
| 8 | 1.68 | Zn 60% | 1.29 | 1.29 | 2.61 | 1.73 |
| 9 | 1.84 | Zn 46% | 0.50 | 0.50 | 1.78 | 0.93 |
| 10 | 1.84 | Zn 46% | 0.50 | 0.50 | 1.78 | 0.93 |
| 11 | 1.95 | Zn 81% | 1.29 | 1.29 | 2.79 | 1.79 |
| 12 | 2.46 | Zn 78% | 1.41 | 1.41 | 2.11 | 1.64 |
| 13 | 3.59 | Na 85% | 2.06 | 2.06 | 4.34 | 2.82 |
| 14 | 3.60 | Na 85% | 2.06 | 2.06 | 4.34 | 2.82 |
| 15 | 4.07 | Na 90% | 1.53 | 1.53 | 4.28 | 2.45 |
| 16 | 4.07 | Na 90% | 1.53 | 1.53 | 4.28 | 2.45 |
| 17 | 4.12 | Se 48% | 1.13 | 1.13 | 0.63 | 0.96 |
| 18 | 4.42 | Zn 53% | 2.33 | 2.33 | 0.70 | 1.79 |
| 19 | 4.42 | Zn 53% | 2.33 | 2.33 | 0.70 | 1.79 |
| 20 | 4.47 | Se 48% | 2.46 | 2.46 | 1.15 | 2.02 |
| 21 | 4.47 | Se 48% | 2.46 | 2.46 | 1.15 | 2.02 |
| 22 | 4.73 | Se 63% | 1.02 | 1.02 | 0.91 | 0.99 |
| 23 | 4.98 | Na 81% | 1.64 | 1.64 | 3.11 | 2.13 |
| 24 | 6.19 | Na 65% | 1.07 | 1.07 | 1.51 | 1.22 |
| 25 | 6.84 | Zn 40% | 0.52 | 0.52 | 1.57 | 0.87 |
| 26 | 7.05 | Zn 59% | 0.38 | 0.38 | 1.24 | 0.67 |
| 27 | 7.95 | Zn 53% | 1.84 | 1.84 | −0.29 | 1.13 |
| 28 | 7.95 | Zn 53% | 1.84 | 1.84 | −0.29 | 1.13 |
| 29 | 7.95 | Zn 53% | 1.84 | 1.84 | −0.29 | 1.13 |
| 30 | 7.95 | Zn 53% | 1.84 | 1.84 | −0.29 | 1.13 |

Over the whole mesh, with the branches numbered by frequency at each wave vector:

| Branch | Range (THz) | Mean γ | Its standard deviation | Heat capacity at 300 K (k) | Mostly |
| --- | --- | --- | --- | --- | --- |
| 1 | 0.25 to 1.45 | 0.34 | 0.38 | 0.997 | Zn 77% |
| 2 | 0.29 to 1.60 | 0.47 | 0.38 | 0.996 | Zn 75% |
| 3 | 0.43 to 2.24 | 0.34 | 0.55 | 0.994 | Zn 45% |
| 4 | 0.87 to 2.28 | 0.46 | 0.52 | 0.993 | Zn 48% |
| 5 | 0.93 to 2.61 | 0.55 | 0.48 | 0.991 | Zn 57% |
| 6 | 1.37 to 2.62 | 0.64 | 0.37 | 0.990 | Zn 54% |
| 7 | 1.43 to 2.85 | 0.40 | 0.29 | 0.988 | Zn 47% |
| 8 | 1.62 to 2.99 | 0.46 | 0.30 | 0.986 | Zn 52% |
| 9 | 1.74 to 3.24 | 0.40 | 0.25 | 0.984 | Zn 53% |
| 10 | 1.77 to 3.25 | 0.44 | 0.30 | 0.983 | Zn 51% |
| 11 | 2.03 to 4.01 | 1.97 | 0.42 | 0.974 | Na 58% |
| 12 | 2.33 to 4.12 | 1.69 | 0.33 | 0.970 | Na 51% |
| 13 | 3.56 to 4.18 | 1.97 | 0.41 | 0.967 | Na 69% |
| 14 | 3.59 to 4.38 | 1.83 | 0.32 | 0.966 | Na 59% |
| 15 | 3.97 to 4.47 | 2.06 | 0.19 | 0.963 | Na 59% |
| 16 | 4.04 to 4.56 | 2.01 | 0.26 | 0.961 | Na 56% |
| 17 | 4.14 to 4.89 | 1.88 | 0.34 | 0.958 | Se 43% |
| 18 | 4.37 to 4.92 | 2.04 | 0.20 | 0.956 | Se 53% |
| 19 | 4.41 to 5.02 | 1.83 | 0.29 | 0.954 | Se 47% |
| 20 | 4.47 to 5.09 | 1.85 | 0.43 | 0.952 | Na 39% |
| 21 | 4.49 to 5.22 | 1.54 | 0.42 | 0.949 | Zn 34% |
| 22 | 4.58 to 5.33 | 1.64 | 0.22 | 0.944 | Na 32% |
| 23 | 5.01 to 5.54 | 1.32 | 0.19 | 0.940 | Zn 36% |
| 24 | 5.31 to 6.16 | 1.21 | 0.17 | 0.935 | Zn 36% |
| 25 | 6.10 to 6.80 | 0.92 | 0.16 | 0.919 | As 49% |
| 26 | 6.20 to 7.03 | 0.87 | 0.17 | 0.915 | As 45% |
| 27 | 6.77 to 7.95 | 1.20 | 0.03 | 0.887 | Zn 50% |
| 28 | 6.78 to 7.96 | 1.18 | 0.04 | 0.886 | Zn 52% |
| 29 | 7.90 to 8.21 | 1.15 | 0.11 | 0.872 | As 55% |
| 30 | 7.94 to 8.36 | 1.14 | 0.13 | 0.869 | As 54% |

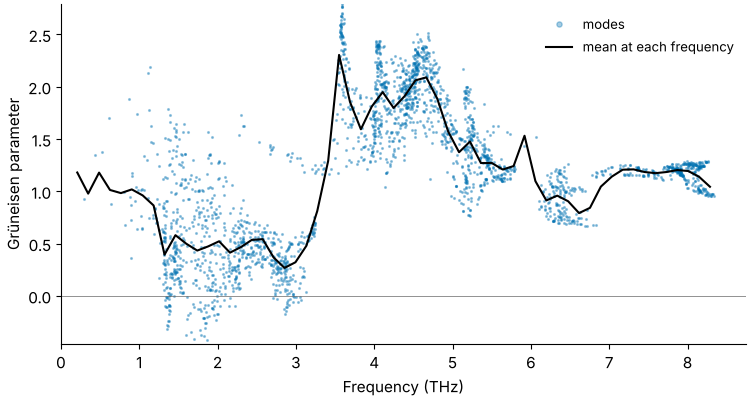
The volume Grüneisen parameters of 2,500 modes of ordering S4 picked at random from the mesh, of which 5 lie outside the plot. A positive one softens as the crystal swells. Modes with a negative one hold 3.5% of the heat capacity at 300 K.

#### Expansion to first order

Warming at a fixed cell builds up a thermal pressure, positive in compression, whose slope with temperature is Σ c·γᵢ/V over the modes, where c is a mode's heat capacity. Letting the cell yield turns that into α = S·Σ c·γ/V. At 300 K, Cv = 2.8639 k per atom and V = 21.284 Å³ per atom, so Cv/V = 1.8577 MPa/K.

| Direction | γ, weighted by heat capacity | Thermal pressure's slope (MPa/K) | α (10⁻⁶/K) |
| --- | --- | --- | --- |
| xx | 1.213 | 2.253 | 11.14 |
| yy | 1.213 | 2.253 | 11.14 |
| zz | 1.134 | 2.106 | 30.56 |
| yz | 0.000 | 0.000 | 0.00 |
| xz | 0.000 | 0.000 | 0.00 |
| xy | 0.000 | 0.000 | 0.00 |

The first three add up to a volume coefficient of 52.8×10⁻⁶/K, and the shears are engineering strains. The tensor's principal values are 11.1, 11.1, 30.6×10⁻⁶/K. Zero-point motion alone swells the static cell by 0.59% in volume. The heat capacity at constant pressure adds T·V·α·C·α, which is 0.0530 k per atom at 300 K.

| T (K) | γ = αBV/Cv | α along a (10⁻⁶/K) | along b | along c | α volume | Volume over the static one (%) | Cp (J/(K mol of atoms)) |
| --- | --- | --- | --- | --- | --- | --- | --- |
| 30 | 0.743 | 0.74 | 0.74 | 4.60 | 6.07 | 0.595 | 4.292 |
| 40 | 0.881 | 1.58 | 1.58 | 8.28 | 11.45 | 0.604 | 6.821 |
| 50 | 0.985 | 2.64 | 2.64 | 12.10 | 17.38 | 0.618 | 9.269 |
| 75 | 1.106 | 5.22 | 5.22 | 19.56 | 30.01 | 0.678 | 14.267 |
| 100 | 1.143 | 7.13 | 7.13 | 23.88 | 38.14 | 0.764 | 17.585 |
| 125 | 1.156 | 8.42 | 8.42 | 26.34 | 43.18 | 0.866 | 19.726 |
| 150 | 1.161 | 9.29 | 9.29 | 27.81 | 46.38 | 0.979 | 21.140 |
| 200 | 1.164 | 10.30 | 10.30 | 29.38 | 49.98 | 1.221 | 22.799 |
| 250 | 1.164 | 10.83 | 10.83 | 30.14 | 51.81 | 1.476 | 23.699 |
| 300 | 1.165 | 11.14 | 11.14 | 30.56 | 52.85 | 1.738 | 24.252 |
| 350 | 1.165 | 11.34 | 11.34 | 30.82 | 53.49 | 2.004 | 24.628 |
| 400 | 1.165 | 11.47 | 11.47 | 30.98 | 53.92 | 2.272 | 24.905 |
| 450 | 1.165 | 11.56 | 11.56 | 31.10 | 54.21 | 2.542 | 25.123 |
| 500 | 1.165 | 11.62 | 11.62 | 31.18 | 54.43 | 2.814 | 25.303 |
| 600 | 1.165 | 11.71 | 11.71 | 31.29 | 54.71 | 3.360 | 25.595 |
| 700 | 1.165 | 11.76 | 11.76 | 31.36 | 54.88 | 3.908 | 25.837 |
| 800 | 1.165 | 11.79 | 11.79 | 31.40 | 54.99 | 4.457 | 26.051 |
| 900 | 1.165 | 11.82 | 11.82 | 31.43 | 55.06 | 5.008 | 26.248 |
| 1000 | 1.165 | 11.83 | 11.83 | 31.45 | 55.12 | 5.558 | 26.436 |

Under 30 K the mesh is too coarse for the few modes that count.

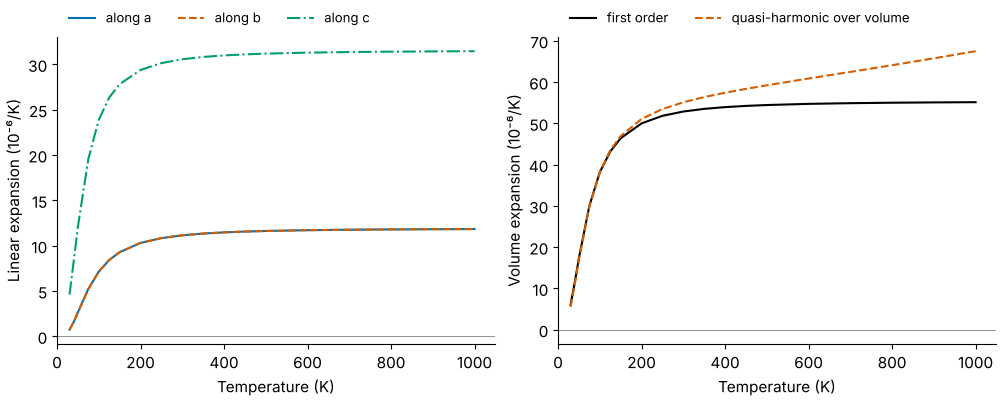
The coefficients of thermal expansion of ordering S4, along the conventional cell's axes to first order (left) and of its volume (right). The quasi-harmonic curve ends where its least free energy leaves the volumes in the fit, or at 1,000 K.

#### The quasi-harmonic approximation over volume

At each of these volumes the cell's shape and the atoms were relaxed in the static potential, and the phonons were calculated again. Energies are in meV per atom, the static one being measured from the static minimum.

| Change (%) | Volume (Å³/atom) | Static energy | Static pressure (GPa) | Lowest mode (THz) | Mean (THz) | Phonons' free energy at 0 K | 300 K | 600 K | 900 K | In the fit |
| --- | --- | --- | --- | --- | --- | --- | --- | --- | --- | --- |
| −3.5 | 20.539 | 3.56 | 1.582 | 0.25 | 4.470 | 27.73 | −34.03 | −178.55 | −362.99 | yes |
| −2.0 | 20.858 | 1.13 | 0.867 | 0.25 | 4.388 | 27.22 | −35.46 | −181.31 | −367.11 | yes |
| −1.0 | 21.071 | 0.28 | 0.421 | 0.25 | 4.336 | 26.90 | −36.39 | −183.11 | −369.78 | yes |
| 0.0 | 21.284 | 0.00 | 0.000 | 0.25 | 4.283 | 26.57 | −37.34 | −184.93 | −372.51 | yes |
| 1.0 | 21.497 | 0.27 | −0.399 | 0.25 | 4.232 | 26.25 | −38.28 | −186.76 | −375.23 | yes |
| 2.0 | 21.710 | 1.05 | −0.775 | 0.24 | 4.182 | 25.94 | −39.22 | −188.58 | −377.95 | yes |
| 3.5 | 22.029 | 3.13 | −1.306 | 0.24 | 4.111 | 25.51 | −40.50 | −191.05 | −381.63 | yes |
| 5.0 | 22.348 | 6.23 | −1.799 | 0.24 | 4.040 | 25.06 | −41.85 | −193.68 | −385.54 | yes |
| 7.0 | 22.774 | 11.82 | −2.397 | 0.23 | 3.948 | 24.49 | −43.67 | −197.20 | −390.80 | yes |
| 9.5 | 23.306 | 20.91 | −3.064 | 0.22 | 3.837 | 23.80 | −45.97 | −201.69 | −397.50 | yes |

The static energy is fitted by a third-order Birch–Murnaghan curve, which gives the calculated pressures within 0.01 GPa, and the phonons' free energy by a parabola, which misses it at 300 K by at most 0.059 meV per atom. Their sum F is least at the equilibrium volume. There B = V·∂²F/∂V², α = (∂s/∂V)/B with s the entropy, and Cp = Cv + T·V·B·α².

| T (K) | Volume (Å³/atom) | B (GPa) | α volume (10⁻⁶/K) | The same to first order | Cp (J/(K mol of atoms)) |
| --- | --- | --- | --- | --- | --- |
| 0 | 21.4101 | 40.4 | 0.0 | 0.0 | 0.000 |
| 50 | 21.4157 | 40.3 | 17.0 | 17.4 | 9.363 |
| 75 | 21.4288 | 40.1 | 29.8 | 30.0 | 14.375 |
| 100 | 21.4468 | 40.0 | 38.2 | 38.1 | 17.684 |
| 125 | 21.4689 | 39.8 | 43.4 | 43.2 | 19.813 |
| 150 | 21.4931 | 39.6 | 46.9 | 46.4 | 21.217 |
| 200 | 21.5464 | 39.1 | 51.1 | 50.0 | 22.864 |
| 250 | 21.6024 | 38.7 | 53.5 | 51.8 | 23.757 |
| 300 | 21.6612 | 38.3 | 55.1 | 52.8 | 24.309 |
| 350 | 21.7221 | 37.8 | 56.4 | 53.5 | 24.689 |
| 400 | 21.7837 | 37.4 | 57.4 | 53.9 | 24.973 |
| 450 | 21.8466 | 37.0 | 58.3 | 54.2 | 25.201 |
| 500 | 21.9109 | 36.5 | 59.2 | 54.4 | 25.395 |
| 600 | 22.0431 | 35.7 | 60.9 | 54.7 | 25.724 |
| 700 | 22.1793 | 34.8 | 62.5 | 54.9 | 26.015 |
| 800 | 22.3204 | 33.9 | 64.1 | 55.0 | 26.290 |
| 900 | 22.4657 | 33.0 | 65.7 | 55.1 | 26.564 |
| 1000 | 22.6158 | 32.1 | 67.5 | 55.1 | 26.841 |

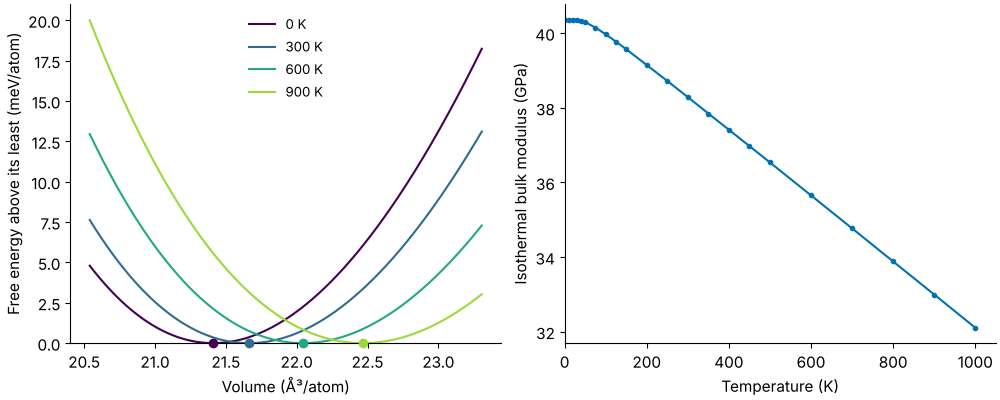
The fitted quasi-harmonic free energy of ordering S4 against volume, each curve measured from its own lowest value, with a dot on each minimum that lies inside the range (left). The bulk modulus is the curvature at the minimum (right).

#### Error bars

The first-order calculation was repeated with a supercell of 120 atoms, a mesh of 14×14×4 and strains of ±1.0%. Its lowest mode is 0.29 THz. At 300 K the two runs give the following.

| Run | α along a (10⁻⁶/K) | along b | along c | α volume | γ = αBV/Cv | Static B (GPa) | Cp (J/(K mol of atoms)) | Entropy (J/(K mol of atoms)) |
| --- | --- | --- | --- | --- | --- | --- | --- | --- |
| Main | 11.14 | 11.14 | 30.56 | 52.85 | 1.16 | 40.94 | 24.25 | 38.12 |
| Repeated | 11.21 | 11.21 | 30.25 | 52.67 | 1.16 | 40.97 | 24.25 | 38.11 |

The fit over volume was repeated without an outer volume.

| Fit | B (GPa) | α volume (10⁻⁶/K) |
| --- | --- | --- |
| All volumes | 38.28 | 55.09 |
| Without the smallest | 38.14 | 55.03 |
| Without the largest | 38.59 | 54.44 |

The potential was tested against r²SCAN+rVV10 in a cell of 20 atoms of ordering S4, at rest and with every atom moved at random by about 0.06 Å along each axis, one way and then the opposite way. The part of the forces that changes sign is harmonic, and the part that keeps its sign is anharmonic.

| Part | DFT's rms force (eV/Å) | The potential's over DFT's, by least squares | Rms miss |
| --- | --- | --- | --- |
| Harmonic | 0.6064 | 1.05 | 5% |
| Anharmonic | 0.1460 | 1.02 | 3% |

Scaling each set of constants to match DFT gives a further row. The expansion goes as the cubic constants over the square of the harmonic ones, γ as their plain ratio, B as the harmonic ones, and the entropy as −1.5R times their logarithm.

| Value | Source | Arithmetic | Change |
| --- | --- | --- | --- |
| Volume expansion, first order (10⁻⁶/K) | supercell, mesh and strain | 52.67 − 52.85 | −0.18 |
| Volume expansion, first order (10⁻⁶/K) | the two theories | 55.09 − 52.85 | 2.24 |
| Volume expansion, first order (10⁻⁶/K) | the potential against DFT | 52.85 × (1.05²/1.02 − 1) | 4.27 |
| Volume expansion, quasi-harmonic over volume (10⁻⁶/K) | the two theories | 52.85 − 55.09 | −2.24 |
| Volume expansion, quasi-harmonic over volume (10⁻⁶/K) | the fit's range | 54.44 − 55.09 | −0.65 |
| Volume expansion, quasi-harmonic over volume (10⁻⁶/K) | the potential against DFT | 55.09 × (1.05²/1.02 − 1) | 4.46 |
| Grüneisen parameter, αBV/Cv | supercell, mesh and strain | 1.16 − 1.16 | 0.00 |
| Grüneisen parameter, αBV/Cv | the two theories | 2.24 × 0.0220, which is BV/Cv in 10⁶ K | 0.05 |
| Grüneisen parameter, αBV/Cv | the potential against DFT | 1.16 × (1.05/1.02 − 1) | 0.03 |
| Cp (J/(K mol of atoms)) | supercell, mesh and strain | 24.25 − 24.25 | 0.00 |
| Cp (J/(K mol of atoms)) | the expansion's bar | 2 × 4.83/52.85 × 0.44, which is Cp − Cv | 0.08 |
| Vibrational entropy (J/(K mol of atoms)) | supercell, mesh and strain | 38.11 − 38.12 | −0.01 |
| Vibrational entropy (J/(K mol of atoms)) | the potential against DFT | 1.5R × ln 1.05 | 0.61 |
| Static bulk modulus (GPa) | supercell, mesh and strain | 40.97 − 40.94 | 0.03 |
| Static bulk modulus (GPa) | the potential against DFT | 40.94 × (1/1.05 − 1) | −1.95 |
| Bulk modulus, quasi-harmonic over volume (GPa) | the fit's range | 38.59 − 38.28 | 0.31 |
| Bulk modulus, quasi-harmonic over volume (GPa) | the potential against DFT | 38.28 × (1/1.05 − 1) | −1.82 |

A value's bar is the root of the sum of the squares of its changes, and at least one in the last place that is printed.

### Ordering S2

The ordering (P3m1, 5 atoms) was taken from DFT and relaxed again in the learned potential, since phonons need a structure at rest in the forces that are used. Its volume went from 21.066 to 21.293 Å³ per atom, a change of 1.1%, and the furthest that an atom moved within the cell was 0.025 Å. The conventional cell is then a = 4.109, b = 4.109 and c = 7.283 Å, with α = 90.0°, β = 90.0° and γ = 120.0°.

The force constants come from moving each of the 5 atoms of the primitive cell by ±0.02 Å along three axes, in a supercell of 250 atoms whose shortest repeat is 18.2 Å. On a mesh of 18×18×10 wave vectors, which avoids Γ, the frequencies reach 8.40 THz and average 4.29 THz. The lowest is 0.19 THz, so none is imaginary.

The mesh's modes are spread as follows, per atom of the crystal. Each mode is divided among the elements by their shares of its kinetic energy.

| Frequency (THz) | All | Na | Zn | As | Se |
| --- | --- | --- | --- | --- | --- |
| 0.00 to 0.28 | 0.0005 | 0.0000 | 0.0002 | 0.0001 | 0.0001 |
| 0.28 to 0.56 | 0.0031 | 0.0002 | 0.0013 | 0.0007 | 0.0008 |
| 0.56 to 0.84 | 0.0068 | 0.0005 | 0.0030 | 0.0016 | 0.0017 |
| 0.84 to 1.12 | 0.0183 | 0.0012 | 0.0084 | 0.0041 | 0.0046 |
| 1.12 to 1.40 | 0.0957 | 0.0050 | 0.0665 | 0.0104 | 0.0137 |
| 1.40 to 1.68 | 0.1599 | 0.0058 | 0.1150 | 0.0163 | 0.0227 |
| 1.68 to 1.96 | 0.1749 | 0.0058 | 0.0854 | 0.0413 | 0.0425 |
| 1.96 to 2.24 | 0.1341 | 0.0042 | 0.0638 | 0.0366 | 0.0295 |
| 2.24 to 2.52 | 0.1381 | 0.0040 | 0.0758 | 0.0312 | 0.0272 |
| 2.52 to 2.80 | 0.1164 | 0.0063 | 0.0633 | 0.0205 | 0.0264 |
| 2.80 to 3.08 | 0.1437 | 0.0089 | 0.0694 | 0.0199 | 0.0455 |
| 3.08 to 3.36 | 0.0404 | 0.0011 | 0.0246 | 0.0098 | 0.0048 |
| 3.36 to 3.64 | 0.0162 | 0.0030 | 0.0066 | 0.0045 | 0.0021 |
| 3.64 to 3.92 | 0.2454 | 0.1736 | 0.0368 | 0.0115 | 0.0235 |
| 3.92 to 4.20 | 0.1214 | 0.0703 | 0.0217 | 0.0104 | 0.0190 |
| 4.20 to 4.48 | 0.2374 | 0.1037 | 0.0430 | 0.0133 | 0.0774 |
| 4.48 to 4.76 | 0.2449 | 0.0621 | 0.0633 | 0.0109 | 0.1087 |
| 4.76 to 5.04 | 0.1156 | 0.0352 | 0.0366 | 0.0088 | 0.0350 |
| 5.04 to 5.32 | 0.2095 | 0.0576 | 0.0746 | 0.0294 | 0.0479 |
| 5.32 to 5.60 | 0.1286 | 0.0259 | 0.0471 | 0.0151 | 0.0406 |
| 5.60 to 5.88 | 0.0463 | 0.0096 | 0.0141 | 0.0054 | 0.0171 |
| 5.88 to 6.16 | 0.0073 | 0.0017 | 0.0024 | 0.0026 | 0.0005 |
| 6.16 to 6.44 | 0.1227 | 0.0052 | 0.0526 | 0.0609 | 0.0040 |
| 6.44 to 6.72 | 0.0601 | 0.0035 | 0.0264 | 0.0277 | 0.0025 |
| 6.72 to 7.00 | 0.0233 | 0.0013 | 0.0131 | 0.0084 | 0.0006 |
| 7.00 to 7.28 | 0.0323 | 0.0007 | 0.0175 | 0.0138 | 0.0003 |
| 7.28 to 7.56 | 0.0448 | 0.0008 | 0.0230 | 0.0207 | 0.0003 |
| 7.56 to 7.84 | 0.0501 | 0.0005 | 0.0249 | 0.0245 | 0.0002 |
| 7.84 to 8.12 | 0.1433 | 0.0009 | 0.0668 | 0.0754 | 0.0002 |
| 8.12 to 8.40 | 0.1188 | 0.0013 | 0.0525 | 0.0643 | 0.0007 |

#### Heat capacity and entropy

With x = hν/kT, a mode adds k·x²eˣ/(eˣ − 1)² to the heat capacity, k[x/(eˣ − 1) − ln(1 − e⁻ˣ)] to the entropy, and hν/2 + kT ln(1 − e⁻ˣ) to the free energy. These are averaged over the mesh, and given per atom. The mean square frequency is 22.40 THz², which corresponds to a Debye temperature of (h/k)·√(5⟨ν²⟩/3) = 293 K.

| T (K) | Free energy (meV) | Energy (meV) | Entropy (k) | Cv (k) | Cv (J/(g K)) |
| --- | --- | --- | --- | --- | --- |
| 0 | 26.63 | 26.63 | 0.0000 | 0.0000 | 0.0000 |
| 30 | 26.48 | 27.05 | 0.2211 | 0.5121 | 0.0692 |
| 40 | 26.21 | 27.62 | 0.4100 | 0.8162 | 0.1103 |
| 50 | 25.76 | 28.45 | 0.6241 | 1.1101 | 0.1500 |
| 75 | 23.81 | 31.53 | 1.1948 | 1.7085 | 0.2309 |
| 100 | 20.63 | 35.67 | 1.7445 | 2.1033 | 0.2842 |
| 125 | 16.33 | 40.49 | 2.2431 | 2.3558 | 0.3183 |
| 150 | 11.01 | 45.75 | 2.6882 | 2.5206 | 0.3406 |
| 200 | −2.26 | 57.07 | 3.4424 | 2.7096 | 0.3662 |
| 250 | −18.46 | 68.98 | 4.0586 | 2.8072 | 0.3793 |
| 300 | −37.09 | 81.20 | 4.5758 | 2.8634 | 0.3869 |
| 350 | −57.79 | 93.62 | 5.0200 | 2.8984 | 0.3917 |
| 400 | −80.27 | 106.16 | 5.4087 | 2.9216 | 0.3948 |
| 450 | −104.33 | 118.79 | 5.7538 | 2.9377 | 0.3970 |
| 500 | −129.80 | 131.47 | 6.0639 | 2.9493 | 0.3985 |
| 600 | −184.45 | 156.96 | 6.6031 | 2.9646 | 0.4006 |
| 700 | −243.37 | 182.55 | 7.0609 | 2.9739 | 0.4019 |
| 800 | −305.97 | 208.20 | 7.4584 | 2.9800 | 0.4027 |
| 900 | −371.78 | 233.90 | 7.8096 | 2.9842 | 0.4033 |
| 1000 | −440.46 | 259.63 | 8.1242 | 2.9872 | 0.4037 |

#### Stiffness

The cell was strained by ±0.6% in each of the six Voigt directions, with shears as engineering strains, and its atoms were relaxed each time. x, y and z are the Cartesian axes in which the conventional cell's unit vectors are a = (1.000, 0.000, 0.000), b = (−0.500, 0.866, 0.000), c = (0.000, 0.000, 1.000). Stresses are in GPa, and positive in tension.

| Strain | xx | yy | zz | yz | xz | xy | Energy (meV/atom) | Largest shift (Å) |
| --- | --- | --- | --- | --- | --- | --- | --- | --- |
| +xx | 0.679 | 0.229 | 0.101 | 0.011 | 0.000 | 0.000 | 0.272 | 0.006 |
| −xx | −0.700 | −0.235 | −0.103 | −0.012 | 0.000 | 0.000 | 0.278 | 0.007 |
| +yy | 0.227 | 0.680 | 0.101 | −0.010 | 0.000 | 0.000 | 0.273 | 0.006 |
| −yy | −0.237 | −0.698 | −0.103 | 0.013 | 0.000 | 0.000 | 0.277 | 0.007 |
| +zz | 0.099 | 0.099 | 0.341 | 0.000 | 0.000 | 0.000 | 0.137 | 0.009 |
| −zz | −0.105 | −0.105 | −0.348 | 0.000 | 0.000 | 0.000 | 0.138 | 0.009 |
| +yz | 0.011 | −0.011 | −0.001 | 0.113 | 0.000 | 0.000 | 0.045 | 0.002 |
| −yz | −0.011 | 0.011 | −0.002 | −0.113 | 0.000 | 0.000 | 0.045 | 0.002 |
| +xz | −0.001 | 0.000 | −0.002 | 0.000 | 0.113 | 0.011 | 0.045 | 0.002 |
| −xz | −0.001 | 0.000 | −0.002 | 0.000 | −0.113 | −0.011 | 0.045 | 0.002 |
| +xy | 0.000 | −0.002 | 0.000 | 0.000 | 0.011 | 0.229 | 0.091 | 0.003 |
| −xy | 0.000 | −0.002 | 0.000 | 0.000 | −0.011 | −0.229 | 0.091 | 0.003 |

Each column of the stiffness is the difference between two such stresses over 0.012. So C₁₁ = (0.679 − (−0.700))/0.012 = 114.9 GPa. Making the matrix symmetric and giving it the relaxed structure's symmetry changes no entry by more than 0.1 GPa.

| C (GPa) | xx | yy | zz | yz | xz | xy |
| --- | --- | --- | --- | --- | --- | --- |
| xx | 114.9 | 38.6 | 17.0 | 1.9 | 0.0 | 0.0 |
| yy | 38.6 | 114.9 | 17.0 | −1.9 | 0.0 | 0.0 |
| zz | 17.0 | 17.0 | 57.4 | 0.0 | 0.0 | 0.0 |
| yz | 1.9 | −1.9 | 0.0 | 18.8 | 0.0 | 0.0 |
| xz | 0.0 | 0.0 | 0.0 | 0.0 | 18.8 | 1.9 |
| xy | 0.0 | 0.0 | 0.0 | 0.0 | 1.9 | 38.1 |

Its least eigenvalue is 18.7 GPa, so it resists every strain. Its inverse is the compliance S, and one over the sum of S's upper left nine entries is the static bulk modulus under even pressure, 41.1 GPa.

#### Grüneisen parameters

The force constants were calculated again in each of the twelve strained cells. A mode with eigenvector e and angular frequency ω then has γᵢ = −⟨e|∂D/∂εᵢ|e⟩/(2ω²) = −∂ln ω/∂εᵢ, where D is the dynamical matrix, and its volume parameter is the mean of γ along x, y and z. The optical modes at Γ are these. Each tensor is given the relaxed structure's symmetry, since a supercell can have less. Modes within 0.005 THz share their mean. No separate long-range electric term is added to the phonons, so the splitting of longitudinal from transverse optical modes is missing at Γ and rough near it.

| Mode | THz | Mostly | γ xx | γ yy | γ zz | γ volume |
| --- | --- | --- | --- | --- | --- | --- |
| 4 | 1.84 | Zn 46% | 0.58 | 0.58 | 1.78 | 0.98 |
| 5 | 1.84 | Zn 46% | 0.58 | 0.58 | 1.78 | 0.98 |
| 6 | 2.08 | Zn 83% | 2.55 | 2.55 | 2.89 | 2.67 |
| 7 | 3.78 | Na 87% | 1.78 | 1.78 | 4.08 | 2.55 |
| 8 | 3.78 | Na 87% | 1.78 | 1.78 | 4.08 | 2.55 |
| 9 | 4.47 | Zn 48% | 2.49 | 2.49 | 1.13 | 2.04 |
| 10 | 4.47 | Zn 48% | 2.49 | 2.49 | 1.13 | 2.04 |
| 11 | 4.48 | Se 61% | 1.41 | 1.41 | 1.15 | 1.33 |
| 12 | 5.27 | Na 69% | 1.27 | 1.27 | 2.43 | 1.66 |
| 13 | 6.67 | Zn 62% | 0.30 | 0.30 | 1.12 | 0.57 |
| 14 | 7.97 | Zn 53% | 1.72 | 1.72 | −0.41 | 1.01 |
| 15 | 7.97 | Zn 53% | 1.72 | 1.72 | −0.41 | 1.01 |

Over the whole mesh, with the branches numbered by frequency at each wave vector:

| Branch | Range (THz) | Mean γ | Its standard deviation | Heat capacity at 300 K (k) | Mostly |
| --- | --- | --- | --- | --- | --- |
| 1 | 0.19 to 1.63 | 0.20 | 0.42 | 0.996 | Zn 76% |
| 2 | 0.27 to 2.41 | 0.33 | 0.49 | 0.993 | Zn 46% |
| 3 | 0.42 to 2.64 | 0.59 | 0.43 | 0.991 | Zn 54% |
| 4 | 1.43 to 3.05 | 0.48 | 0.32 | 0.987 | Zn 52% |
| 5 | 1.62 to 3.34 | 0.42 | 0.31 | 0.983 | Zn 51% |
| 6 | 2.10 to 4.10 | 1.83 | 0.41 | 0.972 | Na 57% |
| 7 | 3.67 to 4.34 | 1.73 | 0.35 | 0.966 | Na 63% |
| 8 | 3.77 to 4.57 | 2.01 | 0.23 | 0.962 | Na 54% |
| 9 | 4.15 to 5.01 | 1.95 | 0.26 | 0.957 | Se 48% |
| 10 | 4.42 to 5.18 | 1.78 | 0.25 | 0.953 | Se 37% |
| 11 | 4.50 to 5.27 | 1.50 | 0.31 | 0.946 | Zn 32% |
| 12 | 5.22 to 6.26 | 1.26 | 0.17 | 0.938 | Zn 36% |
| 13 | 6.11 to 7.12 | 0.84 | 0.18 | 0.917 | As 48% |
| 14 | 6.74 to 7.96 | 1.09 | 0.03 | 0.886 | Zn 51% |
| 15 | 7.88 to 8.40 | 1.03 | 0.10 | 0.870 | As 54% |

#### Expansion to first order

Warming at a fixed cell builds up a thermal pressure, positive in compression, whose slope with temperature is Σ c·γᵢ/V over the modes, where c is a mode's heat capacity. Letting the cell yield turns that into α = S·Σ c·γ/V. At 300 K, Cv = 2.8634 k per atom and V = 21.293 Å³ per atom, so Cv/V = 1.8566 MPa/K.

| Direction | γ, weighted by heat capacity | Thermal pressure's slope (MPa/K) | α (10⁻⁶/K) |
| --- | --- | --- | --- |
| xx | 1.188 | 2.206 | 11.48 |
| yy | 1.188 | 2.206 | 11.48 |
| zz | 1.017 | 1.889 | 26.09 |
| yz | 0.000 | 0.000 | 0.00 |
| xz | 0.000 | 0.000 | 0.00 |
| xy | 0.000 | 0.000 | 0.00 |

The first three add up to a volume coefficient of 49.1×10⁻⁶/K, and the shears are engineering strains. The tensor's principal values are 11.5, 11.5, 26.1×10⁻⁶/K. Zero-point motion alone swells the static cell by 0.55% in volume. The heat capacity at constant pressure adds T·V·α·C·α, which is 0.0462 k per atom at 300 K.

| T (K) | γ = αBV/Cv | α along a (10⁻⁶/K) | along b | along c | α volume | Volume over the static one (%) | Cp (J/(K mol of atoms)) |
| --- | --- | --- | --- | --- | --- | --- | --- |
| 30 | 0.602 | 0.97 | 0.97 | 2.93 | 4.87 | 0.558 | 4.258 |
| 40 | 0.767 | 1.87 | 1.87 | 6.12 | 9.87 | 0.566 | 6.788 |
| 50 | 0.884 | 2.97 | 2.97 | 9.55 | 15.49 | 0.578 | 9.236 |
| 75 | 1.020 | 5.58 | 5.58 | 16.31 | 27.47 | 0.633 | 14.235 |
| 100 | 1.061 | 7.49 | 7.49 | 20.21 | 35.19 | 0.712 | 17.553 |
| 125 | 1.075 | 8.78 | 8.78 | 22.40 | 39.95 | 0.806 | 19.692 |
| 150 | 1.081 | 9.64 | 9.64 | 23.70 | 42.97 | 0.910 | 21.104 |
| 200 | 1.085 | 10.65 | 10.65 | 25.07 | 46.36 | 1.135 | 22.757 |
| 250 | 1.086 | 11.18 | 11.18 | 25.73 | 48.08 | 1.371 | 23.648 |
| 300 | 1.086 | 11.48 | 11.48 | 26.09 | 49.05 | 1.614 | 24.192 |
| 350 | 1.086 | 11.67 | 11.67 | 26.31 | 49.66 | 1.861 | 24.558 |
| 400 | 1.086 | 11.80 | 11.80 | 26.45 | 50.06 | 2.110 | 24.826 |
| 450 | 1.086 | 11.89 | 11.89 | 26.55 | 50.34 | 2.362 | 25.033 |
| 500 | 1.086 | 11.96 | 11.96 | 26.62 | 50.53 | 2.614 | 25.203 |
| 600 | 1.086 | 12.04 | 12.04 | 26.72 | 50.80 | 3.120 | 25.475 |
| 700 | 1.086 | 12.09 | 12.09 | 26.77 | 50.96 | 3.629 | 25.697 |
| 800 | 1.086 | 12.13 | 12.13 | 26.81 | 51.06 | 4.139 | 25.890 |
| 900 | 1.086 | 12.15 | 12.15 | 26.83 | 51.13 | 4.650 | 26.068 |
| 1000 | 1.086 | 12.17 | 12.17 | 26.85 | 51.18 | 5.162 | 26.235 |

Under 30 K the mesh is too coarse for the few modes that count.

#### The quasi-harmonic approximation over volume

At each of these volumes the cell's shape and the atoms were relaxed in the static potential, and the phonons were calculated again. Energies are in meV per atom, the static one being measured from the static minimum.

| Change (%) | Volume (Å³/atom) | Static energy | Static pressure (GPa) | Lowest mode (THz) | Mean (THz) | Phonons' free energy at 0 K | 300 K | 600 K | 900 K | In the fit |
| --- | --- | --- | --- | --- | --- | --- | --- | --- | --- | --- |
| −3.5 | 20.548 | 3.54 | 1.570 | 0.19 | 4.470 | 27.73 | −33.94 | −178.37 | −362.72 | yes |
| −2.0 | 20.868 | 1.13 | 0.863 | 0.19 | 4.392 | 27.25 | −35.31 | −181.02 | −366.66 | yes |
| −1.0 | 21.081 | 0.28 | 0.421 | 0.19 | 4.342 | 26.94 | −36.22 | −182.76 | −369.27 | yes |
| 0.0 | 21.293 | 0.00 | 0.000 | 0.19 | 4.293 | 26.63 | −37.09 | −184.44 | −371.77 | yes |
| 1.0 | 21.506 | 0.27 | −0.402 | 0.19 | 4.245 | 26.33 | −37.97 | −186.15 | −374.31 | yes |
| 2.0 | 21.719 | 1.06 | −0.784 | 0.19 | 4.197 | 26.04 | −38.83 | −187.82 | −376.81 | yes |
| 3.5 | 22.039 | 3.17 | −1.325 | 0.19 | 4.124 | 25.58 | −40.19 | −190.45 | −380.72 | yes |
| 5.0 | 22.358 | 6.31 | −1.822 | 0.18 | 4.052 | 25.14 | −41.53 | −193.05 | −384.60 | yes |
| 7.0 | 22.784 | 11.98 | −2.435 | 0.17 | 3.958 | 24.56 | −43.37 | −196.63 | −389.94 | yes |
| 9.5 | 23.316 | 21.20 | −3.096 | 0.17 | 3.837 | 23.81 | −45.96 | −201.67 | −397.46 | yes |

The static energy is fitted by a third-order Birch–Murnaghan curve, which gives the calculated pressures within 0.02 GPa, and the phonons' free energy by a parabola, which misses it at 300 K by at most 0.096 meV per atom. Their sum F is least at the equilibrium volume. There B = V·∂²F/∂V², α = (∂s/∂V)/B with s the entropy, and Cp = Cv + T·V·B·α².

| T (K) | Volume (Å³/atom) | B (GPa) | α volume (10⁻⁶/K) | The same to first order | Cp (J/(K mol of atoms)) |
| --- | --- | --- | --- | --- | --- |
| 0 | 21.4126 | 40.4 | 0.0 | 0.0 | 0.000 |
| 50 | 21.4174 | 40.3 | 16.0 | 15.5 | 9.319 |
| 75 | 21.4299 | 40.1 | 28.6 | 27.5 | 14.334 |
| 100 | 21.4472 | 39.9 | 36.8 | 35.2 | 17.648 |
| 125 | 21.4686 | 39.6 | 42.1 | 39.9 | 19.780 |
| 150 | 21.4921 | 39.3 | 45.6 | 43.0 | 21.187 |
| 200 | 21.5440 | 38.8 | 50.0 | 46.4 | 22.837 |
| 250 | 21.5994 | 38.2 | 52.8 | 48.1 | 23.734 |
| 300 | 21.6575 | 37.6 | 54.9 | 49.1 | 24.291 |
| 350 | 21.7184 | 37.1 | 56.6 | 49.7 | 24.677 |
| 400 | 21.7807 | 36.5 | 58.2 | 50.1 | 24.971 |
| 450 | 21.8451 | 35.9 | 59.7 | 50.3 | 25.211 |
| 500 | 21.9115 | 35.2 | 61.2 | 50.5 | 25.420 |
| 600 | 22.0492 | 34.0 | 64.3 | 50.8 | 25.791 |
| 700 | 22.1953 | 32.7 | 67.6 | 51.0 | 26.144 |
| 800 | 22.3496 | 31.4 | 71.2 | 51.1 | 26.507 |
| 900 | 22.5136 | 30.1 | 75.1 | 51.1 | 26.898 |
| 1000 | 22.6880 | 28.7 | 79.6 | 51.2 | 27.334 |

#### Error bars

The first-order calculation was repeated with a supercell of 120 atoms, a mesh of 14×14×6 and strains of ±1.0%. Its lowest mode is 0.26 THz. At 300 K the two runs give the following.

| Run | α along a (10⁻⁶/K) | along b | along c | α volume | γ = αBV/Cv | Static B (GPa) | Cp (J/(K mol of atoms)) | Entropy (J/(K mol of atoms)) |
| --- | --- | --- | --- | --- | --- | --- | --- | --- |
| Main | 11.48 | 11.48 | 26.09 | 49.05 | 1.09 | 41.11 | 24.19 | 38.05 |
| Repeated | 11.48 | 11.48 | 26.26 | 49.22 | 1.09 | 41.11 | 24.20 | 38.09 |

The fit over volume was repeated without an outer volume.

| Fit | B (GPa) | α volume (10⁻⁶/K) |
| --- | --- | --- |
| All volumes | 37.65 | 54.88 |
| Without the smallest | 37.41 | 54.41 |
| Without the largest | 38.30 | 53.53 |

The potential was tested against r²SCAN+rVV10 in a cell of 20 atoms of ordering S2, at rest and with every atom moved at random by about 0.06 Å along each axis, one way and then the opposite way. The part of the forces that changes sign is harmonic, and the part that keeps its sign is anharmonic.

| Part | DFT's rms force (eV/Å) | The potential's over DFT's, by least squares | Rms miss |
| --- | --- | --- | --- |
| Harmonic | 0.4693 | 1.04 | 5% |
| Anharmonic | 0.0835 | 1.04 | 5% |

Scaling each set of constants to match DFT gives a further row. The expansion goes as the cubic constants over the square of the harmonic ones, γ as their plain ratio, B as the harmonic ones, and the entropy as −1.5R times their logarithm.

| Value | Source | Arithmetic | Change |
| --- | --- | --- | --- |
| Volume expansion, first order (10⁻⁶/K) | supercell, mesh and strain | 49.22 − 49.05 | 0.17 |
| Volume expansion, first order (10⁻⁶/K) | the two theories | 54.88 − 49.05 | 5.83 |
| Volume expansion, first order (10⁻⁶/K) | the potential against DFT | 49.05 × (1.04²/1.04 − 1) | 1.96 |
| Volume expansion, quasi-harmonic over volume (10⁻⁶/K) | the two theories | 49.05 − 54.88 | −5.83 |
| Volume expansion, quasi-harmonic over volume (10⁻⁶/K) | the fit's range | 53.53 − 54.88 | −1.35 |
| Volume expansion, quasi-harmonic over volume (10⁻⁶/K) | the potential against DFT | 54.88 × (1.04²/1.04 − 1) | 2.20 |
| Grüneisen parameter, αBV/Cv | supercell, mesh and strain | 1.09 − 1.09 | 0.00 |
| Grüneisen parameter, αBV/Cv | the two theories | 5.83 × 0.0221, which is BV/Cv in 10⁶ K | 0.13 |
| Grüneisen parameter, αBV/Cv | the potential against DFT | 1.09 × (1.04/1.04 − 1) | 0.00 |
| Cp (J/(K mol of atoms)) | supercell, mesh and strain | 24.20 − 24.19 | 0.01 |
| Cp (J/(K mol of atoms)) | the expansion's bar | 2 × 6.15/49.05 × 0.38, which is Cp − Cv | 0.10 |
| Vibrational entropy (J/(K mol of atoms)) | supercell, mesh and strain | 38.09 − 38.05 | 0.04 |
| Vibrational entropy (J/(K mol of atoms)) | the potential against DFT | 1.5R × ln 1.04 | 0.49 |
| Static bulk modulus (GPa) | supercell, mesh and strain | 41.11 − 41.11 | 0.00 |
| Static bulk modulus (GPa) | the potential against DFT | 41.11 × (1/1.04 − 1) | −1.58 |
| Bulk modulus, quasi-harmonic over volume (GPa) | the fit's range | 38.30 − 37.65 | 0.65 |
| Bulk modulus, quasi-harmonic over volume (GPa) | the potential against DFT | 37.65 × (1/1.04 − 1) | −1.45 |

A value's bar is the root of the sum of the squares of its changes, and at least one in the last place that is printed.

### Ordering F1-1

The ordering (C2/m, 20 atoms) was taken from DFT and relaxed again in the learned potential, since phonons need a structure at rest in the forces that are used. Its volume went from 20.948 to 21.167 Å³ per atom, a change of 1.0%, and the furthest that an atom moved within the cell was 0.014 Å. The conventional cell is then a = 16.175, b = 4.115 and c = 14.148 Å, with α = 90.0°, β = 116.0° and γ = 90.0°.

The force constants come from moving each of the 20 atoms of the primitive cell by ±0.02 Å along three axes, in a supercell of 260 atoms whose shortest repeat is 18.1 Å. On a mesh of 18×8×6 wave vectors, which avoids Γ, the frequencies reach 8.11 THz and average 4.28 THz. The lowest is 0.23 THz, so none is imaginary.

The mesh's modes are spread as follows, per atom of the crystal. Each mode is divided among the elements by their shares of its kinetic energy.

| Frequency (THz) | All | Na | Zn | As | Se |
| --- | --- | --- | --- | --- | --- |
| 0.00 to 0.27 | 0.0003 | 0.0000 | 0.0001 | 0.0001 | 0.0001 |
| 0.27 to 0.54 | 0.0025 | 0.0002 | 0.0011 | 0.0006 | 0.0006 |
| 0.54 to 0.81 | 0.0072 | 0.0005 | 0.0032 | 0.0017 | 0.0018 |
| 0.81 to 1.08 | 0.0153 | 0.0010 | 0.0070 | 0.0036 | 0.0037 |
| 1.08 to 1.35 | 0.0441 | 0.0026 | 0.0242 | 0.0089 | 0.0083 |
| 1.35 to 1.62 | 0.1321 | 0.0055 | 0.0917 | 0.0171 | 0.0179 |
| 1.62 to 1.89 | 0.1543 | 0.0055 | 0.0917 | 0.0262 | 0.0309 |
| 1.89 to 2.16 | 0.1508 | 0.0054 | 0.0790 | 0.0284 | 0.0381 |
| 2.16 to 2.43 | 0.1529 | 0.0060 | 0.0766 | 0.0312 | 0.0391 |
| 2.43 to 2.70 | 0.1486 | 0.0076 | 0.0741 | 0.0317 | 0.0351 |
| 2.70 to 2.97 | 0.1262 | 0.0079 | 0.0616 | 0.0219 | 0.0348 |
| 2.97 to 3.24 | 0.0742 | 0.0044 | 0.0363 | 0.0146 | 0.0189 |
| 3.24 to 3.51 | 0.0435 | 0.0053 | 0.0225 | 0.0083 | 0.0074 |
| 3.51 to 3.78 | 0.1435 | 0.1007 | 0.0237 | 0.0082 | 0.0109 |
| 3.78 to 4.05 | 0.1859 | 0.1226 | 0.0362 | 0.0114 | 0.0157 |
| 4.05 to 4.32 | 0.1569 | 0.0801 | 0.0390 | 0.0105 | 0.0273 |
| 4.32 to 4.59 | 0.1613 | 0.0665 | 0.0387 | 0.0106 | 0.0455 |
| 4.59 to 4.87 | 0.1563 | 0.0457 | 0.0452 | 0.0137 | 0.0516 |
| 4.87 to 5.14 | 0.1681 | 0.0526 | 0.0516 | 0.0164 | 0.0475 |
| 5.14 to 5.41 | 0.1281 | 0.0354 | 0.0357 | 0.0174 | 0.0396 |
| 5.41 to 5.68 | 0.1052 | 0.0154 | 0.0310 | 0.0176 | 0.0412 |
| 5.68 to 5.95 | 0.1042 | 0.0096 | 0.0337 | 0.0207 | 0.0402 |
| 5.95 to 6.22 | 0.0852 | 0.0056 | 0.0376 | 0.0236 | 0.0185 |
| 6.22 to 6.49 | 0.0847 | 0.0042 | 0.0395 | 0.0311 | 0.0099 |
| 6.49 to 6.76 | 0.0937 | 0.0030 | 0.0452 | 0.0386 | 0.0069 |
| 6.76 to 7.03 | 0.0698 | 0.0014 | 0.0339 | 0.0318 | 0.0027 |
| 7.03 to 7.30 | 0.0888 | 0.0017 | 0.0416 | 0.0430 | 0.0024 |
| 7.30 to 7.57 | 0.0852 | 0.0015 | 0.0376 | 0.0446 | 0.0014 |
| 7.57 to 7.84 | 0.0883 | 0.0013 | 0.0402 | 0.0455 | 0.0013 |
| 7.84 to 8.11 | 0.0428 | 0.0007 | 0.0205 | 0.0208 | 0.0008 |

#### Heat capacity and entropy

With x = hν/kT, a mode adds k·x²eˣ/(eˣ − 1)² to the heat capacity, k[x/(eˣ − 1) − ln(1 − e⁻ˣ)] to the entropy, and hν/2 + kT ln(1 − e⁻ˣ) to the free energy. These are averaged over the mesh, and given per atom. The mean square frequency is 21.83 THz², which corresponds to a Debye temperature of (h/k)·√(5⟨ν²⟩/3) = 289 K.

| T (K) | Free energy (meV) | Energy (meV) | Entropy (k) | Cv (k) | Cv (J/(g K)) |
| --- | --- | --- | --- | --- | --- |
| 0 | 26.56 | 26.56 | 0.0000 | 0.0000 | 0.0000 |
| 30 | 26.42 | 26.94 | 0.2030 | 0.4901 | 0.0662 |
| 40 | 26.17 | 27.50 | 0.3858 | 0.7962 | 0.1076 |
| 50 | 25.75 | 28.31 | 0.5958 | 1.0935 | 0.1478 |
| 75 | 23.86 | 31.37 | 1.1618 | 1.7032 | 0.2302 |
| 100 | 20.76 | 35.50 | 1.7112 | 2.1055 | 0.2845 |
| 125 | 16.52 | 40.33 | 2.2106 | 2.3609 | 0.3190 |
| 150 | 11.27 | 45.61 | 2.6567 | 2.5263 | 0.3414 |
| 200 | −1.87 | 56.95 | 3.4125 | 2.7145 | 0.3668 |
| 250 | −17.94 | 68.87 | 4.0297 | 2.8110 | 0.3799 |
| 300 | −36.45 | 81.11 | 4.5475 | 2.8663 | 0.3873 |
| 350 | −57.02 | 93.54 | 4.9922 | 2.9006 | 0.3920 |
| 400 | −79.39 | 106.09 | 5.3811 | 2.9234 | 0.3950 |
| 450 | −103.33 | 118.73 | 5.7264 | 2.9391 | 0.3972 |
| 500 | −128.68 | 131.42 | 6.0366 | 2.9505 | 0.3987 |
| 600 | −183.10 | 156.91 | 6.5760 | 2.9655 | 0.4007 |
| 700 | −241.79 | 182.51 | 7.0339 | 2.9746 | 0.4020 |
| 800 | −304.15 | 208.17 | 7.4315 | 2.9805 | 0.4028 |
| 900 | −369.73 | 233.87 | 7.7828 | 2.9846 | 0.4033 |
| 1000 | −438.18 | 259.60 | 8.0974 | 2.9875 | 0.4037 |

#### Stiffness

The cell was strained by ±0.6% in each of the six Voigt directions, with shears as engineering strains, and its atoms were relaxed each time. x, y and z are the Cartesian axes in which the conventional cell's unit vectors are a = (1.000, 0.000, 0.000), b = (0.000, 1.000, 0.000), c = (−0.438, 0.000, 0.899). Stresses are in GPa, and positive in tension.

| Strain | xx | yy | zz | yz | xz | xy | Energy (meV/atom) | Largest shift (Å) |
| --- | --- | --- | --- | --- | --- | --- | --- | --- |
| +xx | 0.343 | 0.141 | 0.157 | 0.000 | −0.019 | 0.000 | 0.137 | 0.008 |
| −xx | −0.357 | −0.149 | −0.159 | 0.000 | 0.021 | 0.000 | 0.141 | 0.008 |
| +yy | 0.143 | 0.661 | 0.182 | 0.000 | −0.046 | 0.000 | 0.263 | 0.005 |
| −yy | −0.148 | −0.683 | −0.188 | 0.000 | 0.049 | 0.000 | 0.269 | 0.005 |
| +zz | 0.155 | 0.181 | 0.551 | 0.000 | −0.092 | 0.000 | 0.220 | 0.007 |
| −zz | −0.161 | −0.189 | −0.574 | 0.000 | 0.091 | 0.000 | 0.226 | 0.007 |
| +yz | −0.001 | 0.000 | −0.001 | 0.191 | 0.001 | −0.051 | 0.076 | 0.005 |
| −yz | −0.001 | 0.000 | −0.001 | −0.191 | 0.001 | 0.051 | 0.076 | 0.005 |
| +xz | −0.020 | −0.049 | −0.093 | 0.000 | 0.149 | 0.000 | 0.059 | 0.005 |
| −xz | 0.020 | 0.047 | 0.090 | 0.000 | −0.149 | 0.000 | 0.059 | 0.005 |
| +xy | −0.002 | −0.001 | −0.001 | −0.051 | 0.000 | 0.142 | 0.056 | 0.004 |
| −xy | −0.002 | −0.001 | −0.001 | 0.051 | 0.000 | −0.142 | 0.056 | 0.004 |

Each column of the stiffness is the difference between two such stresses over 0.012. So C₁₁ = (0.343 − (−0.357))/0.012 = 58.3 GPa. Making the matrix symmetric and giving it the relaxed structure's symmetry changes no entry by more than 0.1 GPa.

| C (GPa) | xx | yy | zz | yz | xz | xy |
| --- | --- | --- | --- | --- | --- | --- |
| xx | 58.3 | 24.2 | 26.4 | 0.0 | −3.3 | 0.0 |
| yy | 24.2 | 112.0 | 30.9 | 0.0 | −8.0 | 0.0 |
| zz | 26.4 | 30.9 | 93.8 | 0.0 | −15.3 | 0.0 |
| yz | 0.0 | 0.0 | 0.0 | 31.9 | 0.0 | −8.4 |
| xz | −3.3 | −8.0 | −15.3 | 0.0 | 24.9 | 0.0 |
| xy | 0.0 | 0.0 | 0.0 | −8.4 | 0.0 | 23.7 |

Its least eigenvalue is 18.4 GPa, so it resists every strain. Its inverse is the compliance S, and one over the sum of S's upper left nine entries is the static bulk modulus under even pressure, 41.4 GPa.

#### Grüneisen parameters

The force constants were calculated again in each of the twelve strained cells. A mode with eigenvector e and angular frequency ω then has γᵢ = −⟨e|∂D/∂εᵢ|e⟩/(2ω²) = −∂ln ω/∂εᵢ, where D is the dynamical matrix, and its volume parameter is the mean of γ along x, y and z. The optical modes at Γ are these. Each tensor is given the relaxed structure's symmetry, since a supercell can have less. Modes within 0.005 THz share their mean. No separate long-range electric term is added to the phonons, so the splitting of longitudinal from transverse optical modes is missing at Γ and rough near it.

| Mode | THz | Mostly | γ xx | γ yy | γ zz | γ volume |
| --- | --- | --- | --- | --- | --- | --- |
| 4 | 1.36 | Zn 53% | −0.98 | 0.10 | −0.09 | −0.32 |
| 5 | 1.38 | Zn 48% | −0.60 | 0.10 | 0.15 | −0.12 |
| 6 | 1.46 | Zn 49% | 0.19 | −0.81 | −0.24 | −0.29 |
| 7 | 1.52 | Zn 50% | 0.28 | −0.40 | −0.07 | −0.07 |
| 8 | 1.66 | Zn 56% | 0.17 | −0.92 | −1.41 | −0.72 |
| 9 | 1.68 | Zn 83% | 0.10 | 0.17 | 0.88 | 0.38 |
| 10 | 1.86 | Zn 72% | 1.00 | 1.53 | 2.16 | 1.56 |
| 11 | 1.87 | Zn 46% | 1.27 | 0.50 | 0.69 | 0.82 |
| 12 | 1.88 | Zn 44% | 1.27 | 0.50 | 0.69 | 0.82 |
| 13 | 2.10 | Se 42% | 1.36 | 0.07 | 1.02 | 0.82 |
| 14 | 2.23 | Zn 66% | 2.49 | 0.72 | 2.07 | 1.76 |
| 15 | 2.39 | Zn 52% | 1.29 | 0.31 | 0.46 | 0.69 |
| 16 | 2.41 | Zn 52% | 1.11 | 0.25 | 0.43 | 0.60 |
| 17 | 2.59 | Zn 74% | 1.70 | 0.70 | 0.64 | 1.01 |
| 18 | 2.61 | Zn 57% | 1.02 | 0.03 | −0.01 | 0.35 |
| 19 | 2.70 | Zn 49% | 0.17 | 0.61 | 0.60 | 0.46 |
| 20 | 2.82 | Zn 47% | 1.32 | 1.14 | 1.15 | 1.20 |
| 21 | 3.03 | Zn 46% | −0.06 | 0.35 | 0.71 | 0.33 |
| 22 | 3.51 | Zn 66% | 0.89 | 1.21 | 1.00 | 1.03 |
| 23 | 3.72 | Na 92% | 3.23 | 1.79 | 2.78 | 2.60 |
| 24 | 3.72 | Na 89% | 3.23 | 1.79 | 2.78 | 2.60 |
| 25 | 3.74 | Na 88% | 4.34 | 3.22 | 0.19 | 2.59 |
| 26 | 3.76 | Na 75% | 3.84 | 3.33 | 0.45 | 2.54 |
| 27 | 3.77 | Zn 37% | 1.68 | 1.52 | 0.73 | 1.31 |
| 28 | 3.78 | Na 87% | 4.77 | 3.36 | 0.07 | 2.73 |
| 29 | 3.95 | Na 80% | 2.97 | 1.67 | 2.19 | 2.28 |
| 30 | 4.12 | Na 85% | 2.26 | 1.07 | 3.27 | 2.20 |
| 31 | 4.12 | Zn 58% | 0.63 | 0.88 | 1.58 | 1.03 |
| 32 | 4.22 | Na 48% | 0.58 | 0.90 | 3.97 | 1.82 |
| 33 | 4.44 | Se 48% | 1.22 | 1.80 | 1.50 | 1.51 |
| 34 | 4.50 | Se 52% | 2.05 | 3.66 | 1.47 | 2.39 |
| 35 | 4.56 | Se 50% | 2.45 | 3.59 | 1.38 | 2.47 |
| 36 | 4.58 | Na 43% | 1.26 | 1.42 | 2.48 | 1.72 |
| 37 | 4.65 | Na 65% | 2.98 | 1.94 | 1.42 | 2.11 |
| 38 | 4.78 | Se 54% | 1.38 | 3.19 | 1.84 | 2.14 |
| 39 | 4.80 | Se 52% | 1.46 | 3.23 | 1.89 | 2.20 |
| 40 | 4.85 | Na 36% | 1.83 | 1.37 | 1.00 | 1.40 |
| 41 | 4.90 | Na 45% | 2.33 | 2.12 | 1.11 | 1.85 |
| 42 | 5.06 | Zn 46% | 1.54 | 1.62 | 1.40 | 1.52 |
| 43 | 5.36 | Na 56% | 1.51 | 1.11 | 2.84 | 1.82 |
| 44 | 5.39 | Na 47% | 2.11 | 1.28 | 1.42 | 1.60 |
| 45 | 5.63 | Se 35% | 0.59 | 1.29 | 1.45 | 1.11 |
| 46 | 5.65 | Zn 43% | 0.77 | 1.26 | 2.16 | 1.40 |
| 47 | 5.99 | Zn 38% | 0.43 | 0.79 | 1.77 | 1.00 |
| 48 | 6.13 | Se 51% | 0.63 | 0.93 | 2.57 | 1.38 |
| 49 | 6.27 | Zn 57% | 0.63 | 0.96 | 1.12 | 0.90 |
| 50 | 6.31 | Zn 44% | 0.65 | 0.77 | 1.71 | 1.04 |
| 51 | 6.52 | Zn 53% | 0.80 | 0.70 | 1.68 | 1.06 |
| 52 | 6.62 | Zn 63% | 0.90 | 0.80 | 1.22 | 0.97 |
| 53 | 7.11 | Zn 53% | 0.37 | 1.08 | 1.34 | 0.93 |
| 54 | 7.13 | As 50% | 0.24 | 1.27 | 1.24 | 0.92 |
| 55 | 7.31 | Zn 48% | 0.28 | 1.10 | 1.33 | 0.91 |
| 56 | 7.42 | As 51% | 0.27 | 2.14 | 0.86 | 1.09 |
| 57 | 7.47 | As 53% | 0.27 | 2.08 | 0.83 | 1.06 |
| 58 | 7.51 | Zn 52% | 0.29 | 1.04 | 1.18 | 0.84 |
| 59 | 7.68 | Zn 50% | 0.33 | 1.96 | 0.93 | 1.07 |
| 60 | 7.68 | As 50% | 0.33 | 1.96 | 0.93 | 1.07 |

Over the whole mesh, with the branches numbered by frequency at each wave vector:

| Branch | Range (THz) | Mean γ | Its standard deviation | Heat capacity at 300 K (k) | Mostly |
| --- | --- | --- | --- | --- | --- |
| 1 | 0.23 to 1.51 | 0.82 | 0.59 | 0.997 | Zn 64% |
| 2 | 0.25 to 1.58 | 0.85 | 0.40 | 0.996 | Zn 66% |
| 3 | 0.39 to 1.66 | 0.86 | 0.39 | 0.995 | Zn 66% |
| 4 | 1.02 to 1.85 | 0.57 | 0.53 | 0.995 | Zn 58% |
| 5 | 1.23 to 1.93 | 0.62 | 0.47 | 0.994 | Zn 58% |
| 6 | 1.41 to 1.97 | 0.70 | 0.45 | 0.993 | Zn 61% |
| 7 | 1.50 to 2.07 | 0.74 | 0.37 | 0.993 | Zn 58% |
| 8 | 1.59 to 2.14 | 0.74 | 0.41 | 0.992 | Zn 54% |
| 9 | 1.66 to 2.29 | 0.69 | 0.36 | 0.991 | Zn 53% |
| 10 | 1.70 to 2.37 | 0.65 | 0.31 | 0.990 | Zn 51% |
| 11 | 1.75 to 2.47 | 0.58 | 0.29 | 0.990 | Zn 51% |
| 12 | 1.91 to 2.58 | 0.64 | 0.29 | 0.989 | Zn 50% |
| 13 | 1.97 to 2.67 | 0.58 | 0.27 | 0.988 | Zn 49% |
| 14 | 2.10 to 2.70 | 0.62 | 0.34 | 0.987 | Zn 51% |
| 15 | 2.17 to 2.81 | 0.57 | 0.31 | 0.986 | Zn 48% |
| 16 | 2.30 to 2.89 | 0.56 | 0.27 | 0.985 | Zn 48% |
| 17 | 2.37 to 3.02 | 0.42 | 0.19 | 0.984 | Zn 49% |
| 18 | 2.44 to 3.06 | 0.36 | 0.20 | 0.983 | Zn 49% |
| 19 | 2.54 to 3.16 | 0.54 | 0.31 | 0.982 | Zn 52% |
| 20 | 2.73 to 3.41 | 0.66 | 0.22 | 0.980 | Zn 54% |
| 21 | 2.93 to 3.76 | 1.10 | 0.64 | 0.976 | Zn 37% |
| 22 | 3.13 to 3.79 | 1.61 | 0.45 | 0.974 | Na 46% |
| 23 | 3.55 to 3.86 | 1.98 | 0.31 | 0.971 | Na 69% |
| 24 | 3.69 to 3.91 | 2.00 | 0.28 | 0.970 | Na 73% |
| 25 | 3.70 to 4.00 | 1.86 | 0.44 | 0.969 | Na 64% |
| 26 | 3.74 to 4.14 | 1.96 | 0.32 | 0.968 | Na 67% |
| 27 | 3.77 to 4.26 | 1.99 | 0.36 | 0.967 | Na 67% |
| 28 | 3.81 to 4.30 | 2.05 | 0.27 | 0.966 | Na 63% |
| 29 | 3.85 to 4.34 | 1.92 | 0.21 | 0.965 | Na 58% |
| 30 | 3.90 to 4.40 | 1.79 | 0.30 | 0.963 | Na 50% |
| 31 | 4.12 to 4.47 | 1.82 | 0.30 | 0.962 | Na 49% |
| 32 | 4.21 to 4.51 | 1.84 | 0.21 | 0.960 | Na 44% |
| 33 | 4.29 to 4.74 | 1.87 | 0.16 | 0.958 | Na 41% |
| 34 | 4.32 to 4.78 | 1.92 | 0.17 | 0.957 | Na 37% |
| 35 | 4.45 to 4.88 | 1.90 | 0.21 | 0.955 | Se 33% |
| 36 | 4.50 to 4.97 | 1.84 | 0.21 | 0.954 | Se 34% |
| 37 | 4.60 to 5.01 | 1.75 | 0.20 | 0.952 | Se 34% |
| 38 | 4.76 to 5.09 | 1.79 | 0.18 | 0.950 | Se 32% |
| 39 | 4.79 to 5.16 | 1.77 | 0.16 | 0.949 | Zn 33% |
| 40 | 4.81 to 5.24 | 1.81 | 0.20 | 0.947 | Na 32% |
| 41 | 4.92 to 5.29 | 1.77 | 0.17 | 0.946 | Na 34% |
| 42 | 5.04 to 5.35 | 1.67 | 0.09 | 0.944 | Se 31% |
| 43 | 5.15 to 5.47 | 1.63 | 0.11 | 0.942 | Zn 29% |
| 44 | 5.33 to 5.62 | 1.52 | 0.12 | 0.939 | Se 32% |
| 45 | 5.53 to 5.79 | 1.49 | 0.15 | 0.935 | Se 43% |
| 46 | 5.60 to 5.90 | 1.39 | 0.11 | 0.933 | Se 40% |
| 47 | 5.72 to 6.14 | 1.23 | 0.12 | 0.930 | Se 39% |
| 48 | 5.78 to 6.29 | 1.17 | 0.09 | 0.927 | Zn 37% |
| 49 | 6.03 to 6.46 | 1.06 | 0.08 | 0.922 | Zn 49% |
| 50 | 6.14 to 6.49 | 1.03 | 0.08 | 0.920 | Zn 49% |
| 51 | 6.38 to 6.73 | 1.08 | 0.07 | 0.915 | Zn 47% |
| 52 | 6.47 to 6.79 | 1.08 | 0.06 | 0.912 | Zn 50% |
| 53 | 6.61 to 7.09 | 1.10 | 0.08 | 0.907 | Zn 47% |
| 54 | 6.71 to 7.20 | 1.06 | 0.07 | 0.904 | As 48% |
| 55 | 6.91 to 7.44 | 1.06 | 0.07 | 0.898 | Zn 49% |
| 56 | 7.09 to 7.46 | 1.07 | 0.07 | 0.895 | As 49% |
| 57 | 7.27 to 7.62 | 1.07 | 0.05 | 0.888 | As 53% |
| 58 | 7.35 to 7.85 | 1.02 | 0.07 | 0.885 | As 52% |
| 59 | 7.38 to 8.03 | 0.98 | 0.08 | 0.881 | As 51% |
| 60 | 7.44 to 8.11 | 0.97 | 0.09 | 0.880 | As 50% |

#### Expansion to first order

Warming at a fixed cell builds up a thermal pressure, positive in compression, whose slope with temperature is Σ c·γᵢ/V over the modes, where c is a mode's heat capacity. Letting the cell yield turns that into α = S·Σ c·γ/V. At 300 K, Cv = 2.8663 k per atom and V = 21.167 Å³ per atom, so Cv/V = 1.8696 MPa/K.

| Direction | γ, weighted by heat capacity | Thermal pressure's slope (MPa/K) | α (10⁻⁶/K) |
| --- | --- | --- | --- |
| xx | 1.223 | 2.286 | 28.63 |
| yy | 1.258 | 2.352 | 11.91 |
| zz | 1.199 | 2.241 | 14.36 |
| yz | 0.000 | 0.000 | 0.00 |
| xz | −0.021 | −0.039 | 14.91 |
| xy | 0.000 | 0.000 | 0.00 |

The first three add up to a volume coefficient of 54.9×10⁻⁶/K, and the shears are engineering strains. The tensor's principal values are 11.2, 11.9, 31.8×10⁻⁶/K. Zero-point motion alone swells the static cell by 0.59% in volume. The heat capacity at constant pressure adds T·V·α·C·α, which is 0.0575 k per atom at 300 K.

| T (K) | γ = αBV/Cv | α along a (10⁻⁶/K) | along b | along c | α volume | Volume over the static one (%) | Cp (J/(K mol of atoms)) |
| --- | --- | --- | --- | --- | --- | --- | --- |
| 30 | 0.986 | 5.65 | 0.71 | 0.18 | 7.61 | 0.596 | 4.076 |
| 40 | 1.072 | 9.33 | 1.60 | 0.87 | 13.43 | 0.606 | 6.624 |
| 50 | 1.135 | 12.82 | 2.74 | 1.90 | 19.55 | 0.623 | 9.102 |
| 75 | 1.203 | 19.27 | 5.58 | 4.70 | 32.25 | 0.689 | 14.203 |
| 100 | 1.218 | 22.92 | 7.67 | 6.84 | 40.37 | 0.780 | 17.593 |
| 125 | 1.221 | 25.00 | 9.05 | 8.28 | 45.37 | 0.888 | 19.766 |
| 150 | 1.221 | 26.25 | 9.98 | 9.23 | 48.54 | 1.005 | 21.192 |
| 200 | 1.219 | 27.60 | 11.04 | 10.33 | 52.09 | 1.258 | 22.857 |
| 250 | 1.218 | 28.26 | 11.59 | 10.90 | 53.88 | 1.524 | 23.756 |
| 300 | 1.217 | 28.63 | 11.91 | 11.23 | 54.90 | 1.796 | 24.310 |
| 350 | 1.216 | 28.86 | 12.11 | 11.43 | 55.54 | 2.072 | 24.688 |
| 400 | 1.216 | 29.01 | 12.25 | 11.57 | 55.95 | 2.351 | 24.969 |
| 450 | 1.215 | 29.11 | 12.34 | 11.66 | 56.24 | 2.631 | 25.190 |
| 500 | 1.215 | 29.18 | 12.40 | 11.73 | 56.45 | 2.913 | 25.375 |
| 600 | 1.215 | 29.28 | 12.49 | 11.82 | 56.72 | 3.479 | 25.678 |
| 700 | 1.215 | 29.34 | 12.54 | 11.87 | 56.89 | 4.047 | 25.930 |
| 800 | 1.215 | 29.38 | 12.58 | 11.91 | 56.99 | 4.616 | 26.156 |
| 900 | 1.215 | 29.40 | 12.60 | 11.93 | 57.07 | 5.187 | 26.366 |

Under 30 K the mesh is too coarse for the few modes that count. By 1000 K the strain from warming has passed 1.7% in the mean or 3% in one direction, and a theory of first order gives no value.

#### The quasi-harmonic approximation over volume

At each of these volumes the cell's shape and the atoms were relaxed in the static potential, and the phonons were calculated again. Energies are in meV per atom, the static one being measured from the static minimum.

| Change (%) | Volume (Å³/atom) | Static energy | Static pressure (GPa) | Lowest mode (THz) | Mean (THz) | Phonons' free energy at 0 K | 300 K | 600 K | 900 K | In the fit |
| --- | --- | --- | --- | --- | --- | --- | --- | --- | --- | --- |
| −3.5 | 20.426 | 3.56 | 1.589 | 0.24 | 4.470 | 27.73 | −32.99 | −176.42 | −359.78 | yes |
| −2.0 | 20.743 | 1.13 | 0.873 | 0.24 | 4.387 | 27.21 | −34.49 | −179.30 | −364.08 | yes |
| −1.0 | 20.955 | 0.28 | 0.425 | 0.23 | 4.334 | 26.88 | −35.47 | −181.20 | −366.90 | yes |
| 0.0 | 21.167 | 0.00 | 0.000 | 0.23 | 4.281 | 26.56 | −36.45 | −183.10 | −369.73 | yes |
| 1.0 | 21.378 | 0.27 | −0.404 | 0.23 | 4.230 | 26.24 | −37.43 | −185.00 | −372.57 | yes |
| 2.0 | 21.590 | 1.06 | −0.787 | 0.22 | 4.180 | 25.93 | −38.39 | −186.87 | −375.36 | yes |
| 3.5 | 21.908 | 3.16 | −1.328 | 0.22 | 4.107 | 25.47 | −39.84 | −189.67 | −379.54 | yes |
| 5.0 | 22.225 | 6.29 | −1.830 | 0.21 | 4.035 | 25.03 | −41.27 | −192.46 | −383.70 | yes |
| 7.0 | 22.649 | 11.95 | −2.439 | 0.20 | 3.937 | 24.42 | −43.35 | −196.52 | −389.76 | yes |
| 9.5 | 23.178 | 21.13 | −3.104 | 0.18 | 3.819 | 23.69 | −46.02 | −201.73 | −397.54 | yes |

The static energy is fitted by a third-order Birch–Murnaghan curve, which gives the calculated pressures within 0.02 GPa, and the phonons' free energy by a parabola, which misses it at 300 K by at most 0.086 meV per atom. Their sum F is least at the equilibrium volume. There B = V·∂²F/∂V², α = (∂s/∂V)/B with s the entropy, and Cp = Cv + T·V·B·α².

| T (K) | Volume (Å³/atom) | B (GPa) | α volume (10⁻⁶/K) | The same to first order | Cp (J/(K mol of atoms)) |
| --- | --- | --- | --- | --- | --- |
| 0 | 21.2914 | 40.8 | 0.0 | 0.0 | 0.000 |
| 50 | 21.2990 | 40.6 | 20.0 | 19.5 | 9.196 |
| 75 | 21.3134 | 40.4 | 33.2 | 32.3 | 14.313 |
| 100 | 21.3334 | 40.1 | 41.7 | 40.4 | 17.697 |
| 125 | 21.3574 | 39.9 | 47.2 | 45.4 | 19.863 |
| 150 | 21.3836 | 39.6 | 50.9 | 48.5 | 21.283 |
| 200 | 21.4407 | 39.0 | 55.5 | 52.1 | 22.944 |
| 250 | 21.5019 | 38.4 | 58.5 | 53.9 | 23.850 |
| 300 | 21.5659 | 37.8 | 60.7 | 54.9 | 24.419 |
| 350 | 21.6326 | 37.1 | 62.6 | 55.5 | 24.820 |
| 400 | 21.7014 | 36.5 | 64.3 | 56.0 | 25.130 |
| 450 | 21.7722 | 35.9 | 66.0 | 56.2 | 25.389 |
| 500 | 21.8452 | 35.2 | 67.6 | 56.4 | 25.619 |
| 600 | 21.9972 | 33.9 | 71.0 | 56.7 | 26.039 |
| 700 | 22.1575 | 32.6 | 74.6 | 56.9 | 26.446 |
| 800 | 22.3274 | 31.2 | 78.5 | 57.0 | 26.870 |
| 900 | 22.5083 | 29.8 | 82.9 | 57.1 | 27.333 |
| 1000 | 22.7016 | 28.4 | 87.9 | none | 27.851 |

#### Error bars

The first-order calculation was repeated with a supercell of 140 atoms, a mesh of 12×6×4 and strains of ±1.0%. Its lowest mode is 0.28 THz. At 300 K the two runs give the following.

| Run | α along a (10⁻⁶/K) | along b | along c | α volume | γ = αBV/Cv | Static B (GPa) | Cp (J/(K mol of atoms)) | Entropy (J/(K mol of atoms)) |
| --- | --- | --- | --- | --- | --- | --- | --- | --- |
| Main | 28.63 | 11.91 | 11.23 | 54.90 | 1.22 | 41.43 | 24.31 | 37.81 |
| Repeated | 28.69 | 11.94 | 11.21 | 55.06 | 1.22 | 41.44 | 24.31 | 37.86 |

The fit over volume was repeated without an outer volume.

| Fit | B (GPa) | α volume (10⁻⁶/K) |
| --- | --- | --- |
| All volumes | 37.77 | 60.68 |
| Without the smallest | 37.58 | 60.42 |
| Without the largest | 38.23 | 59.62 |

The potential was tested against r²SCAN+rVV10 in a cell of 20 atoms of ordering F1-1, at rest and with every atom moved at random by about 0.06 Å along each axis, one way and then the opposite way. The part of the forces that changes sign is harmonic, and the part that keeps its sign is anharmonic.

| Part | DFT's rms force (eV/Å) | The potential's over DFT's, by least squares | Rms miss |
| --- | --- | --- | --- |
| Harmonic | 0.4220 | 1.05 | 5% |
| Anharmonic | 0.0590 | 1.03 | 6% |

Scaling each set of constants to match DFT gives a further row. The expansion goes as the cubic constants over the square of the harmonic ones, γ as their plain ratio, B as the harmonic ones, and the entropy as −1.5R times their logarithm.

| Value | Source | Arithmetic | Change |
| --- | --- | --- | --- |
| Volume expansion, first order (10⁻⁶/K) | supercell, mesh and strain | 55.06 − 54.90 | 0.16 |
| Volume expansion, first order (10⁻⁶/K) | the two theories | 60.68 − 54.90 | 5.78 |
| Volume expansion, first order (10⁻⁶/K) | the potential against DFT | 54.90 × (1.05²/1.03 − 1) | 3.86 |
| Volume expansion, quasi-harmonic over volume (10⁻⁶/K) | the two theories | 54.90 − 60.68 | −5.78 |
| Volume expansion, quasi-harmonic over volume (10⁻⁶/K) | the fit's range | 59.62 − 60.68 | −1.06 |
| Volume expansion, quasi-harmonic over volume (10⁻⁶/K) | the potential against DFT | 60.68 × (1.05²/1.03 − 1) | 4.27 |
| Grüneisen parameter, αBV/Cv | supercell, mesh and strain | 1.22 − 1.22 | 0.00 |
| Grüneisen parameter, αBV/Cv | the two theories | 5.78 × 0.0222, which is BV/Cv in 10⁶ K | 0.13 |
| Grüneisen parameter, αBV/Cv | the potential against DFT | 1.22 × (1.05/1.03 − 1) | 0.02 |
| Cp (J/(K mol of atoms)) | supercell, mesh and strain | 24.31 − 24.31 | 0.00 |
| Cp (J/(K mol of atoms)) | the expansion's bar | 2 × 6.95/54.90 × 0.48, which is Cp − Cv | 0.12 |
| Vibrational entropy (J/(K mol of atoms)) | supercell, mesh and strain | 37.86 − 37.81 | 0.05 |
| Vibrational entropy (J/(K mol of atoms)) | the potential against DFT | 1.5R × ln 1.05 | 0.61 |
| Static bulk modulus (GPa) | supercell, mesh and strain | 41.44 − 41.43 | 0.01 |
| Static bulk modulus (GPa) | the potential against DFT | 41.43 × (1/1.05 − 1) | −1.97 |
| Bulk modulus, quasi-harmonic over volume (GPa) | the fit's range | 38.23 − 37.77 | 0.46 |
| Bulk modulus, quasi-harmonic over volume (GPa) | the potential against DFT | 37.77 × (1/1.05 − 1) | −1.80 |

A value's bar is the root of the sum of the squares of its changes, and at least one in the last place that is printed.

### Ordering F1-18

The ordering (P1, 40 atoms) was taken from DFT and relaxed again in the learned potential, since phonons need a structure at rest in the forces that are used. Its volume went from 20.902 to 21.121 Å³ per atom, a change of 1.0%, and the furthest that an atom moved within the cell was 0.016 Å. The conventional cell is then a = 8.213, b = 8.311 and c = 13.062 Å, with α = 80.1°, β = 81.0° and γ = 75.7°.

The force constants come from moving each of the 40 atoms of the primitive cell by ±0.02 Å along three axes, in a supercell of 320 atoms whose shortest repeat is 19.3 Å. On a mesh of 8×8×6 wave vectors, which avoids Γ, the frequencies reach 8.10 THz and average 4.27 THz. The lowest is 0.21 THz, so none is imaginary.

The mesh's modes are spread as follows, per atom of the crystal. Each mode is divided among the elements by their shares of its kinetic energy.

| Frequency (THz) | All | Na | Zn | As | Se |
| --- | --- | --- | --- | --- | --- |
| 0.00 to 0.27 | 0.0003 | 0.0000 | 0.0001 | 0.0001 | 0.0001 |
| 0.27 to 0.54 | 0.0027 | 0.0002 | 0.0012 | 0.0007 | 0.0007 |
| 0.54 to 0.81 | 0.0066 | 0.0005 | 0.0029 | 0.0016 | 0.0017 |
| 0.81 to 1.08 | 0.0139 | 0.0009 | 0.0063 | 0.0033 | 0.0034 |
| 1.08 to 1.35 | 0.0435 | 0.0026 | 0.0220 | 0.0097 | 0.0093 |
| 1.35 to 1.62 | 0.0960 | 0.0045 | 0.0577 | 0.0178 | 0.0159 |
| 1.62 to 1.89 | 0.1496 | 0.0054 | 0.0915 | 0.0286 | 0.0242 |
| 1.89 to 2.16 | 0.1208 | 0.0048 | 0.0674 | 0.0230 | 0.0256 |
| 2.16 to 2.43 | 0.1570 | 0.0065 | 0.0872 | 0.0260 | 0.0373 |
| 2.43 to 2.70 | 0.1647 | 0.0094 | 0.0833 | 0.0304 | 0.0416 |
| 2.70 to 2.97 | 0.1645 | 0.0117 | 0.0781 | 0.0325 | 0.0422 |
| 2.97 to 3.24 | 0.0824 | 0.0057 | 0.0407 | 0.0162 | 0.0198 |
| 3.24 to 3.51 | 0.0777 | 0.0173 | 0.0379 | 0.0119 | 0.0107 |
| 3.51 to 3.78 | 0.1383 | 0.0887 | 0.0303 | 0.0086 | 0.0107 |
| 3.78 to 4.05 | 0.2031 | 0.1228 | 0.0515 | 0.0112 | 0.0175 |
| 4.05 to 4.32 | 0.1535 | 0.0800 | 0.0345 | 0.0086 | 0.0304 |
| 4.32 to 4.59 | 0.1372 | 0.0663 | 0.0269 | 0.0087 | 0.0353 |
| 4.59 to 4.86 | 0.1490 | 0.0499 | 0.0386 | 0.0123 | 0.0481 |
| 4.86 to 5.13 | 0.1517 | 0.0407 | 0.0416 | 0.0159 | 0.0536 |
| 5.13 to 5.40 | 0.1630 | 0.0308 | 0.0465 | 0.0191 | 0.0665 |
| 5.40 to 5.67 | 0.1411 | 0.0199 | 0.0452 | 0.0200 | 0.0560 |
| 5.67 to 5.94 | 0.0704 | 0.0121 | 0.0256 | 0.0126 | 0.0201 |
| 5.94 to 6.21 | 0.0660 | 0.0053 | 0.0293 | 0.0229 | 0.0084 |
| 6.21 to 6.48 | 0.0884 | 0.0035 | 0.0436 | 0.0334 | 0.0079 |
| 6.48 to 6.75 | 0.0870 | 0.0026 | 0.0414 | 0.0386 | 0.0043 |
| 6.75 to 7.02 | 0.1066 | 0.0029 | 0.0440 | 0.0567 | 0.0031 |
| 7.02 to 7.29 | 0.0775 | 0.0017 | 0.0358 | 0.0380 | 0.0020 |
| 7.29 to 7.56 | 0.0938 | 0.0017 | 0.0450 | 0.0451 | 0.0019 |
| 7.56 to 7.83 | 0.0650 | 0.0011 | 0.0305 | 0.0324 | 0.0011 |
| 7.83 to 8.10 | 0.0285 | 0.0005 | 0.0133 | 0.0142 | 0.0005 |

#### Heat capacity and entropy

With x = hν/kT, a mode adds k·x²eˣ/(eˣ − 1)² to the heat capacity, k[x/(eˣ − 1) − ln(1 − e⁻ˣ)] to the entropy, and hν/2 + kT ln(1 − e⁻ˣ) to the free energy. These are averaged over the mesh, and given per atom. The mean square frequency is 21.50 THz², which corresponds to a Debye temperature of (h/k)·√(5⟨ν²⟩/3) = 287 K.

| T (K) | Free energy (meV) | Energy (meV) | Entropy (k) | Cv (k) | Cv (J/(g K)) |
| --- | --- | --- | --- | --- | --- |
| 0 | 26.47 | 26.47 | 0.0000 | 0.0000 | 0.0000 |
| 30 | 26.35 | 26.83 | 0.1892 | 0.4709 | 0.0636 |
| 40 | 26.11 | 27.37 | 0.3673 | 0.7834 | 0.1059 |
| 50 | 25.70 | 28.18 | 0.5752 | 1.0877 | 0.1470 |
| 75 | 23.86 | 31.23 | 1.1411 | 1.7073 | 0.2307 |
| 100 | 20.80 | 35.38 | 1.6921 | 2.1118 | 0.2854 |
| 125 | 16.61 | 40.23 | 2.1929 | 2.3669 | 0.3198 |
| 150 | 11.39 | 45.52 | 2.6400 | 2.5315 | 0.3421 |
| 200 | −1.67 | 56.87 | 3.3971 | 2.7181 | 0.3673 |
| 250 | −17.68 | 68.81 | 4.0150 | 2.8136 | 0.3802 |
| 300 | −36.13 | 81.06 | 4.5332 | 2.8682 | 0.3876 |
| 350 | −56.64 | 93.50 | 4.9781 | 2.9021 | 0.3922 |
| 400 | −78.95 | 106.05 | 5.3671 | 2.9245 | 0.3952 |
| 450 | −102.83 | 118.69 | 5.7125 | 2.9400 | 0.3973 |
| 500 | −128.12 | 131.38 | 6.0229 | 2.9512 | 0.3988 |
| 600 | −182.42 | 156.88 | 6.5624 | 2.9660 | 0.4008 |
| 700 | −240.99 | 182.48 | 7.0203 | 2.9749 | 0.4020 |
| 800 | −303.24 | 208.15 | 7.4180 | 2.9808 | 0.4028 |
| 900 | −368.71 | 233.85 | 7.7693 | 2.9848 | 0.4033 |
| 1000 | −437.04 | 259.59 | 8.0840 | 2.9877 | 0.4037 |

#### Stiffness

The cell was strained by ±0.6% in each of the six Voigt directions, with shears as engineering strains, and its atoms were relaxed each time. x, y and z are the Cartesian axes in which the conventional cell's unit vectors are a = (1.000, 0.000, 0.000), b = (0.248, 0.969, 0.000), c = (0.157, 0.138, 0.978). Stresses are in GPa, and positive in tension.

| Strain | xx | yy | zz | yz | xz | xy | Energy (meV/atom) | Largest shift (Å) |
| --- | --- | --- | --- | --- | --- | --- | --- | --- |
| +xx | 0.632 | 0.147 | 0.185 | −0.043 | 0.000 | 0.001 | 0.253 | 0.006 |
| −xx | −0.655 | −0.153 | −0.191 | 0.046 | 0.000 | −0.001 | 0.259 | 0.006 |
| +yy | 0.146 | 0.343 | 0.159 | −0.020 | 0.000 | 0.000 | 0.138 | 0.007 |
| −yy | −0.154 | −0.357 | −0.161 | 0.021 | 0.000 | 0.000 | 0.142 | 0.007 |
| +zz | 0.184 | 0.157 | 0.545 | −0.093 | 0.001 | 0.000 | 0.219 | 0.006 |
| −zz | −0.192 | −0.163 | −0.569 | 0.093 | −0.001 | 0.000 | 0.225 | 0.006 |
| +yz | −0.045 | −0.021 | −0.095 | 0.152 | −0.001 | −0.001 | 0.062 | 0.004 |
| −yz | 0.043 | 0.021 | 0.091 | −0.152 | 0.001 | 0.000 | 0.062 | 0.004 |
| +xz | 0.001 | −0.001 | 0.000 | 0.000 | 0.183 | −0.047 | 0.074 | 0.004 |
| −xz | 0.000 | −0.001 | −0.002 | 0.001 | −0.183 | 0.047 | 0.074 | 0.004 |
| +xy | 0.000 | −0.003 | −0.001 | −0.001 | −0.047 | 0.144 | 0.059 | 0.004 |
| −xy | −0.003 | −0.002 | −0.001 | 0.000 | 0.047 | −0.144 | 0.059 | 0.004 |

Each column of the stiffness is the difference between two such stresses over 0.012. So C₁₁ = (0.632 − (−0.655))/0.012 = 107.3 GPa. Making the matrix symmetric and giving it the relaxed structure's symmetry changes no entry by more than 0.1 GPa.

| C (GPa) | xx | yy | zz | yz | xz | xy |
| --- | --- | --- | --- | --- | --- | --- |
| xx | 107.3 | 25.0 | 31.3 | −7.4 | 0.1 | 0.2 |
| yy | 25.0 | 58.3 | 26.6 | −3.4 | 0.0 | 0.0 |
| zz | 31.3 | 26.6 | 92.8 | −15.5 | 0.2 | 0.1 |
| yz | −7.4 | −3.4 | −15.5 | 25.3 | −0.1 | −0.1 |
| xz | 0.1 | 0.0 | 0.2 | −0.1 | 30.5 | −7.8 |
| xy | 0.2 | 0.0 | 0.1 | −0.1 | −7.8 | 24.0 |

Its least eigenvalue is 18.8 GPa, so it resists every strain. Its inverse is the compliance S, and one over the sum of S's upper left nine entries is the static bulk modulus under even pressure, 41.5 GPa.

#### Grüneisen parameters

The force constants were calculated again in each of the twelve strained cells. A mode with eigenvector e and angular frequency ω then has γᵢ = −⟨e|∂D/∂εᵢ|e⟩/(2ω²) = −∂ln ω/∂εᵢ, where D is the dynamical matrix, and its volume parameter is the mean of γ along x, y and z. The optical modes at Γ are these. Modes within 0.005 THz share their mean. No separate long-range electric term is added to the phonons, so the splitting of longitudinal from transverse optical modes is missing at Γ and rough near it.

| Mode | THz | Mostly | γ xx | γ yy | γ zz | γ volume |
| --- | --- | --- | --- | --- | --- | --- |
| 4 | 1.32 | Zn 52% | −0.12 | −0.44 | −0.20 | −0.25 |
| 5 | 1.35 | Zn 50% | −0.01 | −0.50 | −0.23 | −0.25 |
| 6 | 1.44 | Zn 52% | −0.62 | 0.24 | −0.08 | −0.15 |
| 7 | 1.45 | Zn 50% | −0.64 | 0.18 | −0.02 | −0.16 |
| 8 | 1.54 | Zn 81% | 0.38 | 1.16 | 0.19 | 0.58 |
| 9 | 1.61 | Zn 58% | −0.91 | 0.17 | −1.20 | −0.65 |
| 10 | 1.62 | Zn 55% | −1.42 | −0.05 | −0.82 | −0.77 |
| 11 | 1.67 | Zn 74% | −0.41 | 0.97 | 0.07 | 0.21 |
| 12 | 1.69 | Zn 58% | −0.71 | 0.39 | 0.34 | 0.00 |
| 13 | 1.74 | Zn 66% | −0.29 | 0.88 | 0.18 | 0.25 |
| 14 | 1.87 | Zn 65% | −0.34 | 1.46 | 0.67 | 0.59 |
| 15 | 1.89 | Zn 53% | −0.07 | 0.62 | 0.29 | 0.28 |
| 16 | 1.95 | Zn 51% | 0.34 | 1.43 | 0.93 | 0.90 |
| 17 | 1.97 | Zn 53% | 0.02 | 1.65 | 0.42 | 0.70 |
| 18 | 2.17 | Zn 42% | 0.18 | 1.05 | 0.71 | 0.65 |
| 19 | 2.18 | Zn 52% | 0.14 | 1.44 | 1.18 | 0.92 |
| 20 | 2.26 | Zn 62% | 0.24 | 1.83 | 1.37 | 1.15 |
| 21 | 2.28 | Zn 59% | 0.06 | 0.64 | 0.72 | 0.47 |
| 22 | 2.31 | Zn 61% | 0.01 | 1.20 | 0.72 | 0.64 |
| 23 | 2.40 | Zn 54% | 0.09 | 0.99 | 0.43 | 0.50 |
| 24 | 2.43 | Zn 66% | 0.22 | 1.70 | 0.62 | 0.85 |
| 25 | 2.44 | Zn 61% | 0.19 | 1.30 | 0.60 | 0.70 |
| 26 | 2.51 | Zn 51% | 0.20 | 1.14 | 0.31 | 0.55 |
| 27 | 2.55 | Zn 46% | 0.03 | 0.96 | 0.28 | 0.42 |
| 28 | 2.59 | Zn 47% | 0.29 | 1.26 | 0.61 | 0.72 |
| 29 | 2.67 | Zn 57% | 0.46 | 0.86 | 0.46 | 0.60 |
| 30 | 2.68 | Zn 61% | −0.08 | 1.01 | 0.12 | 0.35 |
| 31 | 2.70 | Zn 50% | 0.49 | 0.65 | 0.40 | 0.51 |
| 32 | 2.71 | Zn 57% | 0.24 | 1.29 | 0.37 | 0.63 |
| 33 | 2.79 | Zn 49% | 0.41 | 0.85 | 0.78 | 0.68 |
| 34 | 2.81 | Zn 41% | 0.35 | 0.79 | 0.60 | 0.58 |
| 35 | 2.83 | Zn 44% | −0.03 | 0.36 | 0.51 | 0.28 |
| 36 | 2.84 | Zn 46% | 0.12 | 0.44 | 0.40 | 0.32 |
| 37 | 2.99 | Zn 53% | 0.30 | 0.60 | 0.42 | 0.44 |
| 38 | 3.10 | Se 44% | 0.35 | 0.91 | 0.51 | 0.59 |
| 39 | 3.14 | Zn 45% | 0.54 | 1.01 | 0.64 | 0.73 |
| 40 | 3.22 | Zn 54% | 0.80 | 0.71 | 0.57 | 0.69 |
| 41 | 3.28 | Zn 55% | 0.74 | 0.95 | 0.80 | 0.83 |
| 42 | 3.31 | Zn 56% | 0.65 | 1.30 | 0.70 | 0.88 |
| 43 | 3.44 | Na 85% | 2.45 | 4.24 | 0.16 | 2.28 |
| 44 | 3.50 | Na 84% | 2.70 | 4.13 | 0.51 | 2.45 |
| 45 | 3.53 | Zn 46% | 1.06 | 1.52 | 0.70 | 1.10 |
| 46 | 3.68 | Na 44% | 1.49 | 2.17 | 1.48 | 1.72 |
| 47 | 3.71 | Na 76% | 1.70 | 2.57 | 2.64 | 2.31 |
| 48 | 3.73 | Na 67% | 1.90 | 2.94 | 1.76 | 2.20 |
| 49 | 3.76 | Na 76% | 2.08 | 3.25 | 1.11 | 2.15 |
| 50 | 3.79 | Na 82% | 2.66 | 3.68 | 0.96 | 2.43 |
| 51 | 3.81 | Na 75% | 1.49 | 2.68 | 1.80 | 1.99 |
| 52 | 3.88 | Na 75% | 1.42 | 2.07 | 3.25 | 2.25 |
| 53 | 3.93 | Na 64% | 1.00 | 1.85 | 2.90 | 1.92 |
| 54 | 3.98 | Na 58% | 1.39 | 2.02 | 2.42 | 1.94 |
| 55 | 4.02 | Zn 49% | 0.81 | 1.24 | 2.72 | 1.59 |
| 56 | 4.02 | Na 60% | 1.30 | 2.24 | 2.28 | 1.94 |
| 57 | 4.07 | Na 57% | 1.85 | 2.30 | 2.40 | 2.18 |
| 58 | 4.08 | Na 44% | 1.30 | 1.59 | 2.05 | 1.65 |
| 59 | 4.12 | Na 63% | 1.85 | 2.33 | 2.88 | 2.35 |
| 60 | 4.17 | Na 61% | 1.63 | 1.85 | 1.70 | 1.73 |
| 61 | 4.20 | Na 53% | 1.26 | 1.31 | 2.53 | 1.70 |
| 62 | 4.27 | Na 60% | 1.94 | 1.92 | 1.80 | 1.89 |
| 63 | 4.30 | Zn 35% | 1.96 | 1.61 | 1.95 | 1.84 |
| 64 | 4.33 | Na 72% | 1.79 | 2.12 | 2.16 | 2.02 |
| 65 | 4.40 | Na 45% | 2.41 | 2.45 | 1.60 | 2.15 |
| 66 | 4.45 | Na 71% | 2.16 | 2.57 | 1.70 | 2.14 |
| 67 | 4.53 | Se 37% | 2.53 | 1.79 | 1.79 | 2.03 |
| 68 | 4.55 | Na 38% | 1.95 | 1.94 | 1.36 | 1.75 |
| 69 | 4.62 | Na 37% | 1.98 | 1.82 | 1.82 | 1.87 |
| 70 | 4.65 | Na 37% | 1.97 | 1.87 | 1.28 | 1.71 |
| 71 | 4.71 | Na 37% | 2.49 | 1.77 | 1.56 | 1.94 |
| 72 | 4.76 | Na 40% | 2.57 | 2.17 | 1.33 | 2.02 |
| 73 | 4.77 | Zn 39% | 2.15 | 1.19 | 1.92 | 1.75 |
| 74 | 4.83 | Se 33% | 1.61 | 1.26 | 2.59 | 1.82 |
| 75 | 4.89 | Se 41% | 2.21 | 1.07 | 1.86 | 1.72 |
| 76 | 4.96 | Se 33% | 2.00 | 1.53 | 1.82 | 1.78 |
| 77 | 4.97 | Na 38% | 1.71 | 1.61 | 2.37 | 1.90 |
| 78 | 5.05 | Se 45% | 2.23 | 0.92 | 2.25 | 1.80 |
| 79 | 5.09 | Se 31% | 1.96 | 1.26 | 1.46 | 1.56 |
| 80 | 5.11 | Se 40% | 2.00 | 1.43 | 1.63 | 1.69 |
| 81 | 5.17 | Se 36% | 2.29 | 1.63 | 1.15 | 1.69 |
| 82 | 5.20 | Se 40% | 2.18 | 1.26 | 1.92 | 1.79 |
| 83 | 5.28 | Se 44% | 2.69 | 1.23 | 1.55 | 1.82 |
| 84 | 5.29 | Se 45% | 2.30 | 1.17 | 1.67 | 1.71 |
| 85 | 5.31 | Se 41% | 1.88 | 0.99 | 1.89 | 1.59 |
| 86 | 5.36 | Se 49% | 1.97 | 1.13 | 2.06 | 1.72 |
| 87 | 5.40 | Se 40% | 1.92 | 1.37 | 1.58 | 1.62 |
| 88 | 5.41 | Se 39% | 2.52 | 1.34 | 1.33 | 1.73 |
| 89 | 5.45 | Se 53% | 2.17 | 0.88 | 2.18 | 1.75 |
| 90 | 5.49 | Se 28% | 1.56 | 1.20 | 1.78 | 1.51 |
| 91 | 5.54 | Se 35% | 1.70 | 1.11 | 1.87 | 1.56 |
| 92 | 5.56 | Se 41% | 1.47 | 0.66 | 2.37 | 1.50 |
| 93 | 5.64 | Zn 50% | 1.97 | 0.70 | 1.41 | 1.36 |
| 94 | 5.72 | Zn 43% | 1.38 | 0.77 | 1.77 | 1.31 |
| 95 | 5.81 | Zn 54% | 1.61 | 0.78 | 1.01 | 1.14 |
| 96 | 5.94 | Zn 44% | 1.38 | 0.63 | 1.60 | 1.20 |
| 97 | 6.01 | Zn 52% | 1.36 | 0.89 | 1.29 | 1.18 |
| 98 | 6.08 | Zn 47% | 1.45 | 0.66 | 1.44 | 1.18 |
| 99 | 6.24 | Zn 51% | 1.08 | 0.81 | 1.26 | 1.05 |
| 100 | 6.30 | Zn 49% | 1.08 | 0.65 | 1.72 | 1.15 |
| 101 | 6.36 | Zn 54% | 1.24 | 0.75 | 1.29 | 1.09 |
| 102 | 6.45 | Zn 50% | 1.34 | 0.82 | 1.22 | 1.13 |
| 103 | 6.56 | As 48% | 1.30 | 0.73 | 1.15 | 1.06 |
| 104 | 6.63 | Zn 49% | 1.17 | 0.64 | 1.27 | 1.03 |
| 105 | 6.71 | As 49% | 1.42 | 0.79 | 1.00 | 1.07 |
| 106 | 6.73 | As 56% | 1.45 | 0.74 | 0.89 | 1.03 |
| 107 | 6.86 | As 61% | 1.52 | 0.76 | 1.10 | 1.13 |
| 108 | 6.88 | As 58% | 1.41 | 0.66 | 1.31 | 1.13 |
| 109 | 6.93 | As 50% | 1.48 | 0.73 | 0.85 | 1.02 |
| 110 | 6.99 | Zn 52% | 1.21 | 0.65 | 1.27 | 1.04 |
| 111 | 7.04 | As 52% | 1.59 | 0.56 | 1.00 | 1.05 |
| 112 | 7.08 | Zn 49% | 1.51 | 0.56 | 1.01 | 1.03 |
| 113 | 7.17 | Zn 55% | 1.71 | 0.37 | 1.14 | 1.07 |
| 114 | 7.34 | Zn 51% | 1.34 | 0.41 | 1.23 | 0.99 |
| 115 | 7.39 | Zn 50% | 1.29 | 0.44 | 1.31 | 1.01 |
| 116 | 7.40 | As 48% | 1.31 | 0.46 | 1.24 | 1.00 |
| 117 | 7.54 | As 52% | 1.51 | 0.33 | 1.25 | 1.03 |
| 118 | 7.68 | As 50% | 1.34 | 0.35 | 1.22 | 0.97 |
| 119 | 7.69 | As 50% | 1.65 | 0.35 | 1.06 | 1.02 |
| 120 | 7.81 | As 50% | 1.31 | 0.31 | 1.26 | 0.96 |

Over the whole mesh, with the branches numbered by frequency at each wave vector:

| Branch | Range (THz) | Mean γ | Its standard deviation | Heat capacity at 300 K (k) | Mostly |
| --- | --- | --- | --- | --- | --- |
| 1 | 0.21 to 1.34 | 1.10 | 0.66 | 0.998 | Zn 48% |
| 2 | 0.27 to 1.41 | 0.81 | 0.53 | 0.997 | Zn 49% |
| 3 | 0.40 to 1.50 | 0.72 | 0.53 | 0.996 | Zn 52% |
| 4 | 0.91 to 1.57 | 0.59 | 0.48 | 0.996 | Zn 57% |
| 5 | 1.14 to 1.64 | 0.58 | 0.49 | 0.995 | Zn 59% |
| 6 | 1.35 to 1.69 | 0.52 | 0.40 | 0.995 | Zn 61% |
| 7 | 1.46 to 1.72 | 0.53 | 0.33 | 0.994 | Zn 63% |
| 8 | 1.55 to 1.76 | 0.45 | 0.36 | 0.994 | Zn 62% |
| 9 | 1.59 to 1.82 | 0.43 | 0.37 | 0.994 | Zn 62% |
| 10 | 1.64 to 1.86 | 0.47 | 0.36 | 0.994 | Zn 62% |
| 11 | 1.67 to 1.91 | 0.52 | 0.33 | 0.993 | Zn 62% |
| 12 | 1.69 to 2.02 | 0.52 | 0.30 | 0.993 | Zn 59% |
| 13 | 1.73 to 2.06 | 0.58 | 0.31 | 0.992 | Zn 57% |
| 14 | 1.76 to 2.13 | 0.61 | 0.28 | 0.992 | Zn 57% |
| 15 | 1.80 to 2.19 | 0.64 | 0.22 | 0.991 | Zn 57% |
| 16 | 1.87 to 2.22 | 0.71 | 0.21 | 0.991 | Zn 56% |
| 17 | 1.96 to 2.25 | 0.71 | 0.21 | 0.991 | Zn 56% |
| 18 | 2.02 to 2.29 | 0.70 | 0.18 | 0.990 | Zn 55% |
| 19 | 2.05 to 2.32 | 0.76 | 0.17 | 0.990 | Zn 55% |
| 20 | 2.10 to 2.37 | 0.80 | 0.16 | 0.989 | Zn 56% |
| 21 | 2.16 to 2.38 | 0.81 | 0.13 | 0.989 | Zn 56% |
| 22 | 2.21 to 2.45 | 0.76 | 0.13 | 0.988 | Zn 54% |
| 23 | 2.28 to 2.48 | 0.74 | 0.15 | 0.988 | Zn 54% |
| 24 | 2.32 to 2.51 | 0.72 | 0.16 | 0.988 | Zn 55% |
| 25 | 2.35 to 2.55 | 0.70 | 0.18 | 0.987 | Zn 54% |
| 26 | 2.41 to 2.59 | 0.69 | 0.17 | 0.987 | Zn 51% |
| 27 | 2.44 to 2.62 | 0.61 | 0.14 | 0.986 | Zn 50% |
| 28 | 2.45 to 2.67 | 0.61 | 0.13 | 0.986 | Zn 49% |
| 29 | 2.56 to 2.69 | 0.59 | 0.14 | 0.985 | Zn 49% |
| 30 | 2.59 to 2.74 | 0.56 | 0.11 | 0.985 | Zn 49% |
| 31 | 2.65 to 2.77 | 0.54 | 0.11 | 0.984 | Zn 49% |
| 32 | 2.69 to 2.81 | 0.51 | 0.11 | 0.984 | Zn 47% |
| 33 | 2.73 to 2.85 | 0.52 | 0.13 | 0.984 | Zn 48% |
| 34 | 2.77 to 2.88 | 0.45 | 0.13 | 0.983 | Zn 48% |
| 35 | 2.82 to 2.92 | 0.45 | 0.15 | 0.983 | Zn 47% |
| 36 | 2.85 to 3.00 | 0.51 | 0.18 | 0.982 | Zn 49% |
| 37 | 2.89 to 3.12 | 0.50 | 0.15 | 0.981 | Zn 48% |
| 38 | 2.93 to 3.18 | 0.55 | 0.12 | 0.981 | Zn 47% |
| 39 | 2.95 to 3.23 | 0.65 | 0.13 | 0.980 | Zn 49% |
| 40 | 3.03 to 3.28 | 0.68 | 0.10 | 0.979 | Zn 50% |
| 41 | 3.09 to 3.36 | 0.79 | 0.14 | 0.978 | Zn 55% |
| 42 | 3.24 to 3.45 | 0.90 | 0.14 | 0.976 | Zn 54% |
| 43 | 3.40 to 3.50 | 1.32 | 0.49 | 0.975 | Zn 41% |
| 44 | 3.48 to 3.62 | 1.95 | 0.29 | 0.974 | Na 62% |
| 45 | 3.52 to 3.63 | 2.07 | 0.28 | 0.973 | Na 67% |
| 46 | 3.62 to 3.70 | 1.85 | 0.22 | 0.972 | Na 57% |
| 47 | 3.66 to 3.75 | 1.96 | 0.20 | 0.971 | Na 63% |
| 48 | 3.68 to 3.80 | 2.07 | 0.19 | 0.971 | Na 68% |
| 49 | 3.72 to 3.83 | 2.00 | 0.17 | 0.970 | Na 65% |
| 50 | 3.76 to 3.87 | 2.03 | 0.22 | 0.970 | Na 67% |
| 51 | 3.80 to 3.89 | 1.97 | 0.21 | 0.969 | Na 64% |
| 52 | 3.83 to 3.91 | 2.04 | 0.16 | 0.969 | Na 66% |
| 53 | 3.88 to 3.95 | 1.83 | 0.17 | 0.968 | Na 58% |
| 54 | 3.90 to 3.99 | 1.87 | 0.16 | 0.967 | Na 58% |
| 55 | 3.92 to 4.01 | 1.87 | 0.20 | 0.967 | Na 57% |
| 56 | 3.94 to 4.05 | 1.87 | 0.17 | 0.966 | Na 56% |
| 57 | 3.98 to 4.09 | 1.80 | 0.18 | 0.966 | Na 53% |
| 58 | 4.01 to 4.13 | 1.85 | 0.20 | 0.965 | Na 53% |
| 59 | 4.03 to 4.18 | 1.88 | 0.19 | 0.965 | Na 54% |
| 60 | 4.06 to 4.21 | 1.98 | 0.18 | 0.964 | Na 57% |
| 61 | 4.16 to 4.28 | 1.94 | 0.13 | 0.963 | Na 51% |
| 62 | 4.20 to 4.31 | 1.96 | 0.11 | 0.962 | Na 51% |
| 63 | 4.24 to 4.35 | 1.92 | 0.09 | 0.961 | Na 49% |
| 64 | 4.28 to 4.40 | 1.94 | 0.09 | 0.961 | Na 50% |
| 65 | 4.32 to 4.44 | 1.99 | 0.10 | 0.960 | Na 51% |
| 66 | 4.37 to 4.51 | 1.97 | 0.10 | 0.959 | Na 50% |
| 67 | 4.40 to 4.57 | 1.93 | 0.10 | 0.958 | Na 48% |
| 68 | 4.45 to 4.62 | 1.91 | 0.10 | 0.957 | Na 46% |
| 69 | 4.53 to 4.72 | 1.86 | 0.09 | 0.956 | Na 39% |
| 70 | 4.56 to 4.74 | 1.87 | 0.08 | 0.955 | Na 38% |
| 71 | 4.62 to 4.77 | 1.88 | 0.09 | 0.954 | Na 35% |
| 72 | 4.66 to 4.81 | 1.90 | 0.09 | 0.953 | Se 35% |
| 73 | 4.69 to 4.84 | 1.88 | 0.09 | 0.953 | Se 35% |
| 74 | 4.75 to 4.89 | 1.85 | 0.09 | 0.952 | Se 33% |
| 75 | 4.80 to 4.95 | 1.76 | 0.10 | 0.951 | Se 34% |
| 76 | 4.84 to 4.99 | 1.75 | 0.10 | 0.950 | Se 33% |
| 77 | 4.87 to 5.02 | 1.75 | 0.08 | 0.949 | Se 33% |
| 78 | 4.91 to 5.09 | 1.75 | 0.07 | 0.948 | Se 35% |
| 79 | 4.93 to 5.13 | 1.74 | 0.08 | 0.947 | Se 35% |
| 80 | 4.99 to 5.15 | 1.78 | 0.07 | 0.947 | Se 40% |
| 81 | 5.03 to 5.19 | 1.77 | 0.07 | 0.946 | Se 41% |
| 82 | 5.09 to 5.23 | 1.74 | 0.07 | 0.945 | Se 40% |
| 83 | 5.12 to 5.29 | 1.73 | 0.10 | 0.944 | Se 40% |
| 84 | 5.20 to 5.31 | 1.70 | 0.07 | 0.943 | Se 41% |
| 85 | 5.23 to 5.36 | 1.70 | 0.06 | 0.942 | Se 41% |
| 86 | 5.27 to 5.39 | 1.68 | 0.06 | 0.942 | Se 41% |
| 87 | 5.30 to 5.44 | 1.66 | 0.06 | 0.941 | Se 40% |
| 88 | 5.36 to 5.48 | 1.67 | 0.06 | 0.940 | Se 43% |
| 89 | 5.38 to 5.51 | 1.64 | 0.05 | 0.939 | Se 43% |
| 90 | 5.44 to 5.59 | 1.57 | 0.07 | 0.938 | Se 40% |
| 91 | 5.47 to 5.62 | 1.53 | 0.06 | 0.937 | Se 39% |
| 92 | 5.53 to 5.73 | 1.51 | 0.06 | 0.936 | Se 38% |
| 93 | 5.58 to 5.75 | 1.39 | 0.04 | 0.934 | Zn 36% |
| 94 | 5.63 to 5.82 | 1.36 | 0.05 | 0.933 | Zn 35% |
| 95 | 5.69 to 5.98 | 1.35 | 0.08 | 0.931 | Zn 34% |
| 96 | 5.84 to 6.07 | 1.29 | 0.04 | 0.928 | Zn 41% |
| 97 | 6.02 to 6.11 | 1.19 | 0.04 | 0.925 | Zn 47% |
| 98 | 6.08 to 6.20 | 1.21 | 0.05 | 0.923 | Zn 43% |
| 99 | 6.18 to 6.32 | 1.15 | 0.05 | 0.921 | Zn 46% |
| 100 | 6.27 to 6.41 | 1.13 | 0.03 | 0.918 | Zn 49% |
| 101 | 6.36 to 6.47 | 1.09 | 0.03 | 0.917 | Zn 52% |
| 102 | 6.43 to 6.54 | 1.09 | 0.03 | 0.915 | Zn 51% |
| 103 | 6.49 to 6.61 | 1.08 | 0.03 | 0.913 | Zn 51% |
| 104 | 6.56 to 6.67 | 1.05 | 0.02 | 0.912 | Zn 50% |
| 105 | 6.64 to 6.74 | 1.08 | 0.04 | 0.909 | As 52% |
| 106 | 6.73 to 6.83 | 1.05 | 0.03 | 0.908 | As 52% |
| 107 | 6.79 to 6.87 | 1.08 | 0.03 | 0.906 | As 56% |
| 108 | 6.83 to 6.97 | 1.07 | 0.03 | 0.905 | As 54% |
| 109 | 6.91 to 7.00 | 1.03 | 0.03 | 0.903 | As 52% |
| 110 | 6.94 to 7.10 | 1.03 | 0.03 | 0.901 | As 48% |
| 111 | 7.02 to 7.22 | 1.05 | 0.04 | 0.899 | As 51% |
| 112 | 7.09 to 7.28 | 1.03 | 0.02 | 0.897 | As 48% |
| 113 | 7.17 to 7.38 | 1.05 | 0.04 | 0.894 | As 49% |
| 114 | 7.29 to 7.43 | 1.00 | 0.02 | 0.892 | Zn 49% |
| 115 | 7.34 to 7.48 | 1.01 | 0.02 | 0.890 | As 48% |
| 116 | 7.40 to 7.59 | 0.98 | 0.02 | 0.889 | As 48% |
| 117 | 7.50 to 7.70 | 0.99 | 0.03 | 0.886 | As 49% |
| 118 | 7.60 to 7.78 | 0.99 | 0.03 | 0.883 | As 50% |
| 119 | 7.70 to 7.91 | 0.97 | 0.04 | 0.880 | As 50% |
| 120 | 7.80 to 8.10 | 0.93 | 0.02 | 0.876 | As 50% |

#### Expansion to first order

Warming at a fixed cell builds up a thermal pressure, positive in compression, whose slope with temperature is Σ c·γᵢ/V over the modes, where c is a mode's heat capacity. Letting the cell yield turns that into α = S·Σ c·γ/V. At 300 K, Cv = 2.8682 k per atom and V = 21.121 Å³ per atom, so Cv/V = 1.8749 MPa/K.

| Direction | γ, weighted by heat capacity | Thermal pressure's slope (MPa/K) | α (10⁻⁶/K) |
| --- | --- | --- | --- |
| xx | 1.230 | 2.306 | 11.39 |
| yy | 1.252 | 2.348 | 29.38 |
| zz | 1.224 | 2.295 | 15.53 |
| yz | 0.022 | 0.041 | 18.42 |
| xz | 0.001 | 0.001 | 0.16 |
| xy | 0.009 | 0.016 | 0.67 |

The first three add up to a volume coefficient of 56.3×10⁻⁶/K, and the shears are engineering strains. The tensor's principal values are 10.9, 11.4, 34.0×10⁻⁶/K. Zero-point motion alone swells the static cell by 0.60% in volume. The heat capacity at constant pressure adds T·V·α·C·α, which is 0.0604 k per atom at 300 K.

| T (K) | γ = αBV/Cv | α along a (10⁻⁶/K) | along b | along c | α volume | Volume over the static one (%) | Cp (J/(K mol of atoms)) |
| --- | --- | --- | --- | --- | --- | --- | --- |
| 30 | 1.001 | 0.14 | 5.51 | 2.32 | 7.42 | 0.609 | 3.916 |
| 40 | 1.099 | 0.87 | 9.30 | 4.25 | 13.56 | 0.619 | 6.518 |
| 50 | 1.166 | 1.96 | 12.81 | 6.31 | 19.97 | 0.636 | 9.055 |
| 75 | 1.233 | 4.85 | 19.16 | 10.60 | 33.14 | 0.704 | 14.240 |
| 100 | 1.247 | 7.02 | 22.74 | 13.33 | 41.48 | 0.798 | 17.651 |
| 125 | 1.250 | 8.46 | 24.79 | 15.01 | 46.59 | 0.908 | 19.824 |
| 150 | 1.250 | 9.41 | 26.04 | 16.08 | 49.83 | 1.029 | 21.246 |
| 200 | 1.248 | 10.50 | 27.39 | 17.27 | 53.44 | 1.288 | 22.902 |
| 250 | 1.247 | 11.06 | 28.06 | 17.87 | 55.26 | 1.561 | 23.797 |
| 300 | 1.246 | 11.39 | 28.44 | 18.22 | 56.30 | 1.840 | 24.350 |
| 350 | 1.246 | 11.59 | 28.67 | 18.43 | 56.94 | 2.123 | 24.729 |
| 400 | 1.245 | 11.72 | 28.82 | 18.57 | 57.36 | 2.409 | 25.011 |
| 450 | 1.245 | 11.82 | 28.92 | 18.66 | 57.66 | 2.696 | 25.235 |
| 500 | 1.245 | 11.88 | 29.00 | 18.73 | 57.87 | 2.985 | 25.422 |
| 600 | 1.245 | 11.97 | 29.10 | 18.83 | 58.14 | 3.565 | 25.732 |
| 700 | 1.245 | 12.03 | 29.15 | 18.88 | 58.31 | 4.148 | 25.992 |
| 800 | 1.244 | 12.06 | 29.19 | 18.92 | 58.42 | 4.731 | 26.225 |
| 900 | 1.244 | 12.08 | 29.22 | 18.94 | 58.50 | 5.316 | 26.443 |

Under 30 K the mesh is too coarse for the few modes that count. By 1000 K the strain from warming has passed 1.7% in the mean or 3% in one direction, and a theory of first order gives no value.

#### The quasi-harmonic approximation over volume

At each of these volumes the cell's shape and the atoms were relaxed in the static potential, and the phonons were calculated again. Energies are in meV per atom, the static one being measured from the static minimum.

| Change (%) | Volume (Å³/atom) | Static energy | Static pressure (GPa) | Lowest mode (THz) | Mean (THz) | Phonons' free energy at 0 K | 300 K | 600 K | 900 K | In the fit |
| --- | --- | --- | --- | --- | --- | --- | --- | --- | --- | --- |
| −3.5 | 20.382 | 3.57 | 1.596 | 0.22 | 4.461 | 27.67 | −32.59 | −175.57 | −358.50 | yes |
| −2.0 | 20.698 | 1.13 | 0.876 | 0.22 | 4.376 | 27.15 | −34.11 | −178.51 | −362.88 | yes |
| −1.0 | 20.910 | 0.28 | 0.426 | 0.21 | 4.321 | 26.81 | −35.12 | −180.46 | −365.79 | yes |
| 0.0 | 21.121 | 0.00 | 0.000 | 0.21 | 4.267 | 26.47 | −36.13 | −182.42 | −368.71 | yes |
| 1.0 | 21.332 | 0.27 | −0.404 | 0.21 | 4.215 | 26.15 | −37.13 | −184.36 | −371.61 | yes |
| 2.0 | 21.543 | 1.06 | −0.788 | 0.20 | 4.164 | 25.83 | −38.14 | −186.31 | −374.51 | yes |
| 3.5 | 21.860 | 3.16 | −1.328 | 0.19 | 4.088 | 25.36 | −39.65 | −189.26 | −378.91 | yes |
| 5.0 | 22.177 | 6.28 | −1.828 | 0.18 | 4.013 | 24.90 | −41.19 | −192.25 | −383.37 | yes |
| 7.0 | 22.599 | 11.92 | −2.438 | 0.17 | 3.916 | 24.30 | −43.27 | −196.32 | −389.45 | yes |
| 9.5 | 23.127 | 21.09 | −3.110 | 0.15 | 3.795 | 23.54 | −46.07 | −201.80 | −397.63 | yes |

The static energy is fitted by a third-order Birch–Murnaghan curve, which gives the calculated pressures within 0.01 GPa, and the phonons' free energy by a parabola, which misses it at 300 K by at most 0.062 meV per atom. Their sum F is least at the equilibrium volume. There B = V·∂²F/∂V², α = (∂s/∂V)/B with s the entropy, and Cp = Cv + T·V·B·α².

| T (K) | Volume (Å³/atom) | B (GPa) | α volume (10⁻⁶/K) | The same to first order | Cp (J/(K mol of atoms)) |
| --- | --- | --- | --- | --- | --- |
| 0 | 21.2492 | 40.8 | 0.0 | 0.0 | 0.000 |
| 50 | 21.2567 | 40.7 | 21.0 | 20.0 | 9.159 |
| 75 | 21.2718 | 40.4 | 34.7 | 33.1 | 14.358 |
| 100 | 21.2924 | 40.1 | 43.6 | 41.5 | 17.764 |
| 125 | 21.3178 | 39.8 | 49.3 | 46.6 | 19.930 |
| 150 | 21.3446 | 39.5 | 53.1 | 49.8 | 21.347 |
| 200 | 21.4043 | 38.9 | 57.9 | 53.4 | 23.004 |
| 250 | 21.4682 | 38.2 | 61.1 | 55.3 | 23.910 |
| 300 | 21.5354 | 37.6 | 63.5 | 56.3 | 24.484 |
| 350 | 21.6048 | 36.9 | 65.6 | 56.9 | 24.893 |
| 400 | 21.6768 | 36.2 | 67.5 | 57.4 | 25.214 |
| 450 | 21.7510 | 35.5 | 69.4 | 57.7 | 25.486 |
| 500 | 21.8279 | 34.8 | 71.3 | 57.9 | 25.731 |
| 600 | 21.9885 | 33.4 | 75.2 | 58.1 | 26.187 |
| 700 | 22.1587 | 32.0 | 79.5 | 58.3 | 26.642 |
| 800 | 22.3406 | 30.5 | 84.2 | 58.4 | 27.128 |
| 900 | 22.5356 | 28.9 | 89.6 | 58.5 | 27.670 |
| 1000 | 22.7449 | 27.3 | 95.7 | none | 28.291 |

#### Error bars

The first-order calculation was repeated with a supercell of 160 atoms, a mesh of 6×6×4 and strains of ±1.0%. Its lowest mode is 0.28 THz. At 300 K the two runs give the following.

| Run | α along a (10⁻⁶/K) | along b | along c | α volume | γ = αBV/Cv | Static B (GPa) | Cp (J/(K mol of atoms)) | Entropy (J/(K mol of atoms)) |
| --- | --- | --- | --- | --- | --- | --- | --- | --- |
| Main | 11.39 | 28.44 | 18.22 | 56.30 | 1.25 | 41.51 | 24.35 | 37.69 |
| Repeated | 11.40 | 28.82 | 18.09 | 56.61 | 1.25 | 41.52 | 24.36 | 37.75 |

The fit over volume was repeated without an outer volume.

| Fit | B (GPa) | α volume (10⁻⁶/K) |
| --- | --- | --- |
| All volumes | 37.56 | 63.49 |
| Without the smallest | 37.38 | 63.35 |
| Without the largest | 38.00 | 62.40 |

The potential was tested against r²SCAN+rVV10 in a cell of 40 atoms of ordering F1-18, at rest and with every atom moved at random by about 0.06 Å along each axis, one way and then the opposite way. The part of the forces that changes sign is harmonic, and the part that keeps its sign is anharmonic.

| Part | DFT's rms force (eV/Å) | The potential's over DFT's, by least squares | Rms miss |
| --- | --- | --- | --- |
| Harmonic | 0.4332 | 1.05 | 5% |
| Anharmonic | 0.0994 | 1.03 | 4% |

Scaling each set of constants to match DFT gives a further row. The expansion goes as the cubic constants over the square of the harmonic ones, γ as their plain ratio, B as the harmonic ones, and the entropy as −1.5R times their logarithm.

| Value | Source | Arithmetic | Change |
| --- | --- | --- | --- |
| Volume expansion, first order (10⁻⁶/K) | supercell, mesh and strain | 56.61 − 56.30 | 0.31 |
| Volume expansion, first order (10⁻⁶/K) | the two theories | 63.49 − 56.30 | 7.19 |
| Volume expansion, first order (10⁻⁶/K) | the potential against DFT | 56.30 × (1.05²/1.03 − 1) | 3.96 |
| Volume expansion, quasi-harmonic over volume (10⁻⁶/K) | the two theories | 56.30 − 63.49 | −7.19 |
| Volume expansion, quasi-harmonic over volume (10⁻⁶/K) | the fit's range | 62.40 − 63.49 | −1.09 |
| Volume expansion, quasi-harmonic over volume (10⁻⁶/K) | the potential against DFT | 63.49 × (1.05²/1.03 − 1) | 4.47 |
| Grüneisen parameter, αBV/Cv | supercell, mesh and strain | 1.25 − 1.25 | 0.00 |
| Grüneisen parameter, αBV/Cv | the two theories | 7.19 × 0.0221, which is BV/Cv in 10⁶ K | 0.16 |
| Grüneisen parameter, αBV/Cv | the potential against DFT | 1.25 × (1.05/1.03 − 1) | 0.02 |
| Cp (J/(K mol of atoms)) | supercell, mesh and strain | 24.36 − 24.35 | 0.01 |
| Cp (J/(K mol of atoms)) | the expansion's bar | 2 × 8.21/56.30 × 0.50, which is Cp − Cv | 0.15 |
| Vibrational entropy (J/(K mol of atoms)) | supercell, mesh and strain | 37.75 − 37.69 | 0.06 |
| Vibrational entropy (J/(K mol of atoms)) | the potential against DFT | 1.5R × ln 1.05 | 0.61 |
| Static bulk modulus (GPa) | supercell, mesh and strain | 41.52 − 41.51 | 0.01 |
| Static bulk modulus (GPa) | the potential against DFT | 41.51 × (1/1.05 − 1) | −1.98 |
| Bulk modulus, quasi-harmonic over volume (GPa) | the fit's range | 38.00 − 37.56 | 0.44 |
| Bulk modulus, quasi-harmonic over volume (GPa) | the potential against DFT | 37.56 × (1/1.05 − 1) | −1.79 |

A value's bar is the root of the sum of the squares of its changes, and at least one in the last place that is printed.

### Ordering F1-61

The ordering (P1, 40 atoms) was taken from DFT and relaxed again in the learned potential, since phonons need a structure at rest in the forces that are used. Its volume went from 20.940 to 21.138 Å³ per atom, a change of 0.9%, and the furthest that an atom moved within the cell was 0.018 Å. The conventional cell is then a = 8.216, b = 8.318 and c = 13.053 Å, with α = 80.0°, β = 80.9° and γ = 75.8°.

The force constants come from moving each of the 40 atoms of the primitive cell by ±0.02 Å along three axes, in a supercell of 320 atoms whose shortest repeat is 19.3 Å. On a mesh of 8×8×6 wave vectors, which avoids Γ, the frequencies reach 8.10 THz and average 4.26 THz. The lowest is 0.22 THz, so none is imaginary.

The mesh's modes are spread as follows, per atom of the crystal. Each mode is divided among the elements by their shares of its kinetic energy.

| Frequency (THz) | All | Na | Zn | As | Se |
| --- | --- | --- | --- | --- | --- |
| 0.00 to 0.27 | 0.0004 | 0.0000 | 0.0002 | 0.0001 | 0.0001 |
| 0.27 to 0.54 | 0.0025 | 0.0002 | 0.0011 | 0.0006 | 0.0006 |
| 0.54 to 0.81 | 0.0066 | 0.0005 | 0.0029 | 0.0016 | 0.0017 |
| 0.81 to 1.08 | 0.0143 | 0.0009 | 0.0065 | 0.0034 | 0.0035 |
| 1.08 to 1.35 | 0.0475 | 0.0029 | 0.0252 | 0.0103 | 0.0092 |
| 1.35 to 1.62 | 0.1092 | 0.0048 | 0.0710 | 0.0176 | 0.0158 |
| 1.62 to 1.89 | 0.1525 | 0.0052 | 0.0929 | 0.0274 | 0.0269 |
| 1.89 to 2.16 | 0.1362 | 0.0056 | 0.0750 | 0.0243 | 0.0314 |
| 2.16 to 2.43 | 0.1530 | 0.0062 | 0.0804 | 0.0273 | 0.0392 |
| 2.43 to 2.70 | 0.1521 | 0.0090 | 0.0754 | 0.0308 | 0.0369 |
| 2.70 to 2.97 | 0.1509 | 0.0110 | 0.0712 | 0.0303 | 0.0384 |
| 2.97 to 3.24 | 0.0999 | 0.0077 | 0.0504 | 0.0211 | 0.0206 |
| 3.24 to 3.51 | 0.0516 | 0.0219 | 0.0183 | 0.0060 | 0.0053 |
| 3.51 to 3.78 | 0.1335 | 0.0785 | 0.0346 | 0.0094 | 0.0110 |
| 3.78 to 4.05 | 0.2046 | 0.1168 | 0.0542 | 0.0123 | 0.0212 |
| 4.05 to 4.32 | 0.1587 | 0.0858 | 0.0312 | 0.0092 | 0.0324 |
| 4.32 to 4.59 | 0.1400 | 0.0680 | 0.0279 | 0.0091 | 0.0350 |
| 4.59 to 4.86 | 0.1393 | 0.0487 | 0.0360 | 0.0110 | 0.0436 |
| 4.86 to 5.13 | 0.1689 | 0.0455 | 0.0465 | 0.0168 | 0.0600 |
| 5.13 to 5.40 | 0.1723 | 0.0307 | 0.0502 | 0.0184 | 0.0729 |
| 5.40 to 5.67 | 0.1158 | 0.0196 | 0.0374 | 0.0160 | 0.0427 |
| 5.67 to 5.94 | 0.0760 | 0.0114 | 0.0293 | 0.0114 | 0.0240 |
| 5.94 to 6.21 | 0.0785 | 0.0054 | 0.0351 | 0.0267 | 0.0112 |
| 6.21 to 6.48 | 0.0633 | 0.0029 | 0.0293 | 0.0269 | 0.0043 |
| 6.48 to 6.75 | 0.0980 | 0.0030 | 0.0464 | 0.0443 | 0.0044 |
| 6.75 to 7.02 | 0.0973 | 0.0027 | 0.0407 | 0.0510 | 0.0029 |
| 7.02 to 7.29 | 0.0755 | 0.0017 | 0.0333 | 0.0389 | 0.0016 |
| 7.29 to 7.56 | 0.0665 | 0.0011 | 0.0308 | 0.0336 | 0.0010 |
| 7.56 to 7.83 | 0.0960 | 0.0014 | 0.0468 | 0.0463 | 0.0014 |
| 7.83 to 8.10 | 0.0392 | 0.0007 | 0.0197 | 0.0181 | 0.0007 |

#### Heat capacity and entropy

With x = hν/kT, a mode adds k·x²eˣ/(eˣ − 1)² to the heat capacity, k[x/(eˣ − 1) − ln(1 − e⁻ˣ)] to the entropy, and hν/2 + kT ln(1 − e⁻ˣ) to the free energy. These are averaged over the mesh, and given per atom. The mean square frequency is 21.52 THz², which corresponds to a Debye temperature of (h/k)·√(5⟨ν²⟩/3) = 287 K.

| T (K) | Free energy (meV) | Energy (meV) | Entropy (k) | Cv (k) | Cv (J/(g K)) |
| --- | --- | --- | --- | --- | --- |
| 0 | 26.42 | 26.42 | 0.0000 | 0.0000 | 0.0000 |
| 30 | 26.29 | 26.80 | 0.1964 | 0.4821 | 0.0651 |
| 40 | 26.04 | 27.35 | 0.3776 | 0.7936 | 0.1072 |
| 50 | 25.63 | 28.16 | 0.5876 | 1.0960 | 0.1481 |
| 75 | 23.76 | 31.23 | 1.1560 | 1.7112 | 0.2312 |
| 100 | 20.66 | 35.38 | 1.7078 | 2.1136 | 0.2856 |
| 125 | 16.43 | 40.23 | 2.2089 | 2.3677 | 0.3200 |
| 150 | 11.18 | 45.52 | 2.6561 | 2.5319 | 0.3421 |
| 200 | −1.95 | 56.88 | 3.4132 | 2.7182 | 0.3673 |
| 250 | −18.03 | 68.81 | 4.0311 | 2.8136 | 0.3802 |
| 300 | −36.54 | 81.06 | 4.5493 | 2.8681 | 0.3876 |
| 350 | −57.13 | 93.50 | 4.9942 | 2.9020 | 0.3922 |
| 400 | −79.50 | 106.06 | 5.3832 | 2.9244 | 0.3952 |
| 450 | −103.45 | 118.69 | 5.7286 | 2.9400 | 0.3973 |
| 500 | −128.82 | 131.38 | 6.0390 | 2.9512 | 0.3988 |
| 600 | −183.25 | 156.89 | 6.5785 | 2.9660 | 0.4008 |
| 700 | −241.96 | 182.49 | 7.0364 | 2.9749 | 0.4020 |
| 800 | −304.35 | 208.15 | 7.4341 | 2.9808 | 0.4028 |
| 900 | −369.95 | 233.85 | 7.7854 | 2.9848 | 0.4033 |
| 1000 | −438.42 | 259.59 | 8.1000 | 2.9877 | 0.4037 |

#### Stiffness

The cell was strained by ±0.6% in each of the six Voigt directions, with shears as engineering strains, and its atoms were relaxed each time. x, y and z are the Cartesian axes in which the conventional cell's unit vectors are a = (1.000, 0.000, 0.000), b = (0.245, 0.970, 0.000), c = (0.157, 0.140, 0.978). Stresses are in GPa, and positive in tension.

| Strain | xx | yy | zz | yz | xz | xy | Energy (meV/atom) | Largest shift (Å) |
| --- | --- | --- | --- | --- | --- | --- | --- | --- |
| +xx | 0.641 | 0.145 | 0.184 | −0.041 | 0.000 | 0.001 | 0.255 | 0.008 |
| −xx | −0.664 | −0.151 | −0.190 | 0.044 | 0.000 | −0.001 | 0.261 | 0.008 |
| +yy | 0.144 | 0.342 | 0.157 | −0.020 | 0.000 | 0.001 | 0.136 | 0.008 |
| −yy | −0.152 | −0.357 | −0.159 | 0.021 | 0.000 | −0.001 | 0.140 | 0.008 |
| +zz | 0.183 | 0.155 | 0.544 | −0.088 | 0.000 | −0.001 | 0.217 | 0.007 |
| −zz | −0.191 | −0.161 | −0.567 | 0.088 | 0.000 | 0.001 | 0.223 | 0.007 |
| +yz | −0.044 | −0.021 | −0.090 | 0.148 | 0.000 | 0.000 | 0.059 | 0.005 |
| −yz | 0.042 | 0.021 | 0.087 | −0.148 | 0.000 | 0.000 | 0.059 | 0.004 |
| +xz | 0.000 | −0.001 | −0.001 | 0.001 | 0.184 | −0.047 | 0.073 | 0.004 |
| −xz | 0.001 | 0.000 | −0.001 | 0.001 | −0.184 | 0.047 | 0.073 | 0.004 |
| +xy | 0.000 | −0.001 | −0.002 | 0.000 | −0.047 | 0.144 | 0.057 | 0.004 |
| −xy | −0.003 | −0.004 | 0.000 | −0.001 | 0.047 | −0.144 | 0.057 | 0.004 |

Each column of the stiffness is the difference between two such stresses over 0.012. So C₁₁ = (0.641 − (−0.664))/0.012 = 108.7 GPa. Making the matrix symmetric and giving it the relaxed structure's symmetry changes no entry by more than 0.1 GPa.

| C (GPa) | xx | yy | zz | yz | xz | xy |
| --- | --- | --- | --- | --- | --- | --- |
| xx | 108.7 | 24.7 | 31.2 | −7.1 | 0.0 | 0.2 |
| yy | 24.7 | 58.3 | 26.4 | −3.4 | 0.0 | 0.2 |
| zz | 31.2 | 26.4 | 92.6 | −14.7 | 0.0 | −0.1 |
| yz | −7.1 | −3.4 | −14.7 | 24.7 | 0.0 | 0.1 |
| xz | 0.0 | 0.0 | 0.0 | 0.0 | 30.6 | −7.9 |
| xy | 0.2 | 0.2 | −0.1 | 0.1 | −7.9 | 23.9 |

Its least eigenvalue is 18.7 GPa, so it resists every strain. Its inverse is the compliance S, and one over the sum of S's upper left nine entries is the static bulk modulus under even pressure, 41.5 GPa.

#### Grüneisen parameters

The force constants were calculated again in each of the twelve strained cells. A mode with eigenvector e and angular frequency ω then has γᵢ = −⟨e|∂D/∂εᵢ|e⟩/(2ω²) = −∂ln ω/∂εᵢ, where D is the dynamical matrix, and its volume parameter is the mean of γ along x, y and z. The optical modes at Γ are these. Modes within 0.005 THz share their mean. No separate long-range electric term is added to the phonons, so the splitting of longitudinal from transverse optical modes is missing at Γ and rough near it.

| Mode | THz | Mostly | γ xx | γ yy | γ zz | γ volume |
| --- | --- | --- | --- | --- | --- | --- |
| 4 | 1.32 | Zn 52% | 0.05 | −0.43 | −0.43 | −0.27 |
| 5 | 1.35 | Zn 52% | 0.08 | −0.80 | −0.24 | −0.32 |
| 6 | 1.43 | Zn 50% | −0.61 | 0.22 | −0.13 | −0.18 |
| 7 | 1.46 | Zn 83% | 0.12 | 1.52 | 0.46 | 0.70 |
| 8 | 1.48 | Zn 52% | −0.57 | 0.28 | −0.09 | −0.13 |
| 9 | 1.57 | Zn 76% | −0.40 | 1.46 | 0.24 | 0.43 |
| 10 | 1.61 | Zn 58% | −0.95 | 0.15 | −0.85 | −0.55 |
| 11 | 1.62 | Zn 58% | −1.26 | 0.16 | −0.81 | −0.64 |
| 12 | 1.67 | Zn 67% | −0.80 | 0.98 | 0.83 | 0.34 |
| 13 | 1.71 | Zn 68% | 0.55 | 0.88 | −0.03 | 0.47 |
| 14 | 1.81 | Zn 62% | −0.33 | 0.46 | 0.04 | 0.06 |
| 15 | 1.90 | Zn 50% | 0.00 | 0.95 | 0.60 | 0.52 |
| 16 | 1.92 | Zn 48% | 0.53 | 1.64 | 0.56 | 0.91 |
| 17 | 1.94 | Zn 55% | 0.11 | 1.23 | 0.94 | 0.76 |
| 18 | 1.99 | Zn 65% | 0.14 | 1.57 | 1.38 | 1.03 |
| 19 | 2.11 | Zn 58% | 0.05 | 1.99 | 1.03 | 1.02 |
| 20 | 2.15 | Zn 43% | −0.17 | 1.30 | 0.87 | 0.67 |
| 21 | 2.19 | Zn 53% | 0.23 | 1.45 | 0.67 | 0.78 |
| 22 | 2.31 | Zn 56% | 0.26 | 1.08 | 0.59 | 0.64 |
| 23 | 2.33 | Zn 63% | 0.18 | 0.79 | 1.12 | 0.70 |
| 24 | 2.35 | Zn 59% | 0.31 | 1.44 | 0.66 | 0.80 |
| 25 | 2.38 | Zn 57% | 0.09 | 1.28 | 0.26 | 0.55 |
| 26 | 2.43 | Zn 54% | 0.13 | 0.79 | 0.46 | 0.46 |
| 27 | 2.51 | Zn 47% | 0.18 | 1.02 | 0.77 | 0.65 |
| 28 | 2.56 | Zn 43% | 0.24 | 1.46 | 0.63 | 0.78 |
| 29 | 2.57 | Zn 59% | 0.72 | 1.53 | 0.77 | 1.01 |
| 30 | 2.66 | Zn 51% | 0.07 | 0.78 | 0.19 | 0.35 |
| 31 | 2.67 | Zn 54% | 0.50 | 0.81 | 0.56 | 0.62 |
| 32 | 2.68 | Zn 46% | 0.52 | 0.65 | 0.57 | 0.58 |
| 33 | 2.70 | Zn 49% | 0.37 | 0.43 | 0.73 | 0.51 |
| 34 | 2.79 | Zn 42% | 0.10 | 0.18 | 0.28 | 0.19 |
| 35 | 2.82 | Zn 40% | 0.06 | 0.36 | 0.60 | 0.34 |
| 36 | 2.85 | Zn 45% | 0.07 | 0.28 | 0.37 | 0.24 |
| 37 | 2.93 | Zn 58% | 0.33 | 0.52 | 0.80 | 0.55 |
| 38 | 3.01 | Zn 44% | 0.27 | 0.29 | 0.46 | 0.34 |
| 39 | 3.20 | Zn 51% | 0.73 | 1.03 | 0.72 | 0.83 |
| 40 | 3.21 | Zn 48% | 0.50 | 0.59 | 0.50 | 0.53 |
| 41 | 3.24 | Zn 48% | 0.95 | 1.37 | 0.79 | 1.04 |
| 42 | 3.30 | Zn 48% | 1.21 | 1.82 | 0.68 | 1.24 |
| 43 | 3.32 | Na 61% | 2.29 | 3.78 | 0.31 | 2.13 |
| 44 | 3.54 | Na 84% | 1.42 | 2.20 | 4.11 | 2.58 |
| 45 | 3.64 | Na 73% | 2.33 | 3.52 | 0.96 | 2.27 |
| 46 | 3.67 | Na 53% | 1.43 | 2.56 | 1.32 | 1.77 |
| 47 | 3.70 | Zn 38% | 1.24 | 1.71 | 1.26 | 1.40 |
| 48 | 3.74 | Na 72% | 1.52 | 2.51 | 2.87 | 2.30 |
| 49 | 3.80 | Na 60% | 1.54 | 2.38 | 2.05 | 1.99 |
| 50 | 3.83 | Na 69% | 1.86 | 2.88 | 1.97 | 2.24 |
| 51 | 3.85 | Na 38% | 1.54 | 2.15 | 1.36 | 1.69 |
| 52 | 3.89 | Na 73% | 1.74 | 2.58 | 1.49 | 1.94 |
| 53 | 3.91 | Na 71% | 1.80 | 2.94 | 1.67 | 2.14 |
| 54 | 3.95 | Na 58% | 1.71 | 2.58 | 1.43 | 1.91 |
| 55 | 3.97 | Na 64% | 1.22 | 2.31 | 2.47 | 2.00 |
| 56 | 4.02 | Na 74% | 1.87 | 2.94 | 1.75 | 2.19 |
| 57 | 4.06 | Na 47% | 1.38 | 1.54 | 1.77 | 1.56 |
| 58 | 4.08 | Na 52% | 1.62 | 2.19 | 1.28 | 1.70 |
| 59 | 4.11 | Na 52% | 1.08 | 1.86 | 2.33 | 1.76 |
| 60 | 4.16 | Na 65% | 1.93 | 2.71 | 2.25 | 2.29 |
| 61 | 4.21 | Na 51% | 2.25 | 2.04 | 1.36 | 1.88 |
| 62 | 4.24 | Na 47% | 1.67 | 1.25 | 2.84 | 1.92 |
| 63 | 4.29 | Na 62% | 2.24 | 2.57 | 1.42 | 2.07 |
| 64 | 4.34 | Se 34% | 1.65 | 1.63 | 2.44 | 1.91 |
| 65 | 4.39 | Na 60% | 1.92 | 2.39 | 1.81 | 2.04 |
| 66 | 4.43 | Na 47% | 2.12 | 2.02 | 1.86 | 2.00 |
| 67 | 4.47 | Na 62% | 2.12 | 2.36 | 2.63 | 2.37 |
| 68 | 4.53 | Se 34% | 2.05 | 1.44 | 2.15 | 1.88 |
| 69 | 4.58 | Na 51% | 1.94 | 1.79 | 2.57 | 2.10 |
| 70 | 4.62 | Se 34% | 3.02 | 1.98 | 1.43 | 2.14 |
| 71 | 4.72 | Se 35% | 1.87 | 1.30 | 2.78 | 1.98 |
| 72 | 4.77 | Se 39% | 2.13 | 1.37 | 2.15 | 1.88 |
| 73 | 4.84 | Na 43% | 1.87 | 1.59 | 2.41 | 1.96 |
| 74 | 4.89 | Na 34% | 2.19 | 1.81 | 1.55 | 1.85 |
| 75 | 4.91 | Zn 35% | 2.09 | 1.59 | 1.32 | 1.67 |
| 76 | 4.92 | Na 32% | 1.99 | 1.48 | 1.84 | 1.77 |
| 77 | 5.01 | Se 33% | 1.83 | 1.38 | 1.84 | 1.68 |
| 78 | 5.03 | Se 48% | 2.32 | 1.34 | 1.81 | 1.82 |
| 79 | 5.07 | Se 45% | 2.69 | 1.20 | 1.80 | 1.89 |
| 80 | 5.13 | Se 37% | 1.70 | 1.32 | 1.99 | 1.67 |
| 81 | 5.17 | Se 49% | 2.23 | 1.10 | 2.23 | 1.85 |
| 82 | 5.20 | Se 41% | 2.26 | 1.12 | 1.62 | 1.67 |
| 83 | 5.20 | Se 49% | 2.26 | 1.12 | 1.62 | 1.67 |
| 84 | 5.24 | Se 33% | 2.04 | 1.20 | 1.73 | 1.65 |
| 85 | 5.30 | Se 52% | 2.60 | 1.03 | 1.53 | 1.72 |
| 86 | 5.32 | Se 37% | 1.93 | 1.14 | 2.02 | 1.70 |
| 87 | 5.33 | Se 40% | 2.30 | 1.46 | 1.34 | 1.70 |
| 88 | 5.40 | Se 33% | 1.78 | 1.45 | 1.87 | 1.70 |
| 89 | 5.43 | Zn 53% | 1.86 | 0.81 | 1.71 | 1.46 |
| 90 | 5.45 | Se 36% | 2.10 | 1.11 | 1.87 | 1.69 |
| 91 | 5.52 | Se 31% | 1.71 | 1.06 | 2.16 | 1.65 |
| 92 | 5.59 | Zn 38% | 1.58 | 0.77 | 1.68 | 1.34 |
| 93 | 5.62 | Se 43% | 1.96 | 1.03 | 1.36 | 1.45 |
| 94 | 5.67 | Zn 42% | 1.60 | 0.82 | 2.00 | 1.47 |
| 95 | 5.79 | Zn 43% | 1.57 | 0.68 | 1.19 | 1.15 |
| 96 | 5.90 | Zn 51% | 1.29 | 0.56 | 1.65 | 1.17 |
| 97 | 6.06 | Zn 47% | 1.10 | 0.83 | 1.20 | 1.05 |
| 98 | 6.15 | As 50% | 1.19 | 0.79 | 1.28 | 1.09 |
| 99 | 6.21 | Zn 56% | 1.36 | 0.68 | 1.38 | 1.14 |
| 100 | 6.34 | As 47% | 1.15 | 0.84 | 1.27 | 1.09 |
| 101 | 6.44 | Zn 50% | 1.18 | 0.80 | 1.08 | 1.02 |
| 102 | 6.53 | Zn 49% | 1.27 | 0.73 | 1.29 | 1.10 |
| 103 | 6.57 | Zn 48% | 1.25 | 0.67 | 1.21 | 1.04 |
| 104 | 6.67 | Zn 52% | 1.27 | 0.78 | 1.05 | 1.03 |
| 105 | 6.70 | As 55% | 1.46 | 0.70 | 1.27 | 1.14 |
| 106 | 6.76 | As 56% | 1.68 | 0.77 | 0.73 | 1.06 |
| 107 | 6.85 | As 59% | 1.91 | 0.66 | 0.76 | 1.11 |
| 108 | 6.89 | As 49% | 1.46 | 0.76 | 0.71 | 0.98 |
| 109 | 6.96 | As 55% | 1.65 | 0.61 | 0.95 | 1.07 |
| 110 | 6.98 | As 48% | 1.30 | 0.58 | 0.94 | 0.94 |
| 111 | 7.03 | Zn 51% | 1.36 | 0.55 | 1.13 | 1.02 |
| 112 | 7.17 | As 54% | 1.45 | 0.40 | 1.60 | 1.15 |
| 113 | 7.36 | As 53% | 1.26 | 0.49 | 1.40 | 1.05 |
| 114 | 7.40 | As 49% | 1.57 | 0.40 | 1.18 | 1.05 |
| 115 | 7.53 | As 51% | 1.55 | 0.49 | 1.12 | 1.05 |
| 116 | 7.58 | Zn 49% | 1.42 | 0.33 | 1.23 | 0.99 |
| 117 | 7.59 | Zn 54% | 1.35 | 0.44 | 1.26 | 1.02 |
| 118 | 7.62 | As 50% | 1.10 | 0.41 | 1.35 | 0.95 |
| 119 | 7.65 | Zn 52% | 1.95 | 0.15 | 1.11 | 1.07 |
| 120 | 7.85 | Zn 53% | 1.05 | 0.28 | 1.45 | 0.93 |

Over the whole mesh, with the branches numbered by frequency at each wave vector:

| Branch | Range (THz) | Mean γ | Its standard deviation | Heat capacity at 300 K (k) | Mostly |
| --- | --- | --- | --- | --- | --- |
| 1 | 0.22 to 1.33 | 1.07 | 0.61 | 0.998 | Zn 49% |
| 2 | 0.27 to 1.40 | 0.78 | 0.52 | 0.997 | Zn 51% |
| 3 | 0.40 to 1.48 | 0.71 | 0.52 | 0.996 | Zn 55% |
| 4 | 0.91 to 1.55 | 0.59 | 0.43 | 0.996 | Zn 60% |
| 5 | 1.16 to 1.59 | 0.64 | 0.42 | 0.995 | Zn 65% |
| 6 | 1.36 to 1.63 | 0.70 | 0.35 | 0.995 | Zn 67% |
| 7 | 1.43 to 1.67 | 0.76 | 0.27 | 0.995 | Zn 68% |
| 8 | 1.53 to 1.74 | 0.65 | 0.33 | 0.994 | Zn 64% |
| 9 | 1.57 to 1.76 | 0.50 | 0.37 | 0.994 | Zn 61% |
| 10 | 1.62 to 1.82 | 0.51 | 0.38 | 0.994 | Zn 61% |
| 11 | 1.64 to 1.85 | 0.60 | 0.38 | 0.993 | Zn 61% |
| 12 | 1.67 to 1.91 | 0.70 | 0.37 | 0.993 | Zn 60% |
| 13 | 1.71 to 1.98 | 0.64 | 0.29 | 0.993 | Zn 57% |
| 14 | 1.73 to 2.03 | 0.67 | 0.34 | 0.992 | Zn 57% |
| 15 | 1.77 to 2.10 | 0.68 | 0.27 | 0.992 | Zn 56% |
| 16 | 1.83 to 2.15 | 0.72 | 0.22 | 0.991 | Zn 55% |
| 17 | 1.89 to 2.22 | 0.75 | 0.19 | 0.991 | Zn 54% |
| 18 | 1.98 to 2.25 | 0.78 | 0.20 | 0.991 | Zn 55% |
| 19 | 2.02 to 2.29 | 0.75 | 0.16 | 0.990 | Zn 54% |
| 20 | 2.07 to 2.32 | 0.73 | 0.15 | 0.990 | Zn 54% |
| 21 | 2.12 to 2.36 | 0.76 | 0.15 | 0.989 | Zn 54% |
| 22 | 2.15 to 2.40 | 0.72 | 0.13 | 0.989 | Zn 52% |
| 23 | 2.19 to 2.44 | 0.70 | 0.13 | 0.989 | Zn 52% |
| 24 | 2.23 to 2.47 | 0.65 | 0.14 | 0.988 | Zn 53% |
| 25 | 2.28 to 2.52 | 0.66 | 0.14 | 0.988 | Zn 53% |
| 26 | 2.33 to 2.56 | 0.70 | 0.16 | 0.987 | Zn 52% |
| 27 | 2.39 to 2.60 | 0.63 | 0.15 | 0.987 | Zn 49% |
| 28 | 2.42 to 2.63 | 0.60 | 0.17 | 0.986 | Zn 48% |
| 29 | 2.46 to 2.67 | 0.55 | 0.17 | 0.986 | Zn 48% |
| 30 | 2.55 to 2.74 | 0.56 | 0.14 | 0.985 | Zn 49% |
| 31 | 2.60 to 2.77 | 0.54 | 0.14 | 0.985 | Zn 49% |
| 32 | 2.65 to 2.80 | 0.46 | 0.11 | 0.984 | Zn 48% |
| 33 | 2.66 to 2.83 | 0.47 | 0.11 | 0.984 | Zn 48% |
| 34 | 2.72 to 2.87 | 0.44 | 0.12 | 0.983 | Zn 47% |
| 35 | 2.78 to 2.92 | 0.42 | 0.13 | 0.983 | Zn 47% |
| 36 | 2.83 to 3.01 | 0.48 | 0.17 | 0.982 | Zn 48% |
| 37 | 2.87 to 3.10 | 0.46 | 0.15 | 0.982 | Zn 47% |
| 38 | 2.91 to 3.14 | 0.49 | 0.15 | 0.981 | Zn 46% |
| 39 | 2.96 to 3.19 | 0.63 | 0.15 | 0.980 | Zn 50% |
| 40 | 3.01 to 3.20 | 0.71 | 0.13 | 0.980 | Zn 50% |
| 41 | 3.07 to 3.27 | 0.78 | 0.14 | 0.979 | Zn 53% |
| 42 | 3.16 to 3.41 | 0.93 | 0.37 | 0.977 | Zn 52% |
| 43 | 3.33 to 3.46 | 2.18 | 0.44 | 0.976 | Na 68% |
| 44 | 3.50 to 3.55 | 2.15 | 0.18 | 0.974 | Na 68% |
| 45 | 3.55 to 3.65 | 1.70 | 0.17 | 0.973 | Na 44% |
| 46 | 3.60 to 3.70 | 1.90 | 0.24 | 0.972 | Na 58% |
| 47 | 3.66 to 3.73 | 1.96 | 0.21 | 0.971 | Na 62% |
| 48 | 3.69 to 3.76 | 1.97 | 0.21 | 0.971 | Na 60% |
| 49 | 3.74 to 3.84 | 1.93 | 0.20 | 0.970 | Na 60% |
| 50 | 3.78 to 3.86 | 1.72 | 0.18 | 0.969 | Na 53% |
| 51 | 3.81 to 3.90 | 1.74 | 0.20 | 0.969 | Na 54% |
| 52 | 3.84 to 3.94 | 1.74 | 0.16 | 0.968 | Na 56% |
| 53 | 3.87 to 3.97 | 1.82 | 0.17 | 0.968 | Na 58% |
| 54 | 3.90 to 3.99 | 1.82 | 0.19 | 0.967 | Na 57% |
| 55 | 3.92 to 4.02 | 1.94 | 0.17 | 0.967 | Na 60% |
| 56 | 3.96 to 4.05 | 1.97 | 0.14 | 0.966 | Na 61% |
| 57 | 3.99 to 4.09 | 1.95 | 0.13 | 0.966 | Na 60% |
| 58 | 4.01 to 4.12 | 1.97 | 0.16 | 0.965 | Na 58% |
| 59 | 4.05 to 4.18 | 1.99 | 0.14 | 0.965 | Na 57% |
| 60 | 4.07 to 4.23 | 1.99 | 0.15 | 0.964 | Na 54% |
| 61 | 4.11 to 4.26 | 2.00 | 0.14 | 0.963 | Na 52% |
| 62 | 4.19 to 4.30 | 2.02 | 0.13 | 0.962 | Na 51% |
| 63 | 4.26 to 4.35 | 1.98 | 0.12 | 0.961 | Na 50% |
| 64 | 4.29 to 4.40 | 1.94 | 0.09 | 0.961 | Na 49% |
| 65 | 4.34 to 4.45 | 1.97 | 0.09 | 0.960 | Na 53% |
| 66 | 4.38 to 4.51 | 2.01 | 0.09 | 0.959 | Na 53% |
| 67 | 4.41 to 4.56 | 1.93 | 0.11 | 0.958 | Na 44% |
| 68 | 4.48 to 4.62 | 1.97 | 0.09 | 0.957 | Na 45% |
| 69 | 4.52 to 4.67 | 1.96 | 0.09 | 0.956 | Na 42% |
| 70 | 4.58 to 4.71 | 1.96 | 0.08 | 0.955 | Na 37% |
| 71 | 4.61 to 4.77 | 1.93 | 0.08 | 0.954 | Na 35% |
| 72 | 4.64 to 4.83 | 1.89 | 0.08 | 0.954 | Na 36% |
| 73 | 4.69 to 4.88 | 1.89 | 0.09 | 0.952 | Na 33% |
| 74 | 4.73 to 4.92 | 1.85 | 0.10 | 0.952 | Se 32% |
| 75 | 4.78 to 4.96 | 1.83 | 0.08 | 0.951 | Se 34% |
| 76 | 4.82 to 4.98 | 1.80 | 0.08 | 0.950 | Se 34% |
| 77 | 4.88 to 5.03 | 1.84 | 0.08 | 0.949 | Se 37% |
| 78 | 4.89 to 5.07 | 1.80 | 0.08 | 0.948 | Se 35% |
| 79 | 4.94 to 5.10 | 1.79 | 0.09 | 0.948 | Se 37% |
| 80 | 4.99 to 5.16 | 1.79 | 0.08 | 0.947 | Se 36% |
| 81 | 5.03 to 5.18 | 1.78 | 0.09 | 0.946 | Se 38% |
| 82 | 5.06 to 5.21 | 1.76 | 0.08 | 0.945 | Se 41% |
| 83 | 5.11 to 5.25 | 1.74 | 0.06 | 0.944 | Se 42% |
| 84 | 5.16 to 5.27 | 1.72 | 0.06 | 0.944 | Se 43% |
| 85 | 5.20 to 5.32 | 1.71 | 0.05 | 0.943 | Se 41% |
| 86 | 5.26 to 5.35 | 1.72 | 0.06 | 0.942 | Se 46% |
| 87 | 5.27 to 5.39 | 1.68 | 0.06 | 0.941 | Se 43% |
| 88 | 5.31 to 5.45 | 1.63 | 0.06 | 0.940 | Se 40% |
| 89 | 5.37 to 5.49 | 1.59 | 0.08 | 0.939 | Se 38% |
| 90 | 5.41 to 5.53 | 1.55 | 0.07 | 0.938 | Se 36% |
| 91 | 5.47 to 5.63 | 1.52 | 0.09 | 0.937 | Se 36% |
| 92 | 5.53 to 5.69 | 1.51 | 0.08 | 0.936 | Se 37% |
| 93 | 5.60 to 5.78 | 1.44 | 0.05 | 0.934 | Zn 36% |
| 94 | 5.64 to 5.85 | 1.33 | 0.09 | 0.932 | Zn 38% |
| 95 | 5.72 to 5.95 | 1.29 | 0.07 | 0.930 | Zn 39% |
| 96 | 5.84 to 6.06 | 1.25 | 0.05 | 0.928 | Zn 41% |
| 97 | 5.98 to 6.14 | 1.22 | 0.07 | 0.925 | Zn 45% |
| 98 | 6.07 to 6.25 | 1.17 | 0.05 | 0.924 | Zn 47% |
| 99 | 6.12 to 6.35 | 1.15 | 0.05 | 0.922 | Zn 45% |
| 100 | 6.21 to 6.41 | 1.09 | 0.03 | 0.919 | Zn 46% |
| 101 | 6.37 to 6.52 | 1.08 | 0.04 | 0.916 | Zn 47% |
| 102 | 6.46 to 6.60 | 1.09 | 0.03 | 0.914 | Zn 47% |
| 103 | 6.53 to 6.62 | 1.05 | 0.04 | 0.913 | Zn 48% |
| 104 | 6.61 to 6.69 | 1.05 | 0.05 | 0.911 | Zn 49% |
| 105 | 6.67 to 6.75 | 1.04 | 0.05 | 0.909 | As 48% |
| 106 | 6.73 to 6.83 | 1.06 | 0.02 | 0.907 | As 51% |
| 107 | 6.80 to 6.92 | 1.05 | 0.03 | 0.906 | As 54% |
| 108 | 6.85 to 6.99 | 1.06 | 0.04 | 0.904 | As 55% |
| 109 | 6.91 to 7.10 | 1.02 | 0.03 | 0.902 | As 49% |
| 110 | 6.98 to 7.15 | 1.01 | 0.03 | 0.900 | As 53% |
| 111 | 7.04 to 7.22 | 1.00 | 0.02 | 0.898 | As 51% |
| 112 | 7.16 to 7.33 | 1.07 | 0.05 | 0.896 | As 52% |
| 113 | 7.27 to 7.43 | 1.02 | 0.03 | 0.893 | As 50% |
| 114 | 7.41 to 7.56 | 1.02 | 0.02 | 0.889 | As 51% |
| 115 | 7.48 to 7.61 | 1.02 | 0.02 | 0.887 | As 50% |
| 116 | 7.55 to 7.65 | 1.03 | 0.02 | 0.885 | As 49% |
| 117 | 7.58 to 7.69 | 1.02 | 0.04 | 0.885 | Zn 49% |
| 118 | 7.62 to 7.85 | 0.97 | 0.03 | 0.882 | Zn 49% |
| 119 | 7.67 to 7.92 | 0.94 | 0.04 | 0.879 | Zn 49% |
| 120 | 7.84 to 8.10 | 0.90 | 0.02 | 0.876 | Zn 52% |

#### Expansion to first order

Warming at a fixed cell builds up a thermal pressure, positive in compression, whose slope with temperature is Σ c·γᵢ/V over the modes, where c is a mode's heat capacity. Letting the cell yield turns that into α = S·Σ c·γ/V. At 300 K, Cv = 2.8681 k per atom and V = 21.138 Å³ per atom, so Cv/V = 1.8734 MPa/K.

| Direction | γ, weighted by heat capacity | Thermal pressure's slope (MPa/K) | α (10⁻⁶/K) |
| --- | --- | --- | --- |
| xx | 1.243 | 2.328 | 11.39 |
| yy | 1.252 | 2.345 | 29.27 |
| zz | 1.248 | 2.338 | 16.00 |
| yz | 0.018 | 0.035 | 18.30 |
| xz | −0.005 | −0.009 | −0.63 |
| xy | −0.011 | −0.021 | −1.40 |

The first three add up to a volume coefficient of 56.7×10⁻⁶/K, and the shears are engineering strains. The tensor's principal values are 11.3, 11.4, 34.0×10⁻⁶/K. Zero-point motion alone swells the static cell by 0.60% in volume. The heat capacity at constant pressure adds T·V·α·C·α, which is 0.0612 k per atom at 300 K.

| T (K) | γ = αBV/Cv | α along a (10⁻⁶/K) | along b | along c | α volume | Volume over the static one (%) | Cp (J/(K mol of atoms)) |
| --- | --- | --- | --- | --- | --- | --- | --- |
| 30 | 1.030 | 0.19 | 5.52 | 2.50 | 7.82 | 0.610 | 4.009 |
| 40 | 1.118 | 0.93 | 9.15 | 4.47 | 13.97 | 0.621 | 6.603 |
| 50 | 1.180 | 2.02 | 12.55 | 6.53 | 20.37 | 0.638 | 9.125 |
| 75 | 1.244 | 4.89 | 18.74 | 10.83 | 33.51 | 0.707 | 14.274 |
| 100 | 1.257 | 7.05 | 22.25 | 13.57 | 41.84 | 0.802 | 17.667 |
| 125 | 1.259 | 8.48 | 24.27 | 15.27 | 46.95 | 0.913 | 19.833 |
| 150 | 1.259 | 9.42 | 25.51 | 16.35 | 50.18 | 1.035 | 21.251 |
| 200 | 1.257 | 10.51 | 26.84 | 17.56 | 53.79 | 1.296 | 22.906 |
| 250 | 1.255 | 11.07 | 27.50 | 18.17 | 55.62 | 1.570 | 23.802 |
| 300 | 1.254 | 11.39 | 27.86 | 18.52 | 56.66 | 1.851 | 24.356 |
| 350 | 1.254 | 11.59 | 28.09 | 18.73 | 57.30 | 2.136 | 24.736 |
| 400 | 1.253 | 11.73 | 28.24 | 18.87 | 57.72 | 2.423 | 25.019 |
| 450 | 1.253 | 11.82 | 28.34 | 18.97 | 58.02 | 2.713 | 25.244 |
| 500 | 1.253 | 11.89 | 28.41 | 19.04 | 58.23 | 3.003 | 25.433 |
| 600 | 1.253 | 11.97 | 28.51 | 19.14 | 58.50 | 3.587 | 25.745 |
| 700 | 1.252 | 12.03 | 28.57 | 19.19 | 58.67 | 4.173 | 26.008 |
| 800 | 1.252 | 12.06 | 28.61 | 19.23 | 58.78 | 4.760 | 26.243 |
| 900 | 1.252 | 12.09 | 28.63 | 19.26 | 58.86 | 5.349 | 26.464 |

Under 30 K the mesh is too coarse for the few modes that count. By 1000 K the strain from warming has passed 1.7% in the mean or 3% in one direction, and a theory of first order gives no value.

#### The quasi-harmonic approximation over volume

At each of these volumes the cell's shape and the atoms were relaxed in the static potential, and the phonons were calculated again. Energies are in meV per atom, the static one being measured from the static minimum.

| Change (%) | Volume (Å³/atom) | Static energy | Static pressure (GPa) | Lowest mode (THz) | Mean (THz) | Phonons' free energy at 0 K | 300 K | 600 K | 900 K | In the fit |
| --- | --- | --- | --- | --- | --- | --- | --- | --- | --- | --- |
| −3.5 | 20.398 | 3.57 | 1.597 | 0.23 | 4.453 | 27.63 | −32.97 | −176.34 | −359.65 | yes |
| −2.0 | 20.715 | 1.13 | 0.875 | 0.22 | 4.368 | 27.10 | −34.51 | −179.31 | −364.08 | yes |
| −1.0 | 20.926 | 0.28 | 0.426 | 0.22 | 4.313 | 26.76 | −35.53 | −181.28 | −367.01 | yes |
| 0.0 | 21.138 | 0.00 | 0.000 | 0.21 | 4.259 | 26.42 | −36.55 | −183.25 | −369.95 | yes |
| 1.0 | 21.349 | 0.27 | −0.404 | 0.21 | 4.207 | 26.10 | −37.55 | −185.20 | −372.86 | yes |
| 2.0 | 21.560 | 1.05 | −0.787 | 0.20 | 4.155 | 25.78 | −38.56 | −187.16 | −375.78 | yes |
| 3.5 | 21.878 | 3.15 | −1.325 | 0.20 | 4.080 | 25.31 | −40.07 | −190.10 | −380.17 | yes |
| 5.0 | 22.195 | 6.27 | −1.823 | 0.19 | 4.006 | 24.85 | −41.59 | −193.06 | −384.59 | yes |
| 7.0 | 22.617 | 11.90 | −2.431 | 0.17 | 3.908 | 24.24 | −43.72 | −197.21 | −390.79 | yes |
| 9.5 | 23.146 | 21.05 | −3.100 | 0.16 | 3.787 | 23.49 | −46.52 | −202.70 | −398.98 | yes |

The static energy is fitted by a third-order Birch–Murnaghan curve, which gives the calculated pressures within 0.01 GPa, and the phonons' free energy by a parabola, which misses it at 300 K by at most 0.060 meV per atom. Their sum F is least at the equilibrium volume. There B = V·∂²F/∂V², α = (∂s/∂V)/B with s the entropy, and Cp = Cv + T·V·B·α².

| T (K) | Volume (Å³/atom) | B (GPa) | α volume (10⁻⁶/K) | The same to first order | Cp (J/(K mol of atoms)) |
| --- | --- | --- | --- | --- | --- |
| 0 | 21.2662 | 40.8 | 0.0 | 0.0 | 0.000 |
| 50 | 21.2745 | 40.6 | 21.4 | 20.4 | 9.227 |
| 75 | 21.2896 | 40.3 | 35.0 | 33.5 | 14.392 |
| 100 | 21.3109 | 40.1 | 43.9 | 41.8 | 17.780 |
| 125 | 21.3356 | 39.8 | 49.6 | 46.9 | 19.939 |
| 150 | 21.3631 | 39.4 | 53.4 | 50.2 | 21.353 |
| 200 | 21.4228 | 38.8 | 58.3 | 53.8 | 23.008 |
| 250 | 21.4874 | 38.1 | 61.5 | 55.6 | 23.916 |
| 300 | 21.5547 | 37.5 | 63.9 | 56.7 | 24.491 |
| 350 | 21.6248 | 36.8 | 66.0 | 57.3 | 24.901 |
| 400 | 21.6976 | 36.1 | 68.0 | 57.7 | 25.224 |
| 450 | 21.7725 | 35.4 | 69.9 | 58.0 | 25.498 |
| 500 | 21.8501 | 34.7 | 71.8 | 58.2 | 25.745 |
| 600 | 22.0116 | 33.3 | 75.8 | 58.5 | 26.206 |
| 700 | 22.1840 | 31.8 | 80.1 | 58.7 | 26.667 |
| 800 | 22.3674 | 30.3 | 85.0 | 58.8 | 27.160 |
| 900 | 22.5646 | 28.7 | 90.5 | 58.9 | 27.712 |
| 1000 | 22.7762 | 27.1 | 96.8 | none | 28.345 |

#### Error bars

The first-order calculation was repeated with a supercell of 160 atoms, a mesh of 6×6×4 and strains of ±1.0%. Its lowest mode is 0.28 THz. At 300 K the two runs give the following.

| Run | α along a (10⁻⁶/K) | along b | along c | α volume | γ = αBV/Cv | Static B (GPa) | Cp (J/(K mol of atoms)) | Entropy (J/(K mol of atoms)) |
| --- | --- | --- | --- | --- | --- | --- | --- | --- |
| Main | 11.39 | 27.86 | 18.52 | 56.66 | 1.25 | 41.48 | 24.36 | 37.83 |
| Repeated | 11.38 | 28.06 | 18.74 | 56.98 | 1.26 | 41.49 | 24.36 | 37.88 |

The fit over volume was repeated without an outer volume.

| Fit | B (GPa) | α volume (10⁻⁶/K) |
| --- | --- | --- |
| All volumes | 37.48 | 63.89 |
| Without the smallest | 37.26 | 63.75 |
| Without the largest | 37.93 | 62.75 |

The potential was tested against r²SCAN+rVV10 in a cell of 40 atoms of ordering F1-61, at rest and with every atom moved at random by about 0.06 Å along each axis, one way and then the opposite way. The part of the forces that changes sign is harmonic, and the part that keeps its sign is anharmonic.

| Part | DFT's rms force (eV/Å) | The potential's over DFT's, by least squares | Rms miss |
| --- | --- | --- | --- |
| Harmonic | 0.3793 | 1.05 | 5% |
| Anharmonic | 0.0747 | 1.04 | 5% |

Scaling each set of constants to match DFT gives a further row. The expansion goes as the cubic constants over the square of the harmonic ones, γ as their plain ratio, B as the harmonic ones, and the entropy as −1.5R times their logarithm.

| Value | Source | Arithmetic | Change |
| --- | --- | --- | --- |
| Volume expansion, first order (10⁻⁶/K) | supercell, mesh and strain | 56.98 − 56.66 | 0.32 |
| Volume expansion, first order (10⁻⁶/K) | the two theories | 63.89 − 56.66 | 7.23 |
| Volume expansion, first order (10⁻⁶/K) | the potential against DFT | 56.66 × (1.05²/1.04 − 1) | 3.41 |
| Volume expansion, quasi-harmonic over volume (10⁻⁶/K) | the two theories | 56.66 − 63.89 | −7.23 |
| Volume expansion, quasi-harmonic over volume (10⁻⁶/K) | the fit's range | 62.75 − 63.89 | −1.14 |
| Volume expansion, quasi-harmonic over volume (10⁻⁶/K) | the potential against DFT | 63.89 × (1.05²/1.04 − 1) | 3.84 |
| Grüneisen parameter, αBV/Cv | supercell, mesh and strain | 1.26 − 1.25 | 0.01 |
| Grüneisen parameter, αBV/Cv | the two theories | 7.23 × 0.0221, which is BV/Cv in 10⁶ K | 0.16 |
| Grüneisen parameter, αBV/Cv | the potential against DFT | 1.25 × (1.05/1.04 − 1) | 0.01 |
| Cp (J/(K mol of atoms)) | supercell, mesh and strain | 24.36 − 24.36 | 0.00 |
| Cp (J/(K mol of atoms)) | the expansion's bar | 2 × 8.00/56.66 × 0.51, which is Cp − Cv | 0.14 |
| Vibrational entropy (J/(K mol of atoms)) | supercell, mesh and strain | 37.88 − 37.83 | 0.05 |
| Vibrational entropy (J/(K mol of atoms)) | the potential against DFT | 1.5R × ln 1.05 | 0.61 |
| Static bulk modulus (GPa) | supercell, mesh and strain | 41.49 − 41.48 | 0.01 |
| Static bulk modulus (GPa) | the potential against DFT | 41.48 × (1/1.05 − 1) | −1.98 |
| Bulk modulus, quasi-harmonic over volume (GPa) | the fit's range | 37.93 − 37.48 | 0.45 |
| Bulk modulus, quasi-harmonic over volume (GPa) | the potential against DFT | 37.48 × (1/1.05 − 1) | −1.78 |

A value's bar is the root of the sum of the squares of its changes, and at least one in the last place that is printed.

### Ordering S19

The ordering (Cm, 15 atoms) was taken from DFT and relaxed again in the learned potential, since phonons need a structure at rest in the forces that are used. Its volume went from 20.982 to 21.154 Å³ per atom, a change of 0.8%, and the furthest that an atom moved within the cell was 0.014 Å. The conventional cell is then a = 16.156, b = 4.118 and c = 10.121 Å, with α = 90.0°, β = 109.5° and γ = 90.0°.

The force constants come from moving each of the 15 atoms of the primitive cell by ±0.02 Å along three axes, in a supercell of 255 atoms whose shortest repeat is 18.1 Å. On a mesh of 18×8×8 wave vectors, which avoids Γ, the frequencies reach 8.09 THz and average 4.27 THz. The lowest is 0.22 THz, so none is imaginary.

The mesh's modes are spread as follows, per atom of the crystal. Each mode is divided among the elements by their shares of its kinetic energy.

| Frequency (THz) | All | Na | Zn | As | Se |
| --- | --- | --- | --- | --- | --- |
| 0.00 to 0.27 | 0.0005 | 0.0000 | 0.0002 | 0.0001 | 0.0001 |
| 0.27 to 0.54 | 0.0024 | 0.0002 | 0.0010 | 0.0006 | 0.0006 |
| 0.54 to 0.81 | 0.0071 | 0.0005 | 0.0031 | 0.0017 | 0.0018 |
| 0.81 to 1.08 | 0.0141 | 0.0009 | 0.0063 | 0.0033 | 0.0035 |
| 1.08 to 1.35 | 0.0431 | 0.0026 | 0.0226 | 0.0092 | 0.0087 |
| 1.35 to 1.62 | 0.1291 | 0.0055 | 0.0873 | 0.0185 | 0.0178 |
| 1.62 to 1.89 | 0.1348 | 0.0047 | 0.0793 | 0.0262 | 0.0247 |
| 1.89 to 2.16 | 0.1454 | 0.0055 | 0.0803 | 0.0269 | 0.0327 |
| 2.16 to 2.43 | 0.1564 | 0.0060 | 0.0824 | 0.0286 | 0.0394 |
| 2.43 to 2.70 | 0.1589 | 0.0085 | 0.0767 | 0.0341 | 0.0397 |
| 2.70 to 2.97 | 0.1359 | 0.0081 | 0.0667 | 0.0243 | 0.0368 |
| 2.97 to 3.24 | 0.0757 | 0.0050 | 0.0354 | 0.0139 | 0.0215 |
| 3.24 to 3.51 | 0.0472 | 0.0053 | 0.0246 | 0.0086 | 0.0087 |
| 3.51 to 3.77 | 0.1255 | 0.0787 | 0.0284 | 0.0090 | 0.0093 |
| 3.77 to 4.04 | 0.2079 | 0.1399 | 0.0395 | 0.0113 | 0.0172 |
| 4.04 to 4.31 | 0.1707 | 0.0876 | 0.0419 | 0.0102 | 0.0310 |
| 4.31 to 4.58 | 0.1576 | 0.0677 | 0.0361 | 0.0095 | 0.0442 |
| 4.58 to 4.85 | 0.1699 | 0.0473 | 0.0525 | 0.0134 | 0.0567 |
| 4.85 to 5.12 | 0.1553 | 0.0511 | 0.0420 | 0.0170 | 0.0452 |
| 5.12 to 5.39 | 0.1336 | 0.0292 | 0.0381 | 0.0189 | 0.0474 |
| 5.39 to 5.66 | 0.1072 | 0.0178 | 0.0343 | 0.0156 | 0.0395 |
| 5.66 to 5.93 | 0.1103 | 0.0101 | 0.0373 | 0.0213 | 0.0415 |
| 5.93 to 6.20 | 0.0619 | 0.0042 | 0.0279 | 0.0218 | 0.0080 |
| 6.20 to 6.47 | 0.0896 | 0.0041 | 0.0409 | 0.0352 | 0.0094 |
| 6.47 to 6.74 | 0.0922 | 0.0033 | 0.0456 | 0.0361 | 0.0072 |
| 6.74 to 7.01 | 0.0753 | 0.0019 | 0.0359 | 0.0350 | 0.0026 |
| 7.01 to 7.28 | 0.0583 | 0.0010 | 0.0258 | 0.0304 | 0.0011 |
| 7.28 to 7.55 | 0.0848 | 0.0012 | 0.0401 | 0.0421 | 0.0014 |
| 7.55 to 7.82 | 0.1030 | 0.0015 | 0.0459 | 0.0540 | 0.0016 |
| 7.82 to 8.09 | 0.0463 | 0.0007 | 0.0218 | 0.0230 | 0.0008 |

#### Heat capacity and entropy

With x = hν/kT, a mode adds k·x²eˣ/(eˣ − 1)² to the heat capacity, k[x/(eˣ − 1) − ln(1 − e⁻ˣ)] to the entropy, and hν/2 + kT ln(1 − e⁻ˣ) to the free energy. These are averaged over the mesh, and given per atom. The mean square frequency is 21.68 THz², which corresponds to a Debye temperature of (h/k)·√(5⟨ν²⟩/3) = 288 K.

| T (K) | Free energy (meV) | Energy (meV) | Entropy (k) | Cv (k) | Cv (J/(g K)) |
| --- | --- | --- | --- | --- | --- |
| 0 | 26.50 | 26.50 | 0.0000 | 0.0000 | 0.0000 |
| 30 | 26.37 | 26.88 | 0.1980 | 0.4835 | 0.0653 |
| 40 | 26.12 | 27.43 | 0.3793 | 0.7927 | 0.1071 |
| 50 | 25.70 | 28.24 | 0.5889 | 1.0933 | 0.1477 |
| 75 | 23.83 | 31.30 | 1.1558 | 1.7070 | 0.2307 |
| 100 | 20.74 | 35.44 | 1.7064 | 2.1095 | 0.2851 |
| 125 | 16.51 | 40.28 | 2.2066 | 2.3643 | 0.3195 |
| 150 | 11.27 | 45.56 | 2.6533 | 2.5291 | 0.3418 |
| 200 | −1.85 | 56.91 | 3.4097 | 2.7163 | 0.3671 |
| 250 | −17.92 | 68.84 | 4.0273 | 2.8123 | 0.3800 |
| 300 | −36.41 | 81.09 | 4.5453 | 2.8672 | 0.3875 |
| 350 | −56.98 | 93.52 | 4.9900 | 2.9013 | 0.3921 |
| 400 | −79.33 | 106.08 | 5.3790 | 2.9239 | 0.3951 |
| 450 | −103.27 | 118.71 | 5.7243 | 2.9395 | 0.3972 |
| 500 | −128.61 | 131.40 | 6.0347 | 2.9509 | 0.3988 |
| 600 | −183.01 | 156.90 | 6.5741 | 2.9657 | 0.4008 |
| 700 | −241.68 | 182.50 | 7.0320 | 2.9747 | 0.4020 |
| 800 | −304.03 | 208.16 | 7.4296 | 2.9806 | 0.4028 |
| 900 | −369.60 | 233.86 | 7.7809 | 2.9847 | 0.4033 |
| 1000 | −438.03 | 259.59 | 8.0956 | 2.9876 | 0.4037 |

#### Stiffness

The cell was strained by ±0.6% in each of the six Voigt directions, with shears as engineering strains, and its atoms were relaxed each time. x, y and z are the Cartesian axes in which the conventional cell's unit vectors are a = (1.000, 0.000, 0.000), b = (0.000, 1.000, 0.000), c = (−0.334, 0.000, 0.942). Stresses are in GPa, and positive in tension.

| Strain | xx | yy | zz | yz | xz | xy | Energy (meV/atom) | Largest shift (Å) |
| --- | --- | --- | --- | --- | --- | --- | --- | --- |
| +xx | 0.343 | 0.143 | 0.159 | 0.000 | 0.021 | 0.000 | 0.135 | 0.007 |
| −xx | −0.358 | −0.151 | −0.161 | 0.000 | −0.023 | 0.000 | 0.139 | 0.007 |
| +yy | 0.144 | 0.658 | 0.182 | 0.000 | 0.047 | 0.000 | 0.260 | 0.005 |
| −yy | −0.150 | −0.680 | −0.187 | 0.000 | −0.050 | 0.000 | 0.266 | 0.005 |
| +zz | 0.157 | 0.181 | 0.548 | 0.000 | 0.091 | 0.000 | 0.217 | 0.007 |
| −zz | −0.163 | −0.189 | −0.570 | 0.000 | −0.090 | 0.000 | 0.223 | 0.007 |
| +yz | −0.001 | 0.000 | −0.001 | 0.188 | −0.001 | 0.049 | 0.073 | 0.005 |
| −yz | −0.001 | 0.000 | −0.001 | −0.188 | −0.001 | −0.049 | 0.073 | 0.005 |
| +xz | 0.022 | 0.047 | 0.089 | 0.000 | 0.153 | 0.000 | 0.059 | 0.005 |
| −xz | −0.022 | −0.049 | −0.092 | 0.000 | −0.152 | 0.000 | 0.058 | 0.005 |
| +xy | −0.002 | −0.001 | −0.001 | 0.049 | 0.000 | 0.143 | 0.055 | 0.004 |
| −xy | −0.003 | −0.001 | −0.001 | −0.049 | 0.000 | −0.143 | 0.055 | 0.004 |

Each column of the stiffness is the difference between two such stresses over 0.012. So C₁₁ = (0.343 − (−0.358))/0.012 = 58.4 GPa. Making the matrix symmetric and giving it the relaxed structure's symmetry changes no entry by more than 0.1 GPa.

| C (GPa) | xx | yy | zz | yz | xz | xy |
| --- | --- | --- | --- | --- | --- | --- |
| xx | 58.4 | 24.5 | 26.6 | 0.0 | 3.7 | 0.0 |
| yy | 24.5 | 111.5 | 30.8 | 0.0 | 8.1 | 0.0 |
| zz | 26.6 | 30.8 | 93.2 | 0.0 | 15.1 | 0.0 |
| yz | 0.0 | 0.0 | 0.0 | 31.4 | 0.0 | 8.1 |
| xz | 3.7 | 8.1 | 15.1 | 0.0 | 25.4 | 0.0 |
| xy | 0.0 | 0.0 | 0.0 | 8.1 | 0.0 | 23.8 |

Its least eigenvalue is 18.6 GPa, so it resists every strain. Its inverse is the compliance S, and one over the sum of S's upper left nine entries is the static bulk modulus under even pressure, 41.5 GPa.

#### Grüneisen parameters

The force constants were calculated again in each of the twelve strained cells. A mode with eigenvector e and angular frequency ω then has γᵢ = −⟨e|∂D/∂εᵢ|e⟩/(2ω²) = −∂ln ω/∂εᵢ, where D is the dynamical matrix, and its volume parameter is the mean of γ along x, y and z. The optical modes at Γ are these. Each tensor is given the relaxed structure's symmetry, since a supercell can have less. Modes within 0.005 THz share their mean. No separate long-range electric term is added to the phonons, so the splitting of longitudinal from transverse optical modes is missing at Γ and rough near it.

| Mode | THz | Mostly | γ xx | γ yy | γ zz | γ volume |
| --- | --- | --- | --- | --- | --- | --- |
| 4 | 1.47 | Zn 60% | −0.92 | −0.29 | −1.01 | −0.74 |
| 5 | 1.56 | Zn 68% | −0.87 | 0.03 | −0.61 | −0.49 |
| 6 | 1.59 | Zn 53% | 0.15 | −0.95 | −0.83 | −0.54 |
| 7 | 1.63 | Zn 53% | 0.26 | −0.77 | −0.74 | −0.42 |
| 8 | 1.85 | Zn 49% | 0.95 | 0.80 | 1.55 | 1.10 |
| 9 | 1.90 | Zn 45% | 1.85 | 0.56 | 0.55 | 0.98 |
| 10 | 2.04 | Zn 48% | 1.82 | 0.58 | 1.92 | 1.44 |
| 11 | 2.39 | Zn 61% | 2.77 | 0.32 | 2.05 | 1.71 |
| 12 | 2.52 | Zn 54% | 0.98 | 0.25 | 0.23 | 0.49 |
| 13 | 2.59 | Zn 52% | 1.20 | 0.19 | 0.25 | 0.54 |
| 14 | 2.77 | Zn 69% | 1.55 | 0.38 | 0.43 | 0.78 |
| 15 | 2.92 | Zn 43% | 0.97 | 0.55 | −0.21 | 0.44 |
| 16 | 3.05 | Zn 40% | 0.32 | 0.73 | −0.12 | 0.31 |
| 17 | 3.68 | Na 90% | 4.62 | 3.38 | 0.16 | 2.72 |
| 18 | 3.73 | Na 82% | 4.01 | 3.23 | 0.33 | 2.52 |
| 19 | 3.76 | Na 75% | 1.88 | 0.53 | 5.14 | 2.52 |
| 20 | 3.78 | Na 85% | 4.58 | 3.33 | 0.17 | 2.69 |
| 21 | 3.82 | Zn 63% | 1.34 | 1.18 | 1.49 | 1.33 |
| 22 | 4.04 | Zn 52% | 1.44 | 1.21 | 1.76 | 1.47 |
| 23 | 4.16 | Na 59% | 1.87 | 1.45 | 3.77 | 2.36 |
| 24 | 4.26 | Na 49% | 2.96 | 2.23 | 1.25 | 2.15 |
| 25 | 4.45 | Se 44% | 1.54 | 1.73 | 1.92 | 1.73 |
| 26 | 4.46 | Se 50% | 2.46 | 3.72 | 1.14 | 2.44 |
| 27 | 4.70 | Se 52% | 1.46 | 3.27 | 1.76 | 2.16 |
| 28 | 4.72 | Na 40% | 1.17 | 1.06 | 2.68 | 1.64 |
| 29 | 4.77 | Se 51% | 1.35 | 3.30 | 1.98 | 2.21 |
| 30 | 4.88 | Na 54% | 0.79 | 0.85 | 3.69 | 1.78 |
| 31 | 4.91 | Na 64% | 2.30 | 1.65 | 1.89 | 1.95 |
| 32 | 5.09 | Na 37% | 1.93 | 1.56 | 0.96 | 1.48 |
| 33 | 5.24 | Na 39% | 1.59 | 1.15 | 1.56 | 1.44 |
| 34 | 5.41 | Zn 32% | 1.11 | 1.41 | 1.60 | 1.38 |
| 35 | 5.67 | Se 45% | 0.68 | 1.05 | 2.42 | 1.38 |
| 36 | 5.72 | Zn 42% | 0.63 | 1.02 | 1.89 | 1.18 |
| 37 | 6.24 | Zn 53% | 0.72 | 0.83 | 0.96 | 0.83 |
| 38 | 6.51 | Zn 53% | 0.44 | 1.33 | 1.49 | 1.09 |
| 39 | 6.61 | Zn 48% | 0.62 | 0.71 | 1.54 | 0.96 |
| 40 | 6.77 | Zn 59% | 0.60 | 0.99 | 1.23 | 0.94 |
| 41 | 7.27 | As 50% | 0.42 | 0.96 | 1.34 | 0.91 |
| 42 | 7.41 | As 50% | 0.45 | 2.11 | 0.80 | 1.12 |
| 43 | 7.43 | Zn 53% | 0.22 | 1.20 | 1.32 | 0.92 |
| 44 | 7.50 | As 52% | 0.30 | 2.10 | 0.86 | 1.09 |
| 45 | 7.74 | Zn 50% | 0.32 | 1.98 | 0.99 | 1.10 |

Over the whole mesh, with the branches numbered by frequency at each wave vector:

| Branch | Range (THz) | Mean γ | Its standard deviation | Heat capacity at 300 K (k) | Mostly |
| --- | --- | --- | --- | --- | --- |
| 1 | 0.22 to 1.55 | 0.73 | 0.50 | 0.997 | Zn 63% |
| 2 | 0.23 to 1.66 | 0.76 | 0.39 | 0.996 | Zn 65% |
| 3 | 0.35 to 1.92 | 0.49 | 0.52 | 0.995 | Zn 57% |
| 4 | 1.29 to 1.99 | 0.59 | 0.46 | 0.994 | Zn 59% |
| 5 | 1.45 to 2.08 | 0.69 | 0.36 | 0.993 | Zn 58% |
| 6 | 1.57 to 2.22 | 0.69 | 0.37 | 0.992 | Zn 57% |
| 7 | 1.65 to 2.33 | 0.72 | 0.33 | 0.991 | Zn 56% |
| 8 | 1.70 to 2.46 | 0.61 | 0.23 | 0.990 | Zn 52% |
| 9 | 1.75 to 2.57 | 0.69 | 0.20 | 0.989 | Zn 49% |
| 10 | 2.04 to 2.70 | 0.70 | 0.30 | 0.988 | Zn 50% |
| 11 | 2.25 to 2.79 | 0.68 | 0.33 | 0.986 | Zn 49% |
| 12 | 2.37 to 3.00 | 0.54 | 0.25 | 0.985 | Zn 48% |
| 13 | 2.41 to 3.05 | 0.42 | 0.23 | 0.984 | Zn 48% |
| 14 | 2.56 to 3.15 | 0.40 | 0.21 | 0.982 | Zn 47% |
| 15 | 2.81 to 3.44 | 0.63 | 0.13 | 0.979 | Zn 56% |
| 16 | 2.90 to 3.71 | 1.04 | 0.34 | 0.976 | Zn 42% |
| 17 | 3.32 to 3.85 | 1.84 | 0.40 | 0.972 | Na 57% |
| 18 | 3.63 to 3.91 | 2.08 | 0.24 | 0.970 | Na 71% |
| 19 | 3.72 to 4.07 | 2.01 | 0.29 | 0.969 | Na 69% |
| 20 | 3.75 to 4.17 | 2.04 | 0.31 | 0.968 | Na 68% |
| 21 | 3.77 to 4.23 | 2.04 | 0.27 | 0.967 | Na 64% |
| 22 | 3.89 to 4.31 | 1.87 | 0.25 | 0.965 | Na 55% |
| 23 | 4.03 to 4.41 | 1.81 | 0.33 | 0.963 | Na 50% |
| 24 | 4.20 to 4.46 | 1.92 | 0.21 | 0.961 | Na 47% |
| 25 | 4.28 to 4.67 | 1.94 | 0.16 | 0.959 | Na 45% |
| 26 | 4.37 to 4.80 | 1.91 | 0.18 | 0.957 | Na 35% |
| 27 | 4.44 to 4.86 | 1.84 | 0.22 | 0.955 | Se 34% |
| 28 | 4.64 to 4.95 | 1.80 | 0.16 | 0.953 | Se 35% |
| 29 | 4.70 to 5.07 | 1.83 | 0.15 | 0.951 | Se 33% |
| 30 | 4.77 to 5.19 | 1.79 | 0.16 | 0.948 | Na 32% |
| 31 | 4.89 to 5.24 | 1.78 | 0.11 | 0.946 | Se 34% |
| 32 | 5.08 to 5.38 | 1.61 | 0.13 | 0.943 | Se 33% |
| 33 | 5.21 to 5.51 | 1.47 | 0.08 | 0.940 | Se 33% |
| 34 | 5.40 to 5.75 | 1.50 | 0.07 | 0.937 | Se 37% |
| 35 | 5.57 to 5.97 | 1.34 | 0.11 | 0.933 | Se 39% |
| 36 | 5.72 to 6.10 | 1.36 | 0.10 | 0.930 | Se 36% |
| 37 | 6.02 to 6.56 | 1.05 | 0.09 | 0.922 | Zn 48% |
| 38 | 6.16 to 6.61 | 1.11 | 0.09 | 0.919 | Zn 47% |
| 39 | 6.38 to 6.82 | 1.14 | 0.08 | 0.913 | Zn 44% |
| 40 | 6.61 to 6.90 | 1.02 | 0.05 | 0.908 | Zn 54% |
| 41 | 6.83 to 7.38 | 1.07 | 0.08 | 0.901 | As 53% |
| 42 | 7.11 to 7.49 | 1.06 | 0.06 | 0.894 | As 51% |
| 43 | 7.23 to 7.66 | 1.05 | 0.04 | 0.888 | As 50% |
| 44 | 7.35 to 7.95 | 0.99 | 0.07 | 0.883 | As 52% |
| 45 | 7.56 to 8.09 | 1.00 | 0.08 | 0.878 | As 52% |

#### Expansion to first order

Warming at a fixed cell builds up a thermal pressure, positive in compression, whose slope with temperature is Σ c·γᵢ/V over the modes, where c is a mode's heat capacity. Letting the cell yield turns that into α = S·Σ c·γ/V. At 300 K, Cv = 2.8672 k per atom and V = 21.154 Å³ per atom, so Cv/V = 1.8713 MPa/K.

| Direction | γ, weighted by heat capacity | Thermal pressure's slope (MPa/K) | α (10⁻⁶/K) |
| --- | --- | --- | --- |
| xx | 1.262 | 2.362 | 30.22 |
| yy | 1.242 | 2.323 | 11.45 |
| zz | 1.193 | 2.233 | 14.07 |
| yz | 0.000 | 0.000 | 0.00 |
| xz | 0.012 | 0.022 | −15.55 |
| xy | 0.000 | 0.000 | 0.00 |

The first three add up to a volume coefficient of 55.7×10⁻⁶/K, and the shears are engineering strains. The tensor's principal values are 10.9, 11.4, 33.4×10⁻⁶/K. Zero-point motion alone swells the static cell by 0.60% in volume. The heat capacity at constant pressure adds T·V·α·C·α, which is 0.0593 k per atom at 300 K.

| T (K) | γ = αBV/Cv | α along a (10⁻⁶/K) | along b | along c | α volume | Volume over the static one (%) | Cp (J/(K mol of atoms)) |
| --- | --- | --- | --- | --- | --- | --- | --- |
| 30 | 0.993 | 6.16 | 0.46 | 3.07 | 7.56 | 0.602 | 4.021 |
| 40 | 1.088 | 10.17 | 1.27 | 5.46 | 13.58 | 0.613 | 6.596 |
| 50 | 1.155 | 13.91 | 2.36 | 7.88 | 19.88 | 0.630 | 9.102 |
| 75 | 1.223 | 20.65 | 5.15 | 12.71 | 32.86 | 0.697 | 14.237 |
| 100 | 1.237 | 24.40 | 7.22 | 15.68 | 41.09 | 0.790 | 17.630 |
| 125 | 1.240 | 26.52 | 8.60 | 17.46 | 46.14 | 0.899 | 19.800 |
| 150 | 1.239 | 27.80 | 9.52 | 18.58 | 49.34 | 1.019 | 21.222 |
| 200 | 1.237 | 29.17 | 10.58 | 19.81 | 52.91 | 1.276 | 22.881 |
| 250 | 1.236 | 29.85 | 11.13 | 20.43 | 54.72 | 1.545 | 23.779 |
| 300 | 1.235 | 30.22 | 11.45 | 20.77 | 55.74 | 1.822 | 24.332 |
| 350 | 1.234 | 30.45 | 11.65 | 20.99 | 56.38 | 2.102 | 24.711 |
| 400 | 1.234 | 30.60 | 11.78 | 21.13 | 56.79 | 2.385 | 24.993 |
| 450 | 1.234 | 30.70 | 11.87 | 21.23 | 57.08 | 2.670 | 25.217 |
| 500 | 1.233 | 30.78 | 11.94 | 21.30 | 57.29 | 2.956 | 25.403 |
| 600 | 1.233 | 30.88 | 12.02 | 21.39 | 57.57 | 3.530 | 25.710 |
| 700 | 1.233 | 30.94 | 12.08 | 21.45 | 57.73 | 4.107 | 25.968 |
| 800 | 1.233 | 30.97 | 12.11 | 21.48 | 57.84 | 4.685 | 26.198 |
| 900 | 1.233 | 31.00 | 12.14 | 21.51 | 57.92 | 5.263 | 26.413 |

Under 30 K the mesh is too coarse for the few modes that count. By 1000 K the strain from warming has passed 1.7% in the mean or 3% in one direction, and a theory of first order gives no value.

#### The quasi-harmonic approximation over volume

At each of these volumes the cell's shape and the atoms were relaxed in the static potential, and the phonons were calculated again. Energies are in meV per atom, the static one being measured from the static minimum.

| Change (%) | Volume (Å³/atom) | Static energy | Static pressure (GPa) | Lowest mode (THz) | Mean (THz) | Phonons' free energy at 0 K | 300 K | 600 K | 900 K | In the fit |
| --- | --- | --- | --- | --- | --- | --- | --- | --- | --- | --- |
| −3.5 | 20.414 | 3.57 | 1.591 | 0.24 | 4.462 | 27.68 | −32.93 | −176.27 | −359.56 | yes |
| −2.0 | 20.731 | 1.13 | 0.874 | 0.23 | 4.378 | 27.16 | −34.44 | −179.20 | −363.92 | yes |
| −1.0 | 20.942 | 0.28 | 0.426 | 0.23 | 4.325 | 26.83 | −35.42 | −181.09 | −366.74 | yes |
| 0.0 | 21.154 | 0.00 | 0.000 | 0.22 | 4.272 | 26.50 | −36.41 | −183.01 | −369.60 | yes |
| 1.0 | 21.366 | 0.27 | −0.404 | 0.22 | 4.220 | 26.18 | −37.41 | −184.94 | −372.47 | yes |
| 2.0 | 21.577 | 1.06 | −0.787 | 0.21 | 4.169 | 25.87 | −38.38 | −186.83 | −375.29 | yes |
| 3.5 | 21.894 | 3.16 | −1.327 | 0.20 | 4.096 | 25.41 | −39.85 | −189.67 | −379.53 | yes |
| 5.0 | 22.212 | 6.28 | −1.826 | 0.20 | 4.022 | 24.95 | −41.34 | −192.57 | −383.86 | yes |
| 7.0 | 22.635 | 11.92 | −2.435 | 0.18 | 3.926 | 24.36 | −43.38 | −196.56 | −389.82 | yes |
| 9.5 | 23.164 | 21.09 | −3.104 | 0.16 | 3.809 | 23.63 | −46.03 | −201.74 | −397.56 | yes |

The static energy is fitted by a third-order Birch–Murnaghan curve, which gives the calculated pressures within 0.01 GPa, and the phonons' free energy by a parabola, which misses it at 300 K by at most 0.046 meV per atom. Their sum F is least at the equilibrium volume. There B = V·∂²F/∂V², α = (∂s/∂V)/B with s the entropy, and Cp = Cv + T·V·B·α².

| T (K) | Volume (Å³/atom) | B (GPa) | α volume (10⁻⁶/K) | The same to first order | Cp (J/(K mol of atoms)) |
| --- | --- | --- | --- | --- | --- |
| 0 | 21.2799 | 40.8 | 0.0 | 0.0 | 0.000 |
| 50 | 21.2875 | 40.6 | 20.3 | 19.9 | 9.201 |
| 75 | 21.3019 | 40.4 | 33.7 | 32.9 | 14.349 |
| 100 | 21.3225 | 40.2 | 42.4 | 41.1 | 17.736 |
| 125 | 21.3466 | 39.9 | 47.9 | 46.1 | 19.897 |
| 150 | 21.3734 | 39.6 | 51.6 | 49.3 | 21.313 |
| 200 | 21.4312 | 39.0 | 56.2 | 52.9 | 22.968 |
| 250 | 21.4930 | 38.4 | 59.1 | 54.7 | 23.871 |
| 300 | 21.5583 | 37.8 | 61.3 | 55.7 | 24.439 |
| 350 | 21.6250 | 37.2 | 63.1 | 56.4 | 24.839 |
| 400 | 21.6945 | 36.6 | 64.8 | 56.8 | 25.149 |
| 450 | 21.7660 | 36.0 | 66.4 | 57.1 | 25.409 |
| 500 | 21.8388 | 35.3 | 68.0 | 57.3 | 25.639 |
| 600 | 21.9915 | 34.1 | 71.3 | 57.6 | 26.057 |
| 700 | 22.1530 | 32.7 | 74.7 | 57.7 | 26.462 |
| 800 | 22.3229 | 31.4 | 78.5 | 57.8 | 26.881 |
| 900 | 22.5037 | 30.1 | 82.6 | 57.9 | 27.335 |
| 1000 | 22.6955 | 28.7 | 87.3 | none | 27.838 |

#### Error bars

The first-order calculation was repeated with a supercell of 135 atoms, a mesh of 12×6×6 and strains of ±1.0%. Its lowest mode is 0.24 THz. At 300 K the two runs give the following.

| Run | α along a (10⁻⁶/K) | along b | along c | α volume | γ = αBV/Cv | Static B (GPa) | Cp (J/(K mol of atoms)) | Entropy (J/(K mol of atoms)) |
| --- | --- | --- | --- | --- | --- | --- | --- | --- |
| Main | 30.22 | 11.45 | 20.77 | 55.74 | 1.24 | 41.46 | 24.33 | 37.79 |
| Repeated | 30.19 | 11.44 | 20.81 | 55.83 | 1.24 | 41.47 | 24.34 | 37.84 |

The fit over volume was repeated without an outer volume.

| Fit | B (GPa) | α volume (10⁻⁶/K) |
| --- | --- | --- |
| All volumes | 37.82 | 61.30 |
| Without the smallest | 37.65 | 61.13 |
| Without the largest | 38.16 | 60.50 |

The potential was tested against r²SCAN+rVV10 in a cell of 30 atoms of ordering S19, at rest and with every atom moved at random by about 0.06 Å along each axis, one way and then the opposite way. The part of the forces that changes sign is harmonic, and the part that keeps its sign is anharmonic.

| Part | DFT's rms force (eV/Å) | The potential's over DFT's, by least squares | Rms miss |
| --- | --- | --- | --- |
| Harmonic | 0.4266 | 1.05 | 6% |
| Anharmonic | 0.0867 | 1.03 | 5% |

Scaling each set of constants to match DFT gives a further row. The expansion goes as the cubic constants over the square of the harmonic ones, γ as their plain ratio, B as the harmonic ones, and the entropy as −1.5R times their logarithm.

| Value | Source | Arithmetic | Change |
| --- | --- | --- | --- |
| Volume expansion, first order (10⁻⁶/K) | supercell, mesh and strain | 55.83 − 55.74 | 0.09 |
| Volume expansion, first order (10⁻⁶/K) | the two theories | 61.30 − 55.74 | 5.56 |
| Volume expansion, first order (10⁻⁶/K) | the potential against DFT | 55.74 × (1.05²/1.03 − 1) | 3.92 |
| Volume expansion, quasi-harmonic over volume (10⁻⁶/K) | the two theories | 55.74 − 61.30 | −5.56 |
| Volume expansion, quasi-harmonic over volume (10⁻⁶/K) | the fit's range | 60.50 − 61.30 | −0.80 |
| Volume expansion, quasi-harmonic over volume (10⁻⁶/K) | the potential against DFT | 61.30 × (1.05²/1.03 − 1) | 4.31 |
| Grüneisen parameter, αBV/Cv | supercell, mesh and strain | 1.24 − 1.24 | 0.00 |
| Grüneisen parameter, αBV/Cv | the two theories | 5.56 × 0.0222, which is BV/Cv in 10⁶ K | 0.12 |
| Grüneisen parameter, αBV/Cv | the potential against DFT | 1.24 × (1.05/1.03 − 1) | 0.02 |
| Cp (J/(K mol of atoms)) | supercell, mesh and strain | 24.34 − 24.33 | 0.01 |
| Cp (J/(K mol of atoms)) | the expansion's bar | 2 × 6.80/55.74 × 0.49, which is Cp − Cv | 0.12 |
| Vibrational entropy (J/(K mol of atoms)) | supercell, mesh and strain | 37.84 − 37.79 | 0.05 |
| Vibrational entropy (J/(K mol of atoms)) | the potential against DFT | 1.5R × ln 1.05 | 0.61 |
| Static bulk modulus (GPa) | supercell, mesh and strain | 41.47 − 41.46 | 0.01 |
| Static bulk modulus (GPa) | the potential against DFT | 41.46 × (1/1.05 − 1) | −1.97 |
| Bulk modulus, quasi-harmonic over volume (GPa) | the fit's range | 38.16 − 37.82 | 0.34 |
| Bulk modulus, quasi-harmonic over volume (GPa) | the potential against DFT | 37.82 × (1/1.05 − 1) | −1.80 |

A value's bar is the root of the sum of the squares of its changes, and at least one in the last place that is printed.

### The polymorph's values

| At 300 K | Value | Error bar | The bar covers | Spread among orderings |
| --- | --- | --- | --- | --- |
| Volume expansion, first order (10⁻⁶/K) | 53.1 | ±5.7 | supercell, mesh and strain; the two theories; the potential against DFT | 2.0 |
| Volume expansion, quasi-harmonic over volume (10⁻⁶/K) | 56.9 | ±5.9 | the two theories; the fit's range; the potential against DFT | 3.2 |
| Grüneisen parameter, αBV/Cv | 1.17 | ±0.09 | supercell, mesh and strain; the two theories; the potential against DFT | 0.05 |
| Cp (J/(K mol of atoms)) | 24.26 | ±0.10 | supercell, mesh and strain; the expansion's bar | 0.05 |
| Vibrational entropy (J/(K mol of atoms)) | 38.02 | ±0.59 | supercell, mesh and strain; the potential against DFT | 0.15 |
| Static bulk modulus (GPa) | 41.1 | ±1.9 | supercell, mesh and strain; the potential against DFT | 0.2 |
| Bulk modulus, quasi-harmonic over volume (GPa) | 38.0 | ±1.8 | the fit's range; the potential against DFT | 0.3 |
| Cp (J/(g K)) | 0.394 | ±0.002 | supercell, mesh and strain; the expansion's bar | 0.001 |
| Debye temperature of the hot limit, from the mean square frequency (K) | 292 | not calculated | nothing | 2 |

The linear expansion of ordering S4 at 300 K, to first order and in 10⁻⁶/K, is:

| Run | Along a | Along b | Along c | Least principal value | Middle | Greatest |
| --- | --- | --- | --- | --- | --- | --- |
| Main | 11.1 | 11.1 | 30.6 | 11.1 | 11.1 | 30.6 |
| Repeated with other settings | 11.2 | 11.2 | 30.3 | 11.2 | 11.2 | 30.3 |

As a test, six supercells were drawn from the harmonic phonons' own distribution of displacements, with zero-point motion. This is the rms force that the harmonic constants miss in them, as a share of the whole, at the first of 100, 300 and 600 K where it passes 40%. A large share need not shift an element's mean frequency much.

| T (K) | All atoms of ordering S4 | Na | Zn | As | Se |
| --- | --- | --- | --- | --- | --- |
| 600 | 47% | 44% | 50% | 35% | 55% |

| T (K) | All atoms of ordering S2 | Na | Zn | As | Se |
| --- | --- | --- | --- | --- | --- |
| 600 | 44% | 37% | 47% | 36% | 51% |

| T (K) | All atoms of ordering F1-1 | Na | Zn | As | Se |
| --- | --- | --- | --- | --- | --- |
| 600 | 49% | 46% | 52% | 34% | 57% |

| T (K) | All atoms of ordering F1-18 | Na | Zn | As | Se |
| --- | --- | --- | --- | --- | --- |
| 600 | 42% | 43% | 43% | 35% | 47% |

| T (K) | All atoms of ordering F1-61 | Na | Zn | As | Se |
| --- | --- | --- | --- | --- | --- |
| 600 | 45% | 42% | 48% | 32% | 55% |

| T (K) | All atoms of ordering S19 | Na | Zn | As | Se |
| --- | --- | --- | --- | --- | --- |
| 600 | 55% | 46% | 58% | 34% | 69% |

Each error bar is the weighted mean of the orderings' own. No bar covers anharmonicity beyond the quasi-harmonic level or the functional's error. The test against DFT enters only as overall ratios of the forces in a fixed cell, and strains nothing, so the potential's error can be far over these bars, most of all in the bulk modulus. In ordering S4 47% of the rms force at 600 K isn't harmonic, so its values at that temperature and above are rough. In ordering S2 44% of the rms force at 600 K isn't harmonic, so its values at that temperature and above are rough. In ordering F1-1 49% of the rms force at 600 K isn't harmonic, so its values at that temperature and above are rough. In ordering F1-18 42% of the rms force at 600 K isn't harmonic, so its values at that temperature and above are rough. In ordering F1-61 45% of the rms force at 600 K isn't harmonic, so its values at that temperature and above are rough. In ordering S19 55% of the rms force at 600 K isn't harmonic, so its values at that temperature and above are rough. No separate long-range electric term is added to the phonons, so the splitting of longitudinal from transverse optical modes is missing at Γ and rough near it. Values above room temperature assume that the phase survives.

## Thermal conductivity of the lattice of polymorph F1

The phonons here are calculated in the learned interatomic potential that was used for the structure search.

Phonons carry heat in two ways. Each mode travels as a particle until it is scattered, which gives κ = Σ c·v·v·τ/V from its heat capacity c, group velocity v and lifetime τ. Where branches lie closer together than their widths, heat also passes between them like a wave. That second part, the coherence, comes from the terms of the Green–Kubo formula that join two different branches at one wave vector, each weighted by a Lorentzian of their difference in frequency with the sum of their widths. It is negligible in simple crystals, but its share grows with temperature, and it can dominate in large or soft cells. Both need the modes' widths, and so the cubic part of the energy.

Polymorph F1 is an ensemble of orderings. The values are for ordering S4 (P-3m1, 10 atoms), ordering S2 (P3m1, 5 atoms), ordering F1-1 (C2/m, 20 atoms), ordering F1-18 (P1, 40 atoms), ordering F1-61 (P1, 40 atoms) and ordering S19 (Cm, 15 atoms), which stand for 60%, 13%, 12%, 8%, 4% and 3% of its weight at 300 K, each for itself and for any uncalculated orderings that are assigned to it. Its values are their averages with those weights, scaled to add up to one, at every temperature, and a spread is their weighted standard deviation. Each is a periodic ordering, so disorder within a crystal isn't included.

### Ordering S4

The structure (10 atoms in the primitive cell) is at rest in the potential, and its harmonic constants come from a supercell of 210 atoms.

#### How anharmonic it is

Six supercells were drawn at each temperature from the harmonic phonons' own distribution of displacements, with zero-point motion and without modes under 0.3 THz. The measure is the rms of the force that the harmonic constants miss, over the rms of the whole force. Perturbation theory is taken here to be rough where that passes 0.4.

| T (K) | All atoms | Na | Zn | As | Se |
| --- | --- | --- | --- | --- | --- |
| 100 | 0.175 | 0.170 | 0.183 | 0.157 | 0.194 |
| 300 | 0.294 | 0.311 | 0.302 | 0.266 | 0.313 |
| 600 | 0.474 | 0.438 | 0.502 | 0.353 | 0.549 |

#### Third-order force constants

Each atom of the primitive cell was moved by ±0.03 Å along each axis, together with each atom within 6.42 Å of it, in a supercell of 120 atoms. That took 18,216 supercells. From the force F on a third atom, Φ = −[F(+,+) − F(+,−) − F(−,+) + F(−,−)]/(4h²), where h is the step. The constants were kept for the 13,390 ordered sets of three atoms, the first in the primitive cell, that all lie within that range of one another. They should not depend on the order of the three, and averaging over the orders changed them by 1.13%. They should also sum to zero over any one atom, since moving the whole crystal costs nothing. The cut-off breaks that rule slightly, and restoring it changed them by 0.99%.

#### Widths

A mode decays into two others, or merges with one, at a rate given by the golden rule, and its width is that rate over 2π. The sum runs over a mesh of 900 wave vectors, of which 100 are distinct, with tetrahedra for the conservation of energy. Natural isotopes add a width that doesn't depend on temperature. Widths here are full widths in THz, and a lifetime is τ = 1/(2π × width). These are the optical modes at Γ. The rule fails for a mode that is wider than its frequency, and overstates the isotopes' width in a flat branch. Modes within 0.005 THz, as those are that symmetry makes equal, share their mean width. No separate long-range electric term is added to the phonons, so the splitting of longitudinal from transverse optical modes is missing at Γ and rough near it.

| Mode | THz | Width at 100 K | 300 K | 600 K | From isotopes | Lifetime at 300 K (ps) |
| --- | --- | --- | --- | --- | --- | --- |
| 4 | 1.14 | 0.0304 | 0.1224 | 0.2521 | 0.0000 | 1.30 |
| 5 | 1.14 | 0.0304 | 0.1224 | 0.2521 | 0.0000 | 1.30 |
| 6 | 1.36 | 0.0023 | 0.0081 | 0.0166 | 0.0002 | 19.2 |
| 7 | 1.36 | 0.0023 | 0.0081 | 0.0166 | 0.0002 | 19.2 |
| 8 | 1.68 | 0.0047 | 0.0171 | 0.0350 | 0.0003 | 9.13 |
| 9 | 1.84 | 0.0067 | 0.0269 | 0.0555 | 0.0004 | 5.83 |
| 10 | 1.84 | 0.0067 | 0.0269 | 0.0555 | 0.0004 | 5.83 |
| 11 | 1.95 | 0.0213 | 0.0780 | 0.1594 | 0.0009 | 2.02 |
| 12 | 2.46 | 0.0315 | 0.1063 | 0.2154 | 0.0006 | 1.49 |
| 13 | 3.60 | 0.0354 | 0.1145 | 0.2309 | 0.0008 | 1.38 |
| 14 | 3.60 | 0.0354 | 0.1145 | 0.2309 | 0.0008 | 1.38 |
| 15 | 4.07 | 0.0638 | 0.2206 | 0.4484 | 0.0002 | 0.721 |
| 16 | 4.07 | 0.0638 | 0.2206 | 0.4484 | 0.0002 | 0.721 |
| 17 | 4.12 | 0.0180 | 0.0559 | 0.1122 | 0.0012 | 2.79 |
| 18 | 4.42 | 0.0495 | 0.1539 | 0.3092 | 0.0160 | 0.937 |
| 19 | 4.42 | 0.0495 | 0.1539 | 0.3092 | 0.0160 | 0.937 |
| 20 | 4.47 | 0.0411 | 0.1216 | 0.2430 | 0.0057 | 1.25 |
| 21 | 4.47 | 0.0411 | 0.1216 | 0.2430 | 0.0057 | 1.25 |
| 22 | 4.73 | 0.0181 | 0.0550 | 0.1102 | 0.0028 | 2.75 |
| 23 | 4.98 | 0.0996 | 0.2814 | 0.5595 | 0.0002 | 0.565 |
| 24 | 6.19 | 0.1667 | 0.4479 | 0.8855 | 0.0037 | 0.352 |
| 25 | 6.84 | 0.0948 | 0.2503 | 0.4937 | 0.0018 | 0.631 |
| 26 | 7.05 | 0.0918 | 0.2398 | 0.4725 | 0.0012 | 0.661 |
| 27 | 7.95 | 0.0360 | 0.0893 | 0.1747 | 0.0238 | 1.41 |
| 28 | 7.95 | 0.0360 | 0.0893 | 0.1747 | 0.0238 | 1.41 |
| 29 | 7.95 | 0.0360 | 0.0893 | 0.1747 | 0.0238 | 1.41 |
| 30 | 7.95 | 0.0360 | 0.0893 | 0.1747 | 0.0238 | 1.41 |

Over the whole mesh at 300 K, with the branches numbered by frequency and the means weighted by heat capacity:

| Branch | Mean THz | Heat capacity (kJ/(m³ K)) | Mean speed (km/s) | Mean width (THz) | Particle conductivity (mW/(m K)) |
| --- | --- | --- | --- | --- | --- |
| 1 | 1.27 | 64.6 | 0.541 | 0.0428 | 164.4 |
| 2 | 1.39 | 64.5 | 0.632 | 0.0427 | 210.2 |
| 3 | 1.68 | 64.4 | 1.036 | 0.0280 | 335.0 |
| 4 | 1.81 | 64.4 | 1.099 | 0.0332 | 200.6 |
| 5 | 1.98 | 64.3 | 1.313 | 0.0366 | 248.1 |
| 6 | 2.13 | 64.2 | 1.061 | 0.0431 | 161.9 |
| 7 | 2.39 | 64.1 | 1.252 | 0.0509 | 192.2 |
| 8 | 2.50 | 64.0 | 1.279 | 0.0614 | 159.5 |
| 9 | 2.77 | 63.8 | 1.001 | 0.0750 | 94.9 |
| 10 | 2.85 | 63.7 | 0.986 | 0.0633 | 89.8 |
| 11 | 3.46 | 63.2 | 0.878 | 0.1287 | 53.2 |
| 12 | 3.76 | 62.9 | 0.993 | 0.1413 | 63.8 |
| 13 | 3.94 | 62.8 | 0.544 | 0.1516 | 15.1 |
| 14 | 4.05 | 62.6 | 0.678 | 0.1546 | 20.8 |
| 15 | 4.23 | 62.4 | 0.512 | 0.1407 | 10.1 |
| 16 | 4.33 | 62.3 | 0.539 | 0.1427 | 18.1 |
| 17 | 4.50 | 62.1 | 0.577 | 0.0986 | 15.0 |
| 18 | 4.58 | 62.0 | 0.376 | 0.1059 | 7.2 |
| 19 | 4.69 | 61.9 | 0.584 | 0.1085 | 15.4 |
| 20 | 4.80 | 61.8 | 0.539 | 0.1397 | 8.7 |
| 21 | 4.99 | 61.5 | 0.633 | 0.1283 | 19.0 |
| 22 | 5.19 | 61.3 | 0.490 | 0.1741 | 9.5 |
| 23 | 5.38 | 61.0 | 0.556 | 0.1948 | 9.8 |
| 24 | 5.62 | 60.7 | 0.770 | 0.2749 | 9.9 |
| 25 | 6.33 | 59.6 | 0.677 | 0.2304 | 7.3 |
| 26 | 6.48 | 59.4 | 0.731 | 0.2185 | 9.1 |
| 27 | 7.53 | 57.5 | 0.924 | 0.1012 | 39.2 |
| 28 | 7.58 | 57.4 | 0.943 | 0.0983 | 42.1 |
| 29 | 8.08 | 56.5 | 0.411 | 0.1314 | 5.1 |
| 30 | 8.15 | 56.4 | 0.522 | 0.1049 | 9.5 |

The heat capacity comes to 1.86 MJ/(m³ K), and the last column to 2.24 W/(m K). The mean mode moves at 0.77 km/s and has a width of 0.11 THz, against a mean spacing between branches of 8.36/30 = 0.28 THz. Weighted by the particle conductivity, the median speed is 1.93 km/s, the median lifetime 5.3 ps and the median mean free path 9.0 nm.

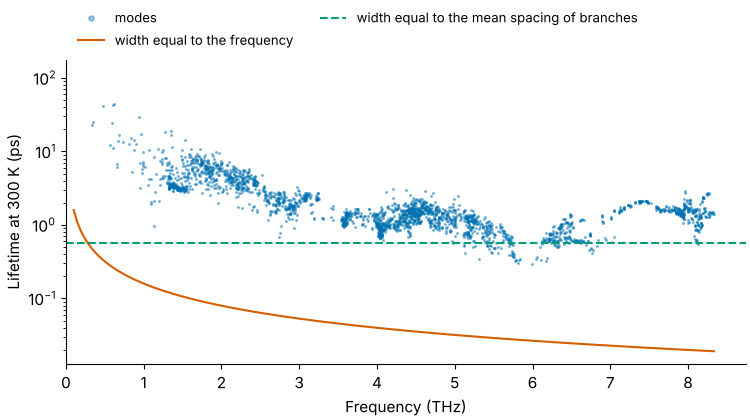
The lifetimes at 300 K of 2,500 modes of ordering S4, picked at random from the mesh's distinct wave vectors. Modes below the dashed line overlap their neighbours, as do some above it where branches crowd. Below the solid line a mode would hardly oscillate, and none of those drawn lies there.

#### The conductivity

Conductivities are in W/(m K). x, y and z are the Cartesian axes in which the conventional cell's unit vectors are a = (1.000, 0.000, 0.000), b = (−0.500, 0.866, 0.000), c = (0.000, 0.000, 1.000).

| T (K) | xx | yy | zz | yz | xz | xy | Mean as particles | Mean between branches | Mean in total | Width ÷ frequency, capped at 100%, mean by heat capacity |
| --- | --- | --- | --- | --- | --- | --- | --- | --- | --- | --- |
| 50 | 22.721 | 22.721 | 7.908 | 0.000 | 0.000 | 0.000 | 17.737 | 0.046 | 17.783 | 0.3% |
| 100 | 9.380 | 9.380 | 2.693 | 0.000 | 0.000 | 0.000 | 7.052 | 0.099 | 7.151 | 0.8% |
| 150 | 6.148 | 6.148 | 1.699 | 0.000 | 0.000 | 0.000 | 4.533 | 0.132 | 4.665 | 1.3% |
| 200 | 4.648 | 4.648 | 1.282 | 0.000 | 0.000 | 0.000 | 3.373 | 0.153 | 3.526 | 1.8% |
| 300 | 3.187 | 3.187 | 0.901 | 0.000 | 0.000 | 0.000 | 2.245 | 0.180 | 2.425 | 2.6% |
| 400 | 2.463 | 2.463 | 0.720 | 0.000 | 0.000 | 0.000 | 1.686 | 0.197 | 1.882 | 3.5% |
| 500 | 2.030 | 2.030 | 0.615 | 0.000 | 0.000 | 0.000 | 1.350 | 0.208 | 1.558 | 4.4% |
| 600 | 1.743 | 1.743 | 0.545 | 0.000 | 0.000 | 0.000 | 1.126 | 0.217 | 1.344 | 5.3% |
| 750 | 1.456 | 1.456 | 0.478 | 0.000 | 0.000 | 0.000 | 0.902 | 0.228 | 1.130 | 6.6% |
| 900 | 1.265 | 1.265 | 0.434 | 0.000 | 0.000 | 0.000 | 0.752 | 0.236 | 0.988 | 8.0% |

At 300 K the principal values are 0.901, 3.19 and 3.19, and the terms between branches give 7% of the mean. From 300 to 600 K the mean goes as T to the power −0.85, where particles with a classical heat capacity would give −1. The value at 50 K hangs on few modes, and is the least sure.

With the heat capacity C, the mean conductivity gives the diffusivity κ/C, which sets how fast a change of temperature spreads, and the effusivity √(κC), which sets how much heat a surface takes up.

| T (K) | κ (W/(m K)) | C (MJ/(m³ K)) | Diffusivity (mm²/s) | Effusivity (W √s/(m² K)) |
| --- | --- | --- | --- | --- |
| 100 | 7.15 | 1.37 | 5.24 | 3130 |
| 300 | 2.42 | 1.86 | 1.31 | 2120 |
| 600 | 1.34 | 1.92 | 0.699 | 1610 |

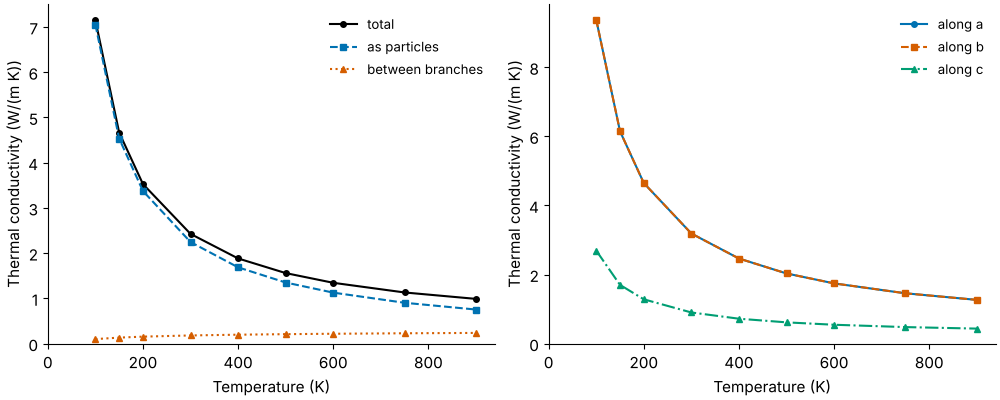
The lattice's thermal conductivity of ordering S4, from the first run (on a mesh, with Lorentzian lines), as the mean over directions with its two parts (left), and in total along the conventional cell's axes (right).

#### Which phonons carry it

| Frequency (THz) | Particle conductivity at 300 K (mW/(m K)) |
| --- | --- |
| 0.00 to 0.42 | 18.3 |
| 0.42 to 0.83 | 224.1 |
| 0.83 to 1.25 | 286.6 |
| 1.25 to 1.67 | 245.6 |
| 1.67 to 2.09 | 475.9 |
| 2.09 to 2.50 | 435.4 |
| 2.50 to 2.92 | 160.5 |
| 2.92 to 3.34 | 85.7 |
| 3.34 to 3.76 | 40.0 |
| 3.76 to 4.17 | 42.2 |
| 4.17 to 4.59 | 42.4 |
| 4.59 to 5.01 | 41.5 |
| 5.01 to 5.43 | 24.0 |
| 5.43 to 5.84 | 9.8 |
| 5.84 to 6.26 | 2.4 |
| 6.26 to 6.68 | 13.2 |
| 6.68 to 7.10 | 7.0 |
| 7.10 to 7.51 | 49.3 |
| 7.51 to 7.93 | 26.3 |
| 7.93 to 8.35 | 14.4 |

| Mean free path up to (nm) | Share of the particle conductivity |
| --- | --- |
| 0.48 | 0.7% |
| 0.96 | 3.4% |
| 1.9 | 8.2% |
| 3.9 | 19.9% |
| 7.7 | 42.7% |
| 15 | 72.5% |
| 31 | 84.9% |
| 62 | 88.7% |
| 124 | 93.5% |

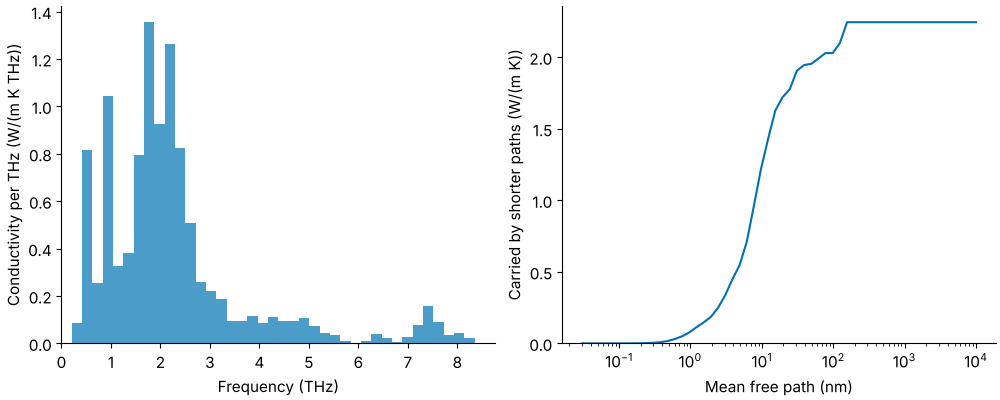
Which phonons of ordering S4 carry the particle part of the conductivity at 300 K, by frequency (left) and accumulated over mean free path (right). Half of it comes from under 1.9 THz, and half from paths shorter than 9.0 nm.

Walls a distance L apart add a rate of about v/L to each mode. This is the mean conductivity with them, taking the terms between branches as unchanged, beside that of an isotopically pure crystal.

| T (K) | Large crystal | L = 10 nm | L = 30 nm | L = 100 nm | L = 1,000 nm | No isotopes |
| --- | --- | --- | --- | --- | --- | --- |
| 100 | 7.15 | 1.83 | 3.19 | 4.77 | 6.62 | 7.52 |
| 300 | 2.42 | 1.32 | 1.76 | 2.11 | 2.38 | 2.46 |
| 600 | 1.34 | 0.942 | 1.13 | 1.25 | 1.33 | 1.35 |

#### Convergence

At 300 K, as means over directions in W/(m K):

| Run | Wave vectors | Range of the constants (Å) | As particles | Between branches | Total |
| --- | --- | --- | --- | --- | --- |
| Main | 900 | 6.42 | 2.245 | 0.180 | 2.425 |
| Coarser mesh | 363 | 6.42 | 2.208 | 0.169 | 2.377 |
| Coarser mesh and shorter range | 363 | 5.26 | 2.269 | 0.168 | 2.437 |

The bar below also uses the test against r²SCAN+rVV10 that was made for the thermal expansion, in which the potential's harmonic forces were 1.05 times DFT's, and its anharmonic ones 1.02 times.

The runs' differences give an error bar on the mean at 300 K. Where the finer mesh gives more, what a mesh misses is taken to go as its spacing. The particle part goes as the harmonic constants to the power 3.5, over the square of the cubic ones, and the coherence roughly as the root of the harmonic ones. Scaling each set to match DFT's forces gives the last two rows.

| Source | Arithmetic | Change (W/(m K)) |
| --- | --- | --- |
| Mesh, carried on to an endless one | (2.425 − 2.377)/(∛(900/363) − 1) | 0.136 |
| Range of the constants | 2.437 − 2.377 | 0.060 |
| The potential against DFT, in the particle part | 2.245 × (1.02²/1.05^3.5 − 1) | −0.276 |
| The potential against DFT, in the coherence | 0.180 × (1/√1.05 − 1) | −0.004 |

The root of the sum of their squares is 0.314 W/(m K).

A finite mesh misses the longest sound waves, and relaxation times treat collisions that keep the crystal momentum as if they resisted the flow. Both tend to make the value too low, and leaving out four-phonon scattering and defects makes it too high.

### Ordering S2

The structure (5 atoms in the primitive cell) is at rest in the potential, and its harmonic constants come from a supercell of 250 atoms.

#### How anharmonic it is

Six supercells were drawn at each temperature from the harmonic phonons' own distribution of displacements, with zero-point motion and without modes under 0.3 THz. The measure is the rms of the force that the harmonic constants miss, over the rms of the whole force. Perturbation theory is taken here to be rough where that passes 0.4.

| T (K) | All atoms | Na | Zn | As | Se |
| --- | --- | --- | --- | --- | --- |
| 100 | 0.180 | 0.187 | 0.188 | 0.161 | 0.197 |
| 300 | 0.289 | 0.306 | 0.303 | 0.255 | 0.313 |
| 600 | 0.438 | 0.375 | 0.465 | 0.356 | 0.507 |

#### Third-order force constants

Each atom of the primitive cell was moved by ±0.03 Å along each axis, together with each atom within 6.19 Å of it, in a supercell of 120 atoms. That took 7,812 supercells. From the force F on a third atom, Φ = −[F(+,+) − F(+,−) − F(−,+) + F(−,−)]/(4h²), where h is the step. The constants were kept for the 4,745 ordered sets of three atoms, the first in the primitive cell, that all lie within that range of one another. They should not depend on the order of the three, and averaging over the orders changed them by 0.98%. They should also sum to zero over any one atom, since moving the whole crystal costs nothing. The cut-off breaks that rule slightly, and restoring it changed them by 1.44%.

#### Widths

A mode decays into two others, or merges with one, at a rate given by the golden rule, and its width is that rate over 2π. The sum runs over a mesh of 2916 wave vectors, of which 293 are distinct, with tetrahedra for the conservation of energy. Natural isotopes add a width that doesn't depend on temperature. Widths here are full widths in THz, and a lifetime is τ = 1/(2π × width). These are the optical modes at Γ. The rule fails for a mode that is wider than its frequency, and overstates the isotopes' width in a flat branch. Modes within 0.005 THz, as those are that symmetry makes equal, share their mean width. No separate long-range electric term is added to the phonons, so the splitting of longitudinal from transverse optical modes is missing at Γ and rough near it.

| Mode | THz | Width at 100 K | 300 K | 600 K | From isotopes | Lifetime at 300 K (ps) |
| --- | --- | --- | --- | --- | --- | --- |
| 4 | 1.84 | 0.0092 | 0.0366 | 0.0755 | 0.0005 | 4.29 |
| 5 | 1.84 | 0.0092 | 0.0366 | 0.0755 | 0.0005 | 4.29 |
| 6 | 2.08 | 0.0282 | 0.0993 | 0.2018 | 0.0005 | 1.60 |
| 7 | 3.78 | 0.0576 | 0.1871 | 0.3774 | 0.0006 | 0.848 |
| 8 | 3.78 | 0.0576 | 0.1871 | 0.3774 | 0.0006 | 0.848 |
| 9 | 4.47 | 0.0406 | 0.1198 | 0.2394 | 0.0182 | 1.15 |
| 10 | 4.47 | 0.0406 | 0.1198 | 0.2394 | 0.0182 | 1.15 |
| 11 | 4.48 | 0.0288 | 0.0830 | 0.1653 | 0.0068 | 1.77 |
| 12 | 5.27 | 0.1025 | 0.2851 | 0.5658 | 0.0000 | 0.558 |
| 13 | 6.67 | 0.0785 | 0.2085 | 0.4117 | 0.0049 | 0.746 |
| 14 | 7.97 | 0.0432 | 0.1066 | 0.2086 | 0.0161 | 1.30 |
| 15 | 7.97 | 0.0432 | 0.1066 | 0.2086 | 0.0161 | 1.30 |

Over the whole mesh at 300 K, with the branches numbered by frequency and the means weighted by heat capacity:

| Branch | Mean THz | Heat capacity (kJ/(m³ K)) | Mean speed (km/s) | Mean width (THz) | Particle conductivity (mW/(m K)) |
| --- | --- | --- | --- | --- | --- |
| 1 | 1.35 | 129.1 | 0.673 | 0.0461 | 229.1 |
| 2 | 1.75 | 128.8 | 1.189 | 0.0290 | 629.8 |
| 3 | 2.06 | 128.4 | 1.275 | 0.0427 | 607.3 |
| 4 | 2.47 | 128.0 | 1.320 | 0.0547 | 361.0 |
| 5 | 2.82 | 127.5 | 1.000 | 0.0622 | 182.1 |
| 6 | 3.61 | 126.1 | 0.914 | 0.1493 | 116.5 |
| 7 | 4.02 | 125.3 | 0.611 | 0.1539 | 23.9 |
| 8 | 4.26 | 124.8 | 0.690 | 0.1209 | 55.5 |
| 9 | 4.55 | 124.1 | 0.495 | 0.0948 | 23.6 |
| 10 | 4.75 | 123.6 | 0.651 | 0.1099 | 42.0 |
| 11 | 5.11 | 122.7 | 0.496 | 0.1880 | 18.6 |
| 12 | 5.50 | 121.6 | 0.675 | 0.2127 | 17.5 |
| 13 | 6.41 | 118.9 | 0.811 | 0.2183 | 21.6 |
| 14 | 7.57 | 114.9 | 0.907 | 0.1087 | 71.0 |
| 15 | 8.14 | 112.8 | 0.533 | 0.1125 | 19.0 |

The heat capacity comes to 1.86 MJ/(m³ K), and the last column to 2.42 W/(m K). The mean mode moves at 0.82 km/s and has a width of 0.11 THz, against a mean spacing between branches of 8.40/15 = 0.56 THz. Weighted by the particle conductivity, the median speed is 1.85 km/s, the median lifetime 5.5 ps and the median mean free path 9.5 nm.

#### The conductivity

Conductivities are in W/(m K). x, y and z are the Cartesian axes in which the conventional cell's unit vectors are a = (1.000, 0.000, 0.000), b = (−0.500, 0.866, 0.000), c = (0.000, 0.000, 1.000).

| T (K) | xx | yy | zz | yz | xz | xy | Mean as particles | Mean between branches | Mean in total | Width ÷ frequency, capped at 100%, mean by heat capacity |
| --- | --- | --- | --- | --- | --- | --- | --- | --- | --- | --- |
| 50 | 24.419 | 24.419 | 10.760 | 0.000 | 0.000 | 0.000 | 19.853 | 0.013 | 19.866 | 0.3% |
| 100 | 9.757 | 9.757 | 3.604 | 0.000 | 0.000 | 0.000 | 7.657 | 0.049 | 7.706 | 0.8% |
| 150 | 6.347 | 6.347 | 2.235 | 0.000 | 0.000 | 0.000 | 4.898 | 0.078 | 4.976 | 1.3% |
| 200 | 4.779 | 4.779 | 1.654 | 0.000 | 0.000 | 0.000 | 3.639 | 0.099 | 3.737 | 1.7% |
| 300 | 3.261 | 3.261 | 1.120 | 0.000 | 0.000 | 0.000 | 2.419 | 0.129 | 2.548 | 2.6% |
| 400 | 2.514 | 2.514 | 0.869 | 0.000 | 0.000 | 0.000 | 1.815 | 0.150 | 1.966 | 3.5% |
| 500 | 2.069 | 2.069 | 0.723 | 0.000 | 0.000 | 0.000 | 1.454 | 0.166 | 1.620 | 4.4% |
| 600 | 1.773 | 1.773 | 0.629 | 0.000 | 0.000 | 0.000 | 1.213 | 0.179 | 1.392 | 5.2% |
| 750 | 1.479 | 1.479 | 0.537 | 0.000 | 0.000 | 0.000 | 0.971 | 0.194 | 1.165 | 6.6% |
| 900 | 1.283 | 1.283 | 0.478 | 0.000 | 0.000 | 0.000 | 0.810 | 0.205 | 1.015 | 7.9% |

At 300 K the principal values are 1.12, 3.26 and 3.26, and the terms between branches give 5% of the mean. From 300 to 600 K the mean goes as T to the power −0.87, where particles with a classical heat capacity would give −1. The value at 50 K hangs on few modes, and is the least sure.

With the heat capacity C, the mean conductivity gives the diffusivity κ/C, which sets how fast a change of temperature spreads, and the effusivity √(κC), which sets how much heat a surface takes up.

| T (K) | κ (W/(m K)) | C (MJ/(m³ K)) | Diffusivity (mm²/s) | Effusivity (W √s/(m² K)) |
| --- | --- | --- | --- | --- |
| 100 | 7.71 | 1.36 | 5.65 | 3240 |
| 300 | 2.55 | 1.86 | 1.37 | 2170 |
| 600 | 1.39 | 1.92 | 0.724 | 1640 |

#### Which phonons carry it

| Frequency (THz) | Particle conductivity at 300 K (mW/(m K)) |
| --- | --- |
| 0.00 to 0.42 | 63.4 |
| 0.42 to 0.84 | 278.9 |
| 0.84 to 1.25 | 275.1 |
| 1.25 to 1.67 | 294.3 |
| 1.67 to 2.09 | 536.7 |
| 2.09 to 2.51 | 346.6 |
| 2.51 to 2.93 | 205.7 |
| 2.93 to 3.35 | 93.6 |
| 3.35 to 3.76 | 28.8 |
| 3.76 to 4.18 | 45.1 |
| 4.18 to 4.60 | 52.5 |
| 4.60 to 5.02 | 58.0 |
| 5.02 to 5.44 | 16.2 |
| 5.44 to 5.86 | 11.3 |
| 5.86 to 6.27 | 3.5 |
| 6.27 to 6.69 | 16.5 |
| 6.69 to 7.11 | 12.6 |
| 7.11 to 7.53 | 39.7 |
| 7.53 to 7.95 | 21.6 |
| 7.95 to 8.37 | 18.5 |

| Mean free path up to (nm) | Share of the particle conductivity |
| --- | --- |
| 0.48 | 0.7% |
| 0.96 | 3.5% |
| 1.9 | 8.3% |
| 3.9 | 19.7% |
| 7.7 | 41.2% |
| 15 | 70.0% |
| 31 | 82.0% |
| 62 | 88.2% |
| 124 | 93.8% |

Walls a distance L apart add a rate of about v/L to each mode. This is the mean conductivity with them, taking the terms between branches as unchanged, beside that of an isotopically pure crystal.

| T (K) | Large crystal | L = 10 nm | L = 30 nm | L = 100 nm | L = 1,000 nm | No isotopes |
| --- | --- | --- | --- | --- | --- | --- |
| 100 | 7.71 | 1.89 | 3.33 | 5.01 | 7.07 | 8.11 |
| 300 | 2.55 | 1.33 | 1.81 | 2.19 | 2.49 | 2.59 |
| 600 | 1.39 | 0.948 | 1.15 | 1.28 | 1.38 | 1.40 |

#### Convergence

At 300 K, as means over directions in W/(m K):

| Run | Wave vectors | Range of the constants (Å) | As particles | Between branches | Total |
| --- | --- | --- | --- | --- | --- |
| Main | 2916 | 6.19 | 2.419 | 0.129 | 2.548 |
| Coarser mesh | 1014 | 6.19 | 2.253 | 0.127 | 2.380 |
| Coarser mesh and shorter range | 1014 | 5.07 | 2.243 | 0.127 | 2.371 |

The bar below also uses the test against r²SCAN+rVV10 that was made for the thermal expansion, in which the potential's harmonic forces were 1.04 times DFT's, and its anharmonic ones 1.04 times.

The runs' differences give an error bar on the mean at 300 K. Where the finer mesh gives more, what a mesh misses is taken to go as its spacing. The particle part goes as the harmonic constants to the power 3.5, over the square of the cubic ones, and the coherence roughly as the root of the harmonic ones. Scaling each set to match DFT's forces gives the last two rows.

| Source | Arithmetic | Change (W/(m K)) |
| --- | --- | --- |
| Mesh, carried on to an endless one | (2.548 − 2.380)/(∛(2916/1014) − 1) | 0.398 |
| Range of the constants | 2.371 − 2.380 | −0.009 |
| The potential against DFT, in the particle part | 2.419 × (1.04²/1.04^3.5 − 1) | −0.138 |
| The potential against DFT, in the coherence | 0.129 × (1/√1.04 − 1) | −0.003 |

The root of the sum of their squares is 0.421 W/(m K).

A finite mesh misses the longest sound waves, and relaxation times treat collisions that keep the crystal momentum as if they resisted the flow. Both tend to make the value too low, and leaving out four-phonon scattering and defects makes it too high.

### Ordering F1-1

The structure (20 atoms in the primitive cell) is at rest in the potential, and its harmonic constants come from a supercell of 260 atoms.

#### How anharmonic it is

Six supercells were drawn at each temperature from the harmonic phonons' own distribution of displacements, with zero-point motion and without modes under 0.3 THz. The measure is the rms of the force that the harmonic constants miss, over the rms of the whole force. Perturbation theory is taken here to be rough where that passes 0.4.

| T (K) | All atoms | Na | Zn | As | Se |
| --- | --- | --- | --- | --- | --- |
| 100 | 0.180 | 0.187 | 0.193 | 0.157 | 0.190 |
| 300 | 0.290 | 0.279 | 0.317 | 0.218 | 0.333 |
| 600 | 0.492 | 0.459 | 0.522 | 0.345 | 0.572 |

#### Third-order force constants

Each atom of the primitive cell was moved by ±0.03 Å along each axis, together with each atom within 6.19 Å of it, in a supercell of 140 atoms. That took 31,248 supercells. From the force F on a third atom, Φ = −[F(+,+) − F(+,−) − F(−,+) + F(−,−)]/(4h²), where h is the step. The constants were kept for the 18,212 ordered sets of three atoms, the first in the primitive cell, that all lie within that range of one another. They should not depend on the order of the three, and averaging over the orders changed them by 0.96%. They should also sum to zero over any one atom, since moving the whole crystal costs nothing. The cut-off breaks that rule slightly, and restoring it changed them by 1.46%.

#### Widths

A mode decays into two others, or merges with one, at a rate given by the golden rule, and its width is that rate over 2π. The sum runs over a mesh of 288 wave vectors, of which 91 are distinct, with tetrahedra for the conservation of energy. Natural isotopes add a width that doesn't depend on temperature. Widths here are full widths in THz, and a lifetime is τ = 1/(2π × width). These are the optical modes at Γ. The rule fails for a mode that is wider than its frequency, and overstates the isotopes' width in a flat branch. No separate long-range electric term is added to the phonons, so the splitting of longitudinal from transverse optical modes is missing at Γ and rough near it.

| Mode | THz | Width at 100 K | 300 K | 600 K | From isotopes | Lifetime at 300 K (ps) |
| --- | --- | --- | --- | --- | --- | --- |
| 4 | 1.36 | 0.0038 | 0.0147 | 0.0302 | 0.0006 | 10.4 |
| 5 | 1.38 | 0.0047 | 0.0181 | 0.0372 | 0.0006 | 8.51 |
| 6 | 1.46 | 0.0018 | 0.0072 | 0.0149 | 0.0002 | 21.4 |
| 7 | 1.52 | 0.0028 | 0.0105 | 0.0215 | 0.0002 | 14.8 |
| 8 | 1.66 | 0.0045 | 0.0177 | 0.0365 | 0.0003 | 8.82 |
| 9 | 1.68 | 0.0168 | 0.0602 | 0.1227 | 0.0012 | 2.59 |
| 10 | 1.86 | 0.0142 | 0.0524 | 0.1071 | 0.0009 | 2.98 |
| 11 | 1.87 | 0.0075 | 0.0289 | 0.0594 | 0.0005 | 5.41 |
| 12 | 1.88 | 0.0074 | 0.0292 | 0.0600 | 0.0004 | 5.37 |
| 13 | 2.10 | 0.0130 | 0.0470 | 0.0958 | 0.0007 | 3.34 |
| 14 | 2.23 | 0.0299 | 0.1067 | 0.2171 | 0.0014 | 1.47 |
| 15 | 2.39 | 0.0094 | 0.0339 | 0.0692 | 0.0008 | 4.58 |
| 16 | 2.41 | 0.0096 | 0.0346 | 0.0706 | 0.0009 | 4.48 |
| 17 | 2.59 | 0.0309 | 0.1073 | 0.2180 | 0.0011 | 1.47 |
| 18 | 2.61 | 0.0082 | 0.0297 | 0.0607 | 0.0010 | 5.18 |
| 19 | 2.70 | 0.0169 | 0.0576 | 0.1167 | 0.0012 | 2.71 |
| 20 | 2.82 | 0.0314 | 0.1059 | 0.2146 | 0.0013 | 1.48 |
| 21 | 3.03 | 0.0155 | 0.0543 | 0.1103 | 0.0014 | 2.86 |
| 22 | 3.51 | 0.0528 | 0.1625 | 0.3263 | 0.0003 | 0.978 |
| 23 | 3.72 | 0.0526 | 0.1710 | 0.3451 | 0.0001 | 0.930 |
| 24 | 3.72 | 0.0452 | 0.1488 | 0.3007 | 0.0001 | 1.07 |
| 25 | 3.74 | 0.0524 | 0.1723 | 0.3481 | 0.0002 | 0.923 |
| 26 | 3.76 | 0.0477 | 0.1570 | 0.3174 | 0.0007 | 1.01 |
| 27 | 3.77 | 0.1023 | 0.3062 | 0.6128 | 0.0012 | 0.518 |
| 28 | 3.78 | 0.0509 | 0.1699 | 0.3438 | 0.0003 | 0.935 |
| 29 | 3.95 | 0.0725 | 0.2244 | 0.4508 | 0.0003 | 0.708 |
| 30 | 4.12 | 0.0435 | 0.1405 | 0.2835 | 0.0002 | 1.13 |
| 31 | 4.12 | 0.0366 | 0.1204 | 0.2435 | 0.0027 | 1.29 |
| 32 | 4.22 | 0.0425 | 0.1281 | 0.2566 | 0.0019 | 1.22 |
| 33 | 4.44 | 0.0416 | 0.1254 | 0.2511 | 0.0050 | 1.22 |
| 34 | 4.50 | 0.0327 | 0.1016 | 0.2040 | 0.0110 | 1.41 |
| 35 | 4.56 | 0.0516 | 0.1723 | 0.3486 | 0.0072 | 0.887 |
| 36 | 4.58 | 0.0356 | 0.1082 | 0.2168 | 0.0022 | 1.44 |
| 37 | 4.65 | 0.0415 | 0.1247 | 0.2496 | 0.0011 | 1.27 |
| 38 | 4.78 | 0.0363 | 0.1096 | 0.2195 | 0.0283 | 1.15 |
| 39 | 4.80 | 0.0426 | 0.1301 | 0.2610 | 0.0178 | 1.08 |
| 40 | 4.85 | 0.0370 | 0.1071 | 0.2136 | 0.0018 | 1.46 |
| 41 | 4.90 | 0.0514 | 0.1496 | 0.2985 | 0.0016 | 1.05 |
| 42 | 5.06 | 0.0594 | 0.1759 | 0.3518 | 0.0028 | 0.890 |
| 43 | 5.36 | 0.0985 | 0.2775 | 0.5517 | 0.0004 | 0.573 |
| 44 | 5.39 | 0.0717 | 0.2023 | 0.4023 | 0.0005 | 0.785 |
| 45 | 5.63 | 0.0382 | 0.1082 | 0.2152 | 0.0134 | 1.31 |
| 46 | 5.65 | 0.0474 | 0.1358 | 0.2705 | 0.0173 | 1.04 |
| 47 | 5.99 | 0.0488 | 0.1392 | 0.2772 | 0.0092 | 1.07 |
| 48 | 6.13 | 0.0695 | 0.1874 | 0.3707 | 0.0108 | 0.803 |
| 49 | 6.27 | 0.0528 | 0.1434 | 0.2839 | 0.0051 | 1.07 |
| 50 | 6.31 | 0.0516 | 0.1382 | 0.2731 | 0.0044 | 1.12 |
| 51 | 6.52 | 0.0391 | 0.1039 | 0.2053 | 0.0134 | 1.36 |
| 52 | 6.62 | 0.0737 | 0.1950 | 0.3849 | 0.0056 | 0.793 |
| 53 | 7.11 | 0.0619 | 0.1597 | 0.3142 | 0.0068 | 0.956 |
| 54 | 7.13 | 0.0567 | 0.1469 | 0.2891 | 0.0037 | 1.06 |
| 55 | 7.31 | 0.0641 | 0.1649 | 0.3242 | 0.0076 | 0.923 |
| 56 | 7.42 | 0.0286 | 0.0724 | 0.1421 | 0.0083 | 1.97 |
| 57 | 7.47 | 0.0312 | 0.0787 | 0.1544 | 0.0073 | 1.85 |
| 58 | 7.51 | 0.0612 | 0.1556 | 0.3055 | 0.0092 | 0.966 |
| 59 | 7.68 | 0.0558 | 0.1402 | 0.2750 | 0.0134 | 1.04 |
| 60 | 7.68 | 0.0848 | 0.2129 | 0.4174 | 0.0137 | 0.702 |

Over the whole mesh at 300 K, with the branches numbered by frequency and the means weighted by heat capacity:

| Branch | Mean THz | Heat capacity (kJ/(m³ K)) | Mean speed (km/s) | Mean width (THz) | Particle conductivity (mW/(m K)) |
| --- | --- | --- | --- | --- | --- |
| 1 | 1.19 | 32.4 | 0.969 | 0.0551 | 132.7 |
| 2 | 1.31 | 32.4 | 0.955 | 0.0428 | 270.3 |
| 3 | 1.45 | 32.4 | 0.815 | 0.0420 | 216.6 |
| 4 | 1.57 | 32.4 | 0.806 | 0.0364 | 110.3 |
| 5 | 1.66 | 32.4 | 0.672 | 0.0453 | 42.1 |
| 6 | 1.74 | 32.4 | 0.708 | 0.0497 | 31.8 |
| 7 | 1.84 | 32.4 | 0.714 | 0.0511 | 47.1 |
| 8 | 1.94 | 32.4 | 0.740 | 0.0530 | 43.3 |
| 9 | 2.02 | 32.3 | 0.869 | 0.0451 | 51.3 |
| 10 | 2.11 | 32.3 | 0.762 | 0.0444 | 33.2 |
| 11 | 2.21 | 32.3 | 0.761 | 0.0444 | 34.3 |
| 12 | 2.29 | 32.3 | 0.609 | 0.0472 | 22.0 |
| 13 | 2.36 | 32.2 | 0.677 | 0.0445 | 26.6 |
| 14 | 2.44 | 32.2 | 0.685 | 0.0513 | 22.3 |
| 15 | 2.54 | 32.2 | 0.771 | 0.0464 | 30.7 |
| 16 | 2.63 | 32.1 | 0.732 | 0.0475 | 29.3 |
| 17 | 2.74 | 32.1 | 0.700 | 0.0447 | 25.7 |
| 18 | 2.82 | 32.1 | 0.625 | 0.0496 | 19.1 |
| 19 | 2.92 | 32.0 | 0.703 | 0.0580 | 21.0 |
| 20 | 3.11 | 31.9 | 0.691 | 0.0720 | 14.9 |
| 21 | 3.33 | 31.8 | 0.757 | 0.1362 | 12.1 |
| 22 | 3.53 | 31.8 | 0.633 | 0.2302 | 3.7 |
| 23 | 3.71 | 31.7 | 0.373 | 0.1471 | 2.2 |
| 24 | 3.78 | 31.6 | 0.276 | 0.1329 | 1.3 |
| 25 | 3.84 | 31.6 | 0.292 | 0.1323 | 1.3 |
| 26 | 3.91 | 31.6 | 0.337 | 0.1460 | 2.0 |
| 27 | 3.98 | 31.5 | 0.437 | 0.1373 | 3.1 |
| 28 | 4.03 | 31.5 | 0.458 | 0.1431 | 3.3 |
| 29 | 4.10 | 31.5 | 0.444 | 0.1412 | 3.5 |
| 30 | 4.20 | 31.4 | 0.445 | 0.1334 | 3.4 |
| 31 | 4.29 | 31.4 | 0.399 | 0.1246 | 3.5 |
| 32 | 4.36 | 31.3 | 0.363 | 0.1262 | 2.9 |
| 33 | 4.49 | 31.2 | 0.470 | 0.1156 | 5.0 |
| 34 | 4.57 | 31.2 | 0.461 | 0.1074 | 4.9 |
| 35 | 4.65 | 31.1 | 0.434 | 0.1169 | 4.0 |
| 36 | 4.73 | 31.1 | 0.435 | 0.1212 | 3.6 |
| 37 | 4.82 | 31.0 | 0.390 | 0.1278 | 2.5 |
| 38 | 4.89 | 31.0 | 0.315 | 0.1217 | 1.9 |
| 39 | 4.98 | 30.9 | 0.411 | 0.1353 | 2.7 |
| 40 | 5.06 | 30.9 | 0.433 | 0.1471 | 3.4 |
| 41 | 5.13 | 30.8 | 0.341 | 0.1703 | 1.5 |
| 42 | 5.24 | 30.8 | 0.384 | 0.1773 | 2.3 |
| 43 | 5.33 | 30.7 | 0.428 | 0.1751 | 2.3 |
| 44 | 5.46 | 30.6 | 0.449 | 0.1743 | 2.4 |
| 45 | 5.63 | 30.5 | 0.311 | 0.1700 | 1.2 |
| 46 | 5.71 | 30.4 | 0.326 | 0.1714 | 1.2 |
| 47 | 5.87 | 30.3 | 0.381 | 0.1614 | 1.8 |
| 48 | 5.97 | 30.2 | 0.485 | 0.1643 | 3.0 |
| 49 | 6.19 | 30.1 | 0.417 | 0.2086 | 2.0 |
| 50 | 6.29 | 30.0 | 0.409 | 0.1892 | 1.9 |
| 51 | 6.49 | 29.8 | 0.375 | 0.1758 | 1.7 |
| 52 | 6.60 | 29.7 | 0.396 | 0.1655 | 2.1 |
| 53 | 6.81 | 29.6 | 0.617 | 0.1442 | 5.3 |
| 54 | 6.91 | 29.5 | 0.625 | 0.1409 | 5.2 |
| 55 | 7.14 | 29.3 | 0.558 | 0.1284 | 4.4 |
| 56 | 7.25 | 29.2 | 0.361 | 0.1212 | 1.9 |
| 57 | 7.50 | 29.0 | 0.407 | 0.1136 | 3.1 |
| 58 | 7.63 | 28.9 | 0.678 | 0.1279 | 7.2 |
| 59 | 7.75 | 28.7 | 0.665 | 0.1393 | 6.5 |
| 60 | 7.81 | 28.7 | 0.790 | 0.1593 | 7.8 |

The heat capacity comes to 1.87 MJ/(m³ K), and the last column to 1.36 W/(m K). The mean mode moves at 0.55 km/s and has a width of 0.11 THz, against a mean spacing between branches of 8.11/60 = 0.14 THz. Weighted by the particle conductivity, the median speed is 1.83 km/s, the median lifetime 6.7 ps and the median mean free path 12 nm.

#### The conductivity

Conductivities are in W/(m K). x, y and z are the Cartesian axes in which the conventional cell's unit vectors are a = (1.000, 0.000, 0.000), b = (0.000, 1.000, 0.000), c = (−0.438, 0.000, 0.899).

| T (K) | xx | yy | zz | yz | xz | xy | Mean as particles | Mean between branches | Mean in total | Width ÷ frequency, capped at 100%, mean by heat capacity |
| --- | --- | --- | --- | --- | --- | --- | --- | --- | --- | --- |
| 50 | 7.678 | 20.488 | 12.396 | 0.000 | −3.194 | 0.000 | 13.469 | 0.051 | 13.521 | 0.3% |
| 100 | 2.572 | 7.376 | 4.250 | 0.000 | −1.120 | 0.000 | 4.584 | 0.148 | 4.733 | 0.8% |
| 150 | 1.636 | 4.729 | 2.728 | 0.000 | −0.714 | 0.000 | 2.828 | 0.203 | 3.031 | 1.3% |
| 200 | 1.246 | 3.577 | 2.092 | 0.000 | −0.543 | 0.000 | 2.070 | 0.235 | 2.305 | 1.8% |
| 300 | 0.892 | 2.487 | 1.509 | 0.000 | −0.385 | 0.000 | 1.360 | 0.270 | 1.629 | 2.7% |
| 400 | 0.725 | 1.953 | 1.230 | 0.000 | −0.309 | 0.000 | 1.016 | 0.287 | 1.303 | 3.6% |
| 500 | 0.627 | 1.634 | 1.063 | 0.000 | −0.263 | 0.000 | 0.812 | 0.296 | 1.108 | 4.4% |
| 600 | 0.563 | 1.420 | 0.952 | 0.000 | −0.232 | 0.000 | 0.676 | 0.302 | 0.978 | 5.3% |
| 750 | 0.499 | 1.206 | 0.838 | 0.000 | −0.200 | 0.000 | 0.541 | 0.307 | 0.848 | 6.7% |
| 900 | 0.458 | 1.062 | 0.760 | 0.000 | −0.178 | 0.000 | 0.451 | 0.309 | 0.760 | 8.0% |

At 300 K the principal values are 0.707, 1.69 and 2.49, and the terms between branches give 17% of the mean. From 300 to 600 K the mean goes as T to the power −0.74, where particles with a classical heat capacity would give −1. The value at 50 K hangs on few modes, and is the least sure.

With the heat capacity C, the mean conductivity gives the diffusivity κ/C, which sets how fast a change of temperature spreads, and the effusivity √(κC), which sets how much heat a surface takes up.

| T (K) | κ (W/(m K)) | C (MJ/(m³ K)) | Diffusivity (mm²/s) | Effusivity (W √s/(m² K)) |
| --- | --- | --- | --- | --- |
| 100 | 4.73 | 1.37 | 3.45 | 2550 |
| 300 | 1.63 | 1.87 | 0.872 | 1750 |
| 600 | 0.978 | 1.93 | 0.506 | 1380 |

#### Which phonons carry it

| Frequency (THz) | Particle conductivity at 300 K (mW/(m K)) |
| --- | --- |
| 0.00 to 0.40 | 7.1 |
| 0.40 to 0.81 | 219.0 |
| 0.81 to 1.21 | 312.9 |
| 1.21 to 1.62 | 218.7 |
| 1.62 to 2.02 | 193.9 |
| 2.02 to 2.43 | 134.7 |
| 2.43 to 2.83 | 96.6 |
| 2.83 to 3.24 | 41.2 |
| 3.24 to 3.64 | 15.9 |
| 3.64 to 4.05 | 11.8 |
| 4.05 to 4.45 | 16.8 |
| 4.45 to 4.86 | 17.6 |
| 4.86 to 5.26 | 12.4 |
| 5.26 to 5.66 | 5.7 |
| 5.66 to 6.07 | 5.2 |
| 6.07 to 6.47 | 5.4 |
| 6.47 to 6.88 | 9.3 |
| 6.88 to 7.28 | 10.0 |
| 7.28 to 7.69 | 14.4 |
| 7.69 to 8.09 | 11.2 |

| Mean free path up to (nm) | Share of the particle conductivity |
| --- | --- |
| 0.48 | 1.5% |
| 0.96 | 5.8% |
| 1.9 | 12.4% |
| 3.9 | 23.2% |
| 7.7 | 40.5% |
| 15 | 54.8% |
| 31 | 67.6% |
| 62 | 79.3% |
| 124 | 91.1% |

Walls a distance L apart add a rate of about v/L to each mode. This is the mean conductivity with them, taking the terms between branches as unchanged, beside that of an isotopically pure crystal.

| T (K) | Large crystal | L = 10 nm | L = 30 nm | L = 100 nm | L = 1,000 nm | No isotopes |
| --- | --- | --- | --- | --- | --- | --- |
| 100 | 4.73 | 1.17 | 1.90 | 2.81 | 4.21 | 4.92 |
| 300 | 1.63 | 0.892 | 1.13 | 1.36 | 1.58 | 1.65 |
| 600 | 0.978 | 0.694 | 0.805 | 0.896 | 0.967 | 0.983 |

#### Convergence

At 300 K, as means over directions in W/(m K):

| Run | Wave vectors | Range of the constants (Å) | As particles | Between branches | Total |
| --- | --- | --- | --- | --- | --- |
| Main | 288 | 6.19 | 1.360 | 0.270 | 1.629 |
| Coarser mesh | 162 | 6.19 | 1.288 | 0.268 | 1.556 |
| Coarser mesh and shorter range | 162 | 5.08 | 1.297 | 0.268 | 1.565 |

The bar below also uses the test against r²SCAN+rVV10 that was made for the thermal expansion, in which the potential's harmonic forces were 1.05 times DFT's, and its anharmonic ones 1.03 times.

The runs' differences give an error bar on the mean at 300 K. Where the finer mesh gives more, what a mesh misses is taken to go as its spacing. The particle part goes as the harmonic constants to the power 3.5, over the square of the cubic ones, and the coherence roughly as the root of the harmonic ones. Scaling each set to match DFT's forces gives the last two rows.

| Source | Arithmetic | Change (W/(m K)) |
| --- | --- | --- |
| Mesh, carried on to an endless one | (1.629 − 1.556)/(∛(288/162) − 1) | 0.345 |
| Range of the constants | 1.565 − 1.556 | 0.009 |
| The potential against DFT, in the particle part | 1.360 × (1.03²/1.05^3.5 − 1) | −0.144 |
| The potential against DFT, in the coherence | 0.270 × (1/√1.05 − 1) | −0.007 |

The root of the sum of their squares is 0.374 W/(m K).

A finite mesh misses the longest sound waves, and relaxation times treat collisions that keep the crystal momentum as if they resisted the flow. Both tend to make the value too low, and leaving out four-phonon scattering and defects makes it too high.

### Ordering F1-18

The structure (40 atoms in the primitive cell) is at rest in the potential, and its harmonic constants come from a supercell of 320 atoms.

#### How anharmonic it is

Six supercells were drawn at each temperature from the harmonic phonons' own distribution of displacements, with zero-point motion and without modes under 0.3 THz. The measure is the rms of the force that the harmonic constants miss, over the rms of the whole force. Perturbation theory is taken here to be rough where that passes 0.4.

| T (K) | All atoms | Na | Zn | As | Se |
| --- | --- | --- | --- | --- | --- |
| 100 | 0.178 | 0.181 | 0.189 | 0.150 | 0.200 |
| 300 | 0.286 | 0.266 | 0.307 | 0.240 | 0.313 |
| 600 | 0.419 | 0.429 | 0.430 | 0.347 | 0.471 |

#### Third-order force constants

Each atom of the primitive cell was moved by ±0.03 Å along each axis, together with each atom within 6.18 Å of it, in a supercell of 160 atoms. That took 62,856 supercells. From the force F on a third atom, Φ = −[F(+,+) − F(+,−) − F(−,+) + F(−,−)]/(4h²), where h is the step. The constants were kept for the 36,706 ordered sets of three atoms, the first in the primitive cell, that all lie within that range of one another. They should not depend on the order of the three, and averaging over the orders changed them by 0.99%. They should also sum to zero over any one atom, since moving the whole crystal costs nothing. The cut-off breaks that rule slightly, and restoring it changed them by 1.51%.

#### Widths

A mode decays into two others, or merges with one, at a rate given by the golden rule, and its width is that rate over 2π. The sum runs over a mesh of 108 wave vectors, of which 56 are distinct, with tetrahedra for the conservation of energy. Natural isotopes add a width that doesn't depend on temperature. Widths here are full widths in THz, and a lifetime is τ = 1/(2π × width). These are the optical modes at Γ. The rule fails for a mode that is wider than its frequency, and overstates the isotopes' width in a flat branch. No separate long-range electric term is added to the phonons, so the splitting of longitudinal from transverse optical modes is missing at Γ and rough near it.

| Mode | THz | Width at 100 K | 300 K | 600 K | From isotopes | Lifetime at 300 K (ps) |
| --- | --- | --- | --- | --- | --- | --- |
| 4 | 1.32 | 0.0056 | 0.0210 | 0.0429 | 0.0003 | 7.48 |
| 5 | 1.35 | 0.0046 | 0.0175 | 0.0358 | 0.0003 | 8.96 |
| 6 | 1.44 | 0.0031 | 0.0118 | 0.0241 | 0.0001 | 13.4 |
| 7 | 1.45 | 0.0022 | 0.0087 | 0.0178 | 0.0001 | 18.1 |
| 8 | 1.54 | 0.0187 | 0.0682 | 0.1392 | 0.0018 | 2.27 |
| 9 | 1.61 | 0.0050 | 0.0195 | 0.0400 | 0.0004 | 8.01 |
| 10 | 1.62 | 0.0049 | 0.0199 | 0.0410 | 0.0003 | 7.89 |
| 11 | 1.67 | 0.0215 | 0.0784 | 0.1600 | 0.0011 | 2.00 |
| 12 | 1.69 | 0.0091 | 0.0364 | 0.0750 | 0.0006 | 4.30 |
| 13 | 1.74 | 0.0166 | 0.0607 | 0.1240 | 0.0013 | 2.56 |
| 14 | 1.87 | 0.0219 | 0.0800 | 0.1632 | 0.0006 | 1.97 |
| 15 | 1.89 | 0.0134 | 0.0497 | 0.1016 | 0.0005 | 3.17 |
| 16 | 1.95 | 0.0145 | 0.0533 | 0.1089 | 0.0005 | 2.96 |
| 17 | 1.97 | 0.0138 | 0.0512 | 0.1047 | 0.0005 | 3.08 |
| 18 | 2.17 | 0.0191 | 0.0684 | 0.1393 | 0.0011 | 2.29 |
| 19 | 2.18 | 0.0275 | 0.0975 | 0.1983 | 0.0013 | 1.61 |
| 20 | 2.26 | 0.0351 | 0.1257 | 0.2558 | 0.0018 | 1.25 |
| 21 | 2.28 | 0.0141 | 0.0517 | 0.1056 | 0.0012 | 3.01 |
| 22 | 2.31 | 0.0271 | 0.0985 | 0.2008 | 0.0014 | 1.59 |
| 23 | 2.40 | 0.0090 | 0.0331 | 0.0677 | 0.0010 | 4.66 |
| 24 | 2.43 | 0.0304 | 0.1101 | 0.2244 | 0.0022 | 1.42 |
| 25 | 2.44 | 0.0253 | 0.0916 | 0.1868 | 0.0017 | 1.71 |
| 26 | 2.51 | 0.0211 | 0.0757 | 0.1543 | 0.0018 | 2.05 |
| 27 | 2.55 | 0.0142 | 0.0511 | 0.1041 | 0.0012 | 3.05 |
| 28 | 2.59 | 0.0245 | 0.0884 | 0.1801 | 0.0019 | 1.76 |
| 29 | 2.67 | 0.0197 | 0.0713 | 0.1453 | 0.0014 | 2.19 |
| 30 | 2.68 | 0.0187 | 0.0680 | 0.1388 | 0.0023 | 2.26 |
| 31 | 2.70 | 0.0145 | 0.0517 | 0.1053 | 0.0014 | 3.00 |
| 32 | 2.71 | 0.0276 | 0.1008 | 0.2057 | 0.0020 | 1.55 |
| 33 | 2.79 | 0.0162 | 0.0584 | 0.1190 | 0.0014 | 2.66 |
| 34 | 2.81 | 0.0232 | 0.0831 | 0.1692 | 0.0020 | 1.87 |
| 35 | 2.83 | 0.0120 | 0.0428 | 0.0872 | 0.0017 | 3.58 |
| 36 | 2.84 | 0.0180 | 0.0646 | 0.1317 | 0.0017 | 2.40 |
| 37 | 2.99 | 0.0224 | 0.0845 | 0.1730 | 0.0016 | 1.85 |
| 38 | 3.10 | 0.0258 | 0.0884 | 0.1794 | 0.0010 | 1.78 |
| 39 | 3.14 | 0.0265 | 0.0966 | 0.1972 | 0.0006 | 1.64 |
| 40 | 3.22 | 0.0150 | 0.0525 | 0.1067 | 0.0005 | 3.00 |
| 41 | 3.28 | 0.0396 | 0.1406 | 0.2864 | 0.0022 | 1.11 |
| 42 | 3.31 | 0.0254 | 0.0902 | 0.1837 | 0.0027 | 1.71 |
| 43 | 3.44 | 0.0328 | 0.1087 | 0.2197 | 0.0001 | 1.46 |
| 44 | 3.50 | 0.0287 | 0.0952 | 0.1926 | 0.0001 | 1.67 |
| 45 | 3.53 | 0.0321 | 0.1124 | 0.2288 | 0.0014 | 1.40 |
| 46 | 3.68 | 0.0483 | 0.1599 | 0.3236 | 0.0074 | 0.951 |
| 47 | 3.71 | 0.0388 | 0.1298 | 0.2627 | 0.0011 | 1.22 |
| 48 | 3.73 | 0.0366 | 0.1239 | 0.2511 | 0.0008 | 1.28 |
| 49 | 3.76 | 0.0516 | 0.1635 | 0.3292 | 0.0003 | 0.971 |
| 50 | 3.79 | 0.0469 | 0.1537 | 0.3104 | 0.0005 | 1.03 |
| 51 | 3.81 | 0.0402 | 0.1310 | 0.2646 | 0.0003 | 1.21 |
| 52 | 3.88 | 0.0356 | 0.1186 | 0.2401 | 0.0007 | 1.33 |
| 53 | 3.93 | 0.0369 | 0.1235 | 0.2500 | 0.0020 | 1.27 |
| 54 | 3.98 | 0.0540 | 0.1692 | 0.3402 | 0.0017 | 0.931 |
| 55 | 4.02 | 0.0342 | 0.1167 | 0.2369 | 0.0036 | 1.32 |
| 56 | 4.02 | 0.0383 | 0.1263 | 0.2554 | 0.0033 | 1.23 |
| 57 | 4.07 | 0.0581 | 0.1759 | 0.3524 | 0.0010 | 0.900 |
| 58 | 4.08 | 0.0660 | 0.1992 | 0.3990 | 0.0021 | 0.791 |
| 59 | 4.12 | 0.0681 | 0.2048 | 0.4100 | 0.0012 | 0.773 |
| 60 | 4.17 | 0.0385 | 0.1201 | 0.2416 | 0.0006 | 1.32 |
| 61 | 4.20 | 0.0477 | 0.1468 | 0.2947 | 0.0012 | 1.08 |
| 62 | 4.27 | 0.0468 | 0.1449 | 0.2911 | 0.0029 | 1.08 |
| 63 | 4.30 | 0.0630 | 0.1886 | 0.3776 | 0.0040 | 0.826 |
| 64 | 4.33 | 0.0601 | 0.1804 | 0.3610 | 0.0004 | 0.881 |
| 65 | 4.40 | 0.0586 | 0.1753 | 0.3508 | 0.0041 | 0.887 |
| 66 | 4.45 | 0.0501 | 0.1520 | 0.3046 | 0.0012 | 1.04 |
| 67 | 4.53 | 0.0622 | 0.1861 | 0.3725 | 0.0056 | 0.830 |
| 68 | 4.55 | 0.0621 | 0.1810 | 0.3613 | 0.0022 | 0.868 |
| 69 | 4.62 | 0.0485 | 0.1462 | 0.2929 | 0.0034 | 1.06 |
| 70 | 4.65 | 0.0493 | 0.1445 | 0.2886 | 0.0020 | 1.09 |
| 71 | 4.71 | 0.0471 | 0.1398 | 0.2796 | 0.0063 | 1.09 |
| 72 | 4.76 | 0.0504 | 0.1479 | 0.2955 | 0.0035 | 1.05 |
| 73 | 4.77 | 0.0485 | 0.1458 | 0.2920 | 0.0071 | 1.04 |
| 74 | 4.83 | 0.0670 | 0.1944 | 0.3877 | 0.0078 | 0.787 |
| 75 | 4.89 | 0.0603 | 0.1747 | 0.3485 | 0.0056 | 0.883 |
| 76 | 4.96 | 0.0627 | 0.1803 | 0.3594 | 0.0048 | 0.860 |
| 77 | 4.97 | 0.0623 | 0.1798 | 0.3584 | 0.0026 | 0.873 |
| 78 | 5.05 | 0.0558 | 0.1640 | 0.3276 | 0.0107 | 0.911 |
| 79 | 5.09 | 0.0454 | 0.1321 | 0.2637 | 0.0059 | 1.15 |
| 80 | 5.11 | 0.0494 | 0.1424 | 0.2839 | 0.0072 | 1.06 |
| 81 | 5.17 | 0.0582 | 0.1664 | 0.3314 | 0.0071 | 0.917 |
| 82 | 5.20 | 0.0636 | 0.1813 | 0.3609 | 0.0072 | 0.844 |
| 83 | 5.28 | 0.0476 | 0.1360 | 0.2709 | 0.0088 | 1.10 |
| 84 | 5.29 | 0.0703 | 0.1997 | 0.3975 | 0.0135 | 0.747 |
| 85 | 5.31 | 0.0476 | 0.1364 | 0.2718 | 0.0071 | 1.11 |
| 86 | 5.36 | 0.0484 | 0.1379 | 0.2744 | 0.0077 | 1.09 |
| 87 | 5.40 | 0.0611 | 0.1735 | 0.3454 | 0.0067 | 0.883 |
| 88 | 5.41 | 0.0635 | 0.1794 | 0.3569 | 0.0105 | 0.838 |
| 89 | 5.45 | 0.0557 | 0.1572 | 0.3127 | 0.0184 | 0.906 |
| 90 | 5.49 | 0.0738 | 0.2070 | 0.4113 | 0.0073 | 0.743 |
| 91 | 5.54 | 0.0612 | 0.1711 | 0.3399 | 0.0058 | 0.899 |
| 92 | 5.56 | 0.0564 | 0.1581 | 0.3142 | 0.0066 | 0.966 |
| 93 | 5.64 | 0.0591 | 0.1645 | 0.3267 | 0.0098 | 0.913 |
| 94 | 5.72 | 0.0636 | 0.1774 | 0.3525 | 0.0067 | 0.864 |
| 95 | 5.81 | 0.0669 | 0.1822 | 0.3609 | 0.0040 | 0.855 |
| 96 | 5.94 | 0.0507 | 0.1387 | 0.2748 | 0.0082 | 1.08 |
| 97 | 6.01 | 0.0795 | 0.2155 | 0.4266 | 0.0025 | 0.730 |
| 98 | 6.08 | 0.0480 | 0.1302 | 0.2578 | 0.0063 | 1.17 |
| 99 | 6.24 | 0.0480 | 0.1295 | 0.2561 | 0.0062 | 1.17 |
| 100 | 6.30 | 0.0575 | 0.1533 | 0.3028 | 0.0068 | 0.994 |
| 101 | 6.36 | 0.0732 | 0.1925 | 0.3797 | 0.0098 | 0.787 |
| 102 | 6.45 | 0.0536 | 0.1418 | 0.2799 | 0.0052 | 1.08 |
| 103 | 6.56 | 0.0564 | 0.1484 | 0.2928 | 0.0066 | 1.03 |
| 104 | 6.63 | 0.0571 | 0.1490 | 0.2937 | 0.0046 | 1.04 |
| 105 | 6.71 | 0.0517 | 0.1353 | 0.2666 | 0.0090 | 1.10 |
| 106 | 6.73 | 0.0435 | 0.1132 | 0.2230 | 0.0022 | 1.38 |
| 107 | 6.86 | 0.0597 | 0.1545 | 0.3041 | 0.0036 | 1.01 |
| 108 | 6.88 | 0.0510 | 0.1320 | 0.2599 | 0.0081 | 1.14 |
| 109 | 6.93 | 0.0755 | 0.1939 | 0.3814 | 0.0096 | 0.782 |
| 110 | 6.99 | 0.0576 | 0.1477 | 0.2905 | 0.0134 | 0.988 |
| 111 | 7.04 | 0.0578 | 0.1494 | 0.2940 | 0.0058 | 1.03 |
| 112 | 7.08 | 0.0579 | 0.1488 | 0.2926 | 0.0132 | 0.982 |
| 113 | 7.17 | 0.0536 | 0.1373 | 0.2700 | 0.0074 | 1.10 |
| 114 | 7.34 | 0.0647 | 0.1630 | 0.3199 | 0.0321 | 0.816 |
| 115 | 7.39 | 0.0540 | 0.1361 | 0.2670 | 0.0424 | 0.892 |
| 116 | 7.40 | 0.0450 | 0.1141 | 0.2240 | 0.0294 | 1.11 |
| 117 | 7.54 | 0.0432 | 0.1084 | 0.2126 | 0.0110 | 1.33 |
| 118 | 7.68 | 0.0521 | 0.1300 | 0.2548 | 0.0156 | 1.09 |
| 119 | 7.69 | 0.0495 | 0.1232 | 0.2413 | 0.0176 | 1.13 |
| 120 | 7.81 | 0.0554 | 0.1371 | 0.2684 | 0.0481 | 0.860 |

Over the whole mesh at 300 K, with the branches numbered by frequency and the means weighted by heat capacity:

| Branch | Mean THz | Heat capacity (kJ/(m³ K)) | Mean speed (km/s) | Mean width (THz) | Particle conductivity (mW/(m K)) |
| --- | --- | --- | --- | --- | --- |
| 1 | 1.01 | 16.2 | 1.547 | 0.0256 | 142.9 |
| 2 | 1.14 | 16.1 | 1.455 | 0.0235 | 244.0 |
| 3 | 1.30 | 16.1 | 1.180 | 0.0313 | 166.9 |
| 4 | 1.40 | 16.3 | 1.098 | 0.0353 | 68.9 |
| 5 | 1.49 | 16.3 | 0.959 | 0.0396 | 73.1 |
| 6 | 1.56 | 16.3 | 0.674 | 0.0446 | 20.1 |
| 7 | 1.62 | 16.3 | 0.554 | 0.0459 | 10.8 |
| 8 | 1.67 | 16.2 | 0.439 | 0.0470 | 6.2 |
| 9 | 1.71 | 16.2 | 0.508 | 0.0489 | 12.0 |
| 10 | 1.75 | 16.2 | 0.495 | 0.0545 | 8.5 |
| 11 | 1.80 | 16.2 | 0.597 | 0.0570 | 13.0 |
| 12 | 1.86 | 16.2 | 0.675 | 0.0546 | 16.7 |
| 13 | 1.91 | 16.2 | 0.638 | 0.0543 | 13.3 |
| 14 | 1.95 | 16.2 | 0.662 | 0.0561 | 14.1 |
| 15 | 2.00 | 16.2 | 0.568 | 0.0609 | 7.7 |
| 16 | 2.05 | 16.2 | 0.660 | 0.0607 | 12.4 |
| 17 | 2.10 | 16.2 | 0.568 | 0.0631 | 6.9 |
| 18 | 2.16 | 16.2 | 0.570 | 0.0641 | 7.6 |
| 19 | 2.21 | 16.2 | 0.490 | 0.0747 | 4.9 |
| 20 | 2.25 | 16.2 | 0.412 | 0.0838 | 3.0 |
| 21 | 2.29 | 16.2 | 0.434 | 0.0832 | 4.0 |
| 22 | 2.34 | 16.2 | 0.427 | 0.0838 | 2.7 |
| 23 | 2.38 | 16.1 | 0.388 | 0.0808 | 2.6 |
| 24 | 2.42 | 16.1 | 0.404 | 0.0819 | 2.6 |
| 25 | 2.46 | 16.1 | 0.373 | 0.0839 | 2.9 |
| 26 | 2.50 | 16.1 | 0.339 | 0.0799 | 1.9 |
| 27 | 2.53 | 16.1 | 0.353 | 0.0774 | 2.5 |
| 28 | 2.58 | 16.1 | 0.351 | 0.0735 | 2.6 |
| 29 | 2.63 | 16.1 | 0.330 | 0.0706 | 2.1 |
| 30 | 2.67 | 16.1 | 0.348 | 0.0686 | 2.5 |
| 31 | 2.71 | 16.1 | 0.317 | 0.0639 | 1.7 |
| 32 | 2.76 | 16.1 | 0.346 | 0.0625 | 2.3 |
| 33 | 2.80 | 16.1 | 0.352 | 0.0657 | 2.3 |
| 34 | 2.83 | 16.1 | 0.322 | 0.0633 | 2.0 |
| 35 | 2.87 | 16.1 | 0.303 | 0.0577 | 2.0 |
| 36 | 2.92 | 16.0 | 0.311 | 0.0703 | 1.7 |
| 37 | 2.97 | 16.0 | 0.396 | 0.0667 | 3.2 |
| 38 | 3.01 | 16.0 | 0.481 | 0.0688 | 4.4 |
| 39 | 3.06 | 16.0 | 0.517 | 0.0864 | 4.9 |
| 40 | 3.14 | 16.0 | 0.622 | 0.0839 | 6.7 |
| 41 | 3.26 | 16.0 | 0.430 | 0.1088 | 3.5 |
| 42 | 3.35 | 16.0 | 0.387 | 0.1051 | 2.1 |
| 43 | 3.47 | 15.9 | 0.183 | 0.1179 | 0.3 |
| 44 | 3.55 | 15.9 | 0.196 | 0.1204 | 0.3 |
| 45 | 3.58 | 15.9 | 0.155 | 0.1069 | 0.2 |
| 46 | 3.66 | 15.9 | 0.157 | 0.1398 | 0.2 |
| 47 | 3.70 | 15.9 | 0.138 | 0.1340 | 0.1 |
| 48 | 3.74 | 15.9 | 0.164 | 0.1269 | 0.2 |
| 49 | 3.77 | 15.9 | 0.154 | 0.1343 | 0.2 |
| 50 | 3.81 | 15.8 | 0.164 | 0.1367 | 0.2 |
| 51 | 3.84 | 15.8 | 0.176 | 0.1372 | 0.2 |
| 52 | 3.88 | 15.8 | 0.161 | 0.1318 | 0.2 |
| 53 | 3.92 | 15.8 | 0.166 | 0.1331 | 0.2 |
| 54 | 3.95 | 15.8 | 0.155 | 0.1400 | 0.2 |
| 55 | 3.98 | 15.8 | 0.154 | 0.1381 | 0.2 |
| 56 | 4.01 | 15.8 | 0.176 | 0.1514 | 0.2 |
| 57 | 4.04 | 15.8 | 0.195 | 0.1477 | 0.3 |
| 58 | 4.08 | 15.8 | 0.242 | 0.1552 | 0.4 |
| 59 | 4.12 | 15.8 | 0.230 | 0.1556 | 0.4 |
| 60 | 4.16 | 15.8 | 0.248 | 0.1607 | 0.4 |
| 61 | 4.22 | 15.7 | 0.227 | 0.1689 | 0.3 |
| 62 | 4.26 | 15.7 | 0.211 | 0.1806 | 0.3 |
| 63 | 4.30 | 15.7 | 0.196 | 0.1774 | 0.2 |
| 64 | 4.35 | 15.7 | 0.241 | 0.1765 | 0.4 |
| 65 | 4.39 | 15.7 | 0.261 | 0.1745 | 0.5 |
| 66 | 4.43 | 15.7 | 0.257 | 0.1765 | 0.4 |
| 67 | 4.48 | 15.7 | 0.303 | 0.1688 | 0.7 |
| 68 | 4.54 | 15.6 | 0.288 | 0.1666 | 0.5 |
| 69 | 4.60 | 15.6 | 0.270 | 0.1610 | 0.5 |
| 70 | 4.64 | 15.6 | 0.334 | 0.1535 | 0.9 |
| 71 | 4.69 | 15.6 | 0.283 | 0.1510 | 0.5 |
| 72 | 4.74 | 15.6 | 0.282 | 0.1575 | 0.6 |
| 73 | 4.78 | 15.6 | 0.245 | 0.1603 | 0.4 |
| 74 | 4.82 | 15.6 | 0.233 | 0.1632 | 0.4 |
| 75 | 4.87 | 15.5 | 0.298 | 0.1666 | 0.6 |
| 76 | 4.92 | 15.5 | 0.293 | 0.1707 | 0.5 |
| 77 | 4.96 | 15.5 | 0.251 | 0.1689 | 0.4 |
| 78 | 5.01 | 15.5 | 0.294 | 0.1695 | 0.5 |
| 79 | 5.05 | 15.5 | 0.279 | 0.1712 | 0.5 |
| 80 | 5.09 | 15.5 | 0.267 | 0.1659 | 0.4 |
| 81 | 5.13 | 15.5 | 0.246 | 0.1769 | 0.3 |
| 82 | 5.17 | 15.4 | 0.227 | 0.1773 | 0.3 |
| 83 | 5.22 | 15.4 | 0.236 | 0.1714 | 0.3 |
| 84 | 5.26 | 15.4 | 0.183 | 0.1774 | 0.2 |
| 85 | 5.29 | 15.4 | 0.212 | 0.1828 | 0.2 |
| 86 | 5.33 | 15.4 | 0.201 | 0.1905 | 0.2 |
| 87 | 5.37 | 15.4 | 0.246 | 0.1850 | 0.3 |
| 88 | 5.42 | 15.4 | 0.217 | 0.1849 | 0.3 |
| 89 | 5.46 | 15.3 | 0.194 | 0.1844 | 0.2 |
| 90 | 5.50 | 15.3 | 0.218 | 0.1814 | 0.3 |
| 91 | 5.54 | 15.3 | 0.251 | 0.1797 | 0.4 |
| 92 | 5.60 | 15.3 | 0.279 | 0.1924 | 0.4 |
| 93 | 5.66 | 15.3 | 0.260 | 0.1904 | 0.3 |
| 94 | 5.72 | 15.2 | 0.282 | 0.1946 | 0.4 |
| 95 | 5.82 | 15.2 | 0.430 | 0.2063 | 0.9 |
| 96 | 5.94 | 15.2 | 0.350 | 0.1705 | 0.7 |
| 97 | 6.06 | 15.1 | 0.146 | 0.2104 | 0.1 |
| 98 | 6.14 | 15.1 | 0.237 | 0.1866 | 0.3 |
| 99 | 6.26 | 15.0 | 0.291 | 0.1587 | 0.6 |
| 100 | 6.35 | 15.0 | 0.208 | 0.1759 | 0.3 |
| 101 | 6.42 | 15.0 | 0.157 | 0.1790 | 0.1 |
| 102 | 6.47 | 15.0 | 0.205 | 0.1796 | 0.2 |
| 103 | 6.54 | 14.9 | 0.217 | 0.1809 | 0.3 |
| 104 | 6.61 | 14.9 | 0.244 | 0.1629 | 0.3 |
| 105 | 6.70 | 14.9 | 0.193 | 0.1723 | 0.2 |
| 106 | 6.78 | 14.8 | 0.197 | 0.1726 | 0.2 |
| 107 | 6.83 | 14.8 | 0.180 | 0.1579 | 0.2 |
| 108 | 6.90 | 14.8 | 0.251 | 0.1532 | 0.4 |
| 109 | 6.96 | 14.8 | 0.194 | 0.1851 | 0.2 |
| 110 | 7.03 | 14.7 | 0.265 | 0.1785 | 0.4 |
| 111 | 7.11 | 14.7 | 0.353 | 0.1661 | 0.7 |
| 112 | 7.19 | 14.7 | 0.281 | 0.1648 | 0.4 |
| 113 | 7.28 | 14.6 | 0.288 | 0.1394 | 0.6 |
| 114 | 7.36 | 14.6 | 0.215 | 0.1788 | 0.2 |
| 115 | 7.42 | 14.6 | 0.229 | 0.1605 | 0.3 |
| 116 | 7.47 | 14.5 | 0.259 | 0.1559 | 0.5 |
| 117 | 7.58 | 14.5 | 0.281 | 0.1512 | 0.5 |
| 118 | 7.69 | 14.4 | 0.314 | 0.1489 | 0.7 |
| 119 | 7.80 | 14.4 | 0.283 | 0.1566 | 0.5 |
| 120 | 7.95 | 14.3 | 0.403 | 0.1481 | 1.0 |

The heat capacity comes to 1.87 MJ/(m³ K), and the last column to 0.946 W/(m K). The mean mode moves at 0.35 km/s and has a width of 0.13 THz, against a mean spacing between branches of 8.10/120 = 0.068 THz. Weighted by the particle conductivity, the median speed is 2.17 km/s, the median lifetime 10 ps and the median mean free path 22 nm.

#### The conductivity

Conductivities are in W/(m K). x, y and z are the Cartesian axes in which the conventional cell's unit vectors are a = (1.000, 0.000, 0.000), b = (0.248, 0.969, 0.000), c = (0.157, 0.138, 0.978).

| T (K) | xx | yy | zz | yz | xz | xy | Mean as particles | Mean between branches | Mean in total | Width ÷ frequency, capped at 100%, mean by heat capacity |
| --- | --- | --- | --- | --- | --- | --- | --- | --- | --- | --- |
| 50 | 16.756 | 7.658 | 9.535 | −2.989 | −0.373 | −0.850 | 11.237 | 0.079 | 11.316 | 0.4% |
| 100 | 5.309 | 2.436 | 3.193 | −1.031 | −0.139 | −0.190 | 3.412 | 0.234 | 3.646 | 0.9% |
| 150 | 3.355 | 1.558 | 2.101 | −0.673 | −0.087 | −0.106 | 2.028 | 0.310 | 2.338 | 1.5% |
| 200 | 2.560 | 1.201 | 1.654 | −0.524 | −0.065 | −0.074 | 1.460 | 0.345 | 1.805 | 2.0% |
| 300 | 1.832 | 0.878 | 1.240 | −0.383 | −0.044 | −0.047 | 0.946 | 0.371 | 1.316 | 3.0% |
| 400 | 1.478 | 0.722 | 1.035 | −0.312 | −0.033 | −0.034 | 0.702 | 0.376 | 1.078 | 4.0% |
| 500 | 1.264 | 0.629 | 0.908 | −0.268 | −0.027 | −0.027 | 0.560 | 0.374 | 0.934 | 5.0% |
| 600 | 1.119 | 0.567 | 0.821 | −0.237 | −0.023 | −0.022 | 0.465 | 0.370 | 0.836 | 6.0% |
| 750 | 0.971 | 0.504 | 0.730 | −0.204 | −0.018 | −0.018 | 0.372 | 0.364 | 0.735 | 7.5% |
| 900 | 0.871 | 0.462 | 0.667 | −0.180 | −0.015 | −0.015 | 0.310 | 0.357 | 0.667 | 9.0% |

At 300 K the principal values are 0.632, 1.48 and 1.84, and the terms between branches give 28% of the mean. From 300 to 600 K the mean goes as T to the power −0.66, where particles with a classical heat capacity would give −1. The value at 50 K hangs on few modes, and is the least sure.

With the heat capacity C, the mean conductivity gives the diffusivity κ/C, which sets how fast a change of temperature spreads, and the effusivity √(κC), which sets how much heat a surface takes up.

| T (K) | κ (W/(m K)) | C (MJ/(m³ K)) | Diffusivity (mm²/s) | Effusivity (W √s/(m² K)) |
| --- | --- | --- | --- | --- |
| 100 | 3.65 | 1.38 | 2.64 | 2240 |
| 300 | 1.32 | 1.87 | 0.702 | 1570 |
| 600 | 0.836 | 1.94 | 0.431 | 1270 |

#### Which phonons carry it

| Frequency (THz) | Particle conductivity at 300 K (mW/(m K)) |
| --- | --- |
| 0.00 to 0.40 | 23.3 |
| 0.40 to 0.81 | 196.0 |
| 0.81 to 1.21 | 322.1 |
| 1.21 to 1.62 | 180.5 |
| 1.62 to 2.02 | 96.0 |
| 2.02 to 2.43 | 45.8 |
| 2.43 to 2.83 | 22.6 |
| 2.83 to 3.24 | 26.0 |
| 3.24 to 3.64 | 4.8 |
| 3.64 to 4.05 | 2.4 |
| 4.05 to 4.45 | 3.4 |
| 4.45 to 4.85 | 4.6 |
| 4.85 to 5.26 | 4.0 |
| 5.26 to 5.66 | 2.5 |
| 5.66 to 6.07 | 2.2 |
| 6.07 to 6.47 | 1.4 |
| 6.47 to 6.88 | 1.5 |
| 6.88 to 7.28 | 2.5 |
| 7.28 to 7.69 | 2.0 |
| 7.69 to 8.09 | 1.8 |

| Mean free path up to (nm) | Share of the particle conductivity |
| --- | --- |
| 0.24 | 0.7% |
| 0.48 | 2.6% |
| 0.96 | 4.6% |
| 1.9 | 9.3% |
| 3.9 | 17.3% |
| 7.7 | 27.1% |
| 15 | 39.5% |
| 31 | 58.0% |
| 62 | 77.2% |
| 124 | 94.6% |

Walls a distance L apart add a rate of about v/L to each mode. This is the mean conductivity with them, taking the terms between branches as unchanged, beside that of an isotopically pure crystal.

| T (K) | Large crystal | L = 10 nm | L = 30 nm | L = 100 nm | L = 1,000 nm | No isotopes |
| --- | --- | --- | --- | --- | --- | --- |
| 100 | 3.65 | 0.852 | 1.34 | 2.04 | 3.22 | 3.72 |
| 300 | 1.32 | 0.734 | 0.912 | 1.10 | 1.28 | 1.32 |
| 600 | 0.836 | 0.607 | 0.695 | 0.770 | 0.827 | 0.837 |

#### Convergence

At 300 K, as means over directions in W/(m K):

| Run | Wave vectors | Range of the constants (Å) | As particles | Between branches | Total |
| --- | --- | --- | --- | --- | --- |
| Main | 108 | 6.18 | 0.946 | 0.371 | 1.316 |
| Coarser mesh | 48 | 6.18 | 0.751 | 0.387 | 1.138 |
| Coarser mesh and shorter range | 48 | 5.07 | 0.763 | 0.387 | 1.150 |

The bar below also uses the test against r²SCAN+rVV10 that was made for the thermal expansion, in which the potential's harmonic forces were 1.05 times DFT's, and its anharmonic ones 1.03 times.

The runs' differences give an error bar on the mean at 300 K. Where the finer mesh gives more, what a mesh misses is taken to go as its spacing. The particle part goes as the harmonic constants to the power 3.5, over the square of the cubic ones, and the coherence roughly as the root of the harmonic ones. Scaling each set to match DFT's forces gives the last two rows.

| Source | Arithmetic | Change (W/(m K)) |
| --- | --- | --- |
| Mesh, carried on to an endless one | (1.316 − 1.138)/(∛(108/48) − 1) | 0.574 |
| Range of the constants | 1.150 − 1.138 | 0.012 |
| The potential against DFT, in the particle part | 0.946 × (1.03²/1.05^3.5 − 1) | −0.100 |
| The potential against DFT, in the coherence | 0.371 × (1/√1.05 − 1) | −0.009 |

The root of the sum of their squares is 0.583 W/(m K).

A finite mesh misses the longest sound waves, and relaxation times treat collisions that keep the crystal momentum as if they resisted the flow. Both tend to make the value too low, and leaving out four-phonon scattering and defects makes it too high.

### Ordering F1-61

The structure (40 atoms in the primitive cell) is at rest in the potential, and its harmonic constants come from a supercell of 320 atoms.

#### How anharmonic it is

Six supercells were drawn at each temperature from the harmonic phonons' own distribution of displacements, with zero-point motion and without modes under 0.3 THz. The measure is the rms of the force that the harmonic constants miss, over the rms of the whole force. Perturbation theory is taken here to be rough where that passes 0.4.

| T (K) | All atoms | Na | Zn | As | Se |
| --- | --- | --- | --- | --- | --- |
| 100 | 0.183 | 0.169 | 0.196 | 0.154 | 0.204 |
| 300 | 0.294 | 0.282 | 0.313 | 0.238 | 0.335 |
| 600 | 0.453 | 0.424 | 0.476 | 0.322 | 0.555 |

#### Third-order force constants

Each atom of the primitive cell was moved by ±0.03 Å along each axis, together with each atom within 6.01 Å of it, in a supercell of 120 atoms. That took 58,464 supercells. From the force F on a third atom, Φ = −[F(+,+) − F(+,−) − F(−,+) + F(−,−)]/(4h²), where h is the step. The constants were kept for the 33,394 ordered sets of three atoms, the first in the primitive cell, that all lie within that range of one another. They should not depend on the order of the three, and averaging over the orders changed them by 0.96%. They should also sum to zero over any one atom, since moving the whole crystal costs nothing. The cut-off breaks that rule slightly, and restoring it changed them by 1.48%.

#### Widths

A mode decays into two others, or merges with one, at a rate given by the golden rule, and its width is that rate over 2π. The sum runs over a mesh of 108 wave vectors, of which 56 are distinct, with tetrahedra for the conservation of energy. Natural isotopes add a width that doesn't depend on temperature. Widths here are full widths in THz, and a lifetime is τ = 1/(2π × width). These are the optical modes at Γ. The rule fails for a mode that is wider than its frequency, and overstates the isotopes' width in a flat branch. No separate long-range electric term is added to the phonons, so the splitting of longitudinal from transverse optical modes is missing at Γ and rough near it.

| Mode | THz | Width at 100 K | 300 K | 600 K | From isotopes | Lifetime at 300 K (ps) |
| --- | --- | --- | --- | --- | --- | --- |
| 4 | 1.32 | 0.0053 | 0.0197 | 0.0402 | 0.0003 | 7.98 |
| 5 | 1.35 | 0.0047 | 0.0178 | 0.0365 | 0.0004 | 8.73 |
| 6 | 1.43 | 0.0023 | 0.0090 | 0.0186 | 0.0001 | 17.4 |
| 7 | 1.46 | 0.0182 | 0.0663 | 0.1352 | 0.0016 | 2.35 |
| 8 | 1.48 | 0.0030 | 0.0116 | 0.0237 | 0.0002 | 13.5 |
| 9 | 1.57 | 0.0190 | 0.0688 | 0.1403 | 0.0015 | 2.26 |
| 10 | 1.61 | 0.0067 | 0.0259 | 0.0533 | 0.0005 | 6.02 |
| 11 | 1.62 | 0.0063 | 0.0243 | 0.0499 | 0.0005 | 6.42 |
| 12 | 1.67 | 0.0158 | 0.0591 | 0.1208 | 0.0009 | 2.66 |
| 13 | 1.71 | 0.0169 | 0.0622 | 0.1271 | 0.0009 | 2.52 |
| 14 | 1.81 | 0.0163 | 0.0592 | 0.1207 | 0.0011 | 2.64 |
| 15 | 1.90 | 0.0131 | 0.0484 | 0.0988 | 0.0006 | 3.25 |
| 16 | 1.92 | 0.0102 | 0.0384 | 0.0787 | 0.0005 | 4.09 |
| 17 | 1.94 | 0.0172 | 0.0630 | 0.1287 | 0.0007 | 2.50 |
| 18 | 1.99 | 0.0265 | 0.0942 | 0.1917 | 0.0011 | 1.67 |
| 19 | 2.11 | 0.0335 | 0.1185 | 0.2409 | 0.0014 | 1.33 |
| 20 | 2.15 | 0.0214 | 0.0753 | 0.1531 | 0.0012 | 2.08 |
| 21 | 2.19 | 0.0259 | 0.0923 | 0.1878 | 0.0013 | 1.70 |
| 22 | 2.31 | 0.0148 | 0.0535 | 0.1091 | 0.0009 | 2.93 |
| 23 | 2.33 | 0.0160 | 0.0589 | 0.1202 | 0.0010 | 2.66 |
| 24 | 2.35 | 0.0274 | 0.0976 | 0.1986 | 0.0013 | 1.61 |
| 25 | 2.38 | 0.0226 | 0.0807 | 0.1643 | 0.0016 | 1.93 |
| 26 | 2.43 | 0.0110 | 0.0405 | 0.0828 | 0.0010 | 3.83 |
| 27 | 2.51 | 0.0118 | 0.0428 | 0.0874 | 0.0013 | 3.61 |
| 28 | 2.56 | 0.0218 | 0.0769 | 0.1565 | 0.0013 | 2.03 |
| 29 | 2.57 | 0.0339 | 0.1218 | 0.2481 | 0.0016 | 1.29 |
| 30 | 2.66 | 0.0096 | 0.0357 | 0.0731 | 0.0009 | 4.34 |
| 31 | 2.67 | 0.0204 | 0.0735 | 0.1499 | 0.0012 | 2.13 |
| 32 | 2.68 | 0.0164 | 0.0581 | 0.1182 | 0.0012 | 2.69 |
| 33 | 2.70 | 0.0125 | 0.0460 | 0.0940 | 0.0014 | 3.36 |
| 34 | 2.79 | 0.0100 | 0.0362 | 0.0739 | 0.0014 | 4.23 |
| 35 | 2.82 | 0.0139 | 0.0497 | 0.1012 | 0.0016 | 3.10 |
| 36 | 2.85 | 0.0152 | 0.0532 | 0.1082 | 0.0016 | 2.90 |
| 37 | 2.93 | 0.0212 | 0.0784 | 0.1602 | 0.0025 | 1.97 |
| 38 | 3.01 | 0.0164 | 0.0590 | 0.1203 | 0.0011 | 2.65 |
| 39 | 3.20 | 0.0242 | 0.0865 | 0.1762 | 0.0009 | 1.82 |
| 40 | 3.21 | 0.0217 | 0.0771 | 0.1571 | 0.0013 | 2.03 |
| 41 | 3.24 | 0.0261 | 0.0908 | 0.1845 | 0.0008 | 1.74 |
| 42 | 3.30 | 0.0392 | 0.1349 | 0.2740 | 0.0008 | 1.17 |
| 43 | 3.32 | 0.0400 | 0.1357 | 0.2750 | 0.0004 | 1.17 |
| 44 | 3.54 | 0.0367 | 0.1218 | 0.2463 | 0.0003 | 1.30 |
| 45 | 3.64 | 0.0660 | 0.2121 | 0.4276 | 0.0007 | 0.748 |
| 46 | 3.67 | 0.0673 | 0.2185 | 0.4412 | 0.0011 | 0.725 |
| 47 | 3.70 | 0.0517 | 0.1656 | 0.3339 | 0.0018 | 0.951 |
| 48 | 3.74 | 0.0474 | 0.1542 | 0.3113 | 0.0007 | 1.03 |
| 49 | 3.80 | 0.0559 | 0.1791 | 0.3610 | 0.0014 | 0.882 |
| 50 | 3.83 | 0.0458 | 0.1498 | 0.3027 | 0.0015 | 1.05 |
| 51 | 3.85 | 0.0486 | 0.1581 | 0.3192 | 0.0023 | 0.992 |
| 52 | 3.89 | 0.0416 | 0.1348 | 0.2721 | 0.0007 | 1.17 |
| 53 | 3.91 | 0.0468 | 0.1509 | 0.3044 | 0.0013 | 1.05 |
| 54 | 3.95 | 0.0489 | 0.1580 | 0.3187 | 0.0016 | 0.998 |
| 55 | 3.97 | 0.0504 | 0.1599 | 0.3221 | 0.0013 | 0.987 |
| 56 | 4.02 | 0.0487 | 0.1516 | 0.3046 | 0.0006 | 1.05 |
| 57 | 4.06 | 0.0458 | 0.1462 | 0.2946 | 0.0022 | 1.07 |
| 58 | 4.08 | 0.0474 | 0.1500 | 0.3021 | 0.0015 | 1.05 |
| 59 | 4.11 | 0.0419 | 0.1349 | 0.2721 | 0.0013 | 1.17 |
| 60 | 4.16 | 0.0560 | 0.1687 | 0.3378 | 0.0012 | 0.937 |
| 61 | 4.21 | 0.0583 | 0.1734 | 0.3468 | 0.0019 | 0.908 |
| 62 | 4.24 | 0.0602 | 0.1791 | 0.3582 | 0.0019 | 0.879 |
| 63 | 4.29 | 0.0433 | 0.1322 | 0.2650 | 0.0010 | 1.20 |
| 64 | 4.34 | 0.0755 | 0.2207 | 0.4405 | 0.0032 | 0.711 |
| 65 | 4.39 | 0.0512 | 0.1548 | 0.3101 | 0.0020 | 1.02 |
| 66 | 4.43 | 0.0613 | 0.1812 | 0.3622 | 0.0020 | 0.869 |
| 67 | 4.47 | 0.0446 | 0.1355 | 0.2717 | 0.0013 | 1.16 |
| 68 | 4.53 | 0.0588 | 0.1735 | 0.3466 | 0.0043 | 0.895 |
| 69 | 4.58 | 0.0451 | 0.1379 | 0.2766 | 0.0029 | 1.13 |
| 70 | 4.62 | 0.0500 | 0.1497 | 0.2996 | 0.0071 | 1.02 |
| 71 | 4.72 | 0.0495 | 0.1474 | 0.2949 | 0.0061 | 1.04 |
| 72 | 4.77 | 0.0441 | 0.1319 | 0.2639 | 0.0039 | 1.17 |
| 73 | 4.84 | 0.0467 | 0.1392 | 0.2785 | 0.0037 | 1.11 |
| 74 | 4.89 | 0.0395 | 0.1204 | 0.2415 | 0.0039 | 1.28 |
| 75 | 4.91 | 0.0433 | 0.1315 | 0.2636 | 0.0049 | 1.17 |
| 76 | 4.92 | 0.0445 | 0.1325 | 0.2650 | 0.0041 | 1.17 |
| 77 | 5.01 | 0.0580 | 0.1700 | 0.3396 | 0.0046 | 0.911 |
| 78 | 5.03 | 0.0429 | 0.1271 | 0.2541 | 0.0079 | 1.18 |
| 79 | 5.07 | 0.0459 | 0.1397 | 0.2801 | 0.0133 | 1.04 |
| 80 | 5.13 | 0.0491 | 0.1425 | 0.2842 | 0.0053 | 1.08 |
| 81 | 5.17 | 0.0483 | 0.1391 | 0.2773 | 0.0080 | 1.08 |
| 82 | 5.20 | 0.0543 | 0.1569 | 0.3129 | 0.0102 | 0.952 |
| 83 | 5.20 | 0.0509 | 0.1482 | 0.2959 | 0.0092 | 1.01 |
| 84 | 5.24 | 0.0580 | 0.1669 | 0.3327 | 0.0086 | 0.907 |
| 85 | 5.30 | 0.0522 | 0.1520 | 0.3034 | 0.0127 | 0.966 |
| 86 | 5.32 | 0.0544 | 0.1584 | 0.3161 | 0.0153 | 0.916 |
| 87 | 5.33 | 0.0595 | 0.1706 | 0.3398 | 0.0073 | 0.895 |
| 88 | 5.40 | 0.0734 | 0.2074 | 0.4125 | 0.0044 | 0.751 |
| 89 | 5.43 | 0.0567 | 0.1657 | 0.3308 | 0.0094 | 0.909 |
| 90 | 5.45 | 0.0725 | 0.2040 | 0.4056 | 0.0075 | 0.752 |
| 91 | 5.52 | 0.0769 | 0.2151 | 0.4272 | 0.0035 | 0.728 |
| 92 | 5.59 | 0.0619 | 0.1753 | 0.3487 | 0.0101 | 0.859 |
| 93 | 5.62 | 0.0528 | 0.1497 | 0.2978 | 0.0054 | 1.03 |
| 94 | 5.67 | 0.0530 | 0.1485 | 0.2952 | 0.0155 | 0.970 |
| 95 | 5.79 | 0.0538 | 0.1510 | 0.3001 | 0.0085 | 0.998 |
| 96 | 5.90 | 0.0672 | 0.1845 | 0.3657 | 0.0068 | 0.832 |
| 97 | 6.06 | 0.0693 | 0.1894 | 0.3752 | 0.0091 | 0.802 |
| 98 | 6.15 | 0.0657 | 0.1772 | 0.3505 | 0.0042 | 0.877 |
| 99 | 6.21 | 0.0774 | 0.2088 | 0.4132 | 0.0090 | 0.731 |
| 100 | 6.34 | 0.0763 | 0.2057 | 0.4069 | 0.0027 | 0.764 |
| 101 | 6.44 | 0.0757 | 0.1995 | 0.3937 | 0.0060 | 0.774 |
| 102 | 6.53 | 0.0841 | 0.2208 | 0.4354 | 0.0089 | 0.693 |
| 103 | 6.57 | 0.0590 | 0.1565 | 0.3090 | 0.0123 | 0.943 |
| 104 | 6.67 | 0.0759 | 0.1990 | 0.3923 | 0.0062 | 0.776 |
| 105 | 6.70 | 0.0604 | 0.1577 | 0.3108 | 0.0080 | 0.960 |
| 106 | 6.76 | 0.0551 | 0.1433 | 0.2823 | 0.0032 | 1.09 |
| 107 | 6.85 | 0.0668 | 0.1737 | 0.3421 | 0.0047 | 0.892 |
| 108 | 6.89 | 0.0721 | 0.1860 | 0.3660 | 0.0050 | 0.833 |
| 109 | 6.96 | 0.0793 | 0.2033 | 0.3998 | 0.0047 | 0.765 |
| 110 | 6.98 | 0.0626 | 0.1624 | 0.3197 | 0.0040 | 0.956 |
| 111 | 7.03 | 0.0690 | 0.1771 | 0.3483 | 0.0081 | 0.859 |
| 112 | 7.17 | 0.0466 | 0.1192 | 0.2343 | 0.0180 | 1.16 |
| 113 | 7.36 | 0.0559 | 0.1422 | 0.2794 | 0.0128 | 1.03 |
| 114 | 7.40 | 0.0485 | 0.1229 | 0.2414 | 0.0002 | 1.29 |
| 115 | 7.53 | 0.0461 | 0.1163 | 0.2282 | 0.0334 | 1.06 |
| 116 | 7.58 | 0.0426 | 0.1071 | 0.2101 | 0.0342 | 1.13 |
| 117 | 7.59 | 0.0523 | 0.1315 | 0.2579 | 0.0692 | 0.793 |
| 118 | 7.62 | 0.0533 | 0.1339 | 0.2626 | 0.0262 | 0.994 |
| 119 | 7.65 | 0.0432 | 0.1086 | 0.2129 | 0.0290 | 1.16 |
| 120 | 7.85 | 0.0619 | 0.1541 | 0.3018 | 0.0444 | 0.802 |

Over the whole mesh at 300 K, with the branches numbered by frequency and the means weighted by heat capacity:

| Branch | Mean THz | Heat capacity (kJ/(m³ K)) | Mean speed (km/s) | Mean width (THz) | Particle conductivity (mW/(m K)) |
| --- | --- | --- | --- | --- | --- |
| 1 | 1.00 | 16.1 | 1.521 | 0.0260 | 133.5 |
| 2 | 1.13 | 16.1 | 1.429 | 0.0252 | 217.7 |
| 3 | 1.29 | 16.1 | 1.102 | 0.0335 | 149.1 |
| 4 | 1.38 | 16.3 | 0.971 | 0.0392 | 53.9 |
| 5 | 1.46 | 16.3 | 0.743 | 0.0457 | 39.3 |
| 6 | 1.53 | 16.2 | 0.573 | 0.0528 | 14.5 |
| 7 | 1.58 | 16.2 | 0.490 | 0.0579 | 13.0 |
| 8 | 1.63 | 16.2 | 0.504 | 0.0489 | 9.2 |
| 9 | 1.68 | 16.2 | 0.449 | 0.0465 | 7.7 |
| 10 | 1.72 | 16.2 | 0.462 | 0.0483 | 7.0 |
| 11 | 1.76 | 16.2 | 0.438 | 0.0552 | 5.4 |
| 12 | 1.81 | 16.2 | 0.499 | 0.0549 | 7.1 |
| 13 | 1.86 | 16.2 | 0.653 | 0.0531 | 13.1 |
| 14 | 1.91 | 16.2 | 0.555 | 0.0618 | 9.5 |
| 15 | 1.96 | 16.2 | 0.531 | 0.0607 | 7.6 |
| 16 | 2.00 | 16.2 | 0.591 | 0.0583 | 7.8 |
| 17 | 2.05 | 16.2 | 0.646 | 0.0665 | 11.3 |
| 18 | 2.10 | 16.2 | 0.474 | 0.0683 | 4.3 |
| 19 | 2.15 | 16.2 | 0.551 | 0.0660 | 5.8 |
| 20 | 2.20 | 16.2 | 0.469 | 0.0691 | 4.2 |
| 21 | 2.24 | 16.2 | 0.448 | 0.0697 | 4.2 |
| 22 | 2.29 | 16.1 | 0.445 | 0.0700 | 3.7 |
| 23 | 2.33 | 16.1 | 0.432 | 0.0685 | 3.9 |
| 24 | 2.37 | 16.1 | 0.432 | 0.0655 | 3.5 |
| 25 | 2.41 | 16.1 | 0.438 | 0.0664 | 3.3 |
| 26 | 2.45 | 16.1 | 0.436 | 0.0716 | 3.5 |
| 27 | 2.50 | 16.1 | 0.420 | 0.0611 | 3.8 |
| 28 | 2.54 | 16.1 | 0.433 | 0.0625 | 5.0 |
| 29 | 2.59 | 16.1 | 0.383 | 0.0623 | 3.2 |
| 30 | 2.64 | 16.1 | 0.406 | 0.0641 | 3.3 |
| 31 | 2.68 | 16.1 | 0.371 | 0.0650 | 2.9 |
| 32 | 2.72 | 16.1 | 0.391 | 0.0580 | 3.0 |
| 33 | 2.76 | 16.1 | 0.386 | 0.0598 | 3.0 |
| 34 | 2.81 | 16.1 | 0.412 | 0.0555 | 3.6 |
| 35 | 2.85 | 16.0 | 0.351 | 0.0574 | 2.2 |
| 36 | 2.90 | 16.0 | 0.308 | 0.0648 | 1.7 |
| 37 | 2.95 | 16.0 | 0.382 | 0.0664 | 2.7 |
| 38 | 3.00 | 16.0 | 0.433 | 0.0671 | 3.5 |
| 39 | 3.06 | 16.0 | 0.565 | 0.0859 | 5.2 |
| 40 | 3.12 | 16.0 | 0.392 | 0.1060 | 1.9 |
| 41 | 3.19 | 16.0 | 0.352 | 0.1145 | 1.6 |
| 42 | 3.30 | 16.0 | 0.466 | 0.0969 | 3.3 |
| 43 | 3.40 | 15.9 | 0.186 | 0.1074 | 0.3 |
| 44 | 3.53 | 15.9 | 0.114 | 0.1463 | 0.1 |
| 45 | 3.60 | 15.9 | 0.174 | 0.2162 | 0.2 |
| 46 | 3.65 | 15.9 | 0.166 | 0.1824 | 0.2 |
| 47 | 3.70 | 15.9 | 0.144 | 0.1673 | 0.1 |
| 48 | 3.74 | 15.9 | 0.132 | 0.1748 | 0.1 |
| 49 | 3.78 | 15.8 | 0.163 | 0.1660 | 0.2 |
| 50 | 3.82 | 15.8 | 0.136 | 0.1569 | 0.1 |
| 51 | 3.86 | 15.8 | 0.142 | 0.1553 | 0.1 |
| 52 | 3.90 | 15.8 | 0.150 | 0.1497 | 0.2 |
| 53 | 3.92 | 15.8 | 0.140 | 0.1428 | 0.1 |
| 54 | 3.95 | 15.8 | 0.158 | 0.1426 | 0.2 |
| 55 | 3.98 | 15.8 | 0.171 | 0.1479 | 0.2 |
| 56 | 4.01 | 15.8 | 0.180 | 0.1434 | 0.2 |
| 57 | 4.05 | 15.8 | 0.195 | 0.1432 | 0.3 |
| 58 | 4.08 | 15.8 | 0.188 | 0.1453 | 0.3 |
| 59 | 4.12 | 15.8 | 0.217 | 0.1524 | 0.3 |
| 60 | 4.17 | 15.7 | 0.265 | 0.1563 | 0.5 |
| 61 | 4.22 | 15.7 | 0.249 | 0.1704 | 0.4 |
| 62 | 4.26 | 15.7 | 0.225 | 0.1634 | 0.4 |
| 63 | 4.30 | 15.7 | 0.193 | 0.1713 | 0.3 |
| 64 | 4.35 | 15.7 | 0.195 | 0.1671 | 0.3 |
| 65 | 4.39 | 15.7 | 0.238 | 0.1575 | 0.5 |
| 66 | 4.43 | 15.7 | 0.226 | 0.1511 | 0.4 |
| 67 | 4.48 | 15.6 | 0.275 | 0.1472 | 0.6 |
| 68 | 4.54 | 15.6 | 0.272 | 0.1438 | 0.6 |
| 69 | 4.59 | 15.6 | 0.304 | 0.1398 | 0.7 |
| 70 | 4.64 | 15.6 | 0.261 | 0.1441 | 0.5 |
| 71 | 4.68 | 15.6 | 0.293 | 0.1438 | 0.6 |
| 72 | 4.73 | 15.6 | 0.288 | 0.1383 | 0.6 |
| 73 | 4.79 | 15.6 | 0.299 | 0.1404 | 0.6 |
| 74 | 4.83 | 15.5 | 0.308 | 0.1388 | 0.7 |
| 75 | 4.88 | 15.5 | 0.277 | 0.1442 | 0.6 |
| 76 | 4.92 | 15.5 | 0.250 | 0.1455 | 0.5 |
| 77 | 4.96 | 15.5 | 0.267 | 0.1490 | 0.5 |
| 78 | 4.99 | 15.5 | 0.261 | 0.1532 | 0.5 |
| 79 | 5.04 | 15.5 | 0.258 | 0.1547 | 0.4 |
| 80 | 5.08 | 15.5 | 0.269 | 0.1558 | 0.5 |
| 81 | 5.12 | 15.4 | 0.203 | 0.1643 | 0.3 |
| 82 | 5.15 | 15.4 | 0.245 | 0.1694 | 0.4 |
| 83 | 5.19 | 15.4 | 0.238 | 0.1713 | 0.3 |
| 84 | 5.23 | 15.4 | 0.186 | 0.1718 | 0.2 |
| 85 | 5.27 | 15.4 | 0.229 | 0.1796 | 0.3 |
| 86 | 5.30 | 15.4 | 0.187 | 0.1776 | 0.2 |
| 87 | 5.34 | 15.4 | 0.224 | 0.1820 | 0.3 |
| 88 | 5.38 | 15.4 | 0.251 | 0.1792 | 0.4 |
| 89 | 5.43 | 15.3 | 0.217 | 0.1864 | 0.2 |
| 90 | 5.48 | 15.3 | 0.213 | 0.1902 | 0.3 |
| 91 | 5.54 | 15.3 | 0.241 | 0.1999 | 0.3 |
| 92 | 5.60 | 15.3 | 0.251 | 0.1921 | 0.3 |
| 93 | 5.68 | 15.3 | 0.314 | 0.1956 | 0.5 |
| 94 | 5.76 | 15.2 | 0.271 | 0.1893 | 0.4 |
| 95 | 5.84 | 15.2 | 0.326 | 0.1950 | 0.5 |
| 96 | 5.95 | 15.2 | 0.281 | 0.1936 | 0.4 |
| 97 | 6.05 | 15.1 | 0.238 | 0.1988 | 0.3 |
| 98 | 6.13 | 15.1 | 0.290 | 0.2072 | 0.5 |
| 99 | 6.21 | 15.1 | 0.341 | 0.2277 | 0.5 |
| 100 | 6.32 | 15.0 | 0.307 | 0.1957 | 0.6 |
| 101 | 6.43 | 15.0 | 0.239 | 0.1957 | 0.3 |
| 102 | 6.51 | 14.9 | 0.199 | 0.2056 | 0.2 |
| 103 | 6.58 | 14.9 | 0.201 | 0.1977 | 0.2 |
| 104 | 6.64 | 14.9 | 0.173 | 0.2063 | 0.2 |
| 105 | 6.71 | 14.8 | 0.166 | 0.2079 | 0.1 |
| 106 | 6.78 | 14.8 | 0.182 | 0.1939 | 0.2 |
| 107 | 6.85 | 14.8 | 0.240 | 0.1934 | 0.3 |
| 108 | 6.90 | 14.8 | 0.233 | 0.1902 | 0.3 |
| 109 | 6.99 | 14.7 | 0.295 | 0.2215 | 0.4 |
| 110 | 7.07 | 14.7 | 0.254 | 0.1772 | 0.4 |
| 111 | 7.15 | 14.7 | 0.258 | 0.1692 | 0.4 |
| 112 | 7.22 | 14.6 | 0.241 | 0.1448 | 0.4 |
| 113 | 7.34 | 14.6 | 0.235 | 0.1566 | 0.3 |
| 114 | 7.48 | 14.5 | 0.197 | 0.1432 | 0.3 |
| 115 | 7.55 | 14.5 | 0.164 | 0.1627 | 0.2 |
| 116 | 7.60 | 14.5 | 0.161 | 0.1759 | 0.2 |
| 117 | 7.63 | 14.4 | 0.157 | 0.1707 | 0.1 |
| 118 | 7.73 | 14.4 | 0.301 | 0.1565 | 0.6 |
| 119 | 7.82 | 14.4 | 0.408 | 0.1587 | 1.1 |
| 120 | 7.94 | 14.3 | 0.386 | 0.1636 | 0.9 |

The heat capacity comes to 1.87 MJ/(m³ K), and the last column to 0.821 W/(m K). The mean mode moves at 0.34 km/s and has a width of 0.13 THz, against a mean spacing between branches of 8.10/120 = 0.067 THz. Weighted by the particle conductivity, the median speed is 2.08 km/s, the median lifetime 9.3 ps and the median mean free path 20 nm.

#### The conductivity

Conductivities are in W/(m K). x, y and z are the Cartesian axes in which the conventional cell's unit vectors are a = (1.000, 0.000, 0.000), b = (0.245, 0.970, 0.000), c = (0.157, 0.140, 0.978).

| T (K) | xx | yy | zz | yz | xz | xy | Mean as particles | Mean between branches | Mean in total | Width ÷ frequency, capped at 100%, mean by heat capacity |
| --- | --- | --- | --- | --- | --- | --- | --- | --- | --- | --- |
| 50 | 14.394 | 6.382 | 7.804 | −2.308 | −0.397 | −0.697 | 9.445 | 0.082 | 9.527 | 0.4% |
| 100 | 4.699 | 2.096 | 2.701 | −0.818 | −0.130 | −0.162 | 2.934 | 0.232 | 3.165 | 1.0% |
| 150 | 3.018 | 1.356 | 1.805 | −0.540 | −0.076 | −0.093 | 1.754 | 0.306 | 2.060 | 1.5% |
| 200 | 2.330 | 1.055 | 1.437 | −0.424 | −0.053 | −0.066 | 1.266 | 0.342 | 1.607 | 2.0% |
| 300 | 1.698 | 0.781 | 1.097 | −0.315 | −0.033 | −0.043 | 0.821 | 0.371 | 1.192 | 3.0% |
| 400 | 1.388 | 0.649 | 0.929 | −0.260 | −0.023 | −0.032 | 0.610 | 0.379 | 0.989 | 4.0% |
| 500 | 1.199 | 0.571 | 0.826 | −0.226 | −0.018 | −0.025 | 0.486 | 0.379 | 0.865 | 5.1% |
| 600 | 1.070 | 0.519 | 0.754 | −0.202 | −0.014 | −0.021 | 0.405 | 0.376 | 0.781 | 6.1% |
| 750 | 0.937 | 0.466 | 0.679 | −0.176 | −0.011 | −0.016 | 0.323 | 0.371 | 0.694 | 7.6% |
| 900 | 0.846 | 0.431 | 0.626 | −0.157 | −0.009 | −0.014 | 0.269 | 0.365 | 0.634 | 9.1% |

At 300 K the principal values are 0.584, 1.29 and 1.70, and the terms between branches give 31% of the mean. From 300 to 600 K the mean goes as T to the power −0.61, where particles with a classical heat capacity would give −1. The value at 50 K hangs on few modes, and is the least sure.

With the heat capacity C, the mean conductivity gives the diffusivity κ/C, which sets how fast a change of temperature spreads, and the effusivity √(κC), which sets how much heat a surface takes up.

| T (K) | κ (W/(m K)) | C (MJ/(m³ K)) | Diffusivity (mm²/s) | Effusivity (W √s/(m² K)) |
| --- | --- | --- | --- | --- |
| 100 | 3.17 | 1.38 | 2.29 | 2090 |
| 300 | 1.19 | 1.87 | 0.636 | 1490 |
| 600 | 0.781 | 1.94 | 0.403 | 1230 |

#### Which phonons carry it

| Frequency (THz) | Particle conductivity at 300 K (mW/(m K)) |
| --- | --- |
| 0.00 to 0.40 | 22.4 |
| 0.40 to 0.81 | 170.5 |
| 0.81 to 1.21 | 293.9 |
| 1.21 to 1.62 | 137.0 |
| 1.62 to 2.02 | 74.3 |
| 2.02 to 2.43 | 41.3 |
| 2.43 to 2.83 | 31.6 |
| 2.83 to 3.24 | 19.7 |
| 3.24 to 3.64 | 3.2 |
| 3.64 to 4.05 | 1.9 |
| 4.05 to 4.45 | 3.5 |
| 4.45 to 4.86 | 4.8 |
| 4.86 to 5.26 | 4.2 |
| 5.26 to 5.66 | 2.4 |
| 5.66 to 6.07 | 1.8 |
| 6.07 to 6.47 | 2.0 |
| 6.47 to 6.88 | 1.3 |
| 6.88 to 7.28 | 1.7 |
| 7.28 to 7.69 | 1.2 |
| 7.69 to 8.09 | 2.5 |

| Mean free path up to (nm) | Share of the particle conductivity |
| --- | --- |
| 0.24 | 0.8% |
| 0.48 | 2.7% |
| 0.96 | 5.3% |
| 1.9 | 11.3% |
| 3.9 | 20.3% |
| 7.7 | 30.2% |
| 15 | 43.2% |
| 31 | 60.8% |
| 62 | 81.0% |
| 124 | 94.7% |

Walls a distance L apart add a rate of about v/L to each mode. This is the mean conductivity with them, taking the terms between branches as unchanged, beside that of an isotopically pure crystal.

| T (K) | Large crystal | L = 10 nm | L = 30 nm | L = 100 nm | L = 1,000 nm | No isotopes |
| --- | --- | --- | --- | --- | --- | --- |
| 100 | 3.17 | 0.814 | 1.25 | 1.85 | 2.83 | 3.23 |
| 300 | 1.19 | 0.705 | 0.858 | 1.01 | 1.16 | 1.20 |
| 600 | 0.781 | 0.591 | 0.666 | 0.728 | 0.774 | 0.783 |

#### Convergence

At 300 K, as means over directions in W/(m K):

| Run | Wave vectors | Range of the constants (Å) | As particles | Between branches | Total |
| --- | --- | --- | --- | --- | --- |
| Main | 108 | 6.01 | 0.821 | 0.371 | 1.192 |
| Coarser mesh | 48 | 6.01 | 0.632 | 0.394 | 1.026 |
| Coarser mesh and shorter range | 48 | 4.93 | 0.645 | 0.394 | 1.040 |

The bar below also uses the test against r²SCAN+rVV10 that was made for the thermal expansion, in which the potential's harmonic forces were 1.05 times DFT's, and its anharmonic ones 1.04 times.

The runs' differences give an error bar on the mean at 300 K. Where the finer mesh gives more, what a mesh misses is taken to go as its spacing. The particle part goes as the harmonic constants to the power 3.5, over the square of the cubic ones, and the coherence roughly as the root of the harmonic ones. Scaling each set to match DFT's forces gives the last two rows.

| Source | Arithmetic | Change (W/(m K)) |
| --- | --- | --- |
| Mesh, carried on to an endless one | (1.192 − 1.026)/(∛(108/48) − 1) | 0.535 |
| Range of the constants | 1.040 − 1.026 | 0.014 |
| The potential against DFT, in the particle part | 0.821 × (1.04²/1.05^3.5 − 1) | −0.072 |
| The potential against DFT, in the coherence | 0.371 × (1/√1.05 − 1) | −0.009 |

The root of the sum of their squares is 0.540 W/(m K).

A finite mesh misses the longest sound waves, and relaxation times treat collisions that keep the crystal momentum as if they resisted the flow. Both tend to make the value too low, and leaving out four-phonon scattering and defects makes it too high.

### Ordering S19

The structure (15 atoms in the primitive cell) is at rest in the potential, and its harmonic constants come from a supercell of 255 atoms.

#### How anharmonic it is

Six supercells were drawn at each temperature from the harmonic phonons' own distribution of displacements, with zero-point motion and without modes under 0.3 THz. The measure is the rms of the force that the harmonic constants miss, over the rms of the whole force. Perturbation theory is taken here to be rough where that passes 0.4.

| T (K) | All atoms | Na | Zn | As | Se |
| --- | --- | --- | --- | --- | --- |
| 100 | 0.176 | 0.183 | 0.189 | 0.154 | 0.187 |
| 300 | 0.279 | 0.288 | 0.292 | 0.234 | 0.313 |
| 600 | 0.555 | 0.458 | 0.580 | 0.338 | 0.690 |

#### Third-order force constants

Each atom of the primitive cell was moved by ±0.03 Å along each axis, together with each atom within 6.18 Å of it, in a supercell of 135 atoms. That took 23,436 supercells. From the force F on a third atom, Φ = −[F(+,+) − F(+,−) − F(−,+) + F(−,−)]/(4h²), where h is the step. The constants were kept for the 13,845 ordered sets of three atoms, the first in the primitive cell, that all lie within that range of one another. They should not depend on the order of the three, and averaging over the orders changed them by 0.98%. They should also sum to zero over any one atom, since moving the whole crystal costs nothing. The cut-off breaks that rule slightly, and restoring it changed them by 1.49%.

#### Widths

A mode decays into two others, or merges with one, at a rate given by the golden rule, and its width is that rate over 2π. The sum runs over a mesh of 468 wave vectors, of which 140 are distinct, with tetrahedra for the conservation of energy. Natural isotopes add a width that doesn't depend on temperature. Widths here are full widths in THz, and a lifetime is τ = 1/(2π × width). These are the optical modes at Γ. The rule fails for a mode that is wider than its frequency, and overstates the isotopes' width in a flat branch. No separate long-range electric term is added to the phonons, so the splitting of longitudinal from transverse optical modes is missing at Γ and rough near it.

| Mode | THz | Width at 100 K | 300 K | 600 K | From isotopes | Lifetime at 300 K (ps) |
| --- | --- | --- | --- | --- | --- | --- |
| 4 | 1.47 | 0.0076 | 0.0275 | 0.0560 | 0.0009 | 5.61 |
| 5 | 1.56 | 0.0065 | 0.0244 | 0.0500 | 0.0015 | 6.15 |
| 6 | 1.59 | 0.0027 | 0.0110 | 0.0227 | 0.0003 | 14.1 |
| 7 | 1.63 | 0.0031 | 0.0121 | 0.0249 | 0.0003 | 12.9 |
| 8 | 1.85 | 0.0114 | 0.0430 | 0.0880 | 0.0005 | 3.66 |
| 9 | 1.90 | 0.0069 | 0.0267 | 0.0548 | 0.0005 | 5.85 |
| 10 | 2.04 | 0.0181 | 0.0665 | 0.1358 | 0.0008 | 2.37 |
| 11 | 2.39 | 0.0444 | 0.1568 | 0.3189 | 0.0019 | 1.00 |
| 12 | 2.52 | 0.0085 | 0.0310 | 0.0633 | 0.0011 | 4.95 |
| 13 | 2.59 | 0.0081 | 0.0293 | 0.0598 | 0.0011 | 5.24 |
| 14 | 2.77 | 0.0316 | 0.1137 | 0.2318 | 0.0016 | 1.38 |
| 15 | 2.92 | 0.0267 | 0.0909 | 0.1842 | 0.0018 | 1.72 |
| 16 | 3.05 | 0.0389 | 0.1222 | 0.2457 | 0.0017 | 1.28 |
| 17 | 3.68 | 0.0441 | 0.1476 | 0.2989 | 0.0001 | 1.08 |
| 18 | 3.73 | 0.0456 | 0.1513 | 0.3060 | 0.0002 | 1.05 |
| 19 | 3.76 | 0.0417 | 0.1358 | 0.2743 | 0.0004 | 1.17 |
| 20 | 3.78 | 0.0414 | 0.1373 | 0.2776 | 0.0003 | 1.16 |
| 21 | 3.82 | 0.0449 | 0.1509 | 0.3058 | 0.0027 | 1.04 |
| 22 | 4.04 | 0.0648 | 0.2011 | 0.4043 | 0.0025 | 0.782 |
| 23 | 4.16 | 0.0518 | 0.1570 | 0.3147 | 0.0016 | 1.00 |
| 24 | 4.26 | 0.1147 | 0.3330 | 0.6641 | 0.0061 | 0.469 |
| 25 | 4.45 | 0.0278 | 0.0852 | 0.1708 | 0.0052 | 1.76 |
| 26 | 4.46 | 0.0309 | 0.0971 | 0.1952 | 0.0082 | 1.51 |
| 27 | 4.70 | 0.0406 | 0.1222 | 0.2447 | 0.0202 | 1.12 |
| 28 | 4.72 | 0.0378 | 0.1123 | 0.2247 | 0.0017 | 1.40 |
| 29 | 4.77 | 0.0536 | 0.1687 | 0.3393 | 0.0253 | 0.821 |
| 30 | 4.88 | 0.0298 | 0.0896 | 0.1793 | 0.0013 | 1.75 |
| 31 | 4.91 | 0.0526 | 0.1522 | 0.3035 | 0.0007 | 1.04 |
| 32 | 5.09 | 0.0518 | 0.1481 | 0.2948 | 0.0031 | 1.05 |
| 33 | 5.24 | 0.0623 | 0.1758 | 0.3496 | 0.0011 | 0.900 |
| 34 | 5.41 | 0.0409 | 0.1169 | 0.2328 | 0.0074 | 1.28 |
| 35 | 5.67 | 0.0551 | 0.1524 | 0.3023 | 0.0099 | 0.981 |
| 36 | 5.72 | 0.0452 | 0.1296 | 0.2582 | 0.0075 | 1.16 |
| 37 | 6.24 | 0.0502 | 0.1368 | 0.2709 | 0.0067 | 1.11 |
| 38 | 6.51 | 0.0711 | 0.1885 | 0.3721 | 0.0071 | 0.814 |
| 39 | 6.61 | 0.0685 | 0.1798 | 0.3545 | 0.0045 | 0.864 |
| 40 | 6.77 | 0.0480 | 0.1252 | 0.2468 | 0.0097 | 1.18 |
| 41 | 7.27 | 0.0607 | 0.1561 | 0.3069 | 0.0046 | 0.990 |
| 42 | 7.41 | 0.0401 | 0.1013 | 0.1987 | 0.0139 | 1.38 |
| 43 | 7.43 | 0.0460 | 0.1168 | 0.2294 | 0.0285 | 1.10 |
| 44 | 7.50 | 0.0267 | 0.0671 | 0.1317 | 0.0119 | 2.01 |
| 45 | 7.74 | 0.0597 | 0.1493 | 0.2925 | 0.0089 | 1.01 |

Over the whole mesh at 300 K, with the branches numbered by frequency and the means weighted by heat capacity:

| Branch | Mean THz | Heat capacity (kJ/(m³ K)) | Mean speed (km/s) | Mean width (THz) | Particle conductivity (mW/(m K)) |
| --- | --- | --- | --- | --- | --- |
| 1 | 1.25 | 43.3 | 0.942 | 0.0432 | 168.3 |
| 2 | 1.39 | 43.2 | 0.958 | 0.0520 | 288.9 |
| 3 | 1.56 | 43.2 | 0.998 | 0.0342 | 278.5 |
| 4 | 1.70 | 43.2 | 0.727 | 0.0440 | 70.1 |
| 5 | 1.83 | 43.2 | 0.852 | 0.0510 | 90.5 |
| 6 | 1.97 | 43.2 | 0.682 | 0.0640 | 52.4 |
| 7 | 2.08 | 43.1 | 0.614 | 0.0708 | 32.4 |
| 8 | 2.19 | 43.1 | 0.772 | 0.0504 | 45.6 |
| 9 | 2.30 | 43.0 | 0.707 | 0.0550 | 41.5 |
| 10 | 2.41 | 43.0 | 0.607 | 0.0620 | 19.1 |
| 11 | 2.53 | 42.9 | 0.556 | 0.0589 | 20.6 |
| 12 | 2.66 | 42.9 | 0.600 | 0.0508 | 22.6 |
| 13 | 2.77 | 42.8 | 0.629 | 0.0468 | 26.7 |
| 14 | 2.88 | 42.7 | 0.588 | 0.0492 | 21.8 |
| 15 | 3.13 | 42.6 | 0.703 | 0.0733 | 23.2 |
| 16 | 3.35 | 42.5 | 0.668 | 0.1291 | 11.8 |
| 17 | 3.64 | 42.3 | 0.476 | 0.1881 | 3.3 |
| 18 | 3.78 | 42.2 | 0.258 | 0.1350 | 1.5 |
| 19 | 3.85 | 42.2 | 0.330 | 0.1306 | 2.7 |
| 20 | 3.94 | 42.1 | 0.374 | 0.1325 | 2.9 |
| 21 | 4.00 | 42.1 | 0.392 | 0.1364 | 3.3 |
| 22 | 4.10 | 42.0 | 0.385 | 0.1473 | 3.6 |
| 23 | 4.22 | 41.9 | 0.382 | 0.1391 | 3.5 |
| 24 | 4.32 | 41.8 | 0.280 | 0.1814 | 1.6 |
| 25 | 4.46 | 41.7 | 0.421 | 0.1292 | 4.6 |
| 26 | 4.57 | 41.6 | 0.412 | 0.1222 | 4.6 |
| 27 | 4.67 | 41.5 | 0.391 | 0.1227 | 3.6 |
| 28 | 4.79 | 41.4 | 0.356 | 0.1370 | 2.8 |
| 29 | 4.89 | 41.4 | 0.358 | 0.1289 | 2.9 |
| 30 | 5.00 | 41.3 | 0.411 | 0.1468 | 3.7 |
| 31 | 5.10 | 41.2 | 0.375 | 0.1644 | 2.6 |
| 32 | 5.25 | 41.0 | 0.377 | 0.1745 | 2.1 |
| 33 | 5.38 | 40.9 | 0.388 | 0.1693 | 2.6 |
| 34 | 5.56 | 40.8 | 0.453 | 0.1794 | 2.9 |
| 35 | 5.74 | 40.6 | 0.360 | 0.1641 | 2.2 |
| 36 | 5.86 | 40.5 | 0.422 | 0.1755 | 2.8 |
| 37 | 6.19 | 40.1 | 0.442 | 0.1931 | 3.4 |
| 38 | 6.33 | 40.0 | 0.506 | 0.1948 | 3.3 |
| 39 | 6.56 | 39.7 | 0.449 | 0.1772 | 3.3 |
| 40 | 6.75 | 39.5 | 0.445 | 0.1493 | 4.0 |
| 41 | 7.01 | 39.2 | 0.556 | 0.1424 | 5.9 |
| 42 | 7.30 | 38.9 | 0.350 | 0.1260 | 2.5 |
| 43 | 7.50 | 38.6 | 0.433 | 0.1354 | 4.0 |
| 44 | 7.69 | 38.4 | 0.690 | 0.1285 | 8.9 |
| 45 | 7.85 | 38.2 | 0.644 | 0.1483 | 7.7 |

The heat capacity comes to 1.87 MJ/(m³ K), and the last column to 1.32 W/(m K). The mean mode moves at 0.53 km/s and has a width of 0.12 THz, against a mean spacing between branches of 8.09/45 = 0.18 THz. Weighted by the particle conductivity, the median speed is 1.86 km/s, the median lifetime 7.5 ps and the median mean free path 15 nm.

#### The conductivity

Conductivities are in W/(m K). x, y and z are the Cartesian axes in which the conventional cell's unit vectors are a = (1.000, 0.000, 0.000), b = (0.000, 1.000, 0.000), c = (−0.334, 0.000, 0.942).

| T (K) | xx | yy | zz | yz | xz | xy | Mean as particles | Mean between branches | Mean in total | Width ÷ frequency, capped at 100%, mean by heat capacity |
| --- | --- | --- | --- | --- | --- | --- | --- | --- | --- | --- |
| 50 | 8.108 | 17.564 | 15.389 | 0.000 | 3.807 | 0.000 | 13.657 | 0.031 | 13.687 | 0.3% |
| 100 | 2.679 | 6.163 | 4.987 | 0.000 | 1.253 | 0.000 | 4.501 | 0.109 | 4.610 | 0.9% |
| 150 | 1.685 | 3.950 | 3.113 | 0.000 | 0.775 | 0.000 | 2.754 | 0.162 | 2.916 | 1.4% |
| 200 | 1.274 | 2.997 | 2.345 | 0.000 | 0.579 | 0.000 | 2.009 | 0.196 | 2.205 | 1.8% |
| 300 | 0.904 | 2.102 | 1.654 | 0.000 | 0.402 | 0.000 | 1.317 | 0.237 | 1.554 | 2.8% |
| 400 | 0.732 | 1.667 | 1.329 | 0.000 | 0.319 | 0.000 | 0.983 | 0.260 | 1.242 | 3.7% |
| 500 | 0.631 | 1.406 | 1.137 | 0.000 | 0.270 | 0.000 | 0.785 | 0.273 | 1.058 | 4.6% |
| 600 | 0.566 | 1.232 | 1.010 | 0.000 | 0.237 | 0.000 | 0.654 | 0.282 | 0.936 | 5.5% |
| 750 | 0.502 | 1.056 | 0.882 | 0.000 | 0.204 | 0.000 | 0.523 | 0.290 | 0.813 | 6.9% |
| 900 | 0.459 | 0.937 | 0.796 | 0.000 | 0.181 | 0.000 | 0.436 | 0.295 | 0.731 | 8.3% |

At 300 K the principal values are 0.729, 1.83 and 2.10, and the terms between branches give 15% of the mean. From 300 to 600 K the mean goes as T to the power −0.73, where particles with a classical heat capacity would give −1. The value at 50 K hangs on few modes, and is the least sure.

With the heat capacity C, the mean conductivity gives the diffusivity κ/C, which sets how fast a change of temperature spreads, and the effusivity √(κC), which sets how much heat a surface takes up.

| T (K) | κ (W/(m K)) | C (MJ/(m³ K)) | Diffusivity (mm²/s) | Effusivity (W √s/(m² K)) |
| --- | --- | --- | --- | --- |
| 100 | 4.61 | 1.38 | 3.35 | 2520 |
| 300 | 1.55 | 1.87 | 0.830 | 1700 |
| 600 | 0.936 | 1.94 | 0.484 | 1350 |

#### Which phonons carry it

| Frequency (THz) | Particle conductivity at 300 K (mW/(m K)) |
| --- | --- |
| 0.00 to 0.40 | 21.0 |
| 0.40 to 0.81 | 205.5 |
| 0.81 to 1.21 | 330.3 |
| 1.21 to 1.62 | 204.4 |
| 1.62 to 2.02 | 227.8 |
| 2.02 to 2.42 | 89.8 |
| 2.42 to 2.83 | 80.7 |
| 2.83 to 3.23 | 36.5 |
| 3.23 to 3.64 | 19.9 |
| 3.64 to 4.04 | 10.3 |
| 4.04 to 4.44 | 11.8 |
| 4.44 to 4.85 | 14.9 |
| 4.85 to 5.25 | 9.7 |
| 5.25 to 5.66 | 6.2 |
| 5.66 to 6.06 | 5.2 |
| 6.06 to 6.46 | 6.0 |
| 6.46 to 6.87 | 7.9 |
| 6.87 to 7.27 | 7.1 |
| 7.27 to 7.68 | 11.0 |
| 7.68 to 8.08 | 10.8 |

| Mean free path up to (nm) | Share of the particle conductivity |
| --- | --- |
| 0.24 | 0.2% |
| 0.48 | 1.8% |
| 0.96 | 6.1% |
| 1.9 | 12.0% |
| 3.9 | 22.5% |
| 7.7 | 35.1% |
| 15 | 52.0% |
| 31 | 69.7% |
| 62 | 80.4% |
| 124 | 94.1% |

Walls a distance L apart add a rate of about v/L to each mode. This is the mean conductivity with them, taking the terms between branches as unchanged, beside that of an isotopically pure crystal.

| T (K) | Large crystal | L = 10 nm | L = 30 nm | L = 100 nm | L = 1,000 nm | No isotopes |
| --- | --- | --- | --- | --- | --- | --- |
| 100 | 4.61 | 1.07 | 1.78 | 2.70 | 4.10 | 4.79 |
| 300 | 1.55 | 0.823 | 1.07 | 1.29 | 1.51 | 1.57 |
| 600 | 0.936 | 0.655 | 0.768 | 0.858 | 0.925 | 0.941 |

#### Convergence

At 300 K, as means over directions in W/(m K):

| Run | Wave vectors | Range of the constants (Å) | As particles | Between branches | Total |
| --- | --- | --- | --- | --- | --- |
| Main | 468 | 6.18 | 1.317 | 0.237 | 1.554 |
| Coarser mesh | 216 | 6.18 | 1.217 | 0.244 | 1.461 |
| Coarser mesh and shorter range | 216 | 5.06 | 1.226 | 0.244 | 1.471 |

The bar below also uses the test against r²SCAN+rVV10 that was made for the thermal expansion, in which the potential's harmonic forces were 1.05 times DFT's, and its anharmonic ones 1.03 times.

The runs' differences give an error bar on the mean at 300 K. Where the finer mesh gives more, what a mesh misses is taken to go as its spacing. The particle part goes as the harmonic constants to the power 3.5, over the square of the cubic ones, and the coherence roughly as the root of the harmonic ones. Scaling each set to match DFT's forces gives the last two rows.

| Source | Arithmetic | Change (W/(m K)) |
| --- | --- | --- |
| Mesh, carried on to an endless one | (1.554 − 1.461)/(∛(468/216) − 1) | 0.316 |
| Range of the constants | 1.471 − 1.461 | 0.010 |
| The potential against DFT, in the particle part | 1.317 × (1.03²/1.05^3.5 − 1) | −0.139 |
| The potential against DFT, in the coherence | 0.237 × (1/√1.05 − 1) | −0.006 |

The root of the sum of their squares is 0.345 W/(m K).

A finite mesh misses the longest sound waves, and relaxation times treat collisions that keep the crystal momentum as if they resisted the flow. Both tend to make the value too low, and leaving out four-phonon scattering and defects makes it too high.

### The polymorph's values

| T (K) | Mean over directions (W/(m K)) | Share from coherence between branches | Spread among orderings |
| --- | --- | --- | --- |
| 100 | 6.44 | 2% | 1.4 |
| 200 | 3.17 | 6% | 0.69 |
| 300 | 2.19 | 9% | 0.44 |
| 600 | 1.23 | 20% | 0.20 |
| 900 | 0.919 | 28% | 0.13 |

At 300 K the mean is 2.2 ± 0.4 W/(m K). That bar is the mean's alone, and covers the mesh and the range of the third-order constants, and the potential's difference from DFT. It doesn't cover the harmonic supercell's size, four-phonon scattering, the shift of frequencies with temperature or defects, which may matter more.

At 300 K ordering S4 conducts 3.19, 3.19 and 0.901 W/(m K) along its conventional axes a, b and c. Half of its particle part comes from mean free paths under 9.0 nm, and grains of 30 nm would bring the average over the orderings down to 1.57 W/(m K).

The error bar is the weighted mean of the orderings' own, which are 0.314 for ordering S4, 0.421 for ordering S2, 0.374 for ordering F1-1, 0.583 for ordering F1-18, 0.540 for ordering F1-61 and 0.345 for ordering S19. In ordering F1-18 a coarser mesh changes the value at 300 K by −14%, so it isn't converged to better than that. In ordering F1-61 a coarser mesh changes the value at 300 K by −14%, so it isn't converged to better than that. In ordering S4 47% of the rms force at 600 K isn't harmonic, so its values at that temperature and above are rough. In ordering S2 44% of the rms force at 600 K isn't harmonic, so its values at that temperature and above are rough. In ordering F1-1 49% of the rms force at 600 K isn't harmonic, so its values at that temperature and above are rough. In ordering F1-18 42% of the rms force at 600 K isn't harmonic, so its values at that temperature and above are rough. In ordering F1-61 45% of the rms force at 600 K isn't harmonic, so its values at that temperature and above are rough. In ordering S19 55% of the rms force at 600 K isn't harmonic, so its values at that temperature and above are rough. No separate long-range electric term is added to the phonons, so the splitting of longitudinal from transverse optical modes is missing at Γ and rough near it. The values are for a perfect crystal, and assume that the phase survives at each temperature.



Further known sources of error: the mesh of k-points or wave vectors.

## Inelastic neutron scattering of polymorph F1

The phonons here are calculated in the learned interatomic potential that was used for the structure search.

A neutron that creates a phonon loses that phonon's energy, so the scattering at each momentum transfer Q maps the spectrum. For one mode of angular frequency ω and eigenvector e, the strength is |Σ b·exp(−Q·U·Q/2)·(Q·e)/√m|²·(n + 1)·ħ/(2ω). Σ runs over the primitive cell's N atoms, b is the natural element's coherent scattering length in pymatgen's table, U the atom's mean square displacement, m its mass and n the mode's occupation. The dynamical matrix is taken at Q with the atoms' positions in its phases, so e already holds the phase factor through which the atoms interfere. S(Q, E) is the sum of the strengths in an energy bin, averaged over the directions of Q, and divided by N and by the bin's width. Modes under 0.1 THz are left out.

Polymorph F1 is an ensemble of orderings. This covers ordering S4 (P-3m1, 10 atoms), ordering S2 (P3m1, 5 atoms), ordering F1-1 (C2/m, 20 atoms), ordering F1-18 (P1, 40 atoms), ordering F1-61 (P1, 40 atoms) and ordering S19 (Cm, 15 atoms), which stand for 60%, 13%, 12%, 8%, 4% and 3% of its weight at 300 K, each for itself and for any uncalculated orderings that are assigned to it.

### Ordering S4

The phonons are the learned potential's, from a supercell of 210 atoms. In each of 40 shells of Q, 0.25 1/Å thick, 100 vectors were drawn at random. The table gives S(Q, E) in thousandths of fm² per meV and atom, averaged over ranges of Q in 1/Å. Empty rows are skipped. Below the optical modes the scattering comes from few of the vectors, and is the least sure. Warming fills the low modes, but its thermal factor also weakens every one-phonon line, so the warm spectrum can lie under the cold one at high energies.

| Energy (meV) | 20 K, Q 0 to 2 | 20 K, Q 2 to 4 | 20 K, Q 4 to 6 | 20 K, Q 6 to 8 | 20 K, Q 8 to 10 | 300 K, Q 2 to 10 |
| --- | --- | --- | --- | --- | --- | --- |
| 0.0 to 0.9 | 3.6 | 4.0 | 0.0 | 1.9 | 81.6 | 178.3 |
| 0.9 to 1.8 | 1.8 | 10.5 | 4.2 | 5.2 | 25.7 | 74.2 |
| 1.8 to 2.7 | 1.3 | 9.8 | 11.8 | 22.3 | 57.2 | 108.2 |
| 2.7 to 3.6 | 1.3 | 9.2 | 25.1 | 51.9 | 90.5 | 160.4 |
| 3.6 to 4.5 | 2.6 | 22.7 | 39.4 | 56.1 | 153.0 | 237.3 |
| 4.5 to 5.4 | 2.5 | 28.3 | 70.7 | 94.4 | 171.5 | 259.6 |
| 5.4 to 6.3 | 9.5 | 125.0 | 323.8 | 613.9 | 804.6 | 1001.8 |
| 6.3 to 7.2 | 3.7 | 63.4 | 130.2 | 274.2 | 407.0 | 490.5 |
| 7.2 to 8.1 | 5.2 | 77.3 | 168.0 | 295.4 | 546.4 | 575.8 |
| 8.1 to 9.0 | 3.3 | 66.6 | 143.2 | 248.6 | 369.8 | 412.6 |
| 9.0 to 9.9 | 2.6 | 54.6 | 136.4 | 229.5 | 420.7 | 384.8 |
| 9.9 to 10.8 | 1.2 | 40.1 | 86.9 | 134.9 | 230.4 | 208.2 |
| 10.8 to 11.7 | 1.7 | 37.0 | 94.3 | 139.7 | 219.3 | 188.2 |
| 11.7 to 12.6 | 1.6 | 44.0 | 99.3 | 203.9 | 283.4 | 224.8 |
| 12.6 to 13.5 | 0.7 | 19.4 | 53.0 | 89.2 | 129.7 | 102.5 |
| 13.5 to 14.4 | 0.2 | 2.0 | 6.4 | 12.1 | 19.1 | 12.7 |
| 14.4 to 15.3 | 4.2 | 28.7 | 77.6 | 139.6 | 202.8 | 120.0 |
| 15.3 to 16.2 | 1.2 | 10.9 | 32.8 | 48.9 | 78.9 | 49.3 |
| 16.2 to 17.1 | 6.6 | 50.1 | 126.1 | 215.2 | 311.2 | 185.4 |
| 17.1 to 18.0 | 4.5 | 30.1 | 86.0 | 148.4 | 197.1 | 123.0 |
| 18.0 to 18.9 | 11.0 | 52.0 | 141.6 | 259.4 | 414.9 | 229.9 |
| 18.9 to 19.8 | 8.5 | 39.7 | 97.1 | 181.0 | 270.3 | 151.6 |
| 19.8 to 20.7 | 4.9 | 22.7 | 58.8 | 121.6 | 172.2 | 92.8 |
| 20.7 to 21.6 | 4.2 | 24.7 | 71.8 | 109.2 | 158.9 | 88.3 |
| 21.6 to 22.5 | 4.4 | 22.4 | 55.4 | 109.1 | 163.6 | 83.0 |
| 22.5 to 23.4 | 2.6 | 13.7 | 36.5 | 73.3 | 105.5 | 53.6 |
| 23.4 to 24.3 | 1.7 | 7.6 | 23.3 | 37.9 | 55.6 | 29.5 |
| 24.3 to 25.2 | 0.1 | 0.7 | 1.3 | 2.9 | 4.1 | 1.7 |
| 25.2 to 26.1 | 1.7 | 9.6 | 22.5 | 42.0 | 63.2 | 31.0 |
| 26.1 to 27.0 | 2.6 | 12.3 | 33.8 | 74.1 | 109.3 | 50.1 |
| 27.0 to 27.9 | 1.0 | 4.2 | 13.4 | 25.6 | 34.8 | 16.6 |
| 27.9 to 28.8 | 0.4 | 2.2 | 6.3 | 13.1 | 15.0 | 7.7 |
| 28.8 to 29.6 | 0.6 | 2.8 | 8.9 | 11.4 | 16.3 | 8.6 |
| 29.6 to 30.5 | 1.1 | 4.0 | 11.0 | 17.2 | 29.1 | 12.8 |
| 30.5 to 31.4 | 0.9 | 4.4 | 11.5 | 20.9 | 29.0 | 13.8 |
| 31.4 to 32.3 | 1.0 | 4.0 | 13.7 | 22.7 | 42.5 | 17.0 |
| 32.3 to 33.2 | 3.6 | 10.9 | 33.1 | 68.5 | 101.7 | 43.7 |
| 33.2 to 34.1 | 4.0 | 11.8 | 39.4 | 79.4 | 106.3 | 48.6 |
| 34.1 to 35.0 | 0.4 | 1.8 | 6.6 | 12.3 | 13.6 | 7.0 |

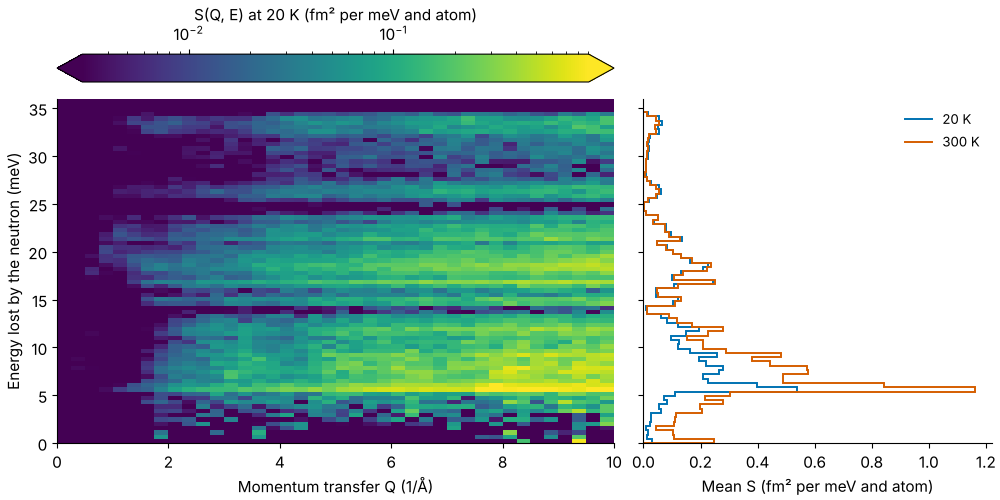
The coherent one-phonon scattering by a powder of ordering S4 at 20 K (left, on a logarithmic scale), and its mean over Q from 2 to 10 1/Å at two temperatures (right). The speckle comes from sampling 100 vectors in each shell of Q.

These are the peaks of the mean spectrum at 20 K. A peak is a bin, 0.45 meV wide, that stands over three combined standard errors above the dip between it and any higher one. The search starts after the first bin that lies wholly above 0.1 THz, and at most the ten highest are listed.

| Energy (meV) | THz | S (fm² per meV and atom) | Standard error of S over ten batches of directions |
| --- | --- | --- | --- |
| 5.6 | 1.36 | 0.5371 | ±0.0100 |
| 7.9 | 1.90 | 0.2800 | ±0.0210 |
| 9.2 | 2.23 | 0.2590 | ±0.0137 |
| 11.9 | 2.88 | 0.1942 | ±0.0057 |
| 15.0 | 3.64 | 0.1202 | ±0.0050 |
| 16.8 | 4.07 | 0.2442 | ±0.0046 |
| 18.6 | 4.51 | 0.2246 | ±0.0046 |
| 21.3 | 5.16 | 0.1338 | ±0.0026 |
| 26.3 | 6.35 | 0.0610 | ±0.0027 |
| 33.5 | 8.09 | 0.0646 | ±0.0033 |

### Ordering S2

The phonons are the learned potential's, from a supercell of 250 atoms. In each of 40 shells of Q, 0.25 1/Å thick, 100 vectors were drawn at random. The table gives S(Q, E) in thousandths of fm² per meV and atom, averaged over ranges of Q in 1/Å. Empty rows are skipped. Below the optical modes the scattering comes from few of the vectors, and is the least sure. Warming fills the low modes, but its thermal factor also weakens every one-phonon line, so the warm spectrum can lie under the cold one at high energies.

| Energy (meV) | 20 K, Q 0 to 2 | 20 K, Q 2 to 4 | 20 K, Q 4 to 6 | 20 K, Q 6 to 8 | 20 K, Q 8 to 10 | 300 K, Q 2 to 10 |
| --- | --- | --- | --- | --- | --- | --- |
| 0.0 to 0.9 | 0.1 | 5.3 | 0.0 | 16.9 | 90.6 | 186.9 |
| 0.9 to 1.8 | 1.6 | 11.1 | 0.0 | 20.1 | 69.1 | 165.2 |
| 1.8 to 2.7 | 0.8 | 15.2 | 6.6 | 32.2 | 30.3 | 100.3 |
| 2.7 to 3.6 | 2.1 | 8.9 | 30.8 | 57.7 | 73.4 | 169.6 |
| 3.6 to 4.5 | 1.7 | 23.0 | 28.3 | 50.4 | 147.3 | 215.2 |
| 4.5 to 5.4 | 3.7 | 38.7 | 88.2 | 162.8 | 321.6 | 393.7 |
| 5.4 to 6.3 | 7.9 | 106.1 | 259.6 | 459.6 | 706.8 | 816.1 |
| 6.3 to 7.2 | 3.7 | 64.1 | 143.6 | 276.6 | 471.8 | 522.8 |
| 7.2 to 8.1 | 5.1 | 87.5 | 192.5 | 354.9 | 554.9 | 633.2 |
| 8.1 to 9.0 | 3.0 | 59.5 | 158.6 | 224.4 | 332.0 | 393.2 |
| 9.0 to 9.9 | 2.6 | 51.3 | 122.0 | 211.2 | 326.1 | 328.4 |
| 9.9 to 10.8 | 1.2 | 44.5 | 99.1 | 170.0 | 301.7 | 256.0 |
| 10.8 to 11.7 | 1.4 | 28.9 | 92.9 | 139.9 | 225.0 | 189.6 |
| 11.7 to 12.6 | 2.2 | 42.2 | 125.1 | 215.6 | 342.0 | 256.8 |
| 12.6 to 13.5 | 0.4 | 13.7 | 29.6 | 57.6 | 69.9 | 60.0 |
| 13.5 to 14.5 | 0.2 | 3.8 | 6.9 | 17.6 | 32.4 | 19.9 |
| 14.5 to 15.4 | 0.6 | 6.4 | 14.5 | 28.1 | 49.6 | 29.0 |
| 15.4 to 16.3 | 8.9 | 59.3 | 150.9 | 262.7 | 380.3 | 226.6 |
| 16.3 to 17.2 | 2.4 | 19.3 | 50.6 | 116.7 | 137.1 | 86.5 |
| 17.2 to 18.1 | 3.1 | 27.4 | 77.4 | 149.0 | 198.0 | 118.6 |
| 18.1 to 19.0 | 13.3 | 62.8 | 163.8 | 298.2 | 506.2 | 271.2 |
| 19.0 to 19.9 | 6.8 | 30.3 | 78.2 | 158.0 | 189.3 | 121.2 |
| 19.9 to 20.8 | 3.7 | 17.3 | 47.4 | 97.3 | 112.4 | 69.0 |
| 20.8 to 21.7 | 7.4 | 39.9 | 97.8 | 174.1 | 258.6 | 137.8 |
| 21.7 to 22.6 | 2.7 | 14.2 | 38.1 | 62.5 | 93.8 | 49.8 |
| 22.6 to 23.5 | 4.1 | 19.9 | 48.9 | 99.6 | 146.4 | 74.6 |
| 23.5 to 24.4 | 0.7 | 4.1 | 8.2 | 14.9 | 22.0 | 11.9 |
| 24.4 to 25.3 | 0.0 | 0.5 | 2.3 | 1.8 | 2.7 | 1.6 |
| 25.3 to 26.2 | 2.1 | 11.2 | 24.7 | 53.5 | 79.7 | 37.8 |
| 26.2 to 27.1 | 2.3 | 14.2 | 37.6 | 64.9 | 96.0 | 47.6 |
| 27.1 to 28.0 | 0.6 | 2.8 | 9.1 | 13.9 | 27.2 | 10.9 |
| 28.0 to 28.9 | 0.3 | 2.1 | 7.1 | 15.2 | 18.8 | 9.1 |
| 28.9 to 29.8 | 0.7 | 2.5 | 8.3 | 15.9 | 16.3 | 9.4 |
| 29.8 to 30.7 | 1.0 | 4.2 | 12.7 | 19.5 | 37.8 | 15.3 |
| 30.7 to 31.6 | 1.0 | 3.2 | 12.3 | 16.9 | 25.9 | 12.3 |
| 31.6 to 32.5 | 1.5 | 5.7 | 16.7 | 28.0 | 47.7 | 20.4 |
| 32.5 to 33.4 | 3.6 | 10.8 | 32.1 | 60.4 | 89.4 | 39.7 |
| 33.4 to 34.3 | 3.5 | 12.2 | 41.6 | 76.2 | 105.7 | 48.3 |
| 34.3 to 35.2 | 0.4 | 1.3 | 3.1 | 6.1 | 8.2 | 3.9 |

These are the peaks of the mean spectrum at 20 K. A peak is a bin, 0.45 meV wide, that stands over three combined standard errors above the dip between it and any higher one. The search starts after the first bin that lies wholly above 0.1 THz, and at most the ten highest are listed.

| Energy (meV) | THz | S (fm² per meV and atom) | Standard error of S over ten batches of directions |
| --- | --- | --- | --- |
| 6.1 | 1.47 | 0.3965 | ±0.0160 |
| 7.5 | 1.80 | 0.3023 | ±0.0096 |
| 12.4 | 3.00 | 0.2172 | ±0.0090 |
| 15.6 | 3.77 | 0.2881 | ±0.0053 |
| 18.7 | 4.53 | 0.2645 | ±0.0086 |
| 21.5 | 5.19 | 0.1544 | ±0.0060 |
| 22.8 | 5.51 | 0.0887 | ±0.0037 |
| 26.4 | 6.39 | 0.0640 | ±0.0039 |
| 32.7 | 7.92 | 0.0587 | ±0.0034 |
| 33.6 | 8.14 | 0.0645 | ±0.0029 |

### Ordering F1-1

The phonons are the learned potential's, from a supercell of 260 atoms. In each of 40 shells of Q, 0.25 1/Å thick, 100 vectors were drawn at random. The table gives S(Q, E) in thousandths of fm² per meV and atom, averaged over ranges of Q in 1/Å. Empty rows are skipped. Below the optical modes the scattering comes from few of the vectors, and is the least sure. Warming fills the low modes, but its thermal factor also weakens every one-phonon line, so the warm spectrum can lie under the cold one at high energies.

| Energy (meV) | 20 K, Q 0 to 2 | 20 K, Q 2 to 4 | 20 K, Q 4 to 6 | 20 K, Q 6 to 8 | 20 K, Q 8 to 10 | 300 K, Q 2 to 10 |
| --- | --- | --- | --- | --- | --- | --- |
| 0.0 to 0.9 | 0.1 | 0.0 | 0.2 | 37.6 | 149.2 | 270.3 |
| 0.9 to 1.7 | 0.3 | 1.6 | 9.8 | 25.9 | 51.3 | 110.9 |
| 1.7 to 2.6 | 1.0 | 5.8 | 7.2 | 53.7 | 52.2 | 145.1 |
| 2.6 to 3.5 | 1.2 | 12.1 | 24.8 | 68.6 | 51.4 | 173.1 |
| 3.5 to 4.4 | 1.4 | 10.7 | 38.5 | 50.8 | 89.3 | 174.9 |
| 4.4 to 5.2 | 1.8 | 20.9 | 43.7 | 125.1 | 120.1 | 242.2 |
| 5.2 to 6.1 | 4.7 | 68.5 | 161.9 | 284.1 | 403.7 | 579.8 |
| 6.1 to 7.0 | 4.8 | 80.2 | 171.4 | 334.6 | 458.7 | 594.2 |
| 7.0 to 7.8 | 4.0 | 80.1 | 188.8 | 314.4 | 483.0 | 589.5 |
| 7.8 to 8.7 | 4.6 | 67.2 | 156.4 | 313.3 | 454.4 | 497.6 |
| 8.7 to 9.6 | 3.8 | 62.1 | 152.0 | 239.8 | 380.0 | 400.5 |
| 9.6 to 10.5 | 2.6 | 64.0 | 123.1 | 241.9 | 371.5 | 357.3 |
| 10.5 to 11.3 | 2.1 | 51.3 | 113.1 | 205.3 | 297.3 | 277.1 |
| 11.3 to 12.2 | 1.8 | 39.4 | 107.1 | 173.9 | 254.0 | 223.6 |
| 12.2 to 13.1 | 1.2 | 24.6 | 67.4 | 112.7 | 182.1 | 140.4 |
| 13.1 to 13.9 | 0.6 | 12.6 | 33.9 | 55.8 | 84.8 | 67.2 |
| 13.9 to 14.8 | 0.6 | 7.6 | 22.3 | 30.2 | 53.6 | 36.2 |
| 14.8 to 15.7 | 5.0 | 37.4 | 96.2 | 176.5 | 237.1 | 147.7 |
| 15.7 to 16.6 | 5.4 | 37.8 | 99.3 | 158.4 | 237.2 | 142.5 |
| 16.6 to 17.4 | 3.5 | 25.2 | 69.2 | 115.1 | 185.5 | 104.4 |
| 17.4 to 18.3 | 4.9 | 30.5 | 86.5 | 140.4 | 242.9 | 130.9 |
| 18.3 to 19.2 | 5.1 | 27.0 | 73.7 | 134.3 | 192.0 | 113.8 |
| 19.2 to 20.1 | 5.7 | 27.0 | 69.7 | 134.0 | 200.6 | 112.5 |
| 20.1 to 20.9 | 5.5 | 26.1 | 73.0 | 126.4 | 197.2 | 107.6 |
| 20.9 to 21.8 | 5.3 | 25.2 | 62.6 | 110.1 | 168.4 | 90.4 |
| 21.8 to 22.7 | 4.1 | 19.2 | 49.1 | 92.8 | 142.6 | 74.0 |
| 22.7 to 23.5 | 3.6 | 15.9 | 43.3 | 85.9 | 131.8 | 68.2 |
| 23.5 to 24.4 | 3.1 | 16.3 | 43.4 | 81.1 | 121.0 | 63.8 |
| 24.4 to 25.3 | 1.6 | 7.8 | 23.1 | 46.4 | 61.8 | 32.9 |
| 25.3 to 26.2 | 2.5 | 12.1 | 32.0 | 63.1 | 98.7 | 47.2 |
| 26.2 to 27.0 | 2.2 | 8.9 | 27.8 | 56.8 | 77.8 | 39.0 |
| 27.0 to 27.9 | 2.6 | 9.7 | 27.1 | 48.1 | 84.6 | 38.1 |
| 27.9 to 28.8 | 1.6 | 7.1 | 20.4 | 37.7 | 60.2 | 27.6 |
| 28.8 to 29.6 | 2.2 | 8.0 | 24.3 | 45.4 | 68.7 | 32.3 |
| 29.6 to 30.5 | 1.6 | 6.6 | 17.3 | 39.0 | 56.6 | 25.5 |
| 30.5 to 31.4 | 2.8 | 8.7 | 26.9 | 48.7 | 76.7 | 35.1 |
| 31.4 to 32.3 | 2.0 | 6.9 | 22.7 | 45.4 | 67.6 | 30.3 |
| 32.3 to 33.1 | 1.4 | 5.0 | 15.9 | 30.1 | 44.2 | 19.8 |
| 33.1 to 34.0 | 0.2 | 0.6 | 1.4 | 4.5 | 6.5 | 2.6 |

These are the peaks of the mean spectrum at 20 K. A peak is a bin, 0.44 meV wide, that stands over three combined standard errors above the dip between it and any higher one. The search starts after the first bin that lies wholly above 0.1 THz, and at most the ten highest are listed.

| Energy (meV) | THz | S (fm² per meV and atom) | Standard error of S over ten batches of directions |
| --- | --- | --- | --- |
| 7.2 | 1.74 | 0.2913 | ±0.0095 |
| 15.5 | 3.74 | 0.2040 | ±0.0074 |
| 17.7 | 4.27 | 0.1298 | ±0.0026 |
| 19.8 | 4.80 | 0.1370 | ±0.0051 |
| 21.1 | 5.11 | 0.1088 | ±0.0029 |
| 23.3 | 5.64 | 0.0930 | ±0.0019 |
| 25.5 | 6.17 | 0.0617 | ±0.0024 |
| 26.8 | 6.48 | 0.0569 | ±0.0019 |
| 29.4 | 7.11 | 0.0423 | ±0.0012 |
| 31.2 | 7.54 | 0.0426 | ±0.0023 |

### Ordering F1-18

The phonons are the learned potential's, from a supercell of 320 atoms. In each of 40 shells of Q, 0.25 1/Å thick, 100 vectors were drawn at random. The table gives S(Q, E) in thousandths of fm² per meV and atom, averaged over ranges of Q in 1/Å. Empty rows are skipped. Below the optical modes the scattering comes from few of the vectors, and is the least sure. Warming fills the low modes, but its thermal factor also weakens every one-phonon line, so the warm spectrum can lie under the cold one at high energies.

| Energy (meV) | 20 K, Q 0 to 2 | 20 K, Q 2 to 4 | 20 K, Q 4 to 6 | 20 K, Q 6 to 8 | 20 K, Q 8 to 10 | 300 K, Q 2 to 10 |
| --- | --- | --- | --- | --- | --- | --- |
| 0.0 to 0.9 | 0.0 | 8.7 | 1.5 | 0.7 | 20.9 | 60.7 |
| 0.9 to 1.7 | 1.2 | 8.6 | 2.6 | 65.3 | 32.3 | 181.1 |
| 1.7 to 2.6 | 3.0 | 3.7 | 11.1 | 37.4 | 35.7 | 113.8 |
| 2.6 to 3.5 | 1.4 | 17.3 | 23.1 | 69.9 | 71.7 | 198.1 |
| 3.5 to 4.4 | 1.1 | 15.0 | 25.4 | 86.7 | 103.2 | 209.7 |
| 4.4 to 5.2 | 2.3 | 27.1 | 55.8 | 70.8 | 182.7 | 265.2 |
| 5.2 to 6.1 | 3.4 | 37.3 | 114.0 | 207.3 | 279.8 | 425.3 |
| 6.1 to 7.0 | 3.6 | 58.3 | 143.9 | 272.3 | 405.1 | 526.2 |
| 7.0 to 7.8 | 3.4 | 74.7 | 173.5 | 287.3 | 467.8 | 562.6 |
| 7.8 to 8.7 | 3.0 | 51.6 | 146.1 | 248.0 | 358.5 | 423.4 |
| 8.7 to 9.6 | 3.3 | 58.8 | 144.1 | 267.3 | 387.6 | 410.8 |
| 9.6 to 10.5 | 3.4 | 61.4 | 145.0 | 255.4 | 413.1 | 387.0 |
| 10.5 to 11.3 | 2.7 | 55.2 | 127.1 | 235.7 | 361.7 | 324.5 |
| 11.3 to 12.2 | 2.3 | 56.3 | 129.2 | 222.0 | 336.9 | 294.6 |
| 12.2 to 13.1 | 1.8 | 33.5 | 72.3 | 129.5 | 212.3 | 168.7 |
| 13.1 to 13.9 | 1.1 | 19.0 | 38.5 | 72.7 | 100.7 | 82.1 |
| 13.9 to 14.8 | 2.3 | 22.1 | 53.1 | 81.7 | 137.8 | 89.1 |
| 14.8 to 15.7 | 3.8 | 30.7 | 74.3 | 130.0 | 193.2 | 117.7 |
| 15.7 to 16.6 | 5.6 | 40.3 | 99.5 | 175.1 | 259.6 | 154.4 |
| 16.6 to 17.4 | 4.6 | 32.3 | 82.4 | 149.9 | 214.9 | 128.1 |
| 17.4 to 18.3 | 4.6 | 29.0 | 78.4 | 134.0 | 201.1 | 118.3 |
| 18.3 to 19.2 | 4.3 | 23.7 | 61.5 | 111.3 | 157.8 | 93.5 |
| 19.2 to 20.0 | 5.1 | 27.6 | 74.5 | 132.5 | 187.8 | 112.3 |
| 20.0 to 20.9 | 5.0 | 26.7 | 69.7 | 123.3 | 180.5 | 104.4 |
| 20.9 to 21.8 | 5.5 | 26.4 | 73.7 | 137.4 | 197.3 | 111.9 |
| 21.8 to 22.6 | 5.9 | 26.8 | 71.6 | 132.2 | 201.8 | 110.2 |
| 22.6 to 23.5 | 4.1 | 17.5 | 52.0 | 94.8 | 146.2 | 76.7 |
| 23.5 to 24.4 | 2.1 | 9.0 | 26.6 | 51.4 | 72.7 | 38.0 |
| 24.4 to 25.3 | 1.9 | 7.6 | 22.2 | 42.6 | 63.4 | 32.0 |
| 25.3 to 26.1 | 1.9 | 7.0 | 20.1 | 39.7 | 57.9 | 28.9 |
| 26.1 to 27.0 | 2.8 | 10.1 | 31.2 | 59.1 | 90.7 | 43.3 |
| 27.0 to 27.9 | 2.4 | 8.6 | 25.8 | 49.6 | 76.9 | 36.2 |
| 27.9 to 28.7 | 2.7 | 10.0 | 29.2 | 57.5 | 86.0 | 41.2 |
| 28.7 to 29.6 | 2.0 | 8.0 | 25.2 | 45.7 | 71.4 | 33.5 |
| 29.6 to 30.5 | 2.0 | 6.7 | 20.0 | 39.8 | 65.7 | 28.4 |
| 30.5 to 31.4 | 2.2 | 7.4 | 23.3 | 45.3 | 69.2 | 31.1 |
| 31.4 to 32.2 | 1.4 | 5.0 | 14.6 | 28.9 | 43.2 | 19.4 |
| 32.2 to 33.1 | 0.9 | 3.3 | 8.5 | 17.5 | 30.1 | 12.3 |
| 33.1 to 34.0 | 0.2 | 0.6 | 1.9 | 3.2 | 6.3 | 2.4 |

These are the peaks of the mean spectrum at 20 K. A peak is a bin, 0.44 meV wide, that stands over three combined standard errors above the dip between it and any higher one. The search starts after the first bin that lies wholly above 0.1 THz, and at most the ten highest are listed.

| Energy (meV) | THz | S (fm² per meV and atom) | Standard error of S over ten batches of directions |
| --- | --- | --- | --- |
| 7.2 | 1.74 | 0.2939 | ±0.0092 |
| 10.2 | 2.47 | 0.2346 | ±0.0064 |
| 13.7 | 3.32 | 0.0744 | ±0.0034 |
| 14.6 | 3.53 | 0.0922 | ±0.0037 |
| 16.3 | 3.95 | 0.1491 | ±0.0018 |
| 19.8 | 4.79 | 0.1140 | ±0.0012 |
| 22.0 | 5.32 | 0.1120 | ±0.0013 |
| 26.4 | 6.37 | 0.0484 | ±0.0014 |
| 28.1 | 6.79 | 0.0471 | ±0.0005 |
| 30.7 | 7.42 | 0.0477 | ±0.0010 |

### Ordering F1-61

The phonons are the learned potential's, from a supercell of 320 atoms. In each of 40 shells of Q, 0.25 1/Å thick, 100 vectors were drawn at random. The table gives S(Q, E) in thousandths of fm² per meV and atom, averaged over ranges of Q in 1/Å. Empty rows are skipped. Below the optical modes the scattering comes from few of the vectors, and is the least sure. Warming fills the low modes, but its thermal factor also weakens every one-phonon line, so the warm spectrum can lie under the cold one at high energies.

| Energy (meV) | 20 K, Q 0 to 2 | 20 K, Q 2 to 4 | 20 K, Q 4 to 6 | 20 K, Q 6 to 8 | 20 K, Q 8 to 10 | 300 K, Q 2 to 10 |
| --- | --- | --- | --- | --- | --- | --- |
| 0.0 to 0.9 | 0.0 | 6.6 | 1.2 | 1.3 | 6.5 | 33.8 |
| 0.9 to 1.7 | 1.1 | 10.6 | 2.6 | 56.5 | 28.4 | 165.2 |
| 1.7 to 2.6 | 2.9 | 2.3 | 10.6 | 40.6 | 35.0 | 110.5 |
| 2.6 to 3.5 | 1.4 | 16.1 | 16.9 | 76.7 | 77.6 | 198.8 |
| 3.5 to 4.4 | 1.1 | 14.8 | 37.4 | 76.1 | 97.0 | 207.5 |
| 4.4 to 5.2 | 2.5 | 27.5 | 50.7 | 76.0 | 209.5 | 279.5 |
| 5.2 to 6.1 | 3.4 | 45.5 | 131.6 | 237.0 | 318.2 | 470.2 |
| 6.1 to 7.0 | 4.6 | 63.0 | 166.9 | 296.7 | 461.6 | 573.4 |
| 7.0 to 7.8 | 3.8 | 75.5 | 175.0 | 288.6 | 451.6 | 553.3 |
| 7.8 to 8.7 | 3.7 | 58.9 | 159.5 | 270.9 | 399.5 | 457.8 |
| 8.7 to 9.6 | 3.6 | 59.0 | 137.1 | 260.2 | 378.5 | 396.4 |
| 9.6 to 10.5 | 3.1 | 57.3 | 140.5 | 257.1 | 404.5 | 380.1 |
| 10.5 to 11.3 | 2.3 | 53.7 | 120.7 | 225.8 | 350.3 | 309.6 |
| 11.3 to 12.2 | 1.9 | 51.8 | 118.7 | 201.4 | 306.6 | 266.7 |
| 12.2 to 13.1 | 1.7 | 34.1 | 76.3 | 131.7 | 215.2 | 169.9 |
| 13.1 to 13.9 | 1.1 | 19.8 | 40.3 | 73.0 | 108.0 | 83.9 |
| 13.9 to 14.8 | 2.0 | 15.1 | 34.6 | 61.0 | 95.3 | 57.3 |
| 14.8 to 15.7 | 3.8 | 31.2 | 76.0 | 130.0 | 191.7 | 119.8 |
| 15.7 to 16.5 | 5.6 | 41.7 | 101.8 | 179.0 | 273.1 | 162.0 |
| 16.5 to 17.4 | 4.8 | 33.0 | 85.1 | 149.2 | 212.7 | 127.9 |
| 17.4 to 18.3 | 4.7 | 30.4 | 79.5 | 143.6 | 204.1 | 121.4 |
| 18.3 to 19.2 | 4.3 | 24.5 | 66.8 | 114.6 | 157.0 | 96.4 |
| 19.2 to 20.0 | 4.6 | 25.5 | 64.7 | 115.7 | 178.5 | 100.3 |
| 20.0 to 20.9 | 5.7 | 29.0 | 78.4 | 135.8 | 205.1 | 116.0 |
| 20.9 to 21.8 | 6.4 | 30.0 | 81.1 | 150.1 | 217.5 | 122.7 |
| 21.8 to 22.6 | 5.3 | 24.4 | 67.3 | 123.9 | 188.8 | 101.8 |
| 22.6 to 23.5 | 3.4 | 13.9 | 40.9 | 76.1 | 111.0 | 59.2 |
| 23.5 to 24.4 | 2.2 | 9.7 | 27.9 | 51.9 | 82.0 | 40.4 |
| 24.4 to 25.3 | 2.2 | 8.7 | 25.8 | 50.6 | 76.9 | 37.8 |
| 25.3 to 26.1 | 1.8 | 6.7 | 21.5 | 43.4 | 58.8 | 30.2 |
| 26.1 to 27.0 | 1.9 | 7.8 | 24.1 | 45.2 | 62.9 | 31.9 |
| 27.0 to 27.9 | 2.8 | 10.1 | 30.3 | 58.9 | 88.0 | 42.0 |
| 27.9 to 28.7 | 2.5 | 9.7 | 28.3 | 53.4 | 84.5 | 39.3 |
| 28.7 to 29.6 | 1.9 | 6.5 | 20.8 | 40.5 | 61.2 | 28.5 |
| 29.6 to 30.5 | 1.8 | 6.4 | 19.3 | 36.4 | 62.3 | 26.9 |
| 30.5 to 31.4 | 1.6 | 5.9 | 17.6 | 34.4 | 51.6 | 23.3 |
| 31.4 to 32.2 | 2.2 | 8.4 | 24.0 | 47.2 | 72.5 | 31.8 |
| 32.2 to 33.1 | 1.2 | 3.9 | 11.6 | 23.9 | 38.0 | 15.8 |
| 33.1 to 34.0 | 0.1 | 0.5 | 1.4 | 2.4 | 4.2 | 1.7 |

These are the peaks of the mean spectrum at 20 K. A peak is a bin, 0.44 meV wide, that stands over three combined standard errors above the dip between it and any higher one. The search starts after the first bin that lies wholly above 0.1 THz, and at most the ten highest are listed.

| Energy (meV) | THz | S (fm² per meV and atom) | Standard error of S over ten batches of directions |
| --- | --- | --- | --- |
| 6.7 | 1.63 | 0.2749 | ±0.0113 |
| 16.3 | 3.95 | 0.1643 | ±0.0018 |
| 17.6 | 4.26 | 0.1162 | ±0.0020 |
| 21.6 | 5.21 | 0.1282 | ±0.0017 |
| 25.0 | 6.05 | 0.0456 | ±0.0006 |
| 27.2 | 6.58 | 0.0509 | ±0.0010 |
| 29.8 | 7.21 | 0.0357 | ±0.0009 |
| 31.6 | 7.63 | 0.0564 | ±0.0011 |
| 32.4 | 7.84 | 0.0259 | ±0.0008 |

### Ordering S19

The phonons are the learned potential's, from a supercell of 255 atoms. In each of 40 shells of Q, 0.25 1/Å thick, 100 vectors were drawn at random. The table gives S(Q, E) in thousandths of fm² per meV and atom, averaged over ranges of Q in 1/Å. Empty rows are skipped. Below the optical modes the scattering comes from few of the vectors, and is the least sure. Warming fills the low modes, but its thermal factor also weakens every one-phonon line, so the warm spectrum can lie under the cold one at high energies.

| Energy (meV) | 20 K, Q 0 to 2 | 20 K, Q 2 to 4 | 20 K, Q 4 to 6 | 20 K, Q 6 to 8 | 20 K, Q 8 to 10 | 300 K, Q 2 to 10 |
| --- | --- | --- | --- | --- | --- | --- |
| 0.0 to 0.9 | 0.0 | 0.5 | 42.8 | 0.3 | 3.7 | 108.3 |
| 0.9 to 1.7 | 1.0 | 2.4 | 24.2 | 97.8 | 42.5 | 253.5 |
| 1.7 to 2.6 | 0.6 | 7.5 | 14.4 | 7.0 | 60.8 | 106.7 |
| 2.6 to 3.5 | 0.3 | 20.8 | 19.7 | 45.1 | 77.3 | 176.7 |
| 3.5 to 4.3 | 1.5 | 14.3 | 39.1 | 95.0 | 66.8 | 207.3 |
| 4.3 to 5.2 | 1.6 | 18.7 | 52.7 | 95.1 | 145.7 | 247.9 |
| 5.2 to 6.1 | 3.5 | 59.7 | 140.7 | 242.8 | 334.5 | 513.1 |
| 6.1 to 7.0 | 5.4 | 88.0 | 201.4 | 329.7 | 528.4 | 663.6 |
| 7.0 to 7.8 | 2.8 | 68.2 | 158.1 | 260.7 | 425.2 | 518.3 |
| 7.8 to 8.7 | 3.8 | 66.0 | 168.8 | 265.3 | 397.5 | 468.6 |
| 8.7 to 9.6 | 3.7 | 63.7 | 150.1 | 263.0 | 447.8 | 436.3 |
| 9.6 to 10.4 | 3.9 | 59.5 | 155.5 | 277.8 | 453.4 | 418.6 |
| 10.4 to 11.3 | 2.3 | 50.9 | 126.1 | 216.1 | 344.5 | 309.8 |
| 11.3 to 12.2 | 1.9 | 44.6 | 105.6 | 188.0 | 281.8 | 242.1 |
| 12.2 to 13.0 | 1.4 | 24.6 | 63.3 | 105.3 | 171.5 | 135.8 |
| 13.0 to 13.9 | 0.4 | 12.6 | 35.8 | 66.6 | 100.6 | 76.6 |
| 13.9 to 14.8 | 0.8 | 11.0 | 28.2 | 42.9 | 70.4 | 50.2 |
| 14.8 to 15.7 | 4.0 | 32.7 | 81.2 | 146.3 | 221.2 | 131.8 |
| 15.7 to 16.5 | 6.2 | 41.3 | 108.9 | 191.0 | 276.4 | 164.7 |
| 16.5 to 17.4 | 3.8 | 29.6 | 79.3 | 135.1 | 201.1 | 118.5 |
| 17.4 to 18.3 | 5.5 | 34.0 | 84.6 | 159.3 | 232.0 | 136.2 |
| 18.3 to 19.1 | 5.1 | 26.9 | 68.9 | 134.8 | 186.8 | 111.5 |
| 19.1 to 20.0 | 6.6 | 31.3 | 79.9 | 142.4 | 222.6 | 126.5 |
| 20.0 to 20.9 | 5.0 | 24.6 | 60.6 | 120.5 | 169.4 | 95.8 |
| 20.9 to 21.7 | 5.4 | 23.6 | 64.0 | 111.6 | 179.1 | 95.4 |
| 21.7 to 22.6 | 4.3 | 20.0 | 54.2 | 99.2 | 149.8 | 80.7 |
| 22.6 to 23.5 | 3.5 | 15.2 | 40.3 | 73.2 | 117.3 | 60.2 |
| 23.5 to 24.3 | 3.5 | 17.6 | 47.4 | 89.9 | 134.8 | 71.0 |
| 24.3 to 25.2 | 1.1 | 5.7 | 14.8 | 27.1 | 35.8 | 20.2 |
| 25.2 to 26.1 | 3.0 | 11.5 | 32.1 | 69.6 | 94.8 | 48.4 |
| 26.1 to 27.0 | 2.0 | 8.9 | 24.4 | 48.1 | 77.3 | 36.3 |
| 27.0 to 27.8 | 2.2 | 9.1 | 26.1 | 53.9 | 71.9 | 36.5 |
| 27.8 to 28.7 | 2.1 | 7.8 | 23.1 | 48.2 | 65.8 | 32.3 |
| 28.7 to 29.6 | 1.1 | 4.4 | 13.2 | 23.1 | 38.6 | 17.8 |
| 29.6 to 30.4 | 1.9 | 6.6 | 20.2 | 39.6 | 58.4 | 27.1 |
| 30.4 to 31.3 | 2.3 | 8.0 | 22.4 | 44.9 | 68.6 | 30.9 |
| 31.3 to 32.2 | 2.5 | 8.2 | 25.8 | 52.8 | 68.2 | 33.3 |
| 32.2 to 33.0 | 1.3 | 4.9 | 15.2 | 29.4 | 43.2 | 19.4 |
| 33.0 to 33.9 | 0.5 | 1.9 | 5.6 | 8.8 | 13.8 | 6.4 |

These are the peaks of the mean spectrum at 20 K. A peak is a bin, 0.43 meV wide, that stands over three combined standard errors above the dip between it and any higher one. The search starts after the first bin that lies wholly above 0.1 THz, and at most the ten highest are listed.

| Energy (meV) | THz | S (fm² per meV and atom) | Standard error of S over ten batches of directions |
| --- | --- | --- | --- |
| 6.3 | 1.52 | 0.3110 | ±0.0140 |
| 8.9 | 2.16 | 0.2626 | ±0.0067 |
| 9.8 | 2.37 | 0.2410 | ±0.0122 |
| 15.9 | 3.84 | 0.2028 | ±0.0043 |
| 17.6 | 4.26 | 0.1394 | ±0.0027 |
| 19.8 | 4.78 | 0.1331 | ±0.0033 |
| 21.1 | 5.10 | 0.1029 | ±0.0035 |
| 24.1 | 5.84 | 0.0820 | ±0.0022 |
| 25.4 | 6.15 | 0.0561 | ±0.0018 |
| 31.5 | 7.62 | 0.0487 | ±0.0016 |

### Limits

As a test, six supercells were drawn from the harmonic phonons' own distribution of displacements, with zero-point motion. This is the rms force that the harmonic constants miss in them, as a share of the whole, at the first of 100, 300 and 600 K where it passes 40%. A large share need not shift an element's mean frequency much.

| T (K) | All atoms of ordering S4 | Na | Zn | As | Se |
| --- | --- | --- | --- | --- | --- |
| 600 | 47% | 44% | 50% | 35% | 55% |

| T (K) | All atoms of ordering S2 | Na | Zn | As | Se |
| --- | --- | --- | --- | --- | --- |
| 600 | 44% | 37% | 47% | 36% | 51% |

| T (K) | All atoms of ordering F1-1 | Na | Zn | As | Se |
| --- | --- | --- | --- | --- | --- |
| 600 | 49% | 46% | 52% | 34% | 57% |

| T (K) | All atoms of ordering F1-18 | Na | Zn | As | Se |
| --- | --- | --- | --- | --- | --- |
| 600 | 42% | 43% | 43% | 35% | 47% |

| T (K) | All atoms of ordering F1-61 | Na | Zn | As | Se |
| --- | --- | --- | --- | --- | --- |
| 600 | 45% | 42% | 48% | 32% | 55% |

| T (K) | All atoms of ordering S19 | Na | Zn | As | Se |
| --- | --- | --- | --- | --- | --- |
| 600 | 55% | 46% | 58% | 34% | 69% |

The bars cover the sampling alone. Incoherent scattering, absorption, scattering by several phonons and the modes' widths are left out, as is which Q and E an instrument can reach. In ordering S4 47% of the rms force at 600 K isn't harmonic, so its values at that temperature and above are rough. In ordering S2 44% of the rms force at 600 K isn't harmonic, so its values at that temperature and above are rough. In ordering F1-1 49% of the rms force at 600 K isn't harmonic, so its values at that temperature and above are rough. In ordering F1-18 42% of the rms force at 600 K isn't harmonic, so its values at that temperature and above are rough. In ordering F1-61 45% of the rms force at 600 K isn't harmonic, so its values at that temperature and above are rough. In ordering S19 55% of the rms force at 600 K isn't harmonic, so its values at that temperature and above are rough. No separate long-range electric term is added to the phonons, so the splitting of longitudinal from transverse optical modes is missing at Γ and rough near it.

## Powder patterns and thermal motion of polymorph F1

DFT here is VASP in r²SCAN+rVV10.

The phonons here are calculated in the learned interatomic potential that was used for the structure search.

A powder pattern is how a laboratory would recognise the phase. The lines' places follow from the cell by Bragg's law, λ = 2d sin θ, and their strengths from the structure factor F = Σ f·exp(−2π² g·U·g)·exp(2πi g·r), summed over the atoms. Here g is the reciprocal vector of length 1/d, r an atom's place, U its tensor of mean square displacements, and f its scattering strength. For X-rays f starts at the atomic number and falls with sin θ/λ, and for neutrons it's a fixed length, which doesn't grow with the atomic number. Both come from standard tables for neutral, natural atoms. The wavelength is set to λ = 1.5406 Å (copper Kα₁) throughout.

Polymorph F1 is an ensemble of orderings. Patterns were simulated for ordering S4 (P-3m1, 10 atoms), ordering S2 (P3m1, 5 atoms), ordering F1-1 (C2/m, 20 atoms), ordering F1-18 (P1, 40 atoms), ordering F1-61 (P1, 40 atoms) and ordering S19 (Cm, 15 atoms), which stand for 60%, 13%, 12%, 8%, 4% and 3% of its weight at 300 K, each for itself and for any uncalculated orderings that are assigned to it. The drawn pattern is their sum with those weights. Each is a periodic ordering, so disorder within a crystal isn't included.

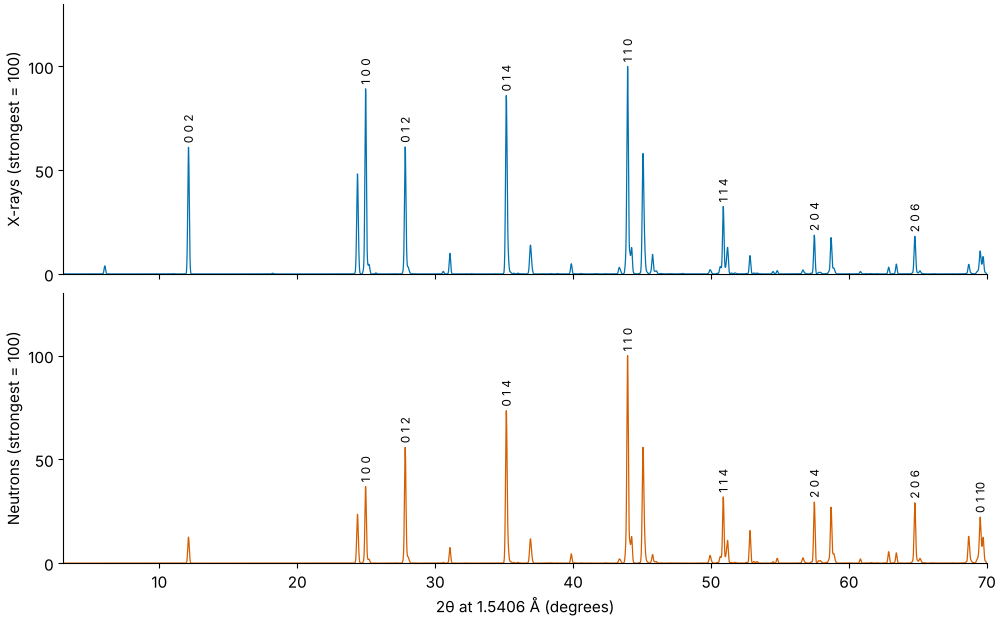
The calculated powder pattern of ordering S4, ordering S2, ordering F1-1, ordering F1-18, ordering F1-61 and ordering S19, added by their weights as separate crystallites, for X-rays (top) and neutrons (bottom). Lines are given a full width of 0.12°, and some strong peaks are labelled, in the conventional cell of ordering S4, by the reflection that adds the most at their top.

### Ordering S4

DFT's static cell, in P-3m1, has a = 4.101, b = 4.101 and c = 14.461 Å, with α = 90.0°, β = 90.0° and γ = 120.0°. The thermal strain comes from the learned potential's phonons in twelve strained cells. To first order it is the elastic compliance times Σ E·γ/V, where E is a mode's energy with its zero-point part, γ its Grüneisen tensor and V the volume. At 300 K that gives 0.38%, 0.38% and 0.98% along a, b and c. The cell then has a = 4.116, b = 4.116 and c = 14.602 Å, with α = 90.0°, β = 90.0° and γ = 120.0°, which is 1.7% larger in volume. The fractional coordinates are left as DFT's.

#### Thermal motion

An atom of mass m has U = Σ E·e·e*/(m·ω²), averaged over the mesh's wave vectors and summed over the branches, where E is a mode's energy with its zero-point part and e the atom's part of its eigenvector. These come from the learned potential's harmonic phonons, on a mesh of 18×18×4. A finite mesh misses a little of the longest waves' motion. At 300 K the distinct sites have the following, in Å², with B = 8π²U for the mean.

| Element and Wyckoff letter | x | y | z | Least U | Middle | Greatest | Mean U | B |
| --- | --- | --- | --- | --- | --- | --- | --- | --- |
| Na a | 0.0000 | 0.0000 | 0.0000 | 0.0180 | 0.0219 | 0.0219 | 0.0206 | 1.63 |
| Na b | 0.0000 | 0.0000 | 0.5000 | 0.0198 | 0.0233 | 0.0233 | 0.0221 | 1.75 |
| Zn d | 0.6667 | 0.3333 | 0.6963 | 0.0137 | 0.0161 | 0.0161 | 0.0153 | 1.21 |
| Zn d | 0.3333 | 0.6667 | 0.8412 | 0.0099 | 0.0099 | 0.0384 | 0.0194 | 1.53 |
| As d | 0.6667 | 0.3333 | 0.8661 | 0.0083 | 0.0083 | 0.0136 | 0.0101 | 0.80 |
| Se d | 0.3333 | 0.6667 | 0.6289 | 0.0099 | 0.0099 | 0.0146 | 0.0115 | 0.91 |

| T (K) | Mean U of Na | Mean U of Zn | Mean U of As | Mean U of Se |
| --- | --- | --- | --- | --- |
| 0 | 0.0056 | 0.0027 | 0.0018 | 0.0021 |
| 100 | 0.0086 | 0.0063 | 0.0038 | 0.0043 |
| 200 | 0.0147 | 0.0117 | 0.0069 | 0.0078 |
| 300 | 0.0214 | 0.0174 | 0.0101 | 0.0115 |
| 400 | 0.0281 | 0.0230 | 0.0133 | 0.0152 |
| 600 | 0.0418 | 0.0344 | 0.0199 | 0.0227 |
| 900 | 0.0625 | 0.0516 | 0.0298 | 0.0340 |

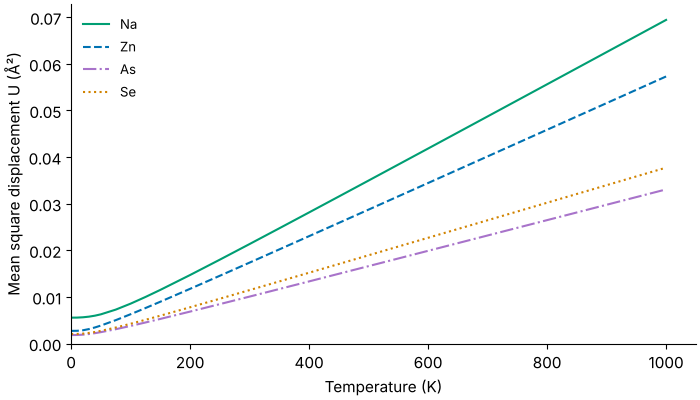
The harmonic mean square displacement along one direction in ordering S4, averaged over directions and over each element's atoms. What remains at 0 K is zero-point motion.

#### The strongest X-ray line, worked through

For 1 1 0, d = 2.0582 Å, so 2θ = 43.96° and sin θ/λ = 0.2429 per Å. Each element's sum is over its atoms in the calculated cell of 10, and holds their phases and thermal factors.

| Element | f (electrons) | Sum, real part | Imaginary part |
| --- | --- | --- | --- |
| Na | 7.73 | 1.800 | 0.000 |
| Zn | 22.73 | 3.764 | 0.000 |
| As | 24.63 | 1.924 | 0.000 |
| Se | 25.26 | 1.910 | 0.000 |

Adding f times each sum gives |F| = 195.1 electrons. The line's strength is |F|² times the number of equivalent reflections, 6, times the Lorentz and polarisation factor (1 + cos²2θ)/(sin²θ·cos θ) = 11.7. Neutrons have the same form without the factor 1 + cos²2θ.

#### Lines

From 2θ = 3.1° to 70°, 41 distinct reflections reach 1% of the strongest for X-rays or for neutrons. Reflections that overlap are listed apart.

| h k l | d (Å) | 2θ (°) | Equivalents | X-ray F (electrons) | X-ray strength (strongest = 100) | Neutron F (fm) | Neutron strength (strongest = 100) |
| --- | --- | --- | --- | --- | --- | --- | --- |
| 0 0 1 | 14.6022 | 6.05 | 2 | 9.6 | 4.9 | 0.2 | 0.0 |
| 0 0 2 | 7.3011 | 12.11 | 2 | 58.3 | 45.0 | 8.5 | 9.0 |
| 0 0 4 | 3.6505 | 24.36 | 2 | 117.1 | 43.2 | 25.7 | 21.1 |
| 1 0 0 | 3.5649 | 24.96 | 6 | 91.8 | 75.6 | 18.5 | 31.2 |
| 1 0 2 | 3.2034 | 27.83 | 6 | 22.1 | 3.5 | 4.7 | 1.6 |
| 0 1 2 | 3.2034 | 27.83 | 6 | 81.1 | 46.9 | 24.6 | 45.0 |
| 0 0 5 | 2.9204 | 30.59 | 2 | 28.3 | 1.6 | 4.8 | 0.5 |
| 1 0 3 | 2.8760 | 31.07 | 6 | 36.8 | 7.6 | 8.8 | 4.7 |
| 0 1 3 | 2.8760 | 31.07 | 6 | 28.4 | 4.6 | 8.6 | 4.5 |
| 1 0 4 | 2.5505 | 35.16 | 6 | 21.8 | 2.0 | 10.7 | 5.5 |
| 0 1 4 | 2.5505 | 35.16 | 6 | 131.3 | 74.3 | 35.3 | 59.7 |
| 0 0 6 | 2.4337 | 36.90 | 2 | 100.1 | 12.9 | 27.5 | 11.1 |
| 1 0 5 | 2.2591 | 39.87 | 6 | 15.1 | 0.7 | 5.9 | 1.3 |
| 0 1 5 | 2.2591 | 39.87 | 6 | 40.8 | 5.4 | 10.6 | 4.3 |
| 0 0 7 | 2.0860 | 43.34 | 2 | 63.6 | 3.7 | 14.0 | 2.2 |
| 1 1 0 | 2.0582 | 43.96 | 6 | 195.1 | 100.0 | 55.8 | 100.0 |
| 1 0 6 | 2.0100 | 45.07 | 6 | 75.7 | 14.2 | 25.1 | 19.4 |
| 0 1 6 | 2.0100 | 45.07 | 6 | 125.8 | 39.3 | 32.3 | 32.1 |
| 1 1 2 | 1.9810 | 45.77 | 12 | 43.6 | 9.1 | 8.3 | 4.1 |
| 0 0 8 | 1.8253 | 49.92 | 2 | 55.2 | 2.0 | 21.1 | 3.8 |
| 1 0 7 | 1.8004 | 50.66 | 6 | 41.3 | 3.2 | 11.2 | 3.2 |
| 1 1 4 | 1.7929 | 50.89 | 12 | 92.1 | 32.0 | 25.1 | 31.5 |
| 2 0 0 | 1.7825 | 51.21 | 6 | 71.7 | 9.6 | 17.9 | 7.9 |
| 2 0 2 | 1.7316 | 52.83 | 6 | 63.0 | 6.9 | 23.2 | 12.7 |
| 1 1 5 | 1.6824 | 54.50 | 12 | 21.3 | 1.5 | 4.3 | 0.8 |
| 2 0 3 | 1.6738 | 54.80 | 6 | 20.9 | 0.7 | 7.9 | 1.4 |
| 0 2 3 | 1.6738 | 54.80 | 6 | 28.9 | 1.3 | 8.4 | 1.6 |
| 0 0 9 | 1.6225 | 56.69 | 2 | 42.1 | 0.9 | 13.0 | 1.2 |
| 2 0 4 | 1.6017 | 57.49 | 6 | 102.9 | 15.1 | 33.1 | 22.6 |
| 0 2 4 | 1.6017 | 57.49 | 6 | 18.2 | 0.5 | 10.2 | 2.1 |
| 1 1 6 | 1.5715 | 58.70 | 12 | 78.6 | 16.8 | 25.8 | 26.5 |
| 2 0 5 | 1.5215 | 60.83 | 6 | 32.0 | 1.3 | 10.0 | 1.9 |
| 1 0 9 | 1.4767 | 62.88 | 6 | 56.6 | 3.7 | 18.7 | 6.3 |
| 1 1 7 | 1.4651 | 63.44 | 12 | 51.0 | 6.0 | 13.3 | 6.3 |
| 2 0 6 | 1.4380 | 64.78 | 6 | 104.3 | 11.9 | 31.0 | 16.6 |
| 0 2 6 | 1.4380 | 64.78 | 6 | 61.3 | 4.1 | 23.5 | 9.5 |
| 1 1 8 | 1.3656 | 68.67 | 12 | 47.0 | 4.3 | 20.2 | 12.9 |
| 0 2 7 | 1.3551 | 69.28 | 6 | 33.1 | 1.0 | 10.4 | 1.7 |
| 1 0 10 | 1.3513 | 69.51 | 6 | 56.0 | 3.0 | 16.3 | 4.1 |
| 0 1 10 | 1.3513 | 69.51 | 6 | 93.7 | 8.3 | 34.6 | 18.7 |
| 2 1 0 | 1.3474 | 69.74 | 12 | 60.4 | 6.9 | 17.4 | 9.4 |

### Ordering S2

DFT's static cell, in P3m1, has a = 4.101, b = 4.101 and c = 7.231 Å, with α = 90.0°, β = 90.0° and γ = 120.0°. The thermal strain comes from the learned potential's phonons in twelve strained cells. To first order it is the elastic compliance times Σ E·γ/V, where E is a mode's energy with its zero-point part, γ its Grüneisen tensor and V the volume. At 300 K that gives 0.39%, 0.39% and 0.83% along a, b and c. The cell then has a = 4.117, b = 4.117 and c = 7.292 Å, with α = 90.0°, β = 90.0° and γ = 120.0°, which is 1.6% larger in volume. The fractional coordinates are left as DFT's.

#### Thermal motion

An atom of mass m has U = Σ E·e·e*/(m·ω²), averaged over the mesh's wave vectors and summed over the branches, where E is a mode's energy with its zero-point part and e the atom's part of its eigenvector. These come from the learned potential's harmonic phonons, on a mesh of 18×18×10. A finite mesh misses a little of the longest waves' motion. At 300 K the distinct sites have the following, in Å², with B = 8π²U for the mean.

| Element and Wyckoff letter | x | y | z | Least U | Middle | Greatest | Mean U | B |
| --- | --- | --- | --- | --- | --- | --- | --- | --- |
| Na a | 0.0000 | 0.0000 | 0.0113 | 0.0184 | 0.0227 | 0.0227 | 0.0213 | 1.68 |
| Zn b | 0.3333 | 0.6667 | 0.3293 | 0.0099 | 0.0099 | 0.0377 | 0.0192 | 1.51 |
| Zn c | 0.6667 | 0.3333 | 0.6204 | 0.0136 | 0.0159 | 0.0159 | 0.0152 | 1.20 |
| As c | 0.6667 | 0.3333 | 0.2812 | 0.0083 | 0.0083 | 0.0135 | 0.0100 | 0.79 |
| Se b | 0.3333 | 0.6667 | 0.7552 | 0.0098 | 0.0098 | 0.0144 | 0.0114 | 0.90 |

| T (K) | Mean U of Na | Mean U of Zn | Mean U of As | Mean U of Se |
| --- | --- | --- | --- | --- |
| 0 | 0.0055 | 0.0027 | 0.0018 | 0.0020 |
| 100 | 0.0086 | 0.0062 | 0.0038 | 0.0042 |
| 200 | 0.0147 | 0.0116 | 0.0068 | 0.0077 |
| 300 | 0.0213 | 0.0172 | 0.0100 | 0.0114 |
| 400 | 0.0281 | 0.0228 | 0.0132 | 0.0150 |
| 600 | 0.0417 | 0.0340 | 0.0198 | 0.0225 |
| 900 | 0.0624 | 0.0510 | 0.0296 | 0.0336 |

#### The strongest X-ray line, worked through

For 1 1 0, d = 2.0586 Å, so 2θ = 43.95° and sin θ/λ = 0.2429 per Å. Each element's sum is over its atoms in the calculated cell of 5, and holds their phases and thermal factors.

| Element | f (electrons) | Sum, real part | Imaginary part |
| --- | --- | --- | --- |
| Na | 7.73 | 0.900 | 0.000 |
| Zn | 22.73 | 1.883 | 0.000 |
| As | 24.63 | 0.962 | 0.000 |
| Se | 25.26 | 0.955 | 0.000 |

Adding f times each sum gives |F| = 97.6 electrons. The line's strength is |F|² times the number of equivalent reflections, 6, times the Lorentz and polarisation factor (1 + cos²2θ)/(sin²θ·cos θ) = 11.7. Neutrons have the same form without the factor 1 + cos²2θ.

#### Lines

From 2θ = 3.1° to 70°, 27 distinct reflections reach 1% of the strongest for X-rays or for neutrons. Reflections that overlap are listed apart.

| h k l | d (Å) | 2θ (°) | Equivalents | X-ray F (electrons) | X-ray strength (strongest = 100) | Neutron F (fm) | Neutron strength (strongest = 100) |
| --- | --- | --- | --- | --- | --- | --- | --- |
| 0 0 1 | 7.2917 | 12.13 | 2 | 29.8 | 46.8 | 4.2 | 8.9 |
| 0 0 2 | 3.6458 | 24.40 | 2 | 58.9 | 43.5 | 12.9 | 21.3 |
| 1 0 0 | 3.5656 | 24.95 | 6 | 45.9 | 75.6 | 9.3 | 31.8 |
| 0 1 1 | 3.2031 | 27.83 | 6 | 17.0 | 8.3 | 3.2 | 3.1 |
| 1 0 1 | 3.2031 | 27.83 | 6 | 40.9 | 47.7 | 12.4 | 45.9 |
| 0 1 2 | 2.5491 | 35.18 | 6 | 20.5 | 7.3 | 7.3 | 10.3 |
| 1 0 2 | 2.5491 | 35.18 | 6 | 68.5 | 80.8 | 18.5 | 65.7 |
| 0 0 3 | 2.4306 | 36.95 | 2 | 56.3 | 16.3 | 14.6 | 12.5 |
| 1 1 0 | 2.0586 | 43.95 | 6 | 97.6 | 100.0 | 27.9 | 100.0 |
| 0 1 3 | 2.0083 | 45.11 | 6 | 38.1 | 14.4 | 12.5 | 19.2 |
| 1 0 3 | 2.0083 | 45.11 | 6 | 64.5 | 41.1 | 16.4 | 33.1 |
| 1 1 1 | 1.9811 | 45.76 | 12 | 22.5 | 9.7 | 4.1 | 4.1 |
| 0 0 4 | 1.8229 | 49.99 | 2 | 41.6 | 4.5 | 13.3 | 6.1 |
| 1 1 2 | 1.7926 | 50.90 | 12 | 46.3 | 32.3 | 12.6 | 31.8 |
| 2 0 0 | 1.7828 | 51.20 | 6 | 35.9 | 9.6 | 9.1 | 8.1 |
| 0 2 1 | 1.7318 | 52.82 | 6 | 31.7 | 6.9 | 11.7 | 12.9 |
| 2 0 1 | 1.7318 | 52.82 | 6 | 12.4 | 1.1 | 2.8 | 0.8 |
| 0 1 4 | 1.6231 | 56.67 | 6 | 30.8 | 5.6 | 9.4 | 7.4 |
| 0 2 2 | 1.6016 | 57.50 | 6 | 53.6 | 16.4 | 17.4 | 24.8 |
| 2 0 2 | 1.6016 | 57.50 | 6 | 16.6 | 1.6 | 7.0 | 4.0 |
| 1 1 3 | 1.5709 | 58.73 | 12 | 44.3 | 21.3 | 13.7 | 30.0 |
| 0 2 3 | 1.4375 | 64.80 | 6 | 53.4 | 12.5 | 15.8 | 17.1 |
| 2 0 3 | 1.4375 | 64.80 | 6 | 30.8 | 4.2 | 11.7 | 9.4 |
| 1 1 4 | 1.3647 | 68.73 | 12 | 34.7 | 9.3 | 12.7 | 20.3 |
| 0 1 5 | 1.3498 | 69.60 | 6 | 34.2 | 4.4 | 10.6 | 7.0 |
| 1 0 5 | 1.3498 | 69.60 | 6 | 49.3 | 9.2 | 17.9 | 20.0 |
| 2 1 0 | 1.3477 | 69.72 | 12 | 30.3 | 6.9 | 8.8 | 9.6 |

### Ordering F1-1

DFT's static cell, in C2/m, has a = 16.101, b = 4.112 and c = 14.071 Å, with α = 90.0°, β = 115.9° and γ = 90.0°. The thermal strain comes from the learned potential's phonons in twelve strained cells. To first order it is the elastic compliance times Σ E·γ/V, where E is a mode's energy with its zero-point part, γ its Grüneisen tensor and V the volume. At 300 K that gives 0.91%, 0.40% and 0.39% along a, b and c. The cell then has a = 16.248, b = 4.129 and c = 14.126 Å, with α = 90.0°, β = 115.8° and γ = 90.0°, which is 1.8% larger in volume. The fractional coordinates are left as DFT's.

#### Thermal motion

An atom of mass m has U = Σ E·e·e*/(m·ω²), averaged over the mesh's wave vectors and summed over the branches, where E is a mode's energy with its zero-point part and e the atom's part of its eigenvector. These come from the learned potential's harmonic phonons, on a mesh of 18×8×6. A finite mesh misses a little of the longest waves' motion. At 300 K the distinct sites have the following, in Å², with B = 8π²U for the mean.

| Element and Wyckoff letter | x | y | z | Least U | Middle | Greatest | Mean U | B |
| --- | --- | --- | --- | --- | --- | --- | --- | --- |
| Na i | 0.2493 | 0.0000 | 0.1290 | 0.0180 | 0.0234 | 0.0236 | 0.0216 | 1.71 |
| Na i | 0.7486 | 0.5000 | 0.6204 | 0.0180 | 0.0219 | 0.0228 | 0.0209 | 1.65 |
| Zn i | 0.4213 | 0.0000 | 0.0461 | 0.0096 | 0.0120 | 0.0290 | 0.0169 | 1.33 |
| Zn i | 0.5894 | 0.5000 | 0.7093 | 0.0098 | 0.0106 | 0.0321 | 0.0175 | 1.38 |
| Zn i | 0.4449 | 0.0000 | 0.5563 | 0.0110 | 0.0136 | 0.0164 | 0.0137 | 1.08 |
| Zn i | 0.5502 | 0.5000 | 0.1962 | 0.0128 | 0.0145 | 0.0154 | 0.0142 | 1.12 |
| As i | 0.3816 | 0.0000 | 0.3615 | 0.0081 | 0.0087 | 0.0122 | 0.0097 | 0.76 |
| As i | 0.6204 | 0.5000 | 0.8958 | 0.0087 | 0.0087 | 0.0127 | 0.0100 | 0.79 |
| Se i | 0.8852 | 0.5000 | 0.8551 | 0.0088 | 0.0098 | 0.0139 | 0.0108 | 0.86 |
| Se i | 0.6198 | 0.5000 | 0.3905 | 0.0091 | 0.0098 | 0.0142 | 0.0110 | 0.87 |

| T (K) | Mean U of Na | Mean U of Zn | Mean U of As | Mean U of Se |
| --- | --- | --- | --- | --- |
| 0 | 0.0056 | 0.0026 | 0.0018 | 0.0020 |
| 100 | 0.0085 | 0.0057 | 0.0037 | 0.0041 |
| 200 | 0.0147 | 0.0105 | 0.0067 | 0.0074 |
| 300 | 0.0213 | 0.0156 | 0.0098 | 0.0109 |
| 400 | 0.0280 | 0.0206 | 0.0130 | 0.0145 |
| 600 | 0.0417 | 0.0308 | 0.0194 | 0.0216 |
| 900 | 0.0623 | 0.0461 | 0.0290 | 0.0323 |

#### The strongest X-ray line, worked through

For 3 1 −6, d = 2.0451 Å, so 2θ = 44.25° and sin θ/λ = 0.2445 per Å. Each element's sum is over its atoms in the calculated cell of 20, and holds their phases and thermal factors.

| Element | f (electrons) | Sum, real part | Imaginary part |
| --- | --- | --- | --- |
| Na | 7.70 | 3.555 | 0.000 |
| Zn | 22.68 | 7.520 | 0.000 |
| As | 24.58 | 3.811 | 0.000 |
| Se | 25.20 | 3.797 | 0.000 |

Adding f times each sum gives |F| = 387.3 electrons. The line's strength is |F|² times the number of equivalent reflections, 4, times the Lorentz and polarisation factor (1 + cos²2θ)/(sin²θ·cos θ) = 11.5. Neutrons have the same form without the factor 1 + cos²2θ.

#### Lines

From 2θ = 3.1° to 70°, 70 distinct reflections reach 1% of the strongest for X-rays or for neutrons. Reflections that overlap are listed apart.

| h k l | d (Å) | 2θ (°) | Equivalents | X-ray F (electrons) | X-ray strength (strongest = 100) | Neutron F (fm) | Neutron strength (strongest = 100) |
| --- | --- | --- | --- | --- | --- | --- | --- |
| 2 0 −1 | 8.0277 | 11.01 | 2 | 13.5 | 1.1 | 1.0 | 0.1 |
| 2 0 0 | 7.3135 | 12.09 | 2 | 127.6 | 83.6 | 19.3 | 18.1 |
| 4 0 −3 | 3.6695 | 24.24 | 2 | 44.6 | 2.5 | 8.4 | 0.9 |
| 4 0 0 | 3.6568 | 24.32 | 2 | 217.3 | 57.7 | 47.7 | 28.0 |
| 1 1 −2 | 3.5643 | 24.96 | 4 | 183.4 | 77.8 | 36.9 | 31.9 |
| 2 0 −4 | 3.5314 | 25.20 | 2 | 183.0 | 38.0 | 37.0 | 15.7 |
| 3 1 −2 | 3.2045 | 27.82 | 4 | 171.2 | 54.0 | 51.3 | 50.1 |
| 1 1 2 | 3.2036 | 27.83 | 4 | 45.7 | 3.8 | 9.8 | 1.8 |
| 4 0 −4 | 3.1810 | 28.03 | 2 | 42.7 | 1.7 | 9.2 | 0.8 |
| 0 0 4 | 3.1792 | 28.04 | 2 | 170.4 | 26.2 | 51.1 | 24.5 |
| 3 1 1 | 2.8753 | 31.08 | 4 | 39.4 | 2.3 | 11.3 | 2.0 |
| 6 0 −1 | 2.6139 | 34.28 | 2 | 44.0 | 1.1 | 6.8 | 0.3 |
| 5 1 −2 | 2.5529 | 35.12 | 4 | 259.7 | 75.1 | 69.4 | 59.2 |
| 3 1 2 | 2.5519 | 35.14 | 4 | 27.8 | 0.9 | 18.0 | 4.0 |
| 6 0 −4 | 2.5412 | 35.29 | 2 | 31.5 | 0.5 | 18.9 | 2.2 |
| 2 0 4 | 2.5393 | 35.32 | 2 | 264.0 | 38.3 | 70.6 | 30.3 |
| 5 1 −1 | 2.5134 | 35.69 | 4 | 57.7 | 3.6 | 16.2 | 3.1 |
| 5 1 −3 | 2.4926 | 36.00 | 4 | 57.7 | 3.5 | 17.7 | 3.7 |
| 6 0 0 | 2.4378 | 36.84 | 2 | 203.2 | 20.7 | 56.4 | 17.9 |
| 6 0 −5 | 2.3413 | 38.42 | 2 | 51.9 | 1.2 | 14.5 | 1.1 |
| 4 0 3 | 2.3149 | 38.87 | 2 | 60.8 | 1.6 | 14.6 | 1.1 |
| 3 1 3 | 2.2444 | 40.14 | 4 | 35.4 | 1.0 | 11.7 | 1.3 |
| 6 0 1 | 2.2220 | 40.57 | 2 | 73.8 | 2.2 | 14.9 | 1.0 |
| 2 0 5 | 2.1315 | 42.37 | 2 | 58.0 | 1.2 | 17.0 | 1.3 |
| 0 2 0 | 2.0643 | 43.82 | 2 | 391.0 | 52.1 | 111.7 | 51.5 |
| 3 1 −6 | 2.0451 | 44.25 | 4 | 387.3 | 100.0 | 111.0 | 100.0 |
| 7 1 −3 | 2.0201 | 44.83 | 4 | 65.2 | 2.8 | 15.7 | 2.0 |
| 7 1 −2 | 2.0126 | 45.01 | 4 | 269.5 | 46.6 | 69.3 | 37.8 |
| 5 1 2 | 2.0119 | 45.02 | 4 | 169.6 | 18.4 | 54.4 | 23.3 |
| 8 0 −4 | 2.0069 | 45.14 | 2 | 167.8 | 9.0 | 53.8 | 11.4 |
| 4 0 4 | 2.0055 | 45.17 | 2 | 276.9 | 24.4 | 71.3 | 19.9 |
| 2 2 0 | 1.9867 | 45.63 | 4 | 95.5 | 5.7 | 18.8 | 2.7 |
| 5 1 −6 | 1.9699 | 46.04 | 4 | 92.7 | 5.2 | 18.4 | 2.6 |
| 1 1 −6 | 1.9692 | 46.05 | 4 | 97.9 | 5.8 | 19.5 | 2.9 |
| 7 1 −1 | 1.9570 | 46.36 | 4 | 57.8 | 2.0 | 13.9 | 1.4 |
| 8 0 −1 | 1.9321 | 46.99 | 2 | 62.8 | 1.1 | 14.1 | 0.7 |
| 8 0 0 | 1.8284 | 49.83 | 2 | 89.4 | 2.0 | 36.5 | 4.4 |
| 4 2 0 | 1.7976 | 50.75 | 4 | 171.5 | 14.4 | 46.7 | 14.0 |
| 7 1 −6 | 1.7854 | 51.12 | 4 | 168.8 | 13.7 | 46.0 | 13.5 |
| 1 1 6 | 1.7844 | 51.15 | 4 | 170.3 | 13.9 | 46.6 | 13.8 |
| 2 2 −4 | 1.7821 | 51.22 | 4 | 143.5 | 9.9 | 35.9 | 8.2 |
| 4 0 −8 | 1.7657 | 51.73 | 2 | 141.8 | 4.7 | 35.5 | 3.9 |
| 0 2 4 | 1.7313 | 52.84 | 4 | 132.7 | 7.9 | 48.3 | 14.1 |
| 6 0 −8 | 1.7167 | 53.32 | 2 | 130.2 | 3.7 | 47.7 | 6.7 |
| 9 1 −5 | 1.6197 | 56.80 | 4 | 82.2 | 2.6 | 21.1 | 2.4 |
| 6 2 −4 | 1.6023 | 57.47 | 4 | 26.8 | 0.3 | 17.9 | 1.7 |
| 2 2 4 | 1.6018 | 57.49 | 4 | 207.4 | 15.8 | 66.3 | 23.1 |
| 8 0 −8 | 1.5905 | 57.94 | 2 | 197.2 | 7.0 | 63.3 | 10.4 |
| 6 2 0 | 1.5754 | 58.54 | 4 | 160.0 | 9.0 | 52.9 | 14.3 |
| 9 1 −6 | 1.5673 | 58.88 | 4 | 152.8 | 8.1 | 51.0 | 13.2 |
| 3 1 6 | 1.5663 | 58.92 | 4 | 164.2 | 9.4 | 54.1 | 14.8 |
| 6 2 1 | 1.5124 | 61.24 | 4 | 59.1 | 1.1 | 14.1 | 0.9 |
| 7 1 3 | 1.5047 | 61.58 | 4 | 65.8 | 1.4 | 20.7 | 2.0 |
| 5 1 5 | 1.4955 | 62.01 | 4 | 56.1 | 1.0 | 15.6 | 1.1 |
| 2 2 5 | 1.4829 | 62.59 | 4 | 46.7 | 0.7 | 16.1 | 1.2 |
| 8 0 −9 | 1.4697 | 63.22 | 2 | 67.5 | 0.7 | 24.9 | 1.4 |
| 8 2 −4 | 1.4390 | 64.73 | 4 | 136.0 | 5.2 | 50.5 | 11.2 |
| 4 2 4 | 1.4385 | 64.76 | 4 | 229.4 | 14.9 | 68.4 | 20.6 |
| 9 1 1 | 1.4351 | 64.93 | 4 | 71.0 | 1.4 | 24.4 | 2.6 |
| 10 0 −8 | 1.4305 | 65.16 | 2 | 214.4 | 6.4 | 64.1 | 9.0 |
| 2 0 8 | 1.4295 | 65.21 | 2 | 136.8 | 2.6 | 51.0 | 5.7 |
| 8 2 0 | 1.3687 | 68.50 | 4 | 76.9 | 1.5 | 34.8 | 4.9 |
| 11 1 −6 | 1.3635 | 68.80 | 4 | 81.4 | 1.6 | 36.0 | 5.3 |
| 5 1 6 | 1.3626 | 68.85 | 4 | 69.3 | 1.2 | 32.5 | 4.3 |
| 11 1 −2 | 1.3534 | 69.38 | 4 | 190.6 | 8.9 | 70.3 | 19.8 |
| 9 1 2 | 1.3530 | 69.41 | 4 | 132.6 | 4.3 | 38.2 | 5.9 |
| 12 0 −5 | 1.3524 | 69.44 | 2 | 82.8 | 0.8 | 28.5 | 1.6 |
| 12 0 −4 | 1.3517 | 69.48 | 2 | 124.1 | 1.9 | 35.5 | 2.5 |
| 8 0 4 | 1.3510 | 69.52 | 2 | 195.1 | 4.6 | 71.8 | 10.3 |
| 1 3 −2 | 1.3508 | 69.54 | 4 | 121.2 | 3.6 | 34.7 | 4.8 |

### Ordering F1-18

DFT's static cell, in P1, has a = 8.211, b = 8.275 and c = 12.992 Å, with α = 80.0°, β = 80.9° and γ = 75.6°. The thermal strain comes from the learned potential's phonons in twelve strained cells. To first order it is the elastic compliance times Σ E·γ/V, where E is a mode's energy with its zero-point part, γ its Grüneisen tensor and V the volume. At 300 K that gives 0.39%, 0.91% and 0.60% along a, b and c. The cell then has a = 8.243, b = 8.350 and c = 13.070 Å, with α = 79.7°, β = 80.9° and γ = 75.7°, which is 1.8% larger in volume. The fractional coordinates are left as DFT's.

#### Thermal motion

An atom of mass m has U = Σ E·e·e*/(m·ω²), averaged over the mesh's wave vectors and summed over the branches, where E is a mode's energy with its zero-point part and e the atom's part of its eigenvector. These come from the learned potential's harmonic phonons, on a mesh of 8×8×6. A finite mesh misses a little of the longest waves' motion. At 300 K the distinct sites have the following, in Å², with B = 8π²U for the mean.

| Element and Wyckoff letter | x | y | z | Least U | Middle | Greatest | Mean U | B |
| --- | --- | --- | --- | --- | --- | --- | --- | --- |
| Na a | 0.3754 | 0.3771 | 0.1264 | 0.0183 | 0.0226 | 0.0242 | 0.0217 | 1.71 |
| Na a | 0.1195 | 0.6267 | 0.8794 | 0.0179 | 0.0218 | 0.0226 | 0.0208 | 1.64 |
| Na a | 0.3731 | 0.8768 | 0.6248 | 0.0180 | 0.0218 | 0.0256 | 0.0218 | 1.72 |
| Na a | 0.1227 | 0.1272 | 0.3752 | 0.0190 | 0.0227 | 0.0231 | 0.0216 | 1.71 |
| Na a | 0.8723 | 0.3782 | 0.1261 | 0.0173 | 0.0215 | 0.0253 | 0.0214 | 1.69 |
| Na a | 0.6271 | 0.6277 | 0.8781 | 0.0186 | 0.0224 | 0.0226 | 0.0212 | 1.67 |
| Na a | 0.8748 | 0.8769 | 0.6263 | 0.0173 | 0.0216 | 0.0267 | 0.0219 | 1.73 |
| Na a | 0.6254 | 0.1316 | 0.3728 | 0.0190 | 0.0227 | 0.0231 | 0.0216 | 1.70 |
| Zn a | 0.2769 | 0.8056 | 0.0462 | 0.0100 | 0.0123 | 0.0234 | 0.0152 | 1.20 |
| Zn a | 0.2179 | 0.1662 | 0.9429 | 0.0132 | 0.0141 | 0.0153 | 0.0142 | 1.12 |
| Zn a | 0.4728 | 0.4440 | 0.6998 | 0.0106 | 0.0132 | 0.0181 | 0.0139 | 1.10 |
| Zn a | 0.0461 | 0.5614 | 0.2960 | 0.0099 | 0.0126 | 0.0235 | 0.0153 | 1.21 |
| Zn a | 0.2738 | 0.3104 | 0.5433 | 0.0096 | 0.0124 | 0.0262 | 0.0161 | 1.27 |
| Zn a | 0.2287 | 0.6722 | 0.4460 | 0.0110 | 0.0141 | 0.0151 | 0.0134 | 1.06 |
| Zn a | 0.4758 | 0.9455 | 0.2054 | 0.0098 | 0.0130 | 0.0221 | 0.0150 | 1.18 |
| Zn a | 0.0403 | 0.0392 | 0.7902 | 0.0100 | 0.0106 | 0.0328 | 0.0178 | 1.41 |
| Zn a | 0.7866 | 0.8313 | 0.0503 | 0.0101 | 0.0129 | 0.0158 | 0.0129 | 1.02 |
| Zn a | 0.7273 | 0.1633 | 0.9497 | 0.0114 | 0.0135 | 0.0172 | 0.0140 | 1.11 |
| Zn a | 0.9646 | 0.4141 | 0.6996 | 0.0113 | 0.0139 | 0.0150 | 0.0134 | 1.06 |
| Zn a | 0.5191 | 0.5856 | 0.3069 | 0.0108 | 0.0141 | 0.0145 | 0.0131 | 1.04 |
| Zn a | 0.7885 | 0.3366 | 0.5549 | 0.0111 | 0.0136 | 0.0148 | 0.0131 | 1.04 |
| Zn a | 0.7008 | 0.6973 | 0.4586 | 0.0102 | 0.0124 | 0.0235 | 0.0154 | 1.22 |
| Zn a | 0.9587 | 0.9220 | 0.1932 | 0.0117 | 0.0137 | 0.0156 | 0.0137 | 1.08 |
| Zn a | 0.5388 | 0.0486 | 0.8002 | 0.0098 | 0.0119 | 0.0285 | 0.0167 | 1.32 |
| As a | 0.3122 | 0.4079 | 0.3574 | 0.0086 | 0.0095 | 0.0122 | 0.0101 | 0.80 |
| As a | 0.0544 | 0.6547 | 0.1092 | 0.0085 | 0.0093 | 0.0118 | 0.0098 | 0.78 |
| As a | 0.3083 | 0.9079 | 0.8580 | 0.0086 | 0.0089 | 0.0125 | 0.0100 | 0.79 |
| As a | 0.4358 | 0.8509 | 0.3943 | 0.0087 | 0.0094 | 0.0120 | 0.0100 | 0.79 |
| As a | 0.0559 | 0.1562 | 0.6061 | 0.0083 | 0.0096 | 0.0121 | 0.0100 | 0.79 |
| As a | 0.6944 | 0.5980 | 0.6468 | 0.0088 | 0.0093 | 0.0117 | 0.0100 | 0.79 |
| As a | 0.8076 | 0.9065 | 0.8579 | 0.0085 | 0.0088 | 0.0123 | 0.0099 | 0.78 |
| As a | 0.6913 | 0.1047 | 0.1425 | 0.0087 | 0.0098 | 0.0115 | 0.0100 | 0.79 |
| Se a | 0.1893 | 0.5903 | 0.6457 | 0.0090 | 0.0096 | 0.0131 | 0.0106 | 0.84 |
| Se a | 0.4392 | 0.3439 | 0.8928 | 0.0091 | 0.0101 | 0.0132 | 0.0108 | 0.85 |
| Se a | 0.1918 | 0.0915 | 0.1414 | 0.0091 | 0.0095 | 0.0132 | 0.0106 | 0.84 |
| Se a | 0.8060 | 0.4147 | 0.3581 | 0.0090 | 0.0092 | 0.0131 | 0.0104 | 0.82 |
| Se a | 0.9406 | 0.3498 | 0.8961 | 0.0090 | 0.0101 | 0.0135 | 0.0109 | 0.86 |
| Se a | 0.5569 | 0.6632 | 0.1098 | 0.0086 | 0.0092 | 0.0130 | 0.0103 | 0.81 |
| Se a | 0.9409 | 0.8435 | 0.3939 | 0.0091 | 0.0094 | 0.0128 | 0.0104 | 0.82 |
| Se a | 0.5546 | 0.1706 | 0.6092 | 0.0088 | 0.0092 | 0.0131 | 0.0104 | 0.82 |

| T (K) | Mean U of Na | Mean U of Zn | Mean U of As | Mean U of Se |
| --- | --- | --- | --- | --- |
| 0 | 0.0056 | 0.0025 | 0.0018 | 0.0020 |
| 100 | 0.0086 | 0.0054 | 0.0038 | 0.0039 |
| 200 | 0.0148 | 0.0099 | 0.0068 | 0.0072 |
| 300 | 0.0215 | 0.0146 | 0.0100 | 0.0105 |
| 400 | 0.0283 | 0.0193 | 0.0132 | 0.0140 |
| 600 | 0.0421 | 0.0289 | 0.0197 | 0.0208 |
| 900 | 0.0629 | 0.0432 | 0.0294 | 0.0312 |

#### The strongest X-ray line, worked through

For 0 1 1, d = 7.2780 Å, so 2θ = 12.15° and sin θ/λ = 0.0687 per Å. Each element's sum is over its atoms in the calculated cell of 40, and holds their phases and thermal factors.

| Element | f (electrons) | Sum, real part | Imaginary part |
| --- | --- | --- | --- |
| Na | 10.28 | −7.941 | −0.195 |
| Zn | 28.93 | 10.639 | −0.281 |
| As | 31.70 | 0.528 | −1.971 |
| Se | 32.70 | 0.851 | 2.012 |

Adding f times each sum gives |F| = 270.9 electrons. The line's strength is |F|² times the number of equivalent reflections, 2, times the Lorentz and polarisation factor (1 + cos²2θ)/(sin²θ·cos θ) = 175.6. Neutrons have the same form without the factor 1 + cos²2θ.

#### Lines

From 2θ = 3.1° to 70°, 87 distinct reflections reach 1% of the strongest for X-rays or for neutrons. Reflections that overlap are listed apart.

| h k l | d (Å) | 2θ (°) | Equivalents | X-ray F (electrons) | X-ray strength (strongest = 100) | Neutron F (fm) | Neutron strength (strongest = 100) |
| --- | --- | --- | --- | --- | --- | --- | --- |
| 0 1 1 | 7.2780 | 12.15 | 2 | 270.9 | 100.0 | 41.9 | 41.6 |
| 0 2 2 | 3.6390 | 24.44 | 2 | 414.8 | 55.8 | 91.2 | 50.2 |
| 2 1 −1 | 3.5647 | 24.96 | 2 | 368.3 | 42.1 | 74.1 | 31.8 |
| 2 0 2 | 3.5637 | 24.97 | 2 | 363.5 | 41.0 | 72.9 | 30.8 |
| 0 1 −3 | 3.5484 | 25.08 | 2 | 365.7 | 41.1 | 74.1 | 31.5 |
| 2 1 3 | 3.2022 | 27.84 | 2 | 88.7 | 1.9 | 18.8 | 1.7 |
| 2 0 −2 | 3.2021 | 27.84 | 2 | 95.2 | 2.2 | 20.3 | 1.9 |
| 2 2 0 | 3.2005 | 27.85 | 2 | 355.6 | 31.1 | 105.6 | 52.4 |
| 2 −1 1 | 3.1990 | 27.87 | 2 | 361.0 | 32.0 | 106.9 | 53.7 |
| 0 0 4 | 3.1919 | 27.93 | 2 | 342.3 | 28.7 | 102.5 | 49.2 |
| 0 2 −2 | 3.1872 | 27.97 | 2 | 97.0 | 2.3 | 21.0 | 2.1 |
| 1 3 1 | 2.7706 | 32.28 | 2 | 67.0 | 0.8 | 20.2 | 1.4 |
| 2 2 4 | 2.5477 | 35.20 | 2 | 47.6 | 0.3 | 32.7 | 3.3 |
| −2 1 3 | 2.5473 | 35.20 | 2 | 49.2 | 0.4 | 33.1 | 3.3 |
| 2 3 1 | 2.5457 | 35.23 | 2 | 524.8 | 40.8 | 139.8 | 59.2 |
| 2 −2 0 | 2.5446 | 35.24 | 2 | 521.1 | 40.2 | 138.8 | 58.3 |
| 0 1 5 | 2.5429 | 35.27 | 2 | 539.7 | 43.1 | 143.8 | 62.5 |
| 0 3 −1 | 2.5382 | 35.33 | 2 | 49.0 | 0.4 | 33.5 | 3.4 |
| 0 3 3 | 2.4260 | 37.03 | 2 | 429.6 | 24.5 | 118.7 | 38.9 |
| 4 1 1 | 2.0608 | 43.90 | 2 | 771.8 | 54.2 | 220.9 | 99.5 |
| 1 4 0 | 2.0530 | 44.07 | 2 | 70.2 | 0.4 | 22.8 | 1.1 |
| 2 2 −4 | 2.0520 | 44.10 | 2 | 776.2 | 54.3 | 222.3 | 100.0 |
| 2 −1 5 | 2.0514 | 44.11 | 2 | 775.8 | 54.2 | 222.2 | 99.9 |
| 2 3 5 | 2.0066 | 45.15 | 2 | 360.4 | 11.1 | 114.0 | 25.2 |
| −2 2 4 | 2.0062 | 45.16 | 2 | 358.8 | 11.0 | 113.5 | 25.0 |
| 2 4 2 | 2.0050 | 45.19 | 2 | 581.2 | 28.8 | 149.5 | 43.4 |
| 0 2 6 | 2.0044 | 45.20 | 2 | 584.9 | 29.2 | 150.4 | 43.8 |
| −2 3 1 | 2.0043 | 45.20 | 2 | 590.8 | 29.7 | 152.0 | 44.8 |
| 0 4 0 | 2.0010 | 45.28 | 2 | 361.1 | 11.1 | 113.7 | 25.0 |
| 4 2 2 | 1.9831 | 45.71 | 2 | 187.0 | 2.9 | 36.6 | 2.6 |
| 4 0 0 | 1.9827 | 45.72 | 2 | 208.3 | 3.6 | 42.3 | 3.4 |
| 2 1 −5 | 1.9757 | 45.89 | 2 | 190.8 | 3.0 | 37.3 | 2.6 |
| 2 0 6 | 1.9754 | 45.90 | 2 | 180.3 | 2.7 | 34.5 | 2.2 |
| 2 3 −3 | 1.9742 | 45.93 | 2 | 210.5 | 3.6 | 43.4 | 3.5 |
| 2 −2 4 | 1.9736 | 45.95 | 2 | 221.5 | 4.0 | 46.3 | 4.0 |
| 3 3 5 | 1.8418 | 49.45 | 2 | 78.9 | 0.4 | 25.8 | 1.1 |
| 0 4 4 | 1.8195 | 50.09 | 2 | 133.5 | 1.2 | 59.2 | 5.7 |
| 4 3 3 | 1.7935 | 50.87 | 2 | 327.9 | 7.0 | 89.4 | 12.7 |
| −4 1 1 | 1.7930 | 50.89 | 2 | 322.2 | 6.8 | 87.9 | 12.3 |
| 2 0 −6 | 1.7885 | 51.02 | 2 | 335.2 | 7.3 | 91.6 | 13.2 |
| 2 1 7 | 1.7884 | 51.03 | 2 | 337.6 | 7.4 | 92.2 | 13.4 |
| 2 4 −2 | 1.7863 | 51.09 | 2 | 316.2 | 6.5 | 86.3 | 11.7 |
| 2 −3 3 | 1.7857 | 51.11 | 2 | 312.6 | 6.3 | 85.3 | 11.5 |
| 4 2 −2 | 1.7823 | 51.21 | 2 | 279.3 | 5.0 | 70.0 | 7.7 |
| 4 0 4 | 1.7819 | 51.23 | 2 | 286.5 | 5.3 | 72.1 | 8.1 |
| 0 2 −6 | 1.7742 | 51.46 | 2 | 286.7 | 5.2 | 71.2 | 7.9 |
| 4 1 −3 | 1.7314 | 52.83 | 2 | 273.1 | 4.5 | 98.8 | 14.6 |
| 4 1 5 | 1.7312 | 52.84 | 2 | 263.5 | 4.2 | 96.1 | 13.8 |
| 0 3 −5 | 1.7230 | 53.11 | 2 | 289.3 | 4.9 | 103.7 | 15.9 |
| 0 3 7 | 1.6203 | 56.77 | 2 | 69.9 | 0.2 | 29.4 | 1.2 |
| 2 5 3 | 1.6202 | 56.78 | 2 | 77.8 | 0.3 | 32.2 | 1.4 |
| −2 4 2 | 1.6197 | 56.79 | 2 | 88.5 | 0.4 | 35.2 | 1.6 |
| 4 2 6 | 1.6011 | 57.52 | 2 | 419.4 | 8.7 | 134.0 | 23.4 |
| 4 0 −4 | 1.6011 | 57.52 | 2 | 413.5 | 8.4 | 132.1 | 22.7 |
| 4 4 0 | 1.6003 | 57.55 | 2 | 44.9 | 0.1 | 32.9 | 1.4 |
| 4 −2 2 | 1.5995 | 57.58 | 2 | 45.8 | 0.1 | 33.1 | 1.4 |
| 0 0 8 | 1.5959 | 57.72 | 2 | 38.2 | 0.1 | 30.0 | 1.2 |
| 0 4 −4 | 1.5936 | 57.81 | 2 | 396.9 | 7.7 | 126.8 | 20.8 |
| 4 4 4 | 1.5709 | 58.73 | 2 | 322.6 | 4.9 | 106.9 | 14.4 |
| −4 2 2 | 1.5704 | 58.75 | 2 | 341.6 | 5.5 | 112.4 | 15.9 |
| 2 2 8 | 1.5679 | 58.85 | 2 | 329.1 | 5.1 | 108.3 | 14.8 |
| −2 1 7 | 1.5678 | 58.85 | 2 | 338.7 | 5.4 | 111.1 | 15.5 |
| 2 5 −1 | 1.5656 | 58.95 | 2 | 331.3 | 5.1 | 110.1 | 15.2 |
| 2 −4 2 | 1.5651 | 58.97 | 2 | 340.5 | 5.4 | 112.7 | 15.9 |
| −1 4 6 | 1.4741 | 63.01 | 2 | 84.3 | 0.3 | 29.9 | 1.0 |
| 4 3 7 | 1.4370 | 64.83 | 2 | 470.2 | 8.4 | 140.3 | 21.4 |
| −4 1 5 | 1.4368 | 64.84 | 2 | 486.0 | 8.9 | 145.0 | 22.9 |
| 4 5 1 | 1.4359 | 64.88 | 2 | 292.9 | 3.2 | 106.9 | 12.4 |
| 4 −3 1 | 1.4353 | 64.92 | 2 | 290.0 | 3.2 | 105.9 | 12.2 |
| 0 1 9 | 1.4334 | 65.01 | 2 | 290.3 | 3.2 | 107.0 | 12.4 |
| 0 5 −3 | 1.4308 | 65.14 | 2 | 486.3 | 8.8 | 145.6 | 22.9 |
| 4 5 5 | 1.3642 | 68.76 | 2 | 126.7 | 0.5 | 60.0 | 3.6 |
| −4 3 3 | 1.3637 | 68.78 | 2 | 112.5 | 0.4 | 55.1 | 3.0 |
| 2 3 9 | 1.3624 | 68.86 | 2 | 122.2 | 0.5 | 58.8 | 3.5 |
| −2 2 8 | 1.3624 | 68.86 | 2 | 116.1 | 0.4 | 56.6 | 3.2 |
| 2 6 0 | 1.3604 | 68.97 | 2 | 117.9 | 0.5 | 56.9 | 3.2 |
| 2 −5 1 | 1.3600 | 69.00 | 2 | 109.9 | 0.4 | 54.1 | 2.9 |
| 6 2 0 | 1.3489 | 69.65 | 2 | 239.1 | 1.9 | 68.6 | 4.6 |
| 6 1 3 | 1.3488 | 69.66 | 2 | 229.4 | 1.7 | 65.4 | 4.2 |
| 2 5 7 | 1.3481 | 69.69 | 2 | 320.7 | 3.3 | 93.6 | 8.6 |
| −2 4 6 | 1.3479 | 69.71 | 2 | 325.2 | 3.4 | 95.0 | 8.9 |
| 0 4 8 | 1.3476 | 69.73 | 2 | 409.8 | 5.4 | 149.9 | 22.1 |
| 2 6 4 | 1.3473 | 69.74 | 2 | 400.6 | 5.2 | 147.0 | 21.3 |
| −2 5 3 | 1.3470 | 69.76 | 2 | 403.6 | 5.3 | 147.9 | 21.5 |
| 0 6 2 | 1.3458 | 69.83 | 2 | 314.8 | 3.2 | 91.4 | 8.2 |
| 4 3 −5 | 1.3448 | 69.89 | 2 | 240.3 | 1.9 | 68.7 | 4.6 |
| 4 −1 7 | 1.3444 | 69.92 | 2 | 234.1 | 1.8 | 66.6 | 4.4 |

### Ordering F1-61

DFT's static cell, in P1, has a = 8.214, b = 8.286 and c = 12.990 Å, with α = 79.9°, β = 80.9° and γ = 75.8°. The thermal strain comes from the learned potential's phonons in twelve strained cells. To first order it is the elastic compliance times Σ E·γ/V, where E is a mode's energy with its zero-point part, γ its Grüneisen tensor and V the volume. At 300 K that gives 0.39%, 0.89% and 0.61% along a, b and c. The cell then has a = 8.246, b = 8.359 and c = 13.069 Å, with α = 79.6°, β = 80.9° and γ = 75.9°, which is 1.9% larger in volume. The fractional coordinates are left as DFT's.

#### Thermal motion

An atom of mass m has U = Σ E·e·e*/(m·ω²), averaged over the mesh's wave vectors and summed over the branches, where E is a mode's energy with its zero-point part and e the atom's part of its eigenvector. These come from the learned potential's harmonic phonons, on a mesh of 8×8×6. A finite mesh misses a little of the longest waves' motion. At 300 K the distinct sites have the following, in Å², with B = 8π²U for the mean.

| Element and Wyckoff letter | x | y | z | Least U | Middle | Greatest | Mean U | B |
| --- | --- | --- | --- | --- | --- | --- | --- | --- |
| Na a | 0.3740 | 0.3738 | 0.1246 | 0.0176 | 0.0221 | 0.0231 | 0.0209 | 1.65 |
| Na a | 0.1260 | 0.6224 | 0.8741 | 0.0185 | 0.0213 | 0.0233 | 0.0211 | 1.66 |
| Na a | 0.3756 | 0.8729 | 0.6282 | 0.0190 | 0.0219 | 0.0253 | 0.0220 | 1.74 |
| Na a | 0.1245 | 0.1234 | 0.3757 | 0.0190 | 0.0235 | 0.0270 | 0.0232 | 1.83 |
| Na a | 0.8748 | 0.3766 | 0.1232 | 0.0177 | 0.0218 | 0.0243 | 0.0213 | 1.68 |
| Na a | 0.6238 | 0.6261 | 0.8725 | 0.0181 | 0.0209 | 0.0245 | 0.0212 | 1.67 |
| Na a | 0.8731 | 0.8760 | 0.6241 | 0.0185 | 0.0217 | 0.0226 | 0.0210 | 1.65 |
| Na a | 0.6248 | 0.1236 | 0.3765 | 0.0182 | 0.0217 | 0.0269 | 0.0223 | 1.76 |
| Zn a | 0.2876 | 0.7923 | 0.0510 | 0.0097 | 0.0129 | 0.0294 | 0.0173 | 1.37 |
| Zn a | 0.2149 | 0.1984 | 0.9520 | 0.0099 | 0.0124 | 0.0248 | 0.0157 | 1.24 |
| Zn a | 0.4774 | 0.4203 | 0.7003 | 0.0101 | 0.0138 | 0.0157 | 0.0132 | 1.04 |
| Zn a | 0.0493 | 0.5562 | 0.2866 | 0.0097 | 0.0125 | 0.0284 | 0.0169 | 1.33 |
| Zn a | 0.2980 | 0.3047 | 0.5487 | 0.0100 | 0.0125 | 0.0231 | 0.0152 | 1.20 |
| Zn a | 0.2220 | 0.6610 | 0.4435 | 0.0131 | 0.0133 | 0.0155 | 0.0140 | 1.10 |
| Zn a | 0.4821 | 0.9207 | 0.1892 | 0.0112 | 0.0141 | 0.0167 | 0.0140 | 1.10 |
| Zn a | 0.0196 | 0.0831 | 0.8094 | 0.0128 | 0.0148 | 0.0153 | 0.0143 | 1.13 |
| Zn a | 0.7788 | 0.8313 | 0.0522 | 0.0104 | 0.0126 | 0.0162 | 0.0131 | 1.03 |
| Zn a | 0.7030 | 0.2150 | 0.9644 | 0.0103 | 0.0104 | 0.0342 | 0.0183 | 1.45 |
| Zn a | 0.9520 | 0.4478 | 0.7064 | 0.0102 | 0.0121 | 0.0275 | 0.0166 | 1.31 |
| Zn a | 0.5281 | 0.5518 | 0.2861 | 0.0097 | 0.0129 | 0.0320 | 0.0182 | 1.44 |
| Zn a | 0.7668 | 0.3260 | 0.5613 | 0.0111 | 0.0139 | 0.0155 | 0.0135 | 1.07 |
| Zn a | 0.7168 | 0.6817 | 0.4536 | 0.0104 | 0.0142 | 0.0176 | 0.0141 | 1.11 |
| Zn a | 0.9632 | 0.9203 | 0.1878 | 0.0113 | 0.0138 | 0.0162 | 0.0138 | 1.09 |
| Zn a | 0.5344 | 0.0869 | 0.8019 | 0.0114 | 0.0138 | 0.0160 | 0.0137 | 1.08 |
| As a | 0.3065 | 0.4018 | 0.3598 | 0.0085 | 0.0092 | 0.0122 | 0.0100 | 0.79 |
| As a | 0.4401 | 0.3448 | 0.8924 | 0.0085 | 0.0088 | 0.0125 | 0.0099 | 0.78 |
| As a | 0.0537 | 0.6566 | 0.1019 | 0.0088 | 0.0090 | 0.0120 | 0.0099 | 0.78 |
| As a | 0.6879 | 0.5973 | 0.6411 | 0.0087 | 0.0094 | 0.0119 | 0.0100 | 0.79 |
| As a | 0.9430 | 0.3404 | 0.8925 | 0.0085 | 0.0089 | 0.0126 | 0.0100 | 0.79 |
| As a | 0.5637 | 0.6588 | 0.1017 | 0.0087 | 0.0092 | 0.0123 | 0.0101 | 0.79 |
| As a | 0.6894 | 0.0970 | 0.1485 | 0.0086 | 0.0095 | 0.0119 | 0.0100 | 0.79 |
| As a | 0.5623 | 0.1469 | 0.6083 | 0.0089 | 0.0093 | 0.0117 | 0.0100 | 0.79 |
| Se a | 0.1910 | 0.5932 | 0.6400 | 0.0088 | 0.0094 | 0.0131 | 0.0104 | 0.82 |
| Se a | 0.3056 | 0.9112 | 0.8587 | 0.0088 | 0.0099 | 0.0131 | 0.0106 | 0.84 |
| Se a | 0.1914 | 0.0881 | 0.1450 | 0.0090 | 0.0094 | 0.0137 | 0.0107 | 0.85 |
| Se a | 0.4394 | 0.8391 | 0.3909 | 0.0092 | 0.0096 | 0.0143 | 0.0111 | 0.87 |
| Se a | 0.0579 | 0.1572 | 0.6090 | 0.0087 | 0.0098 | 0.0137 | 0.0107 | 0.85 |
| Se a | 0.8064 | 0.4155 | 0.3601 | 0.0087 | 0.0094 | 0.0131 | 0.0104 | 0.82 |
| Se a | 0.8115 | 0.9009 | 0.8540 | 0.0088 | 0.0099 | 0.0141 | 0.0109 | 0.86 |
| Se a | 0.9445 | 0.8427 | 0.3901 | 0.0091 | 0.0097 | 0.0134 | 0.0107 | 0.85 |

| T (K) | Mean U of Na | Mean U of Zn | Mean U of As | Mean U of Se |
| --- | --- | --- | --- | --- |
| 0 | 0.0056 | 0.0026 | 0.0018 | 0.0020 |
| 100 | 0.0087 | 0.0055 | 0.0038 | 0.0040 |
| 200 | 0.0149 | 0.0102 | 0.0068 | 0.0073 |
| 300 | 0.0216 | 0.0151 | 0.0100 | 0.0107 |
| 400 | 0.0285 | 0.0200 | 0.0132 | 0.0142 |
| 600 | 0.0424 | 0.0299 | 0.0197 | 0.0212 |
| 900 | 0.0633 | 0.0448 | 0.0295 | 0.0317 |

#### The strongest X-ray line, worked through

For 0 1 1, d = 7.2960 Å, so 2θ = 12.12° and sin θ/λ = 0.0685 per Å. Each element's sum is over its atoms in the calculated cell of 40, and holds their phases and thermal factors.

| Element | f (electrons) | Sum, real part | Imaginary part |
| --- | --- | --- | --- |
| Na | 10.28 | −7.944 | 0.040 |
| Zn | 28.94 | 10.517 | −0.048 |
| As | 31.71 | 0.512 | −0.005 |
| Se | 32.71 | 0.857 | 0.001 |

Adding f times each sum gives |F| = 266.9 electrons. The line's strength is |F|² times the number of equivalent reflections, 2, times the Lorentz and polarisation factor (1 + cos²2θ)/(sin²θ·cos θ) = 176.5. Neutrons have the same form without the factor 1 + cos²2θ.

#### Lines

From 2θ = 3.1° to 70°, 85 distinct reflections reach 1% of the strongest for X-rays or for neutrons. Reflections that overlap are listed apart.

| h k l | d (Å) | 2θ (°) | Equivalents | X-ray F (electrons) | X-ray strength (strongest = 100) | Neutron F (fm) | Neutron strength (strongest = 100) |
| --- | --- | --- | --- | --- | --- | --- | --- |
| 0 1 1 | 7.2960 | 12.12 | 2 | 266.9 | 100.0 | 41.1 | 40.2 |
| 0 2 2 | 3.6480 | 24.38 | 2 | 419.9 | 58.9 | 92.3 | 51.5 |
| 2 0 2 | 3.5664 | 24.95 | 2 | 362.4 | 41.8 | 72.8 | 30.7 |
| 2 1 −1 | 3.5620 | 24.98 | 2 | 363.7 | 42.0 | 73.1 | 30.9 |
| 0 1 −3 | 3.5455 | 25.10 | 2 | 370.3 | 43.1 | 74.8 | 32.0 |
| 2 −1 1 | 3.2062 | 27.80 | 2 | 352.7 | 31.5 | 104.9 | 51.8 |
| 2 0 −2 | 3.2048 | 27.82 | 2 | 87.0 | 1.9 | 18.7 | 1.7 |
| 2 1 3 | 3.2019 | 27.84 | 2 | 88.3 | 2.0 | 19.0 | 1.7 |
| 2 2 0 | 3.1971 | 27.88 | 2 | 349.8 | 30.8 | 104.3 | 51.0 |
| 0 0 4 | 3.1906 | 27.94 | 2 | 347.8 | 30.3 | 103.8 | 50.3 |
| 0 2 −2 | 3.1872 | 27.97 | 2 | 96.1 | 2.3 | 20.9 | 2.0 |
| −2 1 3 | 2.5525 | 35.13 | 2 | 42.9 | 0.3 | 33.2 | 3.4 |
| 2 −2 0 | 2.5523 | 35.13 | 2 | 522.6 | 41.7 | 139.2 | 58.9 |
| 2 2 4 | 2.5480 | 35.19 | 2 | 37.6 | 0.2 | 32.0 | 3.1 |
| 2 3 1 | 2.5447 | 35.24 | 2 | 529.1 | 42.5 | 140.9 | 60.0 |
| 0 1 5 | 2.5442 | 35.25 | 2 | 527.4 | 42.2 | 140.7 | 59.8 |
| 0 3 −1 | 2.5408 | 35.30 | 2 | 41.6 | 0.3 | 33.1 | 3.3 |
| 0 3 3 | 2.4320 | 36.93 | 2 | 424.5 | 24.7 | 117.5 | 38.3 |
| 0 2 5 | 2.3150 | 38.87 | 2 | 85.7 | 0.9 | 21.7 | 1.2 |
| 0 1 6 | 2.1363 | 42.27 | 2 | 88.0 | 0.8 | 24.8 | 1.3 |
| 4 1 1 | 2.0614 | 43.88 | 2 | 774.4 | 56.0 | 221.5 | 100.0 |
| 2 −1 5 | 2.0518 | 44.10 | 2 | 772.4 | 55.1 | 221.3 | 98.9 |
| 2 2 −4 | 2.0493 | 44.16 | 2 | 771.8 | 54.8 | 221.3 | 98.7 |
| −2 2 4 | 2.0114 | 45.04 | 2 | 355.2 | 11.1 | 112.5 | 24.6 |
| −2 3 1 | 2.0109 | 45.05 | 2 | 576.8 | 29.3 | 148.3 | 42.8 |
| 2 3 5 | 2.0077 | 45.12 | 2 | 356.7 | 11.1 | 113.0 | 24.8 |
| 0 2 6 | 2.0068 | 45.14 | 2 | 569.0 | 28.3 | 146.3 | 41.5 |
| 2 4 2 | 2.0056 | 45.17 | 2 | 580.4 | 29.5 | 149.3 | 43.2 |
| 0 4 0 | 2.0043 | 45.20 | 2 | 350.7 | 10.7 | 111.4 | 24.0 |
| 4 0 0 | 1.9852 | 45.66 | 2 | 198.3 | 3.4 | 39.7 | 3.0 |
| 4 2 2 | 1.9823 | 45.73 | 2 | 194.3 | 3.2 | 38.6 | 2.8 |
| 2 −2 4 | 1.9753 | 45.90 | 2 | 206.7 | 3.6 | 42.2 | 3.3 |
| 2 0 6 | 1.9751 | 45.91 | 2 | 186.4 | 2.9 | 36.5 | 2.5 |
| 2 1 −5 | 1.9743 | 45.93 | 2 | 187.2 | 2.9 | 36.7 | 2.5 |
| 2 3 −3 | 1.9717 | 45.99 | 2 | 203.9 | 3.5 | 41.4 | 3.2 |
| 0 4 4 | 1.8240 | 49.96 | 2 | 129.4 | 1.2 | 59.9 | 5.9 |
| −4 1 1 | 1.7968 | 50.77 | 2 | 327.4 | 7.2 | 89.2 | 12.7 |
| 4 3 3 | 1.7926 | 50.90 | 2 | 331.0 | 7.3 | 90.3 | 12.9 |
| 2 0 −6 | 1.7886 | 51.02 | 2 | 327.7 | 7.1 | 89.4 | 12.6 |
| 2 −3 3 | 1.7885 | 51.02 | 2 | 326.5 | 7.1 | 89.1 | 12.5 |
| 2 1 7 | 1.7882 | 51.03 | 2 | 328.7 | 7.2 | 89.7 | 12.7 |
| 2 4 −2 | 1.7848 | 51.14 | 2 | 328.8 | 7.1 | 89.8 | 12.7 |
| 4 0 4 | 1.7832 | 51.19 | 2 | 288.9 | 5.5 | 72.4 | 8.2 |
| 4 2 −2 | 1.7810 | 51.25 | 2 | 285.8 | 5.4 | 71.5 | 8.0 |
| 0 2 −6 | 1.7727 | 51.51 | 2 | 274.6 | 4.9 | 68.3 | 7.2 |
| 4 1 5 | 1.7315 | 52.83 | 2 | 269.1 | 4.4 | 97.7 | 14.2 |
| 4 1 −3 | 1.7314 | 52.83 | 2 | 274.6 | 4.6 | 99.3 | 14.7 |
| 0 3 −5 | 1.7221 | 53.14 | 2 | 274.9 | 4.6 | 99.6 | 14.6 |
| −2 4 2 | 1.6250 | 56.59 | 2 | 73.4 | 0.3 | 30.8 | 1.3 |
| 0 3 7 | 1.6228 | 56.67 | 2 | 64.7 | 0.2 | 28.3 | 1.1 |
| 2 5 3 | 1.6215 | 56.73 | 2 | 71.9 | 0.3 | 30.4 | 1.2 |
| 4 −2 2 | 1.6031 | 57.44 | 2 | 42.4 | 0.1 | 33.0 | 1.4 |
| 4 0 −4 | 1.6024 | 57.46 | 2 | 403.3 | 8.2 | 129.1 | 21.7 |
| 4 2 6 | 1.6010 | 57.52 | 2 | 414.8 | 8.7 | 132.4 | 22.8 |
| 4 4 0 | 1.5985 | 57.62 | 2 | 36.9 | 0.1 | 31.5 | 1.3 |
| 0 0 8 | 1.5953 | 57.74 | 2 | 35.8 | 0.1 | 30.9 | 1.2 |
| 0 4 −4 | 1.5936 | 57.81 | 2 | 404.1 | 8.1 | 129.3 | 21.6 |
| −4 2 2 | 1.5747 | 58.57 | 2 | 327.4 | 5.2 | 108.3 | 14.8 |
| 4 4 4 | 1.5704 | 58.75 | 2 | 331.9 | 5.3 | 109.7 | 15.1 |
| −2 1 7 | 1.5691 | 58.80 | 2 | 316.1 | 4.8 | 105.1 | 13.9 |
| 2 −4 2 | 1.5684 | 58.83 | 2 | 339.8 | 5.5 | 112.1 | 15.8 |
| 2 2 8 | 1.5681 | 58.84 | 2 | 318.5 | 4.9 | 105.8 | 14.0 |
| 2 5 −1 | 1.5652 | 58.96 | 2 | 341.7 | 5.6 | 112.8 | 15.9 |
| 4 −3 1 | 1.4392 | 64.72 | 2 | 282.6 | 3.1 | 103.9 | 11.8 |
| −4 1 5 | 1.4390 | 64.73 | 2 | 463.6 | 8.4 | 138.3 | 20.8 |
| 4 3 7 | 1.4369 | 64.84 | 2 | 470.9 | 8.6 | 140.5 | 21.5 |
| 4 5 1 | 1.4348 | 64.94 | 2 | 285.0 | 3.1 | 104.9 | 11.9 |
| 0 1 9 | 1.4335 | 65.01 | 2 | 290.3 | 3.2 | 106.6 | 12.3 |
| 0 5 −3 | 1.4316 | 65.10 | 2 | 480.3 | 8.9 | 143.7 | 22.3 |
| −4 3 3 | 1.3679 | 68.54 | 2 | 120.1 | 0.5 | 59.0 | 3.5 |
| −2 2 8 | 1.3642 | 68.76 | 2 | 126.2 | 0.5 | 61.0 | 3.7 |
| 4 5 5 | 1.3642 | 68.76 | 2 | 111.8 | 0.4 | 56.6 | 3.2 |
| 2 −5 1 | 1.3633 | 68.81 | 2 | 107.8 | 0.4 | 55.2 | 3.1 |
| 2 3 9 | 1.3631 | 68.82 | 2 | 120.7 | 0.5 | 59.4 | 3.5 |
| 2 6 0 | 1.3608 | 68.95 | 2 | 104.9 | 0.4 | 54.5 | 3.0 |
| −2 4 6 | 1.3517 | 69.48 | 2 | 299.9 | 3.0 | 86.7 | 7.4 |
| −2 5 3 | 1.3513 | 69.50 | 2 | 399.9 | 5.3 | 146.5 | 21.2 |
| 0 4 8 | 1.3500 | 69.58 | 2 | 395.9 | 5.2 | 145.4 | 20.9 |
| 2 5 7 | 1.3497 | 69.60 | 2 | 308.1 | 3.2 | 89.3 | 7.9 |
| 6 1 3 | 1.3495 | 69.61 | 2 | 233.2 | 1.8 | 66.7 | 4.4 |
| 2 6 4 | 1.3488 | 69.65 | 2 | 404.2 | 5.4 | 148.1 | 21.6 |
| 6 2 0 | 1.3488 | 69.65 | 2 | 236.1 | 1.9 | 67.7 | 4.5 |
| 0 6 2 | 1.3487 | 69.66 | 2 | 307.8 | 3.2 | 89.2 | 7.8 |
| 4 −1 7 | 1.3450 | 69.88 | 2 | 228.0 | 1.7 | 65.1 | 4.2 |
| 4 3 −5 | 1.3432 | 69.99 | 2 | 229.8 | 1.7 | 65.7 | 4.2 |

### Ordering S19

DFT's static cell, in Cm, has a = 16.039, b = 4.147 and c = 10.054 Å, with α = 90.0°, β = 109.7° and γ = 90.0°. The thermal strain comes from the learned potential's phonons in twelve strained cells. To first order it is the elastic compliance times Σ E·γ/V, where E is a mode's energy with its zero-point part, γ its Grüneisen tensor and V the volume. At 300 K that gives 0.96%, 0.39% and 0.67% along a, b and c. The cell then has a = 16.193, b = 4.163 and c = 10.122 Å, with α = 90.0°, β = 110.1° and γ = 90.0°, which is 1.8% larger in volume. The fractional coordinates are left as DFT's.

#### Thermal motion

An atom of mass m has U = Σ E·e·e*/(m·ω²), averaged over the mesh's wave vectors and summed over the branches, where E is a mode's energy with its zero-point part and e the atom's part of its eigenvector. These come from the learned potential's harmonic phonons, on a mesh of 18×8×8. A finite mesh misses a little of the longest waves' motion. At 300 K the distinct sites have the following, in Å², with B = 8π²U for the mean.

| Element and Wyckoff letter | x | y | z | Least U | Middle | Greatest | Mean U | B |
| --- | --- | --- | --- | --- | --- | --- | --- | --- |
| Na a | 0.8881 | 0.0000 | 0.7756 | 0.0182 | 0.0230 | 0.0232 | 0.0215 | 1.69 |
| Na a | 0.5573 | 0.0000 | 0.1123 | 0.0187 | 0.0219 | 0.0232 | 0.0213 | 1.68 |
| Na a | 0.7227 | 0.5000 | 0.4391 | 0.0179 | 0.0219 | 0.0233 | 0.0210 | 1.66 |
| Zn a | 0.6134 | 0.5000 | 0.8770 | 0.0096 | 0.0116 | 0.0281 | 0.0164 | 1.30 |
| Zn a | 0.8327 | 0.5000 | 0.0111 | 0.0096 | 0.0127 | 0.0246 | 0.0157 | 1.24 |
| Zn a | 0.7993 | 0.0000 | 0.2064 | 0.0108 | 0.0139 | 0.0151 | 0.0133 | 1.05 |
| Zn a | 0.9824 | 0.0000 | 0.3484 | 0.0114 | 0.0137 | 0.0163 | 0.0138 | 1.09 |
| Zn a | 0.9407 | 0.5000 | 0.5554 | 0.0099 | 0.0104 | 0.0332 | 0.0179 | 1.41 |
| Zn a | 0.6438 | 0.0000 | 0.6798 | 0.0129 | 0.0145 | 0.0150 | 0.0141 | 1.12 |
| As a | 0.9145 | 0.0000 | 0.0864 | 0.0085 | 0.0094 | 0.0119 | 0.0099 | 0.78 |
| As a | 0.8653 | 0.0000 | 0.4635 | 0.0081 | 0.0088 | 0.0123 | 0.0097 | 0.77 |
| As a | 0.5338 | 0.0000 | 0.8020 | 0.0085 | 0.0088 | 0.0126 | 0.0100 | 0.79 |
| Se a | 0.7427 | 0.5000 | 0.7514 | 0.0091 | 0.0097 | 0.0132 | 0.0107 | 0.84 |
| Se a | 0.7014 | 0.5000 | 0.1313 | 0.0086 | 0.0098 | 0.0133 | 0.0106 | 0.83 |
| Se a | 0.5830 | 0.0000 | 0.4188 | 0.0091 | 0.0098 | 0.0139 | 0.0109 | 0.86 |

| T (K) | Mean U of Na | Mean U of Zn | Mean U of As | Mean U of Se |
| --- | --- | --- | --- | --- |
| 0 | 0.0056 | 0.0026 | 0.0018 | 0.0020 |
| 100 | 0.0085 | 0.0056 | 0.0037 | 0.0040 |
| 200 | 0.0146 | 0.0103 | 0.0067 | 0.0073 |
| 300 | 0.0213 | 0.0152 | 0.0099 | 0.0107 |
| 400 | 0.0280 | 0.0201 | 0.0131 | 0.0142 |
| 600 | 0.0416 | 0.0301 | 0.0195 | 0.0212 |
| 900 | 0.0622 | 0.0450 | 0.0292 | 0.0317 |

#### The strongest X-ray line, worked through

For 3 1 3, d = 2.0460 Å, so 2θ = 44.23° and sin θ/λ = 0.2444 per Å. Each element's sum is over its atoms in the calculated cell of 15, and holds their phases and thermal factors.

| Element | f (electrons) | Sum, real part | Imaginary part |
| --- | --- | --- | --- |
| Na | 7.71 | 2.693 | −0.083 |
| Zn | 22.68 | 5.611 | −0.167 |
| As | 24.58 | 2.873 | −0.023 |
| Se | 25.21 | 2.867 | −0.084 |

Adding f times each sum gives |F| = 291.0 electrons. The line's strength is |F|² times the number of equivalent reflections, 4, times the Lorentz and polarisation factor (1 + cos²2θ)/(sin²θ·cos θ) = 11.5. Neutrons have the same form without the factor 1 + cos²2θ.

#### Lines

From 2θ = 3.1° to 70°, 60 distinct reflections reach 1% of the strongest for X-rays or for neutrons. Reflections that overlap are listed apart.

| h k l | d (Å) | 2θ (°) | Equivalents | X-ray F (electrons) | X-ray strength (strongest = 100) | Neutron F (fm) | Neutron strength (strongest = 100) |
| --- | --- | --- | --- | --- | --- | --- | --- |
| 2 0 −1 | 7.2816 | 12.15 | 2 | 98.1 | 86.7 | 14.9 | 18.9 |
| 4 0 0 | 3.8024 | 23.38 | 2 | 27.0 | 1.7 | 4.8 | 0.5 |
| 4 0 −2 | 3.6408 | 24.43 | 2 | 160.6 | 55.2 | 35.3 | 26.9 |
| 1 1 1 | 3.5847 | 24.82 | 4 | 136.8 | 77.6 | 27.5 | 31.7 |
| 2 0 2 | 3.5238 | 25.25 | 2 | 138.9 | 38.5 | 28.1 | 16.0 |
| 3 1 0 | 3.2176 | 27.70 | 4 | 129.4 | 55.0 | 38.7 | 50.7 |
| 1 1 −2 | 3.2146 | 27.73 | 4 | 36.6 | 4.4 | 7.7 | 2.0 |
| 4 0 1 | 3.1747 | 28.08 | 2 | 35.2 | 2.0 | 7.4 | 0.9 |
| 0 0 3 | 3.1691 | 28.14 | 2 | 130.8 | 27.2 | 39.1 | 25.1 |
| 3 1 −2 | 2.9832 | 29.93 | 4 | 23.9 | 1.6 | 7.0 | 1.4 |
| 5 1 −1 | 2.5558 | 35.08 | 4 | 198.1 | 77.6 | 52.9 | 61.0 |
| 3 1 −3 | 2.5529 | 35.12 | 4 | 23.0 | 1.0 | 13.2 | 3.8 |
| 6 0 0 | 2.5349 | 35.38 | 2 | 27.5 | 0.7 | 14.5 | 2.3 |
| 2 0 −4 | 2.5292 | 35.46 | 2 | 200.9 | 38.9 | 53.7 | 30.8 |
| 5 1 −2 | 2.4804 | 36.19 | 4 | 33.8 | 2.1 | 9.8 | 2.0 |
| 5 1 0 | 2.4562 | 36.55 | 4 | 29.4 | 1.6 | 9.7 | 1.9 |
| 6 0 −3 | 2.4272 | 37.01 | 2 | 159.1 | 22.2 | 43.7 | 18.8 |
| 6 0 −4 | 2.1383 | 42.23 | 2 | 45.5 | 1.4 | 9.2 | 0.7 |
| 0 2 0 | 2.0817 | 43.43 | 2 | 294.5 | 53.4 | 83.9 | 52.2 |
| 3 1 3 | 2.0460 | 44.23 | 4 | 291.0 | 100.0 | 83.4 | 100.0 |
| 7 1 −2 | 2.0109 | 45.05 | 4 | 210.4 | 50.2 | 54.0 | 40.6 |
| 7 1 −1 | 2.0107 | 45.05 | 4 | 39.9 | 1.8 | 9.8 | 1.3 |
| 5 1 −4 | 2.0087 | 45.10 | 4 | 131.4 | 19.5 | 41.9 | 24.4 |
| 2 2 −1 | 2.0016 | 45.27 | 4 | 73.9 | 6.1 | 14.6 | 2.9 |
| 8 0 −1 | 2.0010 | 45.28 | 2 | 128.1 | 9.2 | 41.0 | 11.6 |
| 4 0 −5 | 1.9968 | 45.38 | 2 | 216.6 | 26.1 | 55.7 | 21.3 |
| 5 1 2 | 1.9707 | 46.02 | 4 | 69.9 | 5.3 | 13.7 | 2.5 |
| 1 1 4 | 1.9687 | 46.07 | 4 | 75.8 | 6.2 | 15.1 | 3.1 |
| 7 1 −3 | 1.9267 | 47.13 | 4 | 35.5 | 1.3 | 8.7 | 1.0 |
| 8 0 −4 | 1.8204 | 50.07 | 2 | 63.4 | 1.8 | 25.6 | 3.8 |
| 4 2 −2 | 1.8072 | 50.46 | 4 | 127.1 | 14.1 | 34.5 | 13.7 |
| 2 2 2 | 1.7923 | 50.91 | 4 | 109.4 | 10.3 | 27.3 | 8.5 |
| 7 1 1 | 1.7851 | 51.13 | 4 | 127.1 | 13.7 | 34.7 | 13.5 |
| 1 1 −5 | 1.7821 | 51.22 | 4 | 124.4 | 13.1 | 34.0 | 13.0 |
| 4 0 4 | 1.7619 | 51.85 | 2 | 103.4 | 4.4 | 25.9 | 3.7 |
| 0 2 3 | 1.7399 | 52.56 | 4 | 102.3 | 8.4 | 37.0 | 14.7 |
| 6 0 3 | 1.7134 | 53.43 | 2 | 98.8 | 3.8 | 36.2 | 6.9 |
| 9 1 −1 | 1.6304 | 56.39 | 4 | 51.4 | 1.8 | 12.7 | 1.5 |
| 6 2 0 | 1.6088 | 57.22 | 4 | 22.9 | 0.3 | 13.8 | 1.8 |
| 2 2 −4 | 1.6073 | 57.27 | 4 | 158.4 | 16.5 | 50.6 | 23.9 |
| 8 0 2 | 1.5874 | 58.06 | 2 | 149.8 | 7.2 | 48.3 | 10.7 |
| 6 2 −3 | 1.5802 | 58.35 | 4 | 125.7 | 10.0 | 41.0 | 15.3 |
| 9 1 0 | 1.5659 | 58.93 | 4 | 120.9 | 9.0 | 39.8 | 14.2 |
| 3 1 −6 | 1.5628 | 59.06 | 4 | 127.1 | 9.9 | 41.6 | 15.4 |
| 7 1 −6 | 1.4611 | 63.63 | 4 | 34.1 | 0.6 | 11.2 | 1.0 |
| 9 1 −5 | 1.4574 | 63.81 | 4 | 41.9 | 0.9 | 14.7 | 1.7 |
| 8 2 −1 | 1.4426 | 64.55 | 4 | 104.2 | 5.5 | 38.6 | 11.6 |
| 4 2 −5 | 1.4410 | 64.63 | 4 | 180.0 | 16.3 | 53.6 | 22.4 |
| 10 0 1 | 1.4274 | 65.32 | 2 | 166.8 | 6.8 | 49.9 | 9.6 |
| 2 0 −7 | 1.4243 | 65.48 | 2 | 108.6 | 2.9 | 40.2 | 6.2 |
| 8 2 −4 | 1.3704 | 68.40 | 4 | 54.5 | 1.3 | 24.4 | 4.3 |
| 1 3 1 | 1.3617 | 68.90 | 4 | 90.9 | 3.6 | 26.0 | 4.8 |
| 11 1 −1 | 1.3613 | 68.92 | 4 | 59.9 | 1.6 | 26.2 | 4.9 |
| 5 1 −7 | 1.3587 | 69.08 | 4 | 49.2 | 1.1 | 22.8 | 3.7 |
| 11 1 −4 | 1.3498 | 69.60 | 4 | 149.4 | 9.6 | 54.7 | 21.1 |
| 9 1 −6 | 1.3487 | 69.66 | 4 | 114.7 | 5.6 | 33.7 | 8.0 |
| 12 0 −3 | 1.3470 | 69.76 | 2 | 106.5 | 2.4 | 31.1 | 3.4 |
| 12 0 −2 | 1.3450 | 69.88 | 2 | 49.7 | 0.5 | 17.6 | 1.1 |
| 4 2 4 | 1.3449 | 69.89 | 4 | 87.6 | 3.3 | 25.1 | 4.4 |
| 8 0 −7 | 1.3448 | 69.89 | 2 | 151.9 | 4.9 | 55.6 | 10.9 |

### Limits

As a test, six supercells were drawn from the harmonic phonons' own distribution of displacements, with zero-point motion. This is the rms force that the harmonic constants miss in them, as a share of the whole, at the first of 100, 300 and 600 K where it passes 40%. A large share need not shift an element's mean frequency much.

| T (K) | All atoms of ordering S4 | Na | Zn | As | Se |
| --- | --- | --- | --- | --- | --- |
| 600 | 47% | 44% | 50% | 35% | 55% |

| T (K) | All atoms of ordering S2 | Na | Zn | As | Se |
| --- | --- | --- | --- | --- | --- |
| 600 | 44% | 37% | 47% | 36% | 51% |

| T (K) | All atoms of ordering F1-1 | Na | Zn | As | Se |
| --- | --- | --- | --- | --- | --- |
| 600 | 49% | 46% | 52% | 34% | 57% |

| T (K) | All atoms of ordering F1-18 | Na | Zn | As | Se |
| --- | --- | --- | --- | --- | --- |
| 600 | 42% | 43% | 43% | 35% | 47% |

| T (K) | All atoms of ordering F1-61 | Na | Zn | As | Se |
| --- | --- | --- | --- | --- | --- |
| 600 | 45% | 42% | 48% | 32% | 55% |

| T (K) | All atoms of ordering S19 | Na | Zn | As | Se |
| --- | --- | --- | --- | --- | --- |
| 600 | 55% | 46% | 58% | 34% | 69% |

Texture, absorption, anomalous scattering and diffuse scattering are left out. Each ordering is periodic, so lines that come only from its order would be weaker, broader or absent in a disordered sample. In ordering S4 47% of the rms force at 600 K isn't harmonic, so its values at that temperature and above are rough. In ordering S2 44% of the rms force at 600 K isn't harmonic, so its values at that temperature and above are rough. In ordering F1-1 49% of the rms force at 600 K isn't harmonic, so its values at that temperature and above are rough. In ordering F1-18 42% of the rms force at 600 K isn't harmonic, so its values at that temperature and above are rough. In ordering F1-61 45% of the rms force at 600 K isn't harmonic, so its values at that temperature and above are rough. In ordering S19 55% of the rms force at 600 K isn't harmonic, so its values at that temperature and above are rough. No separate long-range electric term is added to the phonons, so the splitting of longitudinal from transverse optical modes is missing at Γ and rough near it.

## Local structure and the atoms' vibrations of polymorph F1

The phonons here are calculated in the learned interatomic potential that was used for the structure search.

Total scattering and X-ray absorption fine structure see distances between atoms, blurred by vibration. Neighbours tend to move together, so the blur is less than their separate motions would give. For two atoms joined by the unit vector d, the mean square relative displacement is σ² = d·U₁·d + d·U₂·d − 2⟨(d·u₁)(d·u₂)⟩, where U is an atom's own mean square displacement and the last term is summed over all the phonons with their phases.

Polymorph F1 is an ensemble of orderings. This covers ordering S4 (P-3m1, 10 atoms), ordering S2 (P3m1, 5 atoms), ordering F1-1 (C2/m, 20 atoms), ordering F1-18 (P1, 40 atoms), ordering F1-61 (P1, 40 atoms) and ordering S19 (Cm, 15 atoms), which stand for 60%, 13%, 12%, 8%, 4% and 3% of its weight at 300 K, each for itself and for any uncalculated orderings that are assigned to it.

### Ordering S4

The phonons are the learned potential's, from a supercell of 210 atoms and a mesh of 18×18×4 wave vectors. Distances are those of its static structure, with no thermal expansion.

#### Near contacts

Each row is a set of contacts that symmetry makes equal, in the first shell of its two elements. Two elements are listed if their shortest distance is within 1.25 times the larger of their nearest-neighbour distances. A shell ends at the widest gap in their distances that begins within 1.35 times the shortest. σ² is in Å². The last column is the share of the two atoms' separate motion at 300 K that their moving together removes.

| Pair | Length (Å) | In the primitive cell | σ² at 20 K | σ² at 100 K | σ² at 200 K | σ² at 300 K | σ² at 450 K | σ² at 600 K | Correlation |
| --- | --- | --- | --- | --- | --- | --- | --- | --- | --- |
| Na–Zn | 3.327 | 6 | 0.0076 | 0.0122 | 0.0211 | 0.0307 | 0.0454 | 0.0602 | 30% |
| Na–Zn | 3.712 | 6 | 0.0074 | 0.0110 | 0.0188 | 0.0273 | 0.0403 | 0.0534 | 24% |
| Na–As | 3.069 | 6 | 0.0065 | 0.0091 | 0.0150 | 0.0216 | 0.0318 | 0.0421 | 30% |
| Na–Se | 3.030 | 6 | 0.0068 | 0.0095 | 0.0159 | 0.0229 | 0.0337 | 0.0446 | 32% |
| Zn–As | 2.403 | 6 | 0.0021 | 0.0023 | 0.0033 | 0.0045 | 0.0064 | 0.0083 | 77% |
| Zn–As | 2.476 | 2 | 0.0024 | 0.0028 | 0.0041 | 0.0057 | 0.0082 | 0.0108 | 79% |
| Zn–Se | 2.563 | 6 | 0.0031 | 0.0042 | 0.0068 | 0.0098 | 0.0144 | 0.0190 | 63% |
| Zn–Se | 3.061 | 2 | 0.0076 | 0.0192 | 0.0369 | 0.0548 | 0.0819 | 0.1091 | −4% |

Where a shell is narrow, a measurement sees its thermal σ² and the static variance of its lengths added together. By kind, and split at any gap of over 0.2 Å, these are:

| Pair | Contacts in the primitive cell | Mean length (Å) | Static variance (Å²) | Thermal σ² at 20 K (Å²) | At 300 K | Range of lengths (Å) | Range of σ² at 300 K |
| --- | --- | --- | --- | --- | --- | --- | --- |
| Na–Zn from 3.33 Å | 6 | 3.327 | 0.0000 | 0.0076 | 0.0307 | 3.327 to 3.327 | 0.0307 to 0.0307 |
| Na–Zn from 3.71 Å | 6 | 3.712 | 0.0000 | 0.0074 | 0.0273 | 3.712 to 3.712 | 0.0273 to 0.0273 |
| Na–As | 6 | 3.069 | 0.0000 | 0.0065 | 0.0216 | 3.069 to 3.069 | 0.0216 to 0.0216 |
| Na–Se | 6 | 3.030 | 0.0000 | 0.0068 | 0.0229 | 3.030 to 3.030 | 0.0229 to 0.0229 |
| Zn–As | 8 | 2.421 | 0.0010 | 0.0022 | 0.0048 | 2.403 to 2.476 | 0.0045 to 0.0057 |
| Zn–Se from 2.56 Å | 6 | 2.563 | 0.0000 | 0.0031 | 0.0098 | 2.563 to 2.563 | 0.0098 to 0.0098 |
| Zn–Se from 3.06 Å | 2 | 3.061 | 0.0000 | 0.0076 | 0.0548 | 3.061 to 3.061 | 0.0548 to 0.0548 |

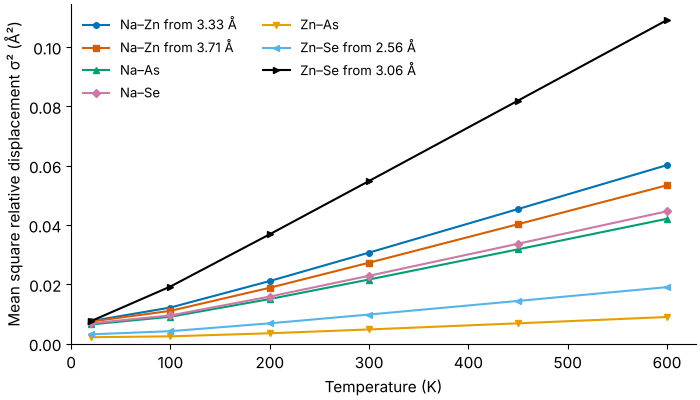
The mean σ² of each kind of near contact in ordering S4. A stiff bond has a small value that rises slowly.

#### Pair distribution

Every pair within 13.5 Å adds a Gaussian of variance σ² at its distance. With ρᵢⱼ(r) the pairs of two elements per Å and per atom, each counted from both of its atoms, ρ the atoms per Å³ and w an element's weight, G(r) = Σ wᵢ·wⱼ·ρᵢⱼ(r)/(⟨w⟩²·r) − 4πr·ρ. Here ρ = 1/21.284. For X-rays w is taken as the atomic number, and for neutrons it is the natural element's scattering length in pymatgen's table. At 300 K, in 1/Å²:

| r (Å) | X-rays | neutrons |
| --- | --- | --- |
| 1.20 | −0.71 | −0.71 |
| 1.30 | −0.77 | −0.77 |
| 1.40 | −0.83 | −0.83 |
| 1.50 | −0.89 | −0.89 |
| 1.60 | −0.94 | −0.94 |
| 1.70 | −1.00 | −1.00 |
| 1.80 | −1.06 | −1.06 |
| 1.90 | −1.12 | −1.12 |
| 2.00 | −1.18 | −1.18 |
| 2.10 | −1.24 | −1.24 |
| 2.20 | −1.25 | −1.26 |
| 2.30 | 0.02 | −0.21 |
| 2.40 | 3.86 | 3.03 |
| 2.50 | 3.01 | 2.53 |
| 2.60 | 1.18 | 1.05 |
| 2.70 | −0.46 | −0.45 |
| 2.80 | −0.98 | −0.84 |
| 2.90 | −0.49 | −0.18 |
| 3.00 | 0.27 | 0.68 |
| 3.10 | 0.66 | 1.00 |
| 3.20 | 0.34 | 0.51 |
| 3.30 | −0.44 | −0.34 |
| 3.40 | −1.15 | −1.05 |
| 3.50 | −1.55 | −1.43 |
| 3.60 | −1.70 | −1.56 |
| 3.70 | −1.74 | −1.59 |
| 3.80 | −1.64 | −1.53 |
| 3.90 | −0.79 | −0.76 |
| 4.00 | 1.79 | 1.68 |
| 4.10 | 4.27 | 4.04 |
| 4.20 | 3.09 | 2.95 |
| 4.30 | 0.35 | 0.34 |
| 4.40 | −0.91 | −0.88 |
| 4.50 | −0.88 | −0.92 |
| 4.60 | −0.10 | −0.33 |
| 4.70 | 1.13 | 0.68 |
| 4.80 | 1.77 | 1.30 |
| 4.90 | 1.37 | 1.15 |
| 5.00 | 0.88 | 0.94 |
| 5.10 | 0.68 | 0.87 |
| 5.20 | 0.17 | 0.35 |
| 5.30 | −0.80 | −0.65 |
| 5.40 | −1.74 | −1.59 |
| 5.50 | −2.27 | −2.10 |
| 5.60 | −2.29 | −2.12 |
| 5.70 | −1.79 | −1.62 |
| 5.80 | −1.01 | −0.85 |
| 5.90 | −0.50 | −0.39 |
| 6.00 | −0.34 | −0.33 |
| 6.10 | 0.14 | −0.01 |
| 6.20 | 1.27 | 0.95 |
| 6.30 | 1.90 | 1.60 |
| 6.40 | 1.14 | 1.13 |
| 6.50 | 0.16 | 0.42 |
| 6.60 | −0.30 | 0.01 |
| 6.70 | −0.70 | −0.46 |
| 6.80 | −1.18 | −1.00 |
| 6.90 | −1.17 | −0.99 |
| 7.00 | 0.03 | 0.23 |
| 7.10 | 1.57 | 1.79 |
| 7.20 | 1.65 | 1.89 |
| 7.30 | 0.52 | 0.67 |
| 7.40 | −0.49 | −0.53 |
| 7.50 | −1.07 | −1.26 |
| 7.60 | −1.30 | −1.52 |
| 7.70 | −1.26 | −1.47 |
| 7.80 | −1.23 | −1.45 |
| 7.90 | −1.32 | −1.51 |
| 8.00 | −1.07 | −1.16 |

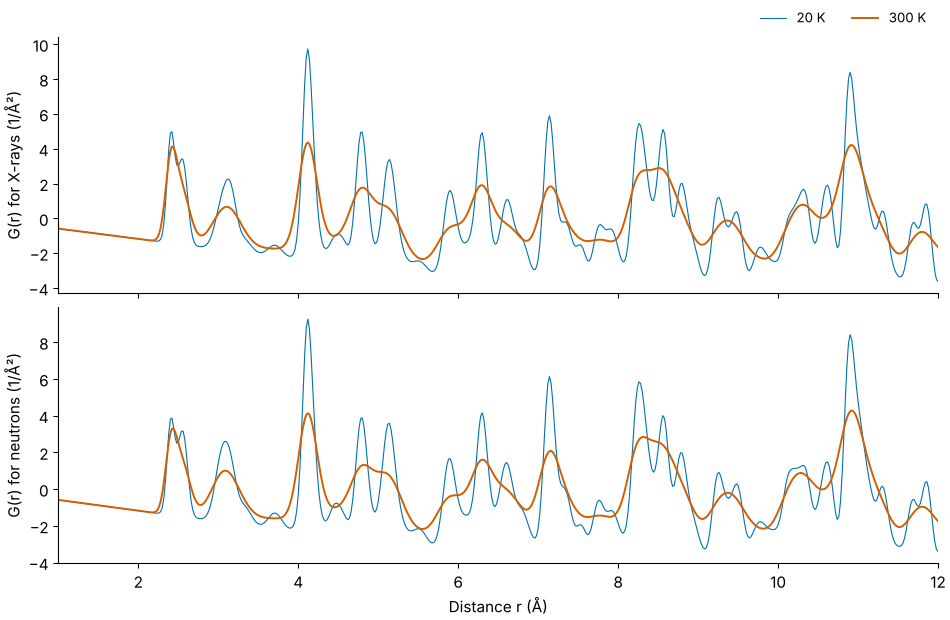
The reduced pair distribution function of ordering S4 at 20 and 300 K, weighted for X-rays and for neutrons. The peaks' widths come from harmonic vibration alone, with no instrument's blur.

#### Kinetic energies and isotopes

An atom's kinetic energy K is half of its share of every mode's energy, and its mean force constant is its mass times its mean square angular frequency. K exceeds the classical 3kT/2 by an amount that, when hot, goes as the force constant over the mass, so among one element's sites the stiffest draws the heavy isotopes most. Modes too soft to count elsewhere are given their classical energy here. For a nominal isotope one unit heavier than the element's mean mass m, whether or not it has one, ln β = (K/kT − 3/2)/(m + 1), to first order in the mass. For the first site below at 300 K that is (40.421/25.852 − 1.5)/(22.99 + 1) = 2.65×10⁻³. Between two phases at equilibrium the difference of their 1000 ln β is the vibrational part of the fractionation, per thousand. In the heaviest elements the nucleus's size matters more.

| Element | Atoms | Nearest neighbour (Å) | K at 20 K (meV) | K at 300 K | K at 600 K | Force constant (N/m) | 1000 ln β at 300 K | At 600 K |
| --- | --- | --- | --- | --- | --- | --- | --- | --- |
| Na | 1 | 3.069 | 13.612 | 40.421 | 78.384 | 30 | 2.65 | 0.67 |
| Na | 1 | 3.030 | 12.770 | 40.226 | 78.285 | 27 | 2.33 | 0.59 |
| Zn | 2 | 2.476 | 12.002 | 40.235 | 78.291 | 76 | 0.85 | 0.21 |
| Zn | 2 | 2.403 | 13.352 | 40.819 | 78.593 | 108 | 1.19 | 0.30 |
| As | 2 | 2.403 | 16.253 | 41.466 | 78.922 | 163 | 1.37 | 0.35 |
| Se | 2 | 2.563 | 11.893 | 40.127 | 78.235 | 85 | 0.65 | 0.16 |

### Ordering S2

The phonons are the learned potential's, from a supercell of 250 atoms and a mesh of 18×18×10 wave vectors. Distances are those of its static structure, with no thermal expansion.

#### Near contacts

Each row is a set of contacts that symmetry makes equal, in the first shell of its two elements. Two elements are listed if their shortest distance is within 1.25 times the larger of their nearest-neighbour distances. A shell ends at the widest gap in their distances that begins within 1.35 times the shortest. σ² is in Å². The last column is the share of the two atoms' separate motion at 300 K that their moving together removes.

| Pair | Length (Å) | In the primitive cell | σ² at 20 K | σ² at 100 K | σ² at 200 K | σ² at 300 K | σ² at 450 K | σ² at 600 K | Correlation |
| --- | --- | --- | --- | --- | --- | --- | --- | --- | --- |
| Na–Zn | 3.334 | 3 | 0.0077 | 0.0122 | 0.0211 | 0.0307 | 0.0454 | 0.0602 | 31% |
| Na–Zn | 3.706 | 3 | 0.0073 | 0.0108 | 0.0183 | 0.0265 | 0.0391 | 0.0518 | 24% |
| Na–As | 3.078 | 3 | 0.0066 | 0.0092 | 0.0154 | 0.0221 | 0.0326 | 0.0431 | 29% |
| Na–Se | 3.024 | 3 | 0.0066 | 0.0091 | 0.0152 | 0.0219 | 0.0322 | 0.0426 | 33% |
| Zn–As | 2.403 | 3 | 0.0020 | 0.0023 | 0.0033 | 0.0044 | 0.0063 | 0.0083 | 77% |
| Zn–As | 2.475 | 1 | 0.0024 | 0.0028 | 0.0041 | 0.0057 | 0.0082 | 0.0108 | 79% |
| Zn–Se | 2.563 | 3 | 0.0031 | 0.0042 | 0.0068 | 0.0097 | 0.0143 | 0.0189 | 63% |
| Zn–Se | 3.065 | 1 | 0.0075 | 0.0188 | 0.0361 | 0.0536 | 0.0801 | 0.1067 | −3% |

Where a shell is narrow, a measurement sees its thermal σ² and the static variance of its lengths added together. By kind, and split at any gap of over 0.2 Å, these are:

| Pair | Contacts in the primitive cell | Mean length (Å) | Static variance (Å²) | Thermal σ² at 20 K (Å²) | At 300 K | Range of lengths (Å) | Range of σ² at 300 K |
| --- | --- | --- | --- | --- | --- | --- | --- |
| Na–Zn from 3.33 Å | 3 | 3.334 | 0.0000 | 0.0077 | 0.0307 | 3.334 to 3.334 | 0.0307 to 0.0307 |
| Na–Zn from 3.71 Å | 3 | 3.706 | 0.0000 | 0.0073 | 0.0265 | 3.706 to 3.706 | 0.0265 to 0.0265 |
| Na–As | 3 | 3.078 | 0.0000 | 0.0066 | 0.0221 | 3.078 to 3.078 | 0.0221 to 0.0221 |
| Na–Se | 3 | 3.024 | 0.0000 | 0.0066 | 0.0219 | 3.024 to 3.024 | 0.0219 to 0.0219 |
| Zn–As | 4 | 2.421 | 0.0010 | 0.0021 | 0.0047 | 2.403 to 2.475 | 0.0044 to 0.0057 |
| Zn–Se from 2.56 Å | 3 | 2.563 | 0.0000 | 0.0031 | 0.0097 | 2.563 to 2.563 | 0.0097 to 0.0097 |
| Zn–Se from 3.06 Å | 1 | 3.065 | 0.0000 | 0.0075 | 0.0536 | 3.065 to 3.065 | 0.0536 to 0.0536 |

#### Pair distribution

Every pair within 13.5 Å adds a Gaussian of variance σ² at its distance. With ρᵢⱼ(r) the pairs of two elements per Å and per atom, each counted from both of its atoms, ρ the atoms per Å³ and w an element's weight, G(r) = Σ wᵢ·wⱼ·ρᵢⱼ(r)/(⟨w⟩²·r) − 4πr·ρ. Here ρ = 1/21.293. For X-rays w is taken as the atomic number, and for neutrons it is the natural element's scattering length in pymatgen's table. At 300 K, in 1/Å²:

| r (Å) | X-rays | neutrons |
| --- | --- | --- |
| 1.20 | −0.71 | −0.71 |
| 1.30 | −0.77 | −0.77 |
| 1.40 | −0.83 | −0.83 |
| 1.50 | −0.89 | −0.89 |
| 1.60 | −0.94 | −0.94 |
| 1.70 | −1.00 | −1.00 |
| 1.80 | −1.06 | −1.06 |
| 1.90 | −1.12 | −1.12 |
| 2.00 | −1.18 | −1.18 |
| 2.10 | −1.24 | −1.24 |
| 2.20 | −1.25 | −1.26 |
| 2.30 | 0.04 | −0.19 |
| 2.40 | 3.87 | 3.04 |
| 2.50 | 2.98 | 2.51 |
| 2.60 | 1.17 | 1.05 |
| 2.70 | −0.47 | −0.46 |
| 2.80 | −0.99 | −0.85 |
| 2.90 | −0.51 | −0.19 |
| 3.00 | 0.25 | 0.67 |
| 3.10 | 0.66 | 0.99 |
| 3.20 | 0.35 | 0.51 |
| 3.30 | −0.42 | −0.33 |
| 3.40 | −1.13 | −1.03 |
| 3.50 | −1.53 | −1.41 |
| 3.60 | −1.68 | −1.54 |
| 3.70 | −1.72 | −1.57 |
| 3.80 | −1.62 | −1.51 |
| 3.90 | −0.77 | −0.73 |
| 4.00 | 1.84 | 1.73 |
| 4.10 | 4.31 | 4.09 |
| 4.20 | 3.06 | 2.93 |
| 4.30 | 0.28 | 0.26 |
| 4.40 | −0.96 | −0.95 |
| 4.50 | −0.90 | −0.95 |
| 4.60 | −0.17 | −0.38 |
| 4.70 | 1.04 | 0.59 |
| 4.80 | 1.71 | 1.22 |
| 4.90 | 1.30 | 1.07 |
| 5.00 | 0.76 | 0.84 |
| 5.10 | 0.53 | 0.75 |
| 5.20 | 0.02 | 0.24 |
| 5.30 | −0.90 | −0.71 |
| 5.40 | −1.70 | −1.54 |
| 5.50 | −2.01 | −1.88 |
| 5.60 | −1.80 | −1.69 |
| 5.70 | −1.17 | −1.04 |
| 5.80 | −0.47 | −0.30 |
| 5.90 | −0.29 | −0.10 |
| 6.00 | −0.56 | −0.44 |
| 6.10 | −0.44 | −0.50 |
| 6.20 | 0.64 | 0.32 |
| 6.30 | 1.57 | 1.18 |
| 6.40 | 1.12 | 1.00 |
| 6.50 | 0.20 | 0.43 |
| 6.60 | −0.33 | 0.04 |
| 6.70 | −0.79 | −0.44 |
| 6.80 | −1.29 | −1.01 |
| 6.90 | −1.16 | −0.97 |
| 7.00 | 0.22 | 0.34 |
| 7.10 | 1.90 | 1.97 |
| 7.20 | 2.01 | 2.07 |
| 7.30 | 0.79 | 0.80 |
| 7.40 | −0.45 | −0.52 |
| 7.50 | −1.31 | −1.45 |
| 7.60 | −1.76 | −1.88 |
| 7.70 | −1.92 | −1.96 |
| 7.80 | −1.99 | −1.99 |
| 7.90 | −1.94 | −1.95 |
| 8.00 | −1.23 | −1.26 |

#### Kinetic energies and isotopes

An atom's kinetic energy K is half of its share of every mode's energy, and its mean force constant is its mass times its mean square angular frequency. K exceeds the classical 3kT/2 by an amount that, when hot, goes as the force constant over the mass, so among one element's sites the stiffest draws the heavy isotopes most. Modes too soft to count elsewhere are given their classical energy here. For a nominal isotope one unit heavier than the element's mean mass m, whether or not it has one, ln β = (K/kT − 3/2)/(m + 1), to first order in the mass. For the first site below at 300 K that is (40.331/25.852 − 1.5)/(22.99 + 1) = 2.50×10⁻³. Between two phases at equilibrium the difference of their 1000 ln β is the vibrational part of the fractionation, per thousand. In the heaviest elements the nucleus's size matters more.

| Element | Atoms | Nearest neighbour (Å) | K at 20 K (meV) | K at 300 K | K at 600 K | Force constant (N/m) | 1000 ln β at 300 K | At 600 K |
| --- | --- | --- | --- | --- | --- | --- | --- | --- |
| Na | 1 | 3.024 | 13.225 | 40.331 | 78.338 | 29 | 2.50 | 0.63 |
| Zn | 1 | 2.403 | 13.387 | 40.828 | 78.597 | 109 | 1.19 | 0.30 |
| Zn | 1 | 2.475 | 12.025 | 40.239 | 78.293 | 77 | 0.85 | 0.21 |
| As | 1 | 2.403 | 16.286 | 41.476 | 78.927 | 164 | 1.37 | 0.35 |
| Se | 1 | 2.563 | 11.912 | 40.130 | 78.237 | 85 | 0.65 | 0.16 |

### Ordering F1-1

The phonons are the learned potential's, from a supercell of 260 atoms and a mesh of 18×8×6 wave vectors. Distances are those of its static structure, with no thermal expansion.

#### Near contacts

Each row is a set of contacts that symmetry makes equal, in the first shell of its two elements. Two elements are listed if their shortest distance is within 1.25 times the larger of their nearest-neighbour distances. A shell ends at the widest gap in their distances that begins within 1.35 times the shortest. σ² is in Å². The last column is the share of the two atoms' separate motion at 300 K that their moving together removes.

| Pair | Length (Å) | In the primitive cell | σ² at 20 K | σ² at 100 K | σ² at 200 K | σ² at 300 K | σ² at 450 K | σ² at 600 K | Correlation |
| --- | --- | --- | --- | --- | --- | --- | --- | --- | --- |
| Na–Zn | 3.327 | 4 | 0.0075 | 0.0114 | 0.0196 | 0.0285 | 0.0421 | 0.0558 | 31% |
| Na–Zn | 3.329 | 2 | 0.0073 | 0.0112 | 0.0191 | 0.0278 | 0.0410 | 0.0543 | 29% |
| Na–Zn | 3.463 | 2 | 0.0081 | 0.0130 | 0.0228 | 0.0332 | 0.0491 | 0.0652 | 25% |
| Na–Zn | 3.470 | 4 | 0.0075 | 0.0117 | 0.0202 | 0.0293 | 0.0433 | 0.0574 | 26% |
| Na–Zn | 3.654 | 2 | 0.0069 | 0.0098 | 0.0164 | 0.0236 | 0.0347 | 0.0460 | 23% |
| Na–Zn | 3.657 | 4 | 0.0075 | 0.0112 | 0.0191 | 0.0276 | 0.0408 | 0.0541 | 22% |
| Na–Zn | 3.728 | 2 | 0.0077 | 0.0116 | 0.0200 | 0.0290 | 0.0429 | 0.0569 | 21% |
| Na–Zn | 3.759 | 4 | 0.0074 | 0.0111 | 0.0189 | 0.0274 | 0.0405 | 0.0537 | 21% |
| Na–As | 3.032 | 4 | 0.0063 | 0.0084 | 0.0137 | 0.0196 | 0.0287 | 0.0380 | 34% |
| Na–As | 3.042 | 2 | 0.0062 | 0.0084 | 0.0136 | 0.0195 | 0.0287 | 0.0380 | 32% |
| Na–As | 3.042 | 2 | 0.0062 | 0.0083 | 0.0136 | 0.0194 | 0.0285 | 0.0377 | 34% |
| Na–As | 3.074 | 4 | 0.0068 | 0.0095 | 0.0159 | 0.0229 | 0.0337 | 0.0446 | 30% |
| Na–Se | 3.001 | 2 | 0.0067 | 0.0092 | 0.0153 | 0.0220 | 0.0324 | 0.0429 | 34% |
| Na–Se | 3.013 | 4 | 0.0065 | 0.0089 | 0.0147 | 0.0211 | 0.0310 | 0.0410 | 33% |
| Na–Se | 3.077 | 4 | 0.0071 | 0.0102 | 0.0172 | 0.0249 | 0.0367 | 0.0486 | 26% |
| Na–Se | 3.085 | 2 | 0.0071 | 0.0102 | 0.0172 | 0.0249 | 0.0368 | 0.0487 | 26% |
| Zn–Zn | 2.887 | 1 | 0.0038 | 0.0057 | 0.0097 | 0.0141 | 0.0208 | 0.0276 | 39% |
| Zn–Zn | 3.040 | 4 | 0.0043 | 0.0071 | 0.0126 | 0.0184 | 0.0272 | 0.0362 | 41% |
| Zn–Zn | 3.093 | 2 | 0.0045 | 0.0078 | 0.0139 | 0.0203 | 0.0301 | 0.0400 | 40% |
| Zn–Zn | 3.150 | 4 | 0.0047 | 0.0083 | 0.0149 | 0.0219 | 0.0324 | 0.0431 | 37% |
| Zn–Zn | 3.313 | 1 | 0.0051 | 0.0096 | 0.0175 | 0.0258 | 0.0384 | 0.0510 | 37% |
| Zn–As | 2.421 | 4 | 0.0021 | 0.0024 | 0.0035 | 0.0047 | 0.0068 | 0.0089 | 77% |
| Zn–As | 2.427 | 4 | 0.0022 | 0.0025 | 0.0035 | 0.0048 | 0.0070 | 0.0091 | 75% |
| Zn–As | 2.463 | 2 | 0.0023 | 0.0028 | 0.0041 | 0.0057 | 0.0082 | 0.0108 | 72% |
| Zn–As | 2.482 | 2 | 0.0024 | 0.0028 | 0.0041 | 0.0057 | 0.0083 | 0.0109 | 72% |
| Zn–As | 2.488 | 2 | 0.0025 | 0.0029 | 0.0043 | 0.0059 | 0.0086 | 0.0113 | 77% |
| Zn–As | 2.530 | 2 | 0.0027 | 0.0033 | 0.0051 | 0.0071 | 0.0104 | 0.0137 | 72% |
| Zn–Se | 2.466 | 2 | 0.0024 | 0.0029 | 0.0042 | 0.0059 | 0.0086 | 0.0113 | 74% |
| Zn–Se | 2.495 | 2 | 0.0026 | 0.0032 | 0.0050 | 0.0071 | 0.0103 | 0.0136 | 68% |
| Zn–Se | 2.546 | 4 | 0.0030 | 0.0039 | 0.0063 | 0.0090 | 0.0132 | 0.0175 | 64% |
| Zn–Se | 2.562 | 4 | 0.0031 | 0.0040 | 0.0065 | 0.0093 | 0.0137 | 0.0181 | 63% |
| Zn–Se | 2.809 | 2 | 0.0059 | 0.0126 | 0.0236 | 0.0350 | 0.0522 | 0.0694 | 18% |
| Zn–Se | 3.031 | 2 | 0.0069 | 0.0162 | 0.0307 | 0.0456 | 0.0681 | 0.0906 | 1% |

Where a shell is narrow, a measurement sees its thermal σ² and the static variance of its lengths added together. By kind, and split at any gap of over 0.2 Å, these are:

| Pair | Contacts in the primitive cell | Mean length (Å) | Static variance (Å²) | Thermal σ² at 20 K (Å²) | At 300 K | Range of lengths (Å) | Range of σ² at 300 K |
| --- | --- | --- | --- | --- | --- | --- | --- |
| Na–Zn | 24 | 3.550 | 0.0268 | 0.0075 | 0.0283 | 3.327 to 3.759 | 0.0236 to 0.0332 |
| Na–As | 12 | 3.049 | 0.0003 | 0.0064 | 0.0206 | 3.032 to 3.074 | 0.0194 to 0.0229 |
| Na–Se | 12 | 3.044 | 0.0013 | 0.0068 | 0.0231 | 3.001 to 3.085 | 0.0211 to 0.0249 |
| Zn–Zn | 12 | 3.095 | 0.0096 | 0.0045 | 0.0201 | 2.887 to 3.313 | 0.0141 to 0.0258 |
| Zn–As | 16 | 2.457 | 0.0014 | 0.0023 | 0.0055 | 2.421 to 2.530 | 0.0047 to 0.0071 |
| Zn–Se from 2.47 Å | 12 | 2.530 | 0.0013 | 0.0028 | 0.0083 | 2.466 to 2.562 | 0.0059 to 0.0093 |
| Zn–Se from 2.81 Å | 2 | 2.809 | 0.0000 | 0.0059 | 0.0350 | 2.809 to 2.809 | 0.0350 to 0.0350 |
| Zn–Se from 3.03 Å | 2 | 3.031 | 0.0000 | 0.0069 | 0.0456 | 3.031 to 3.031 | 0.0456 to 0.0456 |

#### Pair distribution

Every pair within 13.5 Å adds a Gaussian of variance σ² at its distance. With ρᵢⱼ(r) the pairs of two elements per Å and per atom, each counted from both of its atoms, ρ the atoms per Å³ and w an element's weight, G(r) = Σ wᵢ·wⱼ·ρᵢⱼ(r)/(⟨w⟩²·r) − 4πr·ρ. Here ρ = 1/21.167. For X-rays w is taken as the atomic number, and for neutrons it is the natural element's scattering length in pymatgen's table. At 300 K, in 1/Å²:

| r (Å) | X-rays | neutrons |
| --- | --- | --- |
| 1.20 | −0.71 | −0.71 |
| 1.30 | −0.77 | −0.77 |
| 1.40 | −0.83 | −0.83 |
| 1.50 | −0.89 | −0.89 |
| 1.60 | −0.95 | −0.95 |
| 1.70 | −1.01 | −1.01 |
| 1.80 | −1.07 | −1.07 |
| 1.90 | −1.13 | −1.13 |
| 2.00 | −1.19 | −1.19 |
| 2.10 | −1.25 | −1.25 |
| 2.20 | −1.28 | −1.29 |
| 2.30 | −0.54 | −0.66 |
| 2.40 | 3.32 | 2.66 |
| 2.50 | 4.43 | 3.77 |
| 2.60 | 1.35 | 1.14 |
| 2.70 | −0.58 | −0.59 |
| 2.80 | −0.74 | −0.64 |
| 2.90 | −0.11 | 0.13 |
| 3.00 | 0.49 | 0.84 |
| 3.10 | 0.47 | 0.79 |
| 3.20 | −0.17 | 0.04 |
| 3.30 | −0.88 | −0.74 |
| 3.40 | −1.33 | −1.19 |
| 3.50 | −1.54 | −1.38 |
| 3.60 | −1.64 | −1.48 |
| 3.70 | −1.70 | −1.54 |
| 3.80 | −1.54 | −1.41 |
| 3.90 | −0.52 | −0.43 |
| 4.00 | 1.88 | 1.83 |
| 4.10 | 3.86 | 3.64 |
| 4.20 | 2.80 | 2.58 |
| 4.30 | 0.32 | 0.24 |
| 4.40 | −0.89 | −0.91 |
| 4.50 | −0.92 | −0.95 |
| 4.60 | −0.25 | −0.38 |
| 4.70 | 1.11 | 0.79 |
| 4.80 | 2.34 | 1.91 |
| 4.90 | 2.37 | 2.07 |
| 5.00 | 1.45 | 1.39 |
| 5.10 | 0.31 | 0.44 |
| 5.20 | −0.73 | −0.52 |
| 5.30 | −1.51 | −1.28 |
| 5.40 | −1.98 | −1.78 |
| 5.50 | −2.22 | −2.05 |
| 5.60 | −2.16 | −2.01 |
| 5.70 | −1.68 | −1.52 |
| 5.80 | −1.00 | −0.82 |
| 5.90 | −0.55 | −0.41 |
| 6.00 | −0.28 | −0.26 |
| 6.10 | 0.31 | 0.16 |
| 6.20 | 1.37 | 1.06 |
| 6.30 | 1.98 | 1.67 |
| 6.40 | 1.24 | 1.16 |
| 6.50 | 0.00 | 0.22 |
| 6.60 | −0.69 | −0.34 |
| 6.70 | −0.97 | −0.65 |
| 6.80 | −1.11 | −0.86 |
| 6.90 | −0.77 | −0.57 |
| 7.00 | 0.44 | 0.58 |
| 7.10 | 1.70 | 1.80 |
| 7.20 | 1.63 | 1.71 |
| 7.30 | 0.45 | 0.51 |
| 7.40 | −0.59 | −0.58 |
| 7.50 | −1.13 | −1.18 |
| 7.60 | −1.41 | −1.50 |
| 7.70 | −1.73 | −1.82 |
| 7.80 | −2.03 | −2.10 |
| 7.90 | −1.90 | −1.97 |
| 8.00 | −1.01 | −1.07 |

#### Kinetic energies and isotopes

An atom's kinetic energy K is half of its share of every mode's energy, and its mean force constant is its mass times its mean square angular frequency. K exceeds the classical 3kT/2 by an amount that, when hot, goes as the force constant over the mass, so among one element's sites the stiffest draws the heavy isotopes most. Modes too soft to count elsewhere are given their classical energy here. For a nominal isotope one unit heavier than the element's mean mass m, whether or not it has one, ln β = (K/kT − 3/2)/(m + 1), to first order in the mass. For the first site below at 300 K that is (40.300/25.852 − 1.5)/(22.99 + 1) = 2.45×10⁻³. Between two phases at equilibrium the difference of their 1000 ln β is the vibrational part of the fractionation, per thousand. In the heaviest elements the nucleus's size matters more.

| Element | Atoms | Nearest neighbour (Å) | K at 20 K (meV) | K at 300 K | K at 600 K | Force constant (N/m) | 1000 ln β at 300 K | At 600 K |
| --- | --- | --- | --- | --- | --- | --- | --- | --- |
| Na | 2 | 3.042 | 13.070 | 40.300 | 78.322 | 28 | 2.45 | 0.62 |
| Na | 2 | 3.001 | 13.215 | 40.332 | 78.338 | 29 | 2.51 | 0.63 |
| Zn | 2 | 2.421 | 12.739 | 40.559 | 78.459 | 94 | 1.04 | 0.26 |
| Zn | 2 | 2.427 | 12.792 | 40.594 | 78.476 | 96 | 1.06 | 0.27 |
| Zn | 2 | 2.482 | 12.465 | 40.332 | 78.340 | 82 | 0.91 | 0.23 |
| Zn | 2 | 2.466 | 12.745 | 40.426 | 78.389 | 87 | 0.96 | 0.24 |
| As | 2 | 2.427 | 15.560 | 41.188 | 78.778 | 146 | 1.23 | 0.31 |
| As | 2 | 2.421 | 15.835 | 41.290 | 78.830 | 152 | 1.28 | 0.32 |
| Se | 2 | 2.495 | 12.416 | 40.272 | 78.309 | 95 | 0.72 | 0.18 |
| Se | 2 | 2.466 | 12.404 | 40.279 | 78.313 | 95 | 0.73 | 0.18 |

### Ordering F1-18

The phonons are the learned potential's, from a supercell of 320 atoms and a mesh of 8×8×6 wave vectors. Distances are those of its static structure, with no thermal expansion.

#### Near contacts

Each row is a set of contacts that symmetry makes equal, in the first shell of its two elements. Two elements are listed if their shortest distance is within 1.25 times the larger of their nearest-neighbour distances. A shell ends at the widest gap in their distances that begins within 1.35 times the shortest. σ² is in Å². The last column is the share of the two atoms' separate motion at 300 K that their moving together removes.

| Pair | Length (Å) | In the primitive cell | σ² at 20 K | σ² at 100 K | σ² at 200 K | σ² at 300 K | σ² at 450 K | σ² at 600 K | Correlation |
| --- | --- | --- | --- | --- | --- | --- | --- | --- | --- |
| Na–Zn | 3.328 | 1 | 0.0073 | 0.0111 | 0.0190 | 0.0276 | 0.0407 | 0.0540 | 30% |
| Na–Zn | 3.358 | 1 | 0.0075 | 0.0117 | 0.0202 | 0.0294 | 0.0434 | 0.0575 | 28% |
| Na–Zn | 3.359 | 1 | 0.0074 | 0.0116 | 0.0200 | 0.0290 | 0.0429 | 0.0568 | 29% |
| Na–Zn | 3.391 | 1 | 0.0073 | 0.0110 | 0.0188 | 0.0272 | 0.0401 | 0.0532 | 27% |
| Na–Zn | 3.409 | 1 | 0.0077 | 0.0119 | 0.0205 | 0.0298 | 0.0441 | 0.0585 | 26% |
| Na–Zn | 3.409 | 1 | 0.0076 | 0.0114 | 0.0195 | 0.0283 | 0.0418 | 0.0554 | 26% |
| Na–Zn | 3.410 | 1 | 0.0075 | 0.0114 | 0.0196 | 0.0284 | 0.0420 | 0.0556 | 25% |
| Na–Zn | 3.413 | 1 | 0.0077 | 0.0118 | 0.0204 | 0.0296 | 0.0438 | 0.0581 | 26% |
| Na–Zn | 3.441 | 1 | 0.0076 | 0.0116 | 0.0200 | 0.0291 | 0.0430 | 0.0570 | 25% |
| Na–Zn | 3.459 | 1 | 0.0074 | 0.0111 | 0.0190 | 0.0275 | 0.0406 | 0.0539 | 26% |
| Na–Zn | 3.473 | 1 | 0.0079 | 0.0123 | 0.0213 | 0.0310 | 0.0458 | 0.0608 | 27% |
| Na–Zn | 3.476 | 1 | 0.0074 | 0.0111 | 0.0189 | 0.0274 | 0.0404 | 0.0536 | 26% |
| Na–Zn | 3.484 | 1 | 0.0076 | 0.0112 | 0.0192 | 0.0278 | 0.0411 | 0.0545 | 25% |
| Na–Zn | 3.496 | 1 | 0.0078 | 0.0120 | 0.0208 | 0.0302 | 0.0447 | 0.0592 | 26% |
| Na–Zn | 3.498 | 1 | 0.0076 | 0.0116 | 0.0199 | 0.0288 | 0.0426 | 0.0565 | 25% |
| Na–Zn | 3.501 | 1 | 0.0072 | 0.0109 | 0.0185 | 0.0268 | 0.0396 | 0.0525 | 24% |
| Na–Zn | 3.505 | 1 | 0.0079 | 0.0125 | 0.0217 | 0.0316 | 0.0467 | 0.0620 | 26% |
| Na–Zn | 3.513 | 1 | 0.0075 | 0.0114 | 0.0196 | 0.0284 | 0.0420 | 0.0556 | 25% |
| Na–Zn | 3.517 | 1 | 0.0074 | 0.0110 | 0.0188 | 0.0273 | 0.0402 | 0.0533 | 23% |
| Na–Zn | 3.518 | 1 | 0.0076 | 0.0115 | 0.0197 | 0.0285 | 0.0421 | 0.0559 | 25% |
| Na–Zn | 3.538 | 1 | 0.0075 | 0.0110 | 0.0188 | 0.0273 | 0.0403 | 0.0534 | 24% |
| Na–Zn | 3.541 | 1 | 0.0074 | 0.0111 | 0.0190 | 0.0276 | 0.0407 | 0.0539 | 24% |
| Na–Zn | 3.541 | 1 | 0.0077 | 0.0120 | 0.0207 | 0.0301 | 0.0446 | 0.0591 | 25% |
| Na–Zn | 3.542 | 1 | 0.0076 | 0.0114 | 0.0196 | 0.0285 | 0.0421 | 0.0558 | 25% |
| Na–Zn | 3.592 | 1 | 0.0074 | 0.0109 | 0.0185 | 0.0268 | 0.0395 | 0.0524 | 21% |
| Na–Zn | 3.598 | 1 | 0.0074 | 0.0109 | 0.0185 | 0.0268 | 0.0395 | 0.0523 | 23% |
| Na–Zn | 3.599 | 1 | 0.0076 | 0.0113 | 0.0194 | 0.0281 | 0.0416 | 0.0551 | 22% |
| Na–Zn | 3.613 | 1 | 0.0073 | 0.0107 | 0.0183 | 0.0264 | 0.0390 | 0.0517 | 22% |
| Na–Zn | 3.625 | 1 | 0.0073 | 0.0108 | 0.0184 | 0.0267 | 0.0394 | 0.0522 | 22% |
| Na–Zn | 3.626 | 1 | 0.0073 | 0.0107 | 0.0181 | 0.0263 | 0.0387 | 0.0513 | 23% |
| Na–Zn | 3.627 | 1 | 0.0074 | 0.0110 | 0.0187 | 0.0271 | 0.0400 | 0.0530 | 24% |
| Na–Zn | 3.629 | 1 | 0.0074 | 0.0109 | 0.0185 | 0.0268 | 0.0396 | 0.0525 | 21% |
| Na–Zn | 3.636 | 1 | 0.0077 | 0.0116 | 0.0199 | 0.0289 | 0.0427 | 0.0566 | 21% |
| Na–Zn | 3.637 | 1 | 0.0071 | 0.0104 | 0.0176 | 0.0255 | 0.0376 | 0.0498 | 22% |
| Na–Zn | 3.643 | 1 | 0.0074 | 0.0111 | 0.0189 | 0.0274 | 0.0404 | 0.0536 | 21% |
| Na–Zn | 3.647 | 1 | 0.0074 | 0.0110 | 0.0187 | 0.0271 | 0.0401 | 0.0531 | 22% |
| Na–Zn | 3.675 | 1 | 0.0070 | 0.0102 | 0.0173 | 0.0249 | 0.0367 | 0.0487 | 23% |
| Na–Zn | 3.678 | 1 | 0.0077 | 0.0117 | 0.0202 | 0.0293 | 0.0433 | 0.0574 | 20% |
| Na–Zn | 3.682 | 1 | 0.0075 | 0.0111 | 0.0190 | 0.0276 | 0.0407 | 0.0539 | 22% |
| Na–Zn | 3.688 | 1 | 0.0074 | 0.0111 | 0.0190 | 0.0275 | 0.0406 | 0.0538 | 21% |
| Na–Zn | 3.692 | 1 | 0.0075 | 0.0111 | 0.0190 | 0.0275 | 0.0406 | 0.0538 | 21% |
| Na–Zn | 3.696 | 1 | 0.0072 | 0.0105 | 0.0177 | 0.0256 | 0.0377 | 0.0499 | 20% |
| Na–Zn | 3.697 | 1 | 0.0075 | 0.0112 | 0.0192 | 0.0278 | 0.0411 | 0.0545 | 23% |
| Na–Zn | 3.705 | 1 | 0.0077 | 0.0117 | 0.0202 | 0.0294 | 0.0434 | 0.0576 | 21% |
| Na–Zn | 3.710 | 1 | 0.0073 | 0.0106 | 0.0180 | 0.0260 | 0.0383 | 0.0508 | 21% |
| Na–Zn | 3.723 | 1 | 0.0075 | 0.0110 | 0.0187 | 0.0272 | 0.0401 | 0.0531 | 20% |
| Na–Zn | 3.726 | 1 | 0.0075 | 0.0110 | 0.0188 | 0.0272 | 0.0402 | 0.0533 | 19% |
| Na–Zn | 3.746 | 1 | 0.0077 | 0.0117 | 0.0202 | 0.0293 | 0.0432 | 0.0574 | 21% |
| Na–As | 2.974 | 1 | 0.0058 | 0.0074 | 0.0117 | 0.0166 | 0.0243 | 0.0321 | 40% |
| Na–As | 2.996 | 1 | 0.0060 | 0.0078 | 0.0125 | 0.0178 | 0.0261 | 0.0346 | 40% |
| Na–As | 2.998 | 1 | 0.0063 | 0.0082 | 0.0134 | 0.0192 | 0.0281 | 0.0372 | 39% |
| Na–As | 2.998 | 1 | 0.0062 | 0.0081 | 0.0131 | 0.0187 | 0.0274 | 0.0363 | 41% |
| Na–As | 3.000 | 1 | 0.0062 | 0.0081 | 0.0131 | 0.0188 | 0.0275 | 0.0364 | 40% |
| Na–As | 3.001 | 1 | 0.0059 | 0.0076 | 0.0122 | 0.0174 | 0.0255 | 0.0338 | 37% |
| Na–As | 3.006 | 1 | 0.0064 | 0.0085 | 0.0139 | 0.0200 | 0.0293 | 0.0388 | 37% |
| Na–As | 3.007 | 1 | 0.0060 | 0.0079 | 0.0127 | 0.0181 | 0.0265 | 0.0350 | 37% |
| Na–As | 3.009 | 1 | 0.0060 | 0.0079 | 0.0128 | 0.0182 | 0.0267 | 0.0353 | 37% |
| Na–As | 3.010 | 1 | 0.0063 | 0.0084 | 0.0137 | 0.0196 | 0.0288 | 0.0381 | 37% |
| Na–As | 3.012 | 1 | 0.0063 | 0.0084 | 0.0136 | 0.0195 | 0.0287 | 0.0379 | 38% |
| Na–As | 3.018 | 1 | 0.0062 | 0.0082 | 0.0134 | 0.0191 | 0.0281 | 0.0371 | 36% |
| Na–As | 3.024 | 1 | 0.0064 | 0.0086 | 0.0141 | 0.0202 | 0.0297 | 0.0393 | 36% |
| Na–As | 3.030 | 1 | 0.0064 | 0.0086 | 0.0140 | 0.0201 | 0.0295 | 0.0390 | 35% |
| Na–As | 3.033 | 1 | 0.0065 | 0.0088 | 0.0146 | 0.0209 | 0.0308 | 0.0407 | 35% |
| Na–As | 3.035 | 1 | 0.0063 | 0.0085 | 0.0139 | 0.0200 | 0.0293 | 0.0388 | 33% |
| Na–As | 3.039 | 1 | 0.0063 | 0.0084 | 0.0138 | 0.0197 | 0.0290 | 0.0383 | 35% |
| Na–As | 3.054 | 1 | 0.0062 | 0.0084 | 0.0137 | 0.0196 | 0.0288 | 0.0381 | 33% |
| Na–As | 3.054 | 1 | 0.0064 | 0.0087 | 0.0143 | 0.0206 | 0.0302 | 0.0400 | 34% |
| Na–As | 3.064 | 1 | 0.0064 | 0.0087 | 0.0143 | 0.0205 | 0.0302 | 0.0399 | 32% |
| Na–As | 3.064 | 1 | 0.0064 | 0.0087 | 0.0144 | 0.0207 | 0.0304 | 0.0402 | 31% |
| Na–As | 3.068 | 1 | 0.0066 | 0.0091 | 0.0151 | 0.0218 | 0.0321 | 0.0424 | 30% |
| Na–As | 3.071 | 1 | 0.0064 | 0.0088 | 0.0145 | 0.0208 | 0.0306 | 0.0406 | 29% |
| Na–As | 3.071 | 1 | 0.0067 | 0.0093 | 0.0155 | 0.0223 | 0.0328 | 0.0434 | 30% |
| Na–Se | 2.979 | 1 | 0.0063 | 0.0083 | 0.0135 | 0.0194 | 0.0285 | 0.0377 | 37% |
| Na–Se | 3.004 | 1 | 0.0065 | 0.0088 | 0.0145 | 0.0208 | 0.0306 | 0.0405 | 35% |
| Na–Se | 3.008 | 1 | 0.0066 | 0.0090 | 0.0149 | 0.0214 | 0.0314 | 0.0416 | 33% |
| Na–Se | 3.041 | 1 | 0.0068 | 0.0094 | 0.0157 | 0.0226 | 0.0332 | 0.0440 | 30% |
| Na–Se | 3.047 | 1 | 0.0071 | 0.0101 | 0.0170 | 0.0246 | 0.0363 | 0.0480 | 31% |
| Na–Se | 3.049 | 1 | 0.0069 | 0.0096 | 0.0160 | 0.0231 | 0.0340 | 0.0450 | 29% |
| Na–Se | 3.050 | 1 | 0.0067 | 0.0092 | 0.0154 | 0.0221 | 0.0325 | 0.0431 | 27% |
| Na–Se | 3.052 | 1 | 0.0073 | 0.0105 | 0.0178 | 0.0257 | 0.0380 | 0.0503 | 31% |
| Na–Se | 3.053 | 1 | 0.0068 | 0.0095 | 0.0158 | 0.0228 | 0.0336 | 0.0445 | 27% |
| Na–Se | 3.055 | 1 | 0.0068 | 0.0095 | 0.0159 | 0.0229 | 0.0337 | 0.0446 | 27% |
| Na–Se | 3.066 | 1 | 0.0071 | 0.0101 | 0.0171 | 0.0247 | 0.0364 | 0.0483 | 26% |
| Na–Se | 3.066 | 1 | 0.0068 | 0.0095 | 0.0160 | 0.0230 | 0.0339 | 0.0450 | 29% |
| Na–Se | 3.071 | 1 | 0.0068 | 0.0096 | 0.0160 | 0.0231 | 0.0341 | 0.0451 | 28% |
| Na–Se | 3.073 | 1 | 0.0068 | 0.0095 | 0.0160 | 0.0231 | 0.0340 | 0.0450 | 28% |
| Na–Se | 3.074 | 1 | 0.0070 | 0.0099 | 0.0168 | 0.0242 | 0.0357 | 0.0473 | 26% |
| Na–Se | 3.075 | 1 | 0.0074 | 0.0106 | 0.0181 | 0.0262 | 0.0387 | 0.0513 | 26% |
| Na–Se | 3.076 | 1 | 0.0069 | 0.0097 | 0.0163 | 0.0236 | 0.0348 | 0.0461 | 25% |
| Na–Se | 3.078 | 1 | 0.0069 | 0.0099 | 0.0166 | 0.0240 | 0.0354 | 0.0469 | 25% |
| Na–Se | 3.079 | 1 | 0.0072 | 0.0103 | 0.0175 | 0.0253 | 0.0374 | 0.0496 | 25% |
| Na–Se | 3.080 | 1 | 0.0073 | 0.0105 | 0.0179 | 0.0260 | 0.0383 | 0.0508 | 28% |
| Na–Se | 3.095 | 1 | 0.0070 | 0.0101 | 0.0170 | 0.0246 | 0.0363 | 0.0481 | 23% |
| Na–Se | 3.117 | 1 | 0.0076 | 0.0113 | 0.0194 | 0.0281 | 0.0416 | 0.0552 | 24% |
| Na–Se | 3.128 | 1 | 0.0076 | 0.0112 | 0.0193 | 0.0280 | 0.0414 | 0.0549 | 21% |
| Na–Se | 3.128 | 1 | 0.0072 | 0.0104 | 0.0177 | 0.0257 | 0.0379 | 0.0502 | 21% |
| Zn–Zn | 2.810 | 1 | 0.0036 | 0.0053 | 0.0089 | 0.0129 | 0.0190 | 0.0252 | 46% |
| Zn–Zn | 2.816 | 1 | 0.0036 | 0.0054 | 0.0091 | 0.0131 | 0.0193 | 0.0256 | 45% |
| Zn–Zn | 2.829 | 1 | 0.0037 | 0.0055 | 0.0094 | 0.0136 | 0.0201 | 0.0266 | 45% |
| Zn–Zn | 2.831 | 1 | 0.0037 | 0.0055 | 0.0094 | 0.0137 | 0.0201 | 0.0267 | 45% |
| Zn–Zn | 3.008 | 1 | 0.0040 | 0.0063 | 0.0110 | 0.0159 | 0.0236 | 0.0313 | 41% |
| Zn–Zn | 3.013 | 1 | 0.0042 | 0.0069 | 0.0121 | 0.0176 | 0.0260 | 0.0346 | 41% |
| Zn–Zn | 3.024 | 1 | 0.0043 | 0.0070 | 0.0124 | 0.0180 | 0.0267 | 0.0355 | 41% |
| Zn–Zn | 3.028 | 1 | 0.0042 | 0.0069 | 0.0120 | 0.0175 | 0.0260 | 0.0345 | 41% |
| Zn–Zn | 3.028 | 1 | 0.0041 | 0.0067 | 0.0117 | 0.0171 | 0.0253 | 0.0336 | 40% |
| Zn–Zn | 3.032 | 1 | 0.0041 | 0.0067 | 0.0116 | 0.0170 | 0.0251 | 0.0333 | 41% |
| Zn–Zn | 3.036 | 1 | 0.0042 | 0.0070 | 0.0124 | 0.0181 | 0.0268 | 0.0355 | 43% |
| Zn–Zn | 3.041 | 1 | 0.0042 | 0.0069 | 0.0122 | 0.0178 | 0.0263 | 0.0349 | 40% |
| Zn–Zn | 3.043 | 1 | 0.0042 | 0.0069 | 0.0122 | 0.0178 | 0.0263 | 0.0349 | 40% |
| Zn–Zn | 3.048 | 1 | 0.0042 | 0.0069 | 0.0120 | 0.0176 | 0.0260 | 0.0345 | 42% |
| Zn–Zn | 3.051 | 1 | 0.0043 | 0.0071 | 0.0125 | 0.0182 | 0.0269 | 0.0358 | 41% |
| Zn–Zn | 3.064 | 1 | 0.0044 | 0.0074 | 0.0131 | 0.0191 | 0.0283 | 0.0376 | 41% |
| Zn–Zn | 3.065 | 1 | 0.0043 | 0.0071 | 0.0125 | 0.0183 | 0.0271 | 0.0360 | 39% |
| Zn–Zn | 3.094 | 1 | 0.0046 | 0.0083 | 0.0148 | 0.0218 | 0.0323 | 0.0429 | 38% |
| Zn–Zn | 3.100 | 1 | 0.0045 | 0.0079 | 0.0141 | 0.0206 | 0.0306 | 0.0406 | 39% |
| Zn–Zn | 3.124 | 1 | 0.0046 | 0.0082 | 0.0148 | 0.0217 | 0.0322 | 0.0427 | 39% |
| Zn–Zn | 3.255 | 1 | 0.0045 | 0.0079 | 0.0141 | 0.0206 | 0.0306 | 0.0406 | 37% |
| Zn–Zn | 3.272 | 1 | 0.0045 | 0.0078 | 0.0139 | 0.0204 | 0.0302 | 0.0402 | 36% |
| Zn–Zn | 3.327 | 1 | 0.0047 | 0.0083 | 0.0148 | 0.0217 | 0.0322 | 0.0428 | 34% |
| Zn–Zn | 3.334 | 1 | 0.0047 | 0.0084 | 0.0151 | 0.0221 | 0.0329 | 0.0437 | 35% |
| Zn–As | 2.405 | 1 | 0.0021 | 0.0023 | 0.0032 | 0.0044 | 0.0063 | 0.0083 | 78% |
| Zn–As | 2.416 | 1 | 0.0021 | 0.0024 | 0.0034 | 0.0047 | 0.0067 | 0.0087 | 76% |
| Zn–As | 2.417 | 1 | 0.0021 | 0.0024 | 0.0034 | 0.0046 | 0.0067 | 0.0087 | 77% |
| Zn–As | 2.418 | 1 | 0.0021 | 0.0024 | 0.0034 | 0.0046 | 0.0066 | 0.0087 | 77% |
| Zn–As | 2.423 | 1 | 0.0022 | 0.0024 | 0.0034 | 0.0047 | 0.0068 | 0.0089 | 76% |
| Zn–As | 2.426 | 1 | 0.0022 | 0.0025 | 0.0035 | 0.0048 | 0.0069 | 0.0091 | 76% |
| Zn–As | 2.427 | 1 | 0.0022 | 0.0025 | 0.0036 | 0.0049 | 0.0071 | 0.0093 | 75% |
| Zn–As | 2.428 | 1 | 0.0022 | 0.0025 | 0.0035 | 0.0048 | 0.0069 | 0.0091 | 78% |
| Zn–As | 2.431 | 1 | 0.0022 | 0.0024 | 0.0034 | 0.0047 | 0.0067 | 0.0088 | 77% |
| Zn–As | 2.431 | 1 | 0.0022 | 0.0025 | 0.0035 | 0.0048 | 0.0069 | 0.0091 | 76% |
| Zn–As | 2.432 | 1 | 0.0022 | 0.0025 | 0.0035 | 0.0049 | 0.0070 | 0.0092 | 76% |
| Zn–As | 2.434 | 1 | 0.0022 | 0.0025 | 0.0037 | 0.0050 | 0.0072 | 0.0095 | 76% |
| Zn–As | 2.434 | 1 | 0.0022 | 0.0025 | 0.0036 | 0.0049 | 0.0071 | 0.0093 | 77% |
| Zn–As | 2.450 | 1 | 0.0023 | 0.0026 | 0.0038 | 0.0053 | 0.0076 | 0.0100 | 74% |
| Zn–As | 2.452 | 1 | 0.0023 | 0.0026 | 0.0038 | 0.0053 | 0.0077 | 0.0101 | 74% |
| Zn–As | 2.452 | 1 | 0.0023 | 0.0026 | 0.0038 | 0.0053 | 0.0077 | 0.0101 | 74% |
| Zn–As | 2.453 | 1 | 0.0023 | 0.0026 | 0.0037 | 0.0051 | 0.0073 | 0.0096 | 76% |
| Zn–As | 2.460 | 1 | 0.0023 | 0.0026 | 0.0038 | 0.0053 | 0.0076 | 0.0100 | 76% |
| Zn–As | 2.462 | 1 | 0.0023 | 0.0026 | 0.0038 | 0.0053 | 0.0077 | 0.0101 | 74% |
| Zn–As | 2.463 | 1 | 0.0023 | 0.0027 | 0.0039 | 0.0054 | 0.0078 | 0.0102 | 75% |
| Zn–As | 2.469 | 1 | 0.0023 | 0.0027 | 0.0039 | 0.0055 | 0.0079 | 0.0103 | 73% |
| Zn–As | 2.471 | 1 | 0.0023 | 0.0027 | 0.0040 | 0.0055 | 0.0079 | 0.0104 | 74% |
| Zn–As | 2.477 | 1 | 0.0024 | 0.0028 | 0.0041 | 0.0057 | 0.0082 | 0.0108 | 73% |
| Zn–As | 2.487 | 1 | 0.0025 | 0.0029 | 0.0042 | 0.0059 | 0.0086 | 0.0113 | 77% |
| Zn–As | 2.488 | 1 | 0.0024 | 0.0029 | 0.0043 | 0.0059 | 0.0086 | 0.0113 | 73% |
| Zn–As | 2.527 | 1 | 0.0027 | 0.0033 | 0.0050 | 0.0071 | 0.0103 | 0.0135 | 73% |
| Zn–As | 2.547 | 1 | 0.0028 | 0.0035 | 0.0054 | 0.0077 | 0.0112 | 0.0148 | 70% |
| Zn–As | 2.549 | 1 | 0.0028 | 0.0035 | 0.0054 | 0.0077 | 0.0112 | 0.0148 | 71% |
| Zn–As | 2.555 | 1 | 0.0029 | 0.0036 | 0.0056 | 0.0079 | 0.0116 | 0.0153 | 70% |
| Zn–As | 2.557 | 1 | 0.0029 | 0.0036 | 0.0057 | 0.0080 | 0.0117 | 0.0155 | 69% |
| Zn–As | 2.562 | 1 | 0.0029 | 0.0037 | 0.0058 | 0.0082 | 0.0120 | 0.0159 | 68% |
| Zn–As | 2.648 | 1 | 0.0035 | 0.0050 | 0.0084 | 0.0121 | 0.0178 | 0.0236 | 56% |
| Zn–Se | 2.490 | 1 | 0.0026 | 0.0031 | 0.0048 | 0.0067 | 0.0097 | 0.0128 | 71% |
| Zn–Se | 2.502 | 1 | 0.0027 | 0.0033 | 0.0050 | 0.0071 | 0.0103 | 0.0137 | 68% |
| Zn–Se | 2.504 | 1 | 0.0027 | 0.0033 | 0.0051 | 0.0071 | 0.0104 | 0.0137 | 71% |
| Zn–Se | 2.505 | 1 | 0.0027 | 0.0033 | 0.0051 | 0.0073 | 0.0106 | 0.0140 | 68% |
| Zn–Se | 2.510 | 1 | 0.0027 | 0.0033 | 0.0050 | 0.0071 | 0.0103 | 0.0136 | 68% |
| Zn–Se | 2.515 | 1 | 0.0027 | 0.0035 | 0.0054 | 0.0077 | 0.0112 | 0.0148 | 66% |
| Zn–Se | 2.515 | 1 | 0.0028 | 0.0035 | 0.0055 | 0.0078 | 0.0114 | 0.0151 | 64% |
| Zn–Se | 2.520 | 1 | 0.0028 | 0.0035 | 0.0055 | 0.0078 | 0.0115 | 0.0151 | 65% |
| Zn–Se | 2.522 | 1 | 0.0027 | 0.0034 | 0.0054 | 0.0076 | 0.0111 | 0.0146 | 65% |
| Zn–Se | 2.522 | 1 | 0.0028 | 0.0035 | 0.0056 | 0.0079 | 0.0115 | 0.0153 | 65% |
| Zn–Se | 2.524 | 1 | 0.0027 | 0.0034 | 0.0054 | 0.0076 | 0.0112 | 0.0147 | 65% |
| Zn–Se | 2.538 | 1 | 0.0029 | 0.0037 | 0.0059 | 0.0085 | 0.0124 | 0.0164 | 64% |
| Zn–Se | 2.540 | 1 | 0.0029 | 0.0038 | 0.0060 | 0.0086 | 0.0126 | 0.0166 | 64% |
| Zn–Se | 2.547 | 1 | 0.0029 | 0.0038 | 0.0060 | 0.0086 | 0.0126 | 0.0166 | 64% |
| Zn–Se | 2.550 | 1 | 0.0030 | 0.0039 | 0.0062 | 0.0089 | 0.0130 | 0.0172 | 64% |
| Zn–Se | 2.554 | 1 | 0.0030 | 0.0040 | 0.0065 | 0.0093 | 0.0137 | 0.0181 | 63% |
| Zn–Se | 2.554 | 1 | 0.0029 | 0.0038 | 0.0061 | 0.0087 | 0.0128 | 0.0169 | 60% |
| Zn–Se | 2.556 | 1 | 0.0030 | 0.0039 | 0.0063 | 0.0090 | 0.0132 | 0.0175 | 63% |
| Zn–Se | 2.560 | 1 | 0.0030 | 0.0040 | 0.0065 | 0.0093 | 0.0137 | 0.0181 | 61% |
| Zn–Se | 2.563 | 1 | 0.0030 | 0.0040 | 0.0066 | 0.0094 | 0.0138 | 0.0182 | 60% |
| Zn–Se | 2.566 | 1 | 0.0030 | 0.0041 | 0.0066 | 0.0094 | 0.0139 | 0.0183 | 60% |
| Zn–Se | 2.575 | 1 | 0.0031 | 0.0042 | 0.0069 | 0.0099 | 0.0146 | 0.0193 | 58% |
| Zn–Se | 2.578 | 1 | 0.0032 | 0.0043 | 0.0071 | 0.0102 | 0.0151 | 0.0199 | 58% |
| Zn–Se | 2.607 | 1 | 0.0034 | 0.0049 | 0.0083 | 0.0119 | 0.0176 | 0.0233 | 55% |
| Zn–Se | 2.633 | 1 | 0.0037 | 0.0055 | 0.0095 | 0.0138 | 0.0203 | 0.0270 | 56% |
| Zn–Se | 2.734 | 1 | 0.0047 | 0.0082 | 0.0148 | 0.0217 | 0.0322 | 0.0428 | 38% |
| Zn–Se | 2.750 | 1 | 0.0049 | 0.0090 | 0.0164 | 0.0242 | 0.0359 | 0.0478 | 33% |
| Zn–Se | 2.757 | 1 | 0.0051 | 0.0095 | 0.0174 | 0.0256 | 0.0382 | 0.0507 | 30% |
| Zn–Se | 2.771 | 1 | 0.0052 | 0.0102 | 0.0187 | 0.0276 | 0.0411 | 0.0547 | 29% |
| Zn–Se | 2.773 | 1 | 0.0051 | 0.0097 | 0.0178 | 0.0262 | 0.0390 | 0.0519 | 28% |
| Zn–Se | 2.789 | 1 | 0.0056 | 0.0117 | 0.0218 | 0.0322 | 0.0480 | 0.0639 | 22% |
| Zn–Se | 3.015 | 1 | 0.0067 | 0.0157 | 0.0297 | 0.0441 | 0.0658 | 0.0875 | 5% |

Where a shell is narrow, a measurement sees its thermal σ² and the static variance of its lengths added together. By kind, and split at any gap of over 0.2 Å, these are:

| Pair | Contacts in the primitive cell | Mean length (Å) | Static variance (Å²) | Thermal σ² at 20 K (Å²) | At 300 K | Range of lengths (Å) | Range of σ² at 300 K |
| --- | --- | --- | --- | --- | --- | --- | --- |
| Na–Zn | 48 | 3.563 | 0.0128 | 0.0075 | 0.0279 | 3.328 to 3.746 | 0.0249 to 0.0316 |
| Na–As | 24 | 3.026 | 0.0008 | 0.0063 | 0.0196 | 2.974 to 3.071 | 0.0166 to 0.0223 |
| Na–Se | 24 | 3.064 | 0.0012 | 0.0070 | 0.0240 | 2.979 to 3.128 | 0.0194 to 0.0281 |
| Zn–Zn | 24 | 3.053 | 0.0197 | 0.0042 | 0.0180 | 2.810 to 3.334 | 0.0129 to 0.0221 |
| Zn–As | 32 | 2.470 | 0.0031 | 0.0024 | 0.0058 | 2.405 to 2.648 | 0.0044 to 0.0121 |
| Zn–Se from 2.49 Å | 31 | 2.585 | 0.0085 | 0.0033 | 0.0121 | 2.490 to 2.789 | 0.0067 to 0.0322 |
| Zn–Se from 3.02 Å | 1 | 3.015 | 0.0000 | 0.0067 | 0.0441 | 3.015 to 3.015 | 0.0441 to 0.0441 |

#### Pair distribution

Every pair within 13.5 Å adds a Gaussian of variance σ² at its distance. With ρᵢⱼ(r) the pairs of two elements per Å and per atom, each counted from both of its atoms, ρ the atoms per Å³ and w an element's weight, G(r) = Σ wᵢ·wⱼ·ρᵢⱼ(r)/(⟨w⟩²·r) − 4πr·ρ. Here ρ = 1/21.121. For X-rays w is taken as the atomic number, and for neutrons it is the natural element's scattering length in pymatgen's table. At 300 K, in 1/Å²:

| r (Å) | X-rays | neutrons |
| --- | --- | --- |
| 1.20 | −0.71 | −0.71 |
| 1.30 | −0.77 | −0.77 |
| 1.40 | −0.83 | −0.83 |
| 1.50 | −0.89 | −0.89 |
| 1.60 | −0.95 | −0.95 |
| 1.70 | −1.01 | −1.01 |
| 1.80 | −1.07 | −1.07 |
| 1.90 | −1.13 | −1.13 |
| 2.00 | −1.19 | −1.19 |
| 2.10 | −1.25 | −1.25 |
| 2.20 | −1.29 | −1.29 |
| 2.30 | −0.65 | −0.76 |
| 2.40 | 2.90 | 2.29 |
| 2.50 | 4.41 | 3.76 |
| 2.60 | 1.91 | 1.65 |
| 2.70 | −0.05 | −0.13 |
| 2.80 | −0.38 | −0.34 |
| 2.90 | 0.01 | 0.20 |
| 3.00 | 0.34 | 0.67 |
| 3.10 | 0.11 | 0.44 |
| 3.20 | −0.56 | −0.33 |
| 3.30 | −1.10 | −0.94 |
| 3.40 | −1.34 | −1.19 |
| 3.50 | −1.44 | −1.25 |
| 3.60 | −1.54 | −1.34 |
| 3.70 | −1.65 | −1.48 |
| 3.80 | −1.52 | −1.43 |
| 3.90 | −0.54 | −0.54 |
| 4.00 | 1.79 | 1.73 |
| 4.10 | 3.71 | 3.59 |
| 4.20 | 2.65 | 2.50 |
| 4.30 | 0.30 | 0.18 |
| 4.40 | −0.74 | −0.80 |
| 4.50 | −0.68 | −0.73 |
| 4.60 | −0.05 | −0.17 |
| 4.70 | 1.21 | 0.93 |
| 4.80 | 2.41 | 2.02 |
| 4.90 | 2.48 | 2.17 |
| 5.00 | 1.47 | 1.39 |
| 5.10 | 0.18 | 0.32 |
| 5.20 | −0.90 | −0.66 |
| 5.30 | −1.68 | −1.42 |
| 5.40 | −2.16 | −1.93 |
| 5.50 | −2.37 | −2.19 |
| 5.60 | −2.28 | −2.11 |
| 5.70 | −1.79 | −1.58 |
| 5.80 | −1.09 | −0.89 |
| 5.90 | −0.54 | −0.45 |
| 6.00 | −0.07 | −0.15 |
| 6.10 | 0.63 | 0.40 |
| 6.20 | 1.48 | 1.14 |
| 6.30 | 1.74 | 1.44 |
| 6.40 | 1.03 | 0.96 |
| 6.50 | 0.06 | 0.27 |
| 6.60 | −0.59 | −0.22 |
| 6.70 | −1.00 | −0.63 |
| 6.80 | −1.19 | −0.90 |
| 6.90 | −0.71 | −0.51 |
| 7.00 | 0.72 | 0.87 |
| 7.10 | 2.05 | 2.16 |
| 7.20 | 1.79 | 1.85 |
| 7.30 | 0.42 | 0.43 |
| 7.40 | −0.71 | −0.74 |
| 7.50 | −1.25 | −1.32 |
| 7.60 | −1.55 | −1.62 |
| 7.70 | −1.98 | −2.00 |
| 7.80 | −2.38 | −2.36 |
| 7.90 | −2.27 | −2.26 |
| 8.00 | −1.18 | −1.20 |

#### Kinetic energies and isotopes

An atom's kinetic energy K is half of its share of every mode's energy, and its mean force constant is its mass times its mean square angular frequency. K exceeds the classical 3kT/2 by an amount that, when hot, goes as the force constant over the mass, so among one element's sites the stiffest draws the heavy isotopes most. Modes too soft to count elsewhere are given their classical energy here. For a nominal isotope one unit heavier than the element's mean mass m, whether or not it has one, ln β = (K/kT − 3/2)/(m + 1), to first order in the mass. For the first site below at 300 K that is (40.269/25.852 − 1.5)/(22.99 + 1) = 2.40×10⁻³. Between two phases at equilibrium the difference of their 1000 ln β is the vibrational part of the fractionation, per thousand. In the heaviest elements the nucleus's size matters more.

| Element | Atoms | Nearest neighbour (Å) | K at 20 K (meV) | K at 300 K | K at 600 K | Force constant (N/m) | 1000 ln β at 300 K | At 600 K |
| --- | --- | --- | --- | --- | --- | --- | --- | --- |
| Na | 1 | 2.996 | 12.930 | 40.269 | 78.307 | 27 | 2.40 | 0.61 |
| Na | 1 | 2.979 | 13.325 | 40.357 | 78.351 | 29 | 2.55 | 0.64 |
| Na | 1 | 3.018 | 13.005 | 40.288 | 78.316 | 28 | 2.44 | 0.61 |
| Na | 1 | 3.000 | 12.952 | 40.270 | 78.307 | 27 | 2.41 | 0.61 |
| Na | 1 | 2.974 | 13.131 | 40.322 | 78.334 | 28 | 2.49 | 0.63 |
| Na | 1 | 2.998 | 13.142 | 40.314 | 78.330 | 28 | 2.48 | 0.62 |
| Na | 1 | 3.007 | 13.060 | 40.307 | 78.326 | 28 | 2.46 | 0.62 |
| Na | 1 | 2.998 | 12.969 | 40.275 | 78.309 | 28 | 2.41 | 0.61 |
| Zn | 1 | 2.432 | 12.594 | 40.472 | 78.413 | 89 | 0.99 | 0.25 |
| Zn | 1 | 2.487 | 12.523 | 40.359 | 78.354 | 83 | 0.92 | 0.23 |
| Zn | 1 | 2.431 | 12.753 | 40.454 | 78.403 | 88 | 0.98 | 0.25 |
| Zn | 1 | 2.423 | 12.710 | 40.518 | 78.437 | 92 | 1.01 | 0.26 |
| Zn | 1 | 2.417 | 12.758 | 40.554 | 78.456 | 94 | 1.04 | 0.26 |
| Zn | 1 | 2.471 | 12.567 | 40.360 | 78.355 | 83 | 0.92 | 0.23 |
| Zn | 1 | 2.431 | 12.472 | 40.430 | 78.392 | 87 | 0.96 | 0.24 |
| Zn | 1 | 2.416 | 13.018 | 40.673 | 78.517 | 100 | 1.10 | 0.28 |
| Zn | 1 | 2.469 | 12.847 | 40.448 | 78.400 | 88 | 0.97 | 0.25 |
| Zn | 1 | 2.463 | 12.486 | 40.356 | 78.353 | 83 | 0.92 | 0.23 |
| Zn | 1 | 2.488 | 12.740 | 40.401 | 78.375 | 85 | 0.95 | 0.24 |
| Zn | 1 | 2.462 | 12.862 | 40.439 | 78.395 | 87 | 0.97 | 0.24 |
| Zn | 1 | 2.453 | 12.803 | 40.429 | 78.390 | 87 | 0.96 | 0.24 |
| Zn | 1 | 2.434 | 12.464 | 40.440 | 78.397 | 88 | 0.97 | 0.25 |
| Zn | 1 | 2.460 | 12.429 | 40.337 | 78.343 | 82 | 0.91 | 0.23 |
| Zn | 1 | 2.405 | 12.704 | 40.551 | 78.454 | 94 | 1.03 | 0.26 |
| As | 1 | 2.417 | 15.587 | 41.210 | 78.789 | 147 | 1.24 | 0.31 |
| As | 1 | 2.423 | 15.557 | 41.187 | 78.777 | 146 | 1.23 | 0.31 |
| As | 1 | 2.426 | 15.811 | 41.277 | 78.823 | 151 | 1.27 | 0.32 |
| As | 1 | 2.434 | 15.371 | 41.123 | 78.744 | 142 | 1.19 | 0.30 |
| As | 1 | 2.418 | 15.646 | 41.231 | 78.800 | 148 | 1.25 | 0.32 |
| As | 1 | 2.431 | 15.338 | 41.108 | 78.736 | 141 | 1.19 | 0.30 |
| As | 1 | 2.405 | 15.807 | 41.285 | 78.828 | 152 | 1.28 | 0.32 |
| As | 1 | 2.431 | 15.153 | 41.062 | 78.713 | 138 | 1.16 | 0.29 |
| Se | 1 | 2.490 | 12.444 | 40.267 | 78.307 | 94 | 0.72 | 0.18 |
| Se | 1 | 2.502 | 12.179 | 40.200 | 78.272 | 90 | 0.69 | 0.17 |
| Se | 1 | 2.538 | 12.229 | 40.205 | 78.275 | 90 | 0.69 | 0.17 |
| Se | 1 | 2.520 | 12.524 | 40.289 | 78.318 | 96 | 0.73 | 0.18 |
| Se | 1 | 2.504 | 12.534 | 40.305 | 78.326 | 97 | 0.74 | 0.19 |
| Se | 1 | 2.505 | 12.649 | 40.317 | 78.332 | 97 | 0.74 | 0.19 |
| Se | 1 | 2.522 | 12.286 | 40.216 | 78.281 | 91 | 0.70 | 0.18 |
| Se | 1 | 2.515 | 12.736 | 40.333 | 78.340 | 98 | 0.75 | 0.19 |

### Ordering F1-61

The phonons are the learned potential's, from a supercell of 320 atoms and a mesh of 8×8×6 wave vectors. Distances are those of its static structure, with no thermal expansion.

#### Near contacts

Each row is a set of contacts that symmetry makes equal, in the first shell of its two elements. Two elements are listed if their shortest distance is within 1.25 times the larger of their nearest-neighbour distances. A shell ends at the widest gap in their distances that begins within 1.35 times the shortest. σ² is in Å². The last column is the share of the two atoms' separate motion at 300 K that their moving together removes.

| Pair | Length (Å) | In the primitive cell | σ² at 20 K | σ² at 100 K | σ² at 200 K | σ² at 300 K | σ² at 450 K | σ² at 600 K | Correlation |
| --- | --- | --- | --- | --- | --- | --- | --- | --- | --- |
| Na–Zn | 3.297 | 1 | 0.0072 | 0.0110 | 0.0187 | 0.0272 | 0.0401 | 0.0532 | 33% |
| Na–Zn | 3.307 | 1 | 0.0073 | 0.0113 | 0.0193 | 0.0280 | 0.0413 | 0.0548 | 32% |
| Na–Zn | 3.343 | 1 | 0.0076 | 0.0117 | 0.0201 | 0.0291 | 0.0430 | 0.0571 | 31% |
| Na–Zn | 3.360 | 1 | 0.0077 | 0.0121 | 0.0210 | 0.0306 | 0.0452 | 0.0600 | 30% |
| Na–Zn | 3.367 | 1 | 0.0074 | 0.0113 | 0.0194 | 0.0282 | 0.0417 | 0.0552 | 28% |
| Na–Zn | 3.369 | 1 | 0.0077 | 0.0120 | 0.0207 | 0.0301 | 0.0445 | 0.0590 | 29% |
| Na–Zn | 3.396 | 1 | 0.0076 | 0.0117 | 0.0202 | 0.0293 | 0.0432 | 0.0574 | 28% |
| Na–Zn | 3.434 | 1 | 0.0077 | 0.0118 | 0.0203 | 0.0295 | 0.0435 | 0.0577 | 25% |
| Na–Zn | 3.442 | 1 | 0.0075 | 0.0115 | 0.0197 | 0.0286 | 0.0423 | 0.0561 | 25% |
| Na–Zn | 3.454 | 1 | 0.0078 | 0.0123 | 0.0213 | 0.0310 | 0.0458 | 0.0608 | 28% |
| Na–Zn | 3.456 | 1 | 0.0075 | 0.0113 | 0.0194 | 0.0282 | 0.0417 | 0.0552 | 26% |
| Na–Zn | 3.464 | 1 | 0.0076 | 0.0116 | 0.0200 | 0.0290 | 0.0428 | 0.0568 | 26% |
| Na–Zn | 3.468 | 1 | 0.0075 | 0.0117 | 0.0201 | 0.0292 | 0.0431 | 0.0571 | 25% |
| Na–Zn | 3.479 | 1 | 0.0077 | 0.0120 | 0.0208 | 0.0302 | 0.0447 | 0.0593 | 26% |
| Na–Zn | 3.481 | 1 | 0.0076 | 0.0118 | 0.0203 | 0.0295 | 0.0437 | 0.0579 | 25% |
| Na–Zn | 3.482 | 1 | 0.0074 | 0.0111 | 0.0190 | 0.0276 | 0.0407 | 0.0540 | 25% |
| Na–Zn | 3.485 | 1 | 0.0077 | 0.0118 | 0.0202 | 0.0294 | 0.0434 | 0.0576 | 26% |
| Na–Zn | 3.486 | 1 | 0.0080 | 0.0127 | 0.0222 | 0.0323 | 0.0478 | 0.0634 | 27% |
| Na–Zn | 3.493 | 1 | 0.0076 | 0.0119 | 0.0206 | 0.0299 | 0.0442 | 0.0587 | 26% |
| Na–Zn | 3.518 | 1 | 0.0079 | 0.0123 | 0.0214 | 0.0312 | 0.0461 | 0.0612 | 26% |
| Na–Zn | 3.522 | 1 | 0.0074 | 0.0110 | 0.0187 | 0.0271 | 0.0400 | 0.0530 | 24% |
| Na–Zn | 3.552 | 1 | 0.0076 | 0.0114 | 0.0195 | 0.0283 | 0.0417 | 0.0553 | 24% |
| Na–Zn | 3.552 | 1 | 0.0074 | 0.0111 | 0.0189 | 0.0273 | 0.0404 | 0.0535 | 21% |
| Na–Zn | 3.555 | 1 | 0.0075 | 0.0111 | 0.0189 | 0.0274 | 0.0404 | 0.0536 | 26% |
| Na–Zn | 3.560 | 1 | 0.0077 | 0.0118 | 0.0202 | 0.0294 | 0.0435 | 0.0576 | 24% |
| Na–Zn | 3.601 | 1 | 0.0072 | 0.0105 | 0.0177 | 0.0257 | 0.0378 | 0.0502 | 22% |
| Na–Zn | 3.623 | 1 | 0.0073 | 0.0108 | 0.0183 | 0.0265 | 0.0391 | 0.0518 | 23% |
| Na–Zn | 3.625 | 1 | 0.0074 | 0.0109 | 0.0186 | 0.0270 | 0.0398 | 0.0528 | 21% |
| Na–Zn | 3.627 | 1 | 0.0075 | 0.0112 | 0.0192 | 0.0278 | 0.0411 | 0.0545 | 21% |
| Na–Zn | 3.627 | 1 | 0.0073 | 0.0108 | 0.0183 | 0.0265 | 0.0391 | 0.0518 | 22% |
| Na–Zn | 3.638 | 1 | 0.0076 | 0.0115 | 0.0198 | 0.0288 | 0.0425 | 0.0564 | 20% |
| Na–Zn | 3.646 | 1 | 0.0074 | 0.0111 | 0.0190 | 0.0276 | 0.0407 | 0.0540 | 21% |
| Na–Zn | 3.647 | 1 | 0.0077 | 0.0117 | 0.0202 | 0.0294 | 0.0434 | 0.0576 | 20% |
| Na–Zn | 3.653 | 1 | 0.0074 | 0.0109 | 0.0185 | 0.0267 | 0.0395 | 0.0523 | 21% |
| Na–Zn | 3.662 | 1 | 0.0073 | 0.0107 | 0.0183 | 0.0264 | 0.0390 | 0.0517 | 20% |
| Na–Zn | 3.664 | 1 | 0.0077 | 0.0116 | 0.0199 | 0.0289 | 0.0427 | 0.0566 | 21% |
| Na–Zn | 3.673 | 1 | 0.0076 | 0.0115 | 0.0198 | 0.0288 | 0.0425 | 0.0564 | 21% |
| Na–Zn | 3.681 | 1 | 0.0072 | 0.0106 | 0.0179 | 0.0259 | 0.0383 | 0.0507 | 22% |
| Na–Zn | 3.683 | 1 | 0.0073 | 0.0109 | 0.0185 | 0.0268 | 0.0396 | 0.0525 | 21% |
| Na–Zn | 3.691 | 1 | 0.0073 | 0.0107 | 0.0181 | 0.0262 | 0.0387 | 0.0513 | 21% |
| Na–Zn | 3.692 | 1 | 0.0073 | 0.0108 | 0.0183 | 0.0265 | 0.0391 | 0.0518 | 22% |
| Na–Zn | 3.698 | 1 | 0.0074 | 0.0109 | 0.0186 | 0.0269 | 0.0397 | 0.0526 | 23% |
| Na–Zn | 3.708 | 1 | 0.0073 | 0.0109 | 0.0186 | 0.0269 | 0.0397 | 0.0526 | 22% |
| Na–Zn | 3.730 | 1 | 0.0076 | 0.0114 | 0.0195 | 0.0283 | 0.0418 | 0.0554 | 22% |
| Na–Zn | 3.742 | 1 | 0.0079 | 0.0120 | 0.0207 | 0.0301 | 0.0445 | 0.0590 | 20% |
| Na–Zn | 3.744 | 1 | 0.0076 | 0.0115 | 0.0198 | 0.0287 | 0.0425 | 0.0563 | 20% |
| Na–Zn | 3.744 | 1 | 0.0079 | 0.0119 | 0.0205 | 0.0298 | 0.0440 | 0.0584 | 21% |
| Na–Zn | 3.749 | 1 | 0.0074 | 0.0110 | 0.0187 | 0.0271 | 0.0400 | 0.0530 | 20% |
| Na–As | 2.969 | 1 | 0.0060 | 0.0077 | 0.0123 | 0.0175 | 0.0256 | 0.0338 | 43% |
| Na–As | 2.979 | 1 | 0.0059 | 0.0076 | 0.0121 | 0.0172 | 0.0252 | 0.0334 | 41% |
| Na–As | 2.990 | 1 | 0.0061 | 0.0080 | 0.0129 | 0.0184 | 0.0270 | 0.0356 | 39% |
| Na–As | 2.996 | 1 | 0.0062 | 0.0080 | 0.0130 | 0.0185 | 0.0272 | 0.0360 | 41% |
| Na–As | 2.999 | 1 | 0.0062 | 0.0081 | 0.0131 | 0.0187 | 0.0274 | 0.0362 | 38% |
| Na–As | 3.002 | 1 | 0.0060 | 0.0078 | 0.0126 | 0.0180 | 0.0264 | 0.0349 | 37% |
| Na–As | 3.011 | 1 | 0.0061 | 0.0081 | 0.0130 | 0.0186 | 0.0273 | 0.0361 | 37% |
| Na–As | 3.018 | 1 | 0.0061 | 0.0081 | 0.0131 | 0.0188 | 0.0275 | 0.0364 | 37% |
| Na–As | 3.020 | 1 | 0.0063 | 0.0084 | 0.0136 | 0.0195 | 0.0286 | 0.0379 | 38% |
| Na–As | 3.021 | 1 | 0.0065 | 0.0087 | 0.0143 | 0.0205 | 0.0301 | 0.0399 | 38% |
| Na–As | 3.023 | 1 | 0.0061 | 0.0081 | 0.0132 | 0.0188 | 0.0276 | 0.0365 | 34% |
| Na–As | 3.027 | 1 | 0.0063 | 0.0084 | 0.0137 | 0.0197 | 0.0289 | 0.0382 | 36% |
| Na–As | 3.027 | 1 | 0.0061 | 0.0082 | 0.0133 | 0.0190 | 0.0278 | 0.0368 | 34% |
| Na–As | 3.029 | 1 | 0.0065 | 0.0088 | 0.0145 | 0.0208 | 0.0305 | 0.0404 | 35% |
| Na–As | 3.031 | 1 | 0.0064 | 0.0085 | 0.0139 | 0.0199 | 0.0293 | 0.0388 | 35% |
| Na–As | 3.033 | 1 | 0.0062 | 0.0084 | 0.0137 | 0.0197 | 0.0289 | 0.0382 | 33% |
| Na–As | 3.034 | 1 | 0.0062 | 0.0084 | 0.0137 | 0.0196 | 0.0287 | 0.0380 | 33% |
| Na–As | 3.039 | 1 | 0.0064 | 0.0086 | 0.0142 | 0.0203 | 0.0299 | 0.0396 | 33% |
| Na–As | 3.042 | 1 | 0.0065 | 0.0088 | 0.0146 | 0.0209 | 0.0308 | 0.0408 | 34% |
| Na–As | 3.048 | 1 | 0.0065 | 0.0088 | 0.0145 | 0.0209 | 0.0307 | 0.0406 | 35% |
| Na–As | 3.083 | 1 | 0.0065 | 0.0091 | 0.0151 | 0.0217 | 0.0319 | 0.0422 | 29% |
| Na–As | 3.084 | 1 | 0.0068 | 0.0096 | 0.0161 | 0.0232 | 0.0341 | 0.0452 | 31% |
| Na–As | 3.088 | 1 | 0.0065 | 0.0090 | 0.0149 | 0.0214 | 0.0315 | 0.0418 | 28% |
| Na–As | 3.094 | 1 | 0.0068 | 0.0097 | 0.0163 | 0.0235 | 0.0347 | 0.0459 | 27% |
| Na–Se | 2.996 | 1 | 0.0066 | 0.0089 | 0.0147 | 0.0212 | 0.0312 | 0.0412 | 34% |
| Na–Se | 3.018 | 1 | 0.0066 | 0.0090 | 0.0149 | 0.0214 | 0.0315 | 0.0417 | 32% |
| Na–Se | 3.021 | 1 | 0.0065 | 0.0089 | 0.0147 | 0.0212 | 0.0312 | 0.0412 | 31% |
| Na–Se | 3.023 | 1 | 0.0070 | 0.0097 | 0.0162 | 0.0234 | 0.0345 | 0.0457 | 31% |
| Na–Se | 3.024 | 1 | 0.0066 | 0.0091 | 0.0151 | 0.0217 | 0.0320 | 0.0423 | 33% |
| Na–Se | 3.031 | 1 | 0.0071 | 0.0100 | 0.0168 | 0.0243 | 0.0358 | 0.0474 | 31% |
| Na–Se | 3.047 | 1 | 0.0074 | 0.0106 | 0.0180 | 0.0261 | 0.0386 | 0.0511 | 31% |
| Na–Se | 3.051 | 1 | 0.0067 | 0.0093 | 0.0155 | 0.0223 | 0.0328 | 0.0435 | 28% |
| Na–Se | 3.054 | 1 | 0.0068 | 0.0095 | 0.0159 | 0.0230 | 0.0338 | 0.0448 | 27% |
| Na–Se | 3.061 | 1 | 0.0069 | 0.0096 | 0.0162 | 0.0233 | 0.0343 | 0.0455 | 29% |
| Na–Se | 3.063 | 1 | 0.0067 | 0.0093 | 0.0155 | 0.0223 | 0.0329 | 0.0436 | 28% |
| Na–Se | 3.065 | 1 | 0.0071 | 0.0102 | 0.0172 | 0.0250 | 0.0368 | 0.0488 | 26% |
| Na–Se | 3.066 | 1 | 0.0070 | 0.0099 | 0.0167 | 0.0241 | 0.0355 | 0.0471 | 26% |
| Na–Se | 3.069 | 1 | 0.0070 | 0.0098 | 0.0165 | 0.0238 | 0.0351 | 0.0466 | 26% |
| Na–Se | 3.071 | 1 | 0.0067 | 0.0095 | 0.0158 | 0.0228 | 0.0336 | 0.0446 | 25% |
| Na–Se | 3.071 | 1 | 0.0068 | 0.0096 | 0.0162 | 0.0234 | 0.0344 | 0.0456 | 27% |
| Na–Se | 3.071 | 1 | 0.0070 | 0.0100 | 0.0169 | 0.0244 | 0.0359 | 0.0476 | 28% |
| Na–Se | 3.074 | 1 | 0.0070 | 0.0099 | 0.0167 | 0.0241 | 0.0355 | 0.0471 | 25% |
| Na–Se | 3.082 | 1 | 0.0075 | 0.0110 | 0.0189 | 0.0274 | 0.0405 | 0.0537 | 25% |
| Na–Se | 3.085 | 1 | 0.0071 | 0.0102 | 0.0173 | 0.0250 | 0.0368 | 0.0488 | 26% |
| Na–Se | 3.109 | 1 | 0.0076 | 0.0112 | 0.0193 | 0.0280 | 0.0414 | 0.0549 | 25% |
| Na–Se | 3.111 | 1 | 0.0076 | 0.0112 | 0.0192 | 0.0279 | 0.0413 | 0.0547 | 22% |
| Na–Se | 3.111 | 1 | 0.0076 | 0.0111 | 0.0191 | 0.0278 | 0.0410 | 0.0544 | 23% |
| Na–Se | 3.125 | 1 | 0.0071 | 0.0103 | 0.0175 | 0.0253 | 0.0374 | 0.0496 | 21% |
| Zn–Zn | 2.814 | 1 | 0.0037 | 0.0055 | 0.0094 | 0.0136 | 0.0201 | 0.0267 | 44% |
| Zn–Zn | 2.820 | 1 | 0.0037 | 0.0055 | 0.0093 | 0.0134 | 0.0198 | 0.0263 | 47% |
| Zn–Zn | 2.833 | 1 | 0.0038 | 0.0057 | 0.0097 | 0.0140 | 0.0207 | 0.0274 | 44% |
| Zn–Zn | 2.843 | 1 | 0.0038 | 0.0056 | 0.0096 | 0.0139 | 0.0205 | 0.0272 | 44% |
| Zn–Zn | 3.013 | 1 | 0.0041 | 0.0066 | 0.0116 | 0.0169 | 0.0250 | 0.0332 | 40% |
| Zn–Zn | 3.018 | 1 | 0.0040 | 0.0064 | 0.0111 | 0.0162 | 0.0240 | 0.0318 | 39% |
| Zn–Zn | 3.022 | 1 | 0.0042 | 0.0070 | 0.0124 | 0.0181 | 0.0267 | 0.0355 | 43% |
| Zn–Zn | 3.041 | 1 | 0.0042 | 0.0069 | 0.0122 | 0.0177 | 0.0263 | 0.0349 | 40% |
| Zn–Zn | 3.041 | 1 | 0.0043 | 0.0072 | 0.0128 | 0.0187 | 0.0277 | 0.0368 | 41% |
| Zn–Zn | 3.043 | 1 | 0.0043 | 0.0073 | 0.0130 | 0.0189 | 0.0281 | 0.0373 | 42% |
| Zn–Zn | 3.045 | 1 | 0.0043 | 0.0072 | 0.0128 | 0.0187 | 0.0276 | 0.0367 | 39% |
| Zn–Zn | 3.046 | 1 | 0.0043 | 0.0072 | 0.0128 | 0.0187 | 0.0277 | 0.0368 | 42% |
| Zn–Zn | 3.055 | 1 | 0.0043 | 0.0072 | 0.0128 | 0.0187 | 0.0277 | 0.0368 | 44% |
| Zn–Zn | 3.057 | 1 | 0.0043 | 0.0074 | 0.0132 | 0.0192 | 0.0285 | 0.0379 | 41% |
| Zn–Zn | 3.058 | 1 | 0.0043 | 0.0071 | 0.0125 | 0.0182 | 0.0270 | 0.0358 | 41% |
| Zn–Zn | 3.071 | 1 | 0.0045 | 0.0077 | 0.0137 | 0.0201 | 0.0297 | 0.0395 | 42% |
| Zn–Zn | 3.072 | 1 | 0.0043 | 0.0071 | 0.0126 | 0.0184 | 0.0273 | 0.0362 | 40% |
| Zn–Zn | 3.132 | 1 | 0.0046 | 0.0081 | 0.0145 | 0.0212 | 0.0314 | 0.0418 | 40% |
| Zn–Zn | 3.138 | 1 | 0.0049 | 0.0089 | 0.0162 | 0.0238 | 0.0353 | 0.0469 | 37% |
| Zn–Zn | 3.152 | 1 | 0.0047 | 0.0085 | 0.0153 | 0.0224 | 0.0332 | 0.0442 | 37% |
| Zn–Zn | 3.282 | 1 | 0.0046 | 0.0080 | 0.0143 | 0.0210 | 0.0311 | 0.0413 | 37% |
| Zn–Zn | 3.310 | 1 | 0.0047 | 0.0084 | 0.0150 | 0.0221 | 0.0328 | 0.0435 | 36% |
| Zn–Zn | 3.317 | 1 | 0.0048 | 0.0087 | 0.0157 | 0.0230 | 0.0342 | 0.0454 | 36% |
| Zn–Zn | 3.333 | 1 | 0.0050 | 0.0092 | 0.0167 | 0.0246 | 0.0365 | 0.0485 | 34% |
| Zn–As | 2.407 | 1 | 0.0021 | 0.0023 | 0.0033 | 0.0045 | 0.0064 | 0.0084 | 77% |
| Zn–As | 2.414 | 1 | 0.0021 | 0.0024 | 0.0034 | 0.0046 | 0.0066 | 0.0086 | 77% |
| Zn–As | 2.414 | 1 | 0.0021 | 0.0024 | 0.0034 | 0.0046 | 0.0066 | 0.0086 | 78% |
| Zn–As | 2.414 | 1 | 0.0021 | 0.0024 | 0.0034 | 0.0046 | 0.0066 | 0.0086 | 77% |
| Zn–As | 2.415 | 1 | 0.0021 | 0.0023 | 0.0032 | 0.0044 | 0.0063 | 0.0082 | 78% |
| Zn–As | 2.417 | 1 | 0.0021 | 0.0024 | 0.0034 | 0.0046 | 0.0066 | 0.0086 | 77% |
| Zn–As | 2.418 | 1 | 0.0021 | 0.0024 | 0.0034 | 0.0046 | 0.0066 | 0.0087 | 78% |
| Zn–As | 2.425 | 1 | 0.0022 | 0.0025 | 0.0035 | 0.0048 | 0.0069 | 0.0091 | 76% |
| Zn–As | 2.430 | 1 | 0.0022 | 0.0025 | 0.0036 | 0.0050 | 0.0071 | 0.0094 | 75% |
| Zn–As | 2.430 | 1 | 0.0022 | 0.0025 | 0.0036 | 0.0049 | 0.0071 | 0.0093 | 77% |
| Zn–As | 2.433 | 1 | 0.0022 | 0.0025 | 0.0036 | 0.0050 | 0.0071 | 0.0094 | 75% |
| Zn–As | 2.434 | 1 | 0.0022 | 0.0025 | 0.0036 | 0.0050 | 0.0072 | 0.0095 | 76% |
| Zn–As | 2.438 | 1 | 0.0022 | 0.0025 | 0.0036 | 0.0050 | 0.0072 | 0.0095 | 76% |
| Zn–As | 2.441 | 1 | 0.0022 | 0.0026 | 0.0037 | 0.0052 | 0.0074 | 0.0097 | 75% |
| Zn–As | 2.442 | 1 | 0.0022 | 0.0026 | 0.0038 | 0.0052 | 0.0075 | 0.0098 | 74% |
| Zn–As | 2.447 | 1 | 0.0022 | 0.0025 | 0.0036 | 0.0050 | 0.0072 | 0.0095 | 77% |
| Zn–As | 2.451 | 1 | 0.0023 | 0.0026 | 0.0039 | 0.0053 | 0.0077 | 0.0101 | 74% |
| Zn–As | 2.451 | 1 | 0.0023 | 0.0026 | 0.0037 | 0.0051 | 0.0073 | 0.0096 | 75% |
| Zn–As | 2.451 | 1 | 0.0023 | 0.0026 | 0.0037 | 0.0051 | 0.0073 | 0.0096 | 76% |
| Zn–As | 2.463 | 1 | 0.0023 | 0.0027 | 0.0039 | 0.0054 | 0.0077 | 0.0101 | 73% |
| Zn–As | 2.471 | 1 | 0.0024 | 0.0027 | 0.0040 | 0.0055 | 0.0080 | 0.0105 | 74% |
| Zn–As | 2.473 | 1 | 0.0024 | 0.0027 | 0.0040 | 0.0056 | 0.0080 | 0.0106 | 79% |
| Zn–As | 2.477 | 1 | 0.0024 | 0.0028 | 0.0041 | 0.0057 | 0.0083 | 0.0109 | 72% |
| Zn–As | 2.479 | 1 | 0.0024 | 0.0028 | 0.0042 | 0.0058 | 0.0083 | 0.0110 | 74% |
| Zn–As | 2.488 | 1 | 0.0024 | 0.0029 | 0.0043 | 0.0060 | 0.0087 | 0.0114 | 72% |
| Zn–As | 2.489 | 1 | 0.0025 | 0.0029 | 0.0042 | 0.0059 | 0.0086 | 0.0113 | 77% |
| Zn–As | 2.531 | 1 | 0.0027 | 0.0033 | 0.0051 | 0.0072 | 0.0105 | 0.0138 | 73% |
| Zn–As | 2.541 | 1 | 0.0028 | 0.0034 | 0.0053 | 0.0075 | 0.0109 | 0.0143 | 72% |
| Zn–As | 2.544 | 1 | 0.0028 | 0.0034 | 0.0053 | 0.0075 | 0.0110 | 0.0145 | 71% |
| Zn–As | 2.550 | 1 | 0.0028 | 0.0035 | 0.0055 | 0.0078 | 0.0114 | 0.0151 | 70% |
| Zn–As | 2.636 | 1 | 0.0034 | 0.0048 | 0.0080 | 0.0115 | 0.0170 | 0.0225 | 58% |
| Zn–As | 2.652 | 1 | 0.0035 | 0.0051 | 0.0085 | 0.0123 | 0.0182 | 0.0241 | 55% |
| Zn–Se | 2.488 | 1 | 0.0026 | 0.0031 | 0.0047 | 0.0067 | 0.0097 | 0.0128 | 72% |
| Zn–Se | 2.505 | 1 | 0.0027 | 0.0033 | 0.0051 | 0.0072 | 0.0105 | 0.0138 | 68% |
| Zn–Se | 2.513 | 1 | 0.0027 | 0.0035 | 0.0054 | 0.0077 | 0.0112 | 0.0148 | 65% |
| Zn–Se | 2.514 | 1 | 0.0028 | 0.0034 | 0.0054 | 0.0077 | 0.0112 | 0.0148 | 68% |
| Zn–Se | 2.514 | 1 | 0.0027 | 0.0034 | 0.0054 | 0.0076 | 0.0111 | 0.0146 | 67% |
| Zn–Se | 2.517 | 1 | 0.0028 | 0.0035 | 0.0055 | 0.0078 | 0.0114 | 0.0150 | 66% |
| Zn–Se | 2.519 | 1 | 0.0028 | 0.0035 | 0.0055 | 0.0079 | 0.0115 | 0.0152 | 65% |
| Zn–Se | 2.525 | 1 | 0.0028 | 0.0037 | 0.0059 | 0.0083 | 0.0122 | 0.0161 | 64% |
| Zn–Se | 2.527 | 1 | 0.0028 | 0.0037 | 0.0059 | 0.0083 | 0.0122 | 0.0161 | 63% |
| Zn–Se | 2.527 | 1 | 0.0028 | 0.0037 | 0.0058 | 0.0083 | 0.0121 | 0.0160 | 66% |
| Zn–Se | 2.529 | 1 | 0.0028 | 0.0036 | 0.0058 | 0.0082 | 0.0120 | 0.0159 | 67% |
| Zn–Se | 2.529 | 1 | 0.0028 | 0.0035 | 0.0054 | 0.0077 | 0.0112 | 0.0148 | 65% |
| Zn–Se | 2.531 | 1 | 0.0028 | 0.0036 | 0.0057 | 0.0082 | 0.0119 | 0.0158 | 65% |
| Zn–Se | 2.532 | 1 | 0.0028 | 0.0036 | 0.0056 | 0.0080 | 0.0117 | 0.0155 | 67% |
| Zn–Se | 2.542 | 1 | 0.0030 | 0.0039 | 0.0063 | 0.0090 | 0.0132 | 0.0175 | 62% |
| Zn–Se | 2.543 | 1 | 0.0029 | 0.0038 | 0.0060 | 0.0086 | 0.0126 | 0.0167 | 65% |
| Zn–Se | 2.546 | 1 | 0.0030 | 0.0039 | 0.0063 | 0.0090 | 0.0132 | 0.0174 | 64% |
| Zn–Se | 2.561 | 1 | 0.0030 | 0.0040 | 0.0066 | 0.0094 | 0.0137 | 0.0182 | 62% |
| Zn–Se | 2.563 | 1 | 0.0031 | 0.0041 | 0.0068 | 0.0097 | 0.0142 | 0.0188 | 61% |
| Zn–Se | 2.584 | 1 | 0.0032 | 0.0043 | 0.0071 | 0.0102 | 0.0149 | 0.0198 | 56% |
| Zn–Se | 2.585 | 1 | 0.0032 | 0.0045 | 0.0074 | 0.0107 | 0.0157 | 0.0208 | 58% |
| Zn–Se | 2.586 | 1 | 0.0032 | 0.0043 | 0.0071 | 0.0101 | 0.0149 | 0.0197 | 57% |
| Zn–Se | 2.588 | 1 | 0.0032 | 0.0045 | 0.0075 | 0.0107 | 0.0158 | 0.0209 | 57% |
| Zn–Se | 2.593 | 1 | 0.0033 | 0.0046 | 0.0076 | 0.0110 | 0.0162 | 0.0214 | 56% |
| Zn–Se | 2.605 | 1 | 0.0035 | 0.0049 | 0.0083 | 0.0120 | 0.0177 | 0.0235 | 61% |
| Zn–Se | 2.754 | 1 | 0.0051 | 0.0098 | 0.0180 | 0.0265 | 0.0394 | 0.0524 | 30% |
| Zn–Se | 2.754 | 1 | 0.0049 | 0.0091 | 0.0165 | 0.0243 | 0.0361 | 0.0481 | 33% |
| Zn–Se | 2.808 | 1 | 0.0058 | 0.0120 | 0.0225 | 0.0332 | 0.0496 | 0.0659 | 19% |
| Zn–Se | 2.824 | 1 | 0.0059 | 0.0126 | 0.0235 | 0.0348 | 0.0520 | 0.0691 | 17% |
| Zn–Se | 2.826 | 1 | 0.0060 | 0.0127 | 0.0239 | 0.0353 | 0.0527 | 0.0701 | 18% |
| Zn–Se | 2.838 | 1 | 0.0064 | 0.0145 | 0.0274 | 0.0406 | 0.0606 | 0.0806 | 12% |
| Zn–Se | 3.067 | 1 | 0.0070 | 0.0166 | 0.0317 | 0.0470 | 0.0702 | 0.0935 | 3% |

Where a shell is narrow, a measurement sees its thermal σ² and the static variance of its lengths added together. By kind, and split at any gap of over 0.2 Å, these are:

| Pair | Contacts in the primitive cell | Mean length (Å) | Static variance (Å²) | Thermal σ² at 20 K (Å²) | At 300 K | Range of lengths (Å) | Range of σ² at 300 K |
| --- | --- | --- | --- | --- | --- | --- | --- |
| Na–Zn | 48 | 3.560 | 0.0163 | 0.0075 | 0.0283 | 3.297 to 3.749 | 0.0257 to 0.0323 |
| Na–As | 24 | 3.029 | 0.0011 | 0.0063 | 0.0198 | 2.969 to 3.094 | 0.0172 to 0.0235 |
| Na–Se | 24 | 3.062 | 0.0010 | 0.0070 | 0.0241 | 2.996 to 3.125 | 0.0212 to 0.0280 |
| Zn–Zn | 24 | 3.065 | 0.0206 | 0.0043 | 0.0188 | 2.814 to 3.333 | 0.0134 to 0.0246 |
| Zn–As | 32 | 2.468 | 0.0036 | 0.0024 | 0.0058 | 2.407 to 2.652 | 0.0044 to 0.0123 |
| Zn–Se from 2.49 Å | 31 | 2.593 | 0.0114 | 0.0035 | 0.0134 | 2.488 to 2.838 | 0.0067 to 0.0406 |
| Zn–Se from 3.07 Å | 1 | 3.067 | 0.0000 | 0.0070 | 0.0470 | 3.067 to 3.067 | 0.0470 to 0.0470 |

#### Pair distribution

Every pair within 13.5 Å adds a Gaussian of variance σ² at its distance. With ρᵢⱼ(r) the pairs of two elements per Å and per atom, each counted from both of its atoms, ρ the atoms per Å³ and w an element's weight, G(r) = Σ wᵢ·wⱼ·ρᵢⱼ(r)/(⟨w⟩²·r) − 4πr·ρ. Here ρ = 1/21.138. For X-rays w is taken as the atomic number, and for neutrons it is the natural element's scattering length in pymatgen's table. At 300 K, in 1/Å²:

| r (Å) | X-rays | neutrons |
| --- | --- | --- |
| 1.20 | −0.71 | −0.71 |
| 1.30 | −0.77 | −0.77 |
| 1.40 | −0.83 | −0.83 |
| 1.50 | −0.89 | −0.89 |
| 1.60 | −0.95 | −0.95 |
| 1.70 | −1.01 | −1.01 |
| 1.80 | −1.07 | −1.07 |
| 1.90 | −1.13 | −1.13 |
| 2.00 | −1.19 | −1.19 |
| 2.10 | −1.25 | −1.25 |
| 2.20 | −1.29 | −1.29 |
| 2.30 | −0.60 | −0.71 |
| 2.40 | 3.01 | 2.38 |
| 2.50 | 4.28 | 3.64 |
| 2.60 | 1.78 | 1.54 |
| 2.70 | −0.09 | −0.17 |
| 2.80 | −0.41 | −0.37 |
| 2.90 | −0.01 | 0.19 |
| 3.00 | 0.34 | 0.69 |
| 3.10 | 0.15 | 0.49 |
| 3.20 | −0.49 | −0.25 |
| 3.30 | −1.04 | −0.89 |
| 3.40 | −1.32 | −1.17 |
| 3.50 | −1.45 | −1.27 |
| 3.60 | −1.55 | −1.36 |
| 3.70 | −1.62 | −1.46 |
| 3.80 | −1.44 | −1.36 |
| 3.90 | −0.45 | −0.44 |
| 4.00 | 1.77 | 1.73 |
| 4.10 | 3.52 | 3.42 |
| 4.20 | 2.56 | 2.40 |
| 4.30 | 0.37 | 0.24 |
| 4.40 | −0.69 | −0.76 |
| 4.50 | −0.70 | −0.75 |
| 4.60 | −0.09 | −0.22 |
| 4.70 | 1.17 | 0.88 |
| 4.80 | 2.35 | 1.97 |
| 4.90 | 2.45 | 2.15 |
| 5.00 | 1.49 | 1.42 |
| 5.10 | 0.23 | 0.37 |
| 5.20 | −0.86 | −0.62 |
| 5.30 | −1.64 | −1.40 |
| 5.40 | −2.13 | −1.92 |
| 5.50 | −2.36 | −2.18 |
| 5.60 | −2.28 | −2.11 |
| 5.70 | −1.77 | −1.59 |
| 5.80 | −1.06 | −0.88 |
| 5.90 | −0.51 | −0.42 |
| 6.00 | −0.06 | −0.12 |
| 6.10 | 0.63 | 0.41 |
| 6.20 | 1.46 | 1.13 |
| 6.30 | 1.70 | 1.41 |
| 6.40 | 1.03 | 0.96 |
| 6.50 | 0.07 | 0.29 |
| 6.60 | −0.58 | −0.22 |
| 6.70 | −0.97 | −0.62 |
| 6.80 | −1.14 | −0.88 |
| 6.90 | −0.71 | −0.51 |
| 7.00 | 0.59 | 0.76 |
| 7.10 | 1.82 | 1.97 |
| 7.20 | 1.67 | 1.77 |
| 7.30 | 0.48 | 0.51 |
| 7.40 | −0.59 | −0.62 |
| 7.50 | −1.17 | −1.26 |
| 7.60 | −1.53 | −1.62 |
| 7.70 | −1.92 | −1.98 |
| 7.80 | −2.24 | −2.27 |
| 7.90 | −2.10 | −2.14 |
| 8.00 | −1.12 | −1.16 |

#### Kinetic energies and isotopes

An atom's kinetic energy K is half of its share of every mode's energy, and its mean force constant is its mass times its mean square angular frequency. K exceeds the classical 3kT/2 by an amount that, when hot, goes as the force constant over the mass, so among one element's sites the stiffest draws the heavy isotopes most. Modes too soft to count elsewhere are given their classical energy here. For a nominal isotope one unit heavier than the element's mean mass m, whether or not it has one, ln β = (K/kT − 3/2)/(m + 1), to first order in the mass. For the first site below at 300 K that is (40.358/25.852 − 1.5)/(22.99 + 1) = 2.55×10⁻³. Between two phases at equilibrium the difference of their 1000 ln β is the vibrational part of the fractionation, per thousand. In the heaviest elements the nucleus's size matters more.

| Element | Atoms | Nearest neighbour (Å) | K at 20 K (meV) | K at 300 K | K at 600 K | Force constant (N/m) | 1000 ln β at 300 K | At 600 K |
| --- | --- | --- | --- | --- | --- | --- | --- | --- |
| Na | 1 | 3.027 | 13.331 | 40.358 | 78.352 | 29 | 2.55 | 0.64 |
| Na | 1 | 2.990 | 13.215 | 40.332 | 78.338 | 29 | 2.51 | 0.63 |
| Na | 1 | 2.996 | 12.850 | 40.252 | 78.298 | 27 | 2.38 | 0.60 |
| Na | 1 | 3.018 | 12.490 | 40.173 | 78.258 | 26 | 2.25 | 0.57 |
| Na | 1 | 3.002 | 13.307 | 40.358 | 78.352 | 29 | 2.55 | 0.64 |
| Na | 1 | 3.011 | 13.239 | 40.340 | 78.343 | 29 | 2.52 | 0.63 |
| Na | 1 | 2.969 | 13.197 | 40.327 | 78.336 | 28 | 2.50 | 0.63 |
| Na | 1 | 2.979 | 12.877 | 40.265 | 78.305 | 27 | 2.40 | 0.60 |
| Zn | 1 | 2.414 | 12.592 | 40.541 | 78.449 | 93 | 1.03 | 0.26 |
| Zn | 1 | 2.417 | 12.662 | 40.508 | 78.432 | 91 | 1.01 | 0.26 |
| Zn | 1 | 2.463 | 12.620 | 40.393 | 78.372 | 85 | 0.94 | 0.24 |
| Zn | 1 | 2.407 | 12.532 | 40.509 | 78.433 | 91 | 1.01 | 0.26 |
| Zn | 1 | 2.418 | 12.579 | 40.471 | 78.413 | 89 | 0.99 | 0.25 |
| Zn | 1 | 2.489 | 12.741 | 40.415 | 78.382 | 86 | 0.95 | 0.24 |
| Zn | 1 | 2.451 | 12.632 | 40.397 | 78.374 | 85 | 0.94 | 0.24 |
| Zn | 1 | 2.473 | 12.596 | 40.389 | 78.369 | 85 | 0.94 | 0.24 |
| Zn | 1 | 2.477 | 12.929 | 40.461 | 78.406 | 88 | 0.98 | 0.25 |
| Zn | 1 | 2.425 | 12.861 | 40.629 | 78.494 | 98 | 1.08 | 0.27 |
| Zn | 1 | 2.430 | 12.480 | 40.475 | 78.415 | 89 | 0.99 | 0.25 |
| Zn | 1 | 2.414 | 12.273 | 40.450 | 78.403 | 88 | 0.97 | 0.25 |
| Zn | 1 | 2.451 | 12.566 | 40.373 | 78.362 | 84 | 0.93 | 0.23 |
| Zn | 1 | 2.415 | 12.719 | 40.447 | 78.400 | 88 | 0.97 | 0.25 |
| Zn | 1 | 2.447 | 12.704 | 40.417 | 78.384 | 86 | 0.96 | 0.24 |
| Zn | 1 | 2.471 | 12.583 | 40.373 | 78.361 | 84 | 0.93 | 0.23 |
| As | 1 | 2.434 | 15.775 | 41.259 | 78.814 | 150 | 1.26 | 0.32 |
| As | 1 | 2.417 | 15.659 | 41.233 | 78.801 | 149 | 1.25 | 0.32 |
| As | 1 | 2.407 | 15.698 | 41.246 | 78.808 | 149 | 1.26 | 0.32 |
| As | 1 | 2.415 | 15.566 | 41.196 | 78.782 | 146 | 1.23 | 0.31 |
| As | 1 | 2.433 | 15.905 | 41.308 | 78.839 | 153 | 1.29 | 0.33 |
| As | 1 | 2.414 | 15.629 | 41.225 | 78.797 | 148 | 1.25 | 0.32 |
| As | 1 | 2.430 | 15.198 | 41.085 | 78.725 | 139 | 1.18 | 0.30 |
| As | 1 | 2.418 | 15.190 | 41.080 | 78.722 | 139 | 1.17 | 0.30 |
| Se | 1 | 2.505 | 12.492 | 40.282 | 78.314 | 95 | 0.73 | 0.18 |
| Se | 1 | 2.525 | 12.253 | 40.211 | 78.278 | 91 | 0.69 | 0.17 |
| Se | 1 | 2.517 | 12.381 | 40.259 | 78.302 | 94 | 0.72 | 0.18 |
| Se | 1 | 2.514 | 12.218 | 40.219 | 78.282 | 91 | 0.70 | 0.18 |
| Se | 1 | 2.519 | 12.194 | 40.204 | 78.275 | 90 | 0.69 | 0.17 |
| Se | 1 | 2.527 | 12.622 | 40.292 | 78.319 | 96 | 0.73 | 0.18 |
| Se | 1 | 2.488 | 12.500 | 40.302 | 78.325 | 97 | 0.74 | 0.19 |
| Se | 1 | 2.514 | 12.302 | 40.233 | 78.289 | 92 | 0.70 | 0.18 |

### Ordering S19

The phonons are the learned potential's, from a supercell of 255 atoms and a mesh of 18×8×8 wave vectors. Distances are those of its static structure, with no thermal expansion.

#### Near contacts

Each row is a set of contacts that symmetry makes equal, in the first shell of its two elements. Two elements are listed if their shortest distance is within 1.25 times the larger of their nearest-neighbour distances. A shell ends at the widest gap in their distances that begins within 1.35 times the shortest. σ² is in Å². The last column is the share of the two atoms' separate motion at 300 K that their moving together removes.

| Pair | Length (Å) | In the primitive cell | σ² at 20 K | σ² at 100 K | σ² at 200 K | σ² at 300 K | σ² at 450 K | σ² at 600 K | Correlation |
| --- | --- | --- | --- | --- | --- | --- | --- | --- | --- |
| Na–Zn | 3.326 | 1 | 0.0073 | 0.0113 | 0.0193 | 0.0280 | 0.0414 | 0.0548 | 30% |
| Na–Zn | 3.353 | 2 | 0.0076 | 0.0118 | 0.0204 | 0.0297 | 0.0439 | 0.0582 | 29% |
| Na–Zn | 3.424 | 1 | 0.0077 | 0.0119 | 0.0205 | 0.0298 | 0.0441 | 0.0585 | 25% |
| Na–Zn | 3.436 | 1 | 0.0080 | 0.0127 | 0.0221 | 0.0322 | 0.0477 | 0.0633 | 25% |
| Na–Zn | 3.483 | 2 | 0.0075 | 0.0113 | 0.0194 | 0.0282 | 0.0416 | 0.0551 | 25% |
| Na–Zn | 3.494 | 2 | 0.0077 | 0.0119 | 0.0205 | 0.0298 | 0.0440 | 0.0584 | 25% |
| Na–Zn | 3.634 | 2 | 0.0075 | 0.0111 | 0.0190 | 0.0275 | 0.0406 | 0.0538 | 21% |
| Na–Zn | 3.645 | 2 | 0.0074 | 0.0110 | 0.0187 | 0.0271 | 0.0400 | 0.0531 | 22% |
| Na–Zn | 3.673 | 1 | 0.0069 | 0.0098 | 0.0165 | 0.0238 | 0.0350 | 0.0464 | 22% |
| Na–Zn | 3.697 | 1 | 0.0074 | 0.0108 | 0.0183 | 0.0265 | 0.0391 | 0.0518 | 20% |
| Na–Zn | 3.722 | 2 | 0.0074 | 0.0110 | 0.0187 | 0.0271 | 0.0400 | 0.0530 | 22% |
| Na–Zn | 3.727 | 1 | 0.0076 | 0.0115 | 0.0197 | 0.0286 | 0.0422 | 0.0560 | 21% |
| Na–As | 3.031 | 2 | 0.0063 | 0.0084 | 0.0136 | 0.0195 | 0.0286 | 0.0379 | 35% |
| Na–As | 3.032 | 2 | 0.0065 | 0.0087 | 0.0144 | 0.0206 | 0.0303 | 0.0401 | 35% |
| Na–As | 3.036 | 1 | 0.0063 | 0.0084 | 0.0136 | 0.0195 | 0.0287 | 0.0379 | 34% |
| Na–As | 3.049 | 1 | 0.0063 | 0.0085 | 0.0140 | 0.0200 | 0.0294 | 0.0389 | 34% |
| Na–As | 3.065 | 1 | 0.0063 | 0.0087 | 0.0143 | 0.0205 | 0.0302 | 0.0399 | 30% |
| Na–As | 3.068 | 2 | 0.0067 | 0.0093 | 0.0155 | 0.0223 | 0.0328 | 0.0435 | 31% |
| Na–Se | 2.994 | 1 | 0.0064 | 0.0086 | 0.0140 | 0.0202 | 0.0296 | 0.0392 | 35% |
| Na–Se | 3.015 | 2 | 0.0065 | 0.0089 | 0.0146 | 0.0211 | 0.0310 | 0.0410 | 32% |
| Na–Se | 3.022 | 1 | 0.0069 | 0.0095 | 0.0158 | 0.0228 | 0.0335 | 0.0444 | 32% |
| Na–Se | 3.070 | 2 | 0.0070 | 0.0099 | 0.0166 | 0.0240 | 0.0353 | 0.0468 | 26% |
| Na–Se | 3.071 | 2 | 0.0070 | 0.0099 | 0.0167 | 0.0241 | 0.0355 | 0.0471 | 27% |
| Na–Se | 3.072 | 1 | 0.0071 | 0.0101 | 0.0170 | 0.0245 | 0.0362 | 0.0479 | 27% |
| Zn–Zn | 2.845 | 1 | 0.0037 | 0.0055 | 0.0093 | 0.0134 | 0.0198 | 0.0262 | 43% |
| Zn–Zn | 3.026 | 2 | 0.0042 | 0.0070 | 0.0123 | 0.0180 | 0.0267 | 0.0354 | 41% |
| Zn–Zn | 3.032 | 2 | 0.0042 | 0.0070 | 0.0123 | 0.0179 | 0.0265 | 0.0352 | 40% |
| Zn–Zn | 3.102 | 1 | 0.0045 | 0.0079 | 0.0141 | 0.0206 | 0.0305 | 0.0406 | 40% |
| Zn–Zn | 3.158 | 2 | 0.0047 | 0.0085 | 0.0153 | 0.0224 | 0.0333 | 0.0442 | 36% |
| Zn–Zn | 3.331 | 1 | 0.0049 | 0.0090 | 0.0164 | 0.0241 | 0.0358 | 0.0475 | 35% |
| Zn–As | 2.417 | 2 | 0.0021 | 0.0024 | 0.0034 | 0.0047 | 0.0067 | 0.0088 | 77% |
| Zn–As | 2.423 | 2 | 0.0022 | 0.0025 | 0.0035 | 0.0048 | 0.0069 | 0.0090 | 75% |
| Zn–As | 2.433 | 2 | 0.0022 | 0.0025 | 0.0036 | 0.0049 | 0.0071 | 0.0093 | 76% |
| Zn–As | 2.441 | 1 | 0.0022 | 0.0026 | 0.0038 | 0.0052 | 0.0075 | 0.0098 | 74% |
| Zn–As | 2.453 | 1 | 0.0023 | 0.0026 | 0.0037 | 0.0051 | 0.0073 | 0.0096 | 75% |
| Zn–As | 2.488 | 1 | 0.0025 | 0.0029 | 0.0043 | 0.0059 | 0.0086 | 0.0113 | 77% |
| Zn–As | 2.507 | 1 | 0.0025 | 0.0030 | 0.0046 | 0.0064 | 0.0093 | 0.0122 | 71% |
| Zn–As | 2.536 | 1 | 0.0028 | 0.0034 | 0.0052 | 0.0073 | 0.0107 | 0.0141 | 72% |
| Zn–As | 2.545 | 1 | 0.0028 | 0.0035 | 0.0054 | 0.0076 | 0.0111 | 0.0147 | 70% |
| Zn–Se | 2.474 | 1 | 0.0025 | 0.0030 | 0.0045 | 0.0064 | 0.0092 | 0.0121 | 70% |
| Zn–Se | 2.485 | 1 | 0.0025 | 0.0031 | 0.0046 | 0.0065 | 0.0095 | 0.0125 | 72% |
| Zn–Se | 2.531 | 1 | 0.0029 | 0.0037 | 0.0058 | 0.0083 | 0.0122 | 0.0161 | 63% |
| Zn–Se | 2.548 | 2 | 0.0029 | 0.0038 | 0.0062 | 0.0088 | 0.0129 | 0.0170 | 63% |
| Zn–Se | 2.553 | 2 | 0.0030 | 0.0040 | 0.0065 | 0.0093 | 0.0136 | 0.0180 | 63% |
| Zn–Se | 2.568 | 2 | 0.0031 | 0.0041 | 0.0067 | 0.0096 | 0.0141 | 0.0186 | 61% |
| Zn–Se | 2.774 | 1 | 0.0052 | 0.0100 | 0.0184 | 0.0272 | 0.0405 | 0.0538 | 28% |
| Zn–Se | 2.788 | 1 | 0.0056 | 0.0116 | 0.0216 | 0.0319 | 0.0475 | 0.0632 | 23% |
| Zn–Se | 3.033 | 1 | 0.0069 | 0.0164 | 0.0313 | 0.0464 | 0.0694 | 0.0923 | 1% |

Where a shell is narrow, a measurement sees its thermal σ² and the static variance of its lengths added together. By kind, and split at any gap of over 0.2 Å, these are:

| Pair | Contacts in the primitive cell | Mean length (Å) | Static variance (Å²) | Thermal σ² at 20 K (Å²) | At 300 K | Range of lengths (Å) | Range of σ² at 300 K |
| --- | --- | --- | --- | --- | --- | --- | --- |
| Na–Zn | 18 | 3.553 | 0.0184 | 0.0075 | 0.0282 | 3.326 to 3.727 | 0.0238 to 0.0322 |
| Na–As | 9 | 3.046 | 0.0003 | 0.0064 | 0.0206 | 3.031 to 3.068 | 0.0195 to 0.0223 |
| Na–Se | 9 | 3.044 | 0.0009 | 0.0068 | 0.0229 | 2.994 to 3.072 | 0.0202 to 0.0245 |
| Zn–Zn | 9 | 3.079 | 0.0157 | 0.0044 | 0.0194 | 2.845 to 3.331 | 0.0134 to 0.0241 |
| Zn–As | 12 | 2.460 | 0.0020 | 0.0023 | 0.0055 | 2.417 to 2.545 | 0.0047 to 0.0076 |
| Zn–Se from 2.47 Å | 9 | 2.536 | 0.0010 | 0.0029 | 0.0085 | 2.474 to 2.568 | 0.0064 to 0.0096 |
| Zn–Se from 2.77 Å | 2 | 2.781 | 0.0000 | 0.0054 | 0.0295 | 2.774 to 2.788 | 0.0272 to 0.0319 |
| Zn–Se from 3.03 Å | 1 | 3.033 | 0.0000 | 0.0069 | 0.0464 | 3.033 to 3.033 | 0.0464 to 0.0464 |

#### Pair distribution

Every pair within 13.5 Å adds a Gaussian of variance σ² at its distance. With ρᵢⱼ(r) the pairs of two elements per Å and per atom, each counted from both of its atoms, ρ the atoms per Å³ and w an element's weight, G(r) = Σ wᵢ·wⱼ·ρᵢⱼ(r)/(⟨w⟩²·r) − 4πr·ρ. Here ρ = 1/21.154. For X-rays w is taken as the atomic number, and for neutrons it is the natural element's scattering length in pymatgen's table. At 300 K, in 1/Å²:

| r (Å) | X-rays | neutrons |
| --- | --- | --- |
| 1.20 | −0.71 | −0.71 |
| 1.30 | −0.77 | −0.77 |
| 1.40 | −0.83 | −0.83 |
| 1.50 | −0.89 | −0.89 |
| 1.60 | −0.95 | −0.95 |
| 1.70 | −1.01 | −1.01 |
| 1.80 | −1.07 | −1.07 |
| 1.90 | −1.13 | −1.13 |
| 2.00 | −1.19 | −1.19 |
| 2.10 | −1.25 | −1.25 |
| 2.20 | −1.28 | −1.29 |
| 2.30 | −0.55 | −0.67 |
| 2.40 | 3.18 | 2.53 |
| 2.50 | 4.27 | 3.63 |
| 2.60 | 1.63 | 1.39 |
| 2.70 | −0.34 | −0.38 |
| 2.80 | −0.57 | −0.50 |
| 2.90 | −0.03 | 0.19 |
| 3.00 | 0.44 | 0.78 |
| 3.10 | 0.29 | 0.63 |
| 3.20 | −0.37 | −0.15 |
| 3.30 | −0.99 | −0.84 |
| 3.40 | −1.32 | −1.18 |
| 3.50 | −1.47 | −1.30 |
| 3.60 | −1.58 | −1.40 |
| 3.70 | −1.70 | −1.53 |
| 3.80 | −1.63 | −1.51 |
| 3.90 | −0.67 | −0.63 |
| 4.00 | 1.87 | 1.79 |
| 4.10 | 4.02 | 3.82 |
| 4.20 | 2.82 | 2.64 |
| 4.30 | 0.27 | 0.20 |
| 4.40 | −0.83 | −0.86 |
| 4.50 | −0.82 | −0.85 |
| 4.60 | −0.20 | −0.34 |
| 4.70 | 1.13 | 0.82 |
| 4.80 | 2.38 | 1.97 |
| 4.90 | 2.38 | 2.09 |
| 5.00 | 1.39 | 1.35 |
| 5.10 | 0.24 | 0.39 |
| 5.20 | −0.77 | −0.54 |
| 5.30 | −1.53 | −1.30 |
| 5.40 | −2.02 | −1.82 |
| 5.50 | −2.26 | −2.10 |
| 5.60 | −2.22 | −2.05 |
| 5.70 | −1.76 | −1.56 |
| 5.80 | −1.07 | −0.86 |
| 5.90 | −0.55 | −0.41 |
| 6.00 | −0.19 | −0.21 |
| 6.10 | 0.45 | 0.24 |
| 6.20 | 1.47 | 1.09 |
| 6.30 | 1.93 | 1.58 |
| 6.40 | 1.10 | 1.03 |
| 6.50 | −0.05 | 0.19 |
| 6.60 | −0.65 | −0.27 |
| 6.70 | −0.96 | −0.61 |
| 6.80 | −1.15 | −0.90 |
| 6.90 | −0.79 | −0.61 |
| 7.00 | 0.56 | 0.69 |
| 7.10 | 1.94 | 2.05 |
| 7.20 | 1.79 | 1.88 |
| 7.30 | 0.47 | 0.52 |
| 7.40 | −0.67 | −0.67 |
| 7.50 | −1.26 | −1.32 |
| 7.60 | −1.58 | −1.66 |
| 7.70 | −1.92 | −1.97 |
| 7.80 | −2.22 | −2.24 |
| 7.90 | −2.09 | −2.12 |
| 8.00 | −1.10 | −1.16 |

#### Kinetic energies and isotopes

An atom's kinetic energy K is half of its share of every mode's energy, and its mean force constant is its mass times its mean square angular frequency. K exceeds the classical 3kT/2 by an amount that, when hot, goes as the force constant over the mass, so among one element's sites the stiffest draws the heavy isotopes most. Modes too soft to count elsewhere are given their classical energy here. For a nominal isotope one unit heavier than the element's mean mass m, whether or not it has one, ln β = (K/kT − 3/2)/(m + 1), to first order in the mass. For the first site below at 300 K that is (40.293/25.852 − 1.5)/(22.99 + 1) = 2.44×10⁻³. Between two phases at equilibrium the difference of their 1000 ln β is the vibrational part of the fractionation, per thousand. In the heaviest elements the nucleus's size matters more.

| Element | Atoms | Nearest neighbour (Å) | K at 20 K (meV) | K at 300 K | K at 600 K | Force constant (N/m) | 1000 ln β at 300 K | At 600 K |
| --- | --- | --- | --- | --- | --- | --- | --- | --- |
| Na | 1 | 3.036 | 13.054 | 40.293 | 78.319 | 28 | 2.44 | 0.62 |
| Na | 1 | 2.994 | 13.075 | 40.298 | 78.321 | 28 | 2.45 | 0.62 |
| Na | 1 | 3.015 | 13.186 | 40.325 | 78.335 | 28 | 2.50 | 0.63 |
| Zn | 1 | 2.417 | 12.952 | 40.617 | 78.488 | 97 | 1.07 | 0.27 |
| Zn | 1 | 2.433 | 12.500 | 40.460 | 78.407 | 89 | 0.98 | 0.25 |
| Zn | 1 | 2.453 | 12.780 | 40.422 | 78.386 | 86 | 0.96 | 0.24 |
| Zn | 1 | 2.507 | 12.275 | 40.278 | 78.313 | 79 | 0.87 | 0.22 |
| Zn | 1 | 2.423 | 12.921 | 40.646 | 78.503 | 99 | 1.09 | 0.28 |
| Zn | 1 | 2.485 | 12.584 | 40.378 | 78.364 | 84 | 0.93 | 0.24 |
| As | 1 | 2.433 | 15.340 | 41.113 | 78.739 | 141 | 1.19 | 0.30 |
| As | 1 | 2.423 | 15.658 | 41.234 | 78.801 | 149 | 1.25 | 0.32 |
| As | 1 | 2.417 | 15.982 | 41.346 | 78.859 | 156 | 1.31 | 0.33 |
| Se | 1 | 2.531 | 12.262 | 40.218 | 78.282 | 91 | 0.70 | 0.18 |
| Se | 1 | 2.474 | 12.579 | 40.316 | 78.332 | 97 | 0.74 | 0.19 |
| Se | 1 | 2.485 | 12.249 | 40.231 | 78.288 | 92 | 0.70 | 0.18 |

### Limits

As a test, six supercells were drawn from the harmonic phonons' own distribution of displacements, with zero-point motion. This is the rms force that the harmonic constants miss in them, as a share of the whole, at the first of 100, 300 and 600 K where it passes 40%. A large share need not shift an element's mean frequency much.

| T (K) | All atoms of ordering S4 | Na | Zn | As | Se |
| --- | --- | --- | --- | --- | --- |
| 600 | 47% | 44% | 50% | 35% | 55% |

| T (K) | All atoms of ordering S2 | Na | Zn | As | Se |
| --- | --- | --- | --- | --- | --- |
| 600 | 44% | 37% | 47% | 36% | 51% |

| T (K) | All atoms of ordering F1-1 | Na | Zn | As | Se |
| --- | --- | --- | --- | --- | --- |
| 600 | 49% | 46% | 52% | 34% | 57% |

| T (K) | All atoms of ordering F1-18 | Na | Zn | As | Se |
| --- | --- | --- | --- | --- | --- |
| 600 | 42% | 43% | 43% | 35% | 47% |

| T (K) | All atoms of ordering F1-61 | Na | Zn | As | Se |
| --- | --- | --- | --- | --- | --- |
| 600 | 45% | 42% | 48% | 32% | 55% |

| T (K) | All atoms of ordering S19 | Na | Zn | As | Se |
| --- | --- | --- | --- | --- | --- |
| 600 | 55% | 46% | 58% | 34% | 69% |

The motion is harmonic, so the peaks are symmetric. These values have no error bar of their own. In ordering S4 47% of the rms force at 600 K isn't harmonic, so its values at that temperature and above are rough. In ordering S2 44% of the rms force at 600 K isn't harmonic, so its values at that temperature and above are rough. In ordering F1-1 49% of the rms force at 600 K isn't harmonic, so its values at that temperature and above are rough. In ordering F1-18 42% of the rms force at 600 K isn't harmonic, so its values at that temperature and above are rough. In ordering F1-61 45% of the rms force at 600 K isn't harmonic, so its values at that temperature and above are rough. In ordering S19 55% of the rms force at 600 K isn't harmonic, so its values at that temperature and above are rough. No separate long-range electric term is added to the phonons, so the splitting of longitudinal from transverse optical modes is missing at Γ and rough near it.
